# Simulated properties of Li4Fe2SnBr14, polymorph S90 (part 1 of 2)

The nominal charges in Li4Fe2SnBr14 are Li +1, Fe +3, Sn +4 and Br -1. A structure search gave the polymorphs and their orderings their names. “The learned potential” is the interatomic potential of that search. PET-MAD and PET-OMat are open learned potentials, and are named wherever they're used. Our DFT code, like VASP, is a plane-wave DFT code. These logs supplement a report on the compound, whose other calculations supply the inputs that aren't derived here.

S90, an ordered state, as relaxed in r²SCAN+rVV10 with no U, in fractional coordinates:
P-1; a 6.665, b 6.719, c 13.300, α 99.4, β 99.5, γ 99.6
Li 2i 0.723 0.869 0.207
Li 2i 0.870 0.432 0.359
Fe 2i 0.740 0.747 0.875
Sn 1b 0.000 0.000 0.500
Br 2i 0.068 0.772 0.824
Br 2i 0.645 0.066 0.888
Br 2i 0.782 0.642 0.034
Br 2i 0.068 0.793 0.328
Br 2i 0.212 0.343 0.468
Br 2i 0.337 0.924 0.607
Br 2i 0.501 0.506 0.252
Li has 6 Br at 2.67–2.84 Å; Fe has 4 Br at 2.32–2.38 Å; Sn has 6 Br at 2.62–2.63 Å.
By those neighbours, the Li polyhedra share edges with one another and form chains; no two Fe share an anion; no two Sn share an anion. All the bonds between cations and anions together form a three-dimensional network.

A calculation below may use another cell or other axes, or relax the structure again.

## Magnetism of Li4Fe2SnBr14, polymorph S90

The report has this polymorph's magnetic study, which fixed its Hubbard U as follows.

Our DFT code, linear response in r²SCAN+U, polymorph S90, in a first state, with U in = Fe 4.0 eV, cell repeated 1×1×1
Crystal: 21 atoms, lattice volume = 567.873 Å³
Fe (atom 4 and its equivalents): n₀ = 5.9659, χ₀ = -0.3680 eV⁻¹, χ = -0.1482 eV⁻¹, U = 4.032 eV

Our DFT code, linear response in r²SCAN+U, polymorph S90, in the lowest state of that study, with U in = Fe 4.03 eV, cell repeated 1×1×1
Crystal: 21 atoms, lattice volume = 567.873 Å³
Fe (atom 4 and its equivalents): n₀ = 5.9646, χ₀ = -0.3674 eV⁻¹, χ = -0.1481 eV⁻¹, U = 4.031 eV
Fe (atom 5 and its equivalents): n₀ = 5.9646, χ₀ = -0.3674 eV⁻¹, χ = -0.1481 eV⁻¹, U = 4.031 eV

U by element, polymorph S90. The U used comes from the state before the last search, as the mean over that element's sites, and the last column is how far it moves when recalculated in that search's lowest state
element  U used (eV)  from             change (eV)
Fe       4.03         linear response  0.0

## The Hubbard U of Li4Fe2SnBr14, polymorph S90

Semilocal functionals spread the electrons of a partly filled d or f shell too far, because each electron partly repels itself. DFT+U adds a penalty on fractional occupations of that shell, and its strength U has to come from somewhere. Here it is calculated in two ways, in VASP 6.6.1 with r²SCAN.

The structure is polymorph S90. These are its lattice vectors in Å, and its atoms with their fractional coordinates:

```
   6.6653   -0.0017   -0.0052
  -1.1194    6.6253   -0.0019
  -2.1873   -2.5768   12.8629
1 Li 0.7228 0.8693 0.2065
2 Li 0.2772 0.1307 0.7935
3 Li 0.8699 0.4323 0.3585
4 Li 0.1301 0.5677 0.6415
5 Fe 0.7396 0.7474 0.8745
6 Fe 0.2604 0.2526 0.1255
7 Br 0.0678 0.7718 0.8243
8 Br 0.6448 0.0660 0.8881
9 Br 0.9322 0.2282 0.1757
10 Br 0.3552 0.9340 0.1119
11 Br 0.7818 0.6423 0.0337
12 Br 0.2182 0.3577 0.9663
13 Br 0.0678 0.7926 0.3276
14 Br 0.2118 0.3426 0.4681
15 Br 0.7882 0.6574 0.5319
16 Br 0.3365 0.9243 0.6071
17 Br 0.6635 0.0757 0.3929
18 Br 0.5011 0.5062 0.2523
19 Br 0.9322 0.2074 0.6724
20 Br 0.4989 0.4938 0.7477
21 Sn 0.0000 0.0000 0.5000
```

### The U that matches a hybrid functional

A hybrid functional removes part of the same self-interaction error as a U does, with no parameter for each element. So one way to fix U is to ask at which value r²SCAN+U leaves the same moment on the open shell as HSE06 does. That moment measures how far the shell's electrons are shared with its neighbours. All these runs have the cell of 21 atoms, a 2×2×1 k-mesh and a cutoff of 500 eV, so that they can be compared directly. The U has Dudarev's form, in which it stands for U − J. Every run starts from the orbitals at U = 4 eV, directly or through its neighbours in U, and is restarted if it doesn't settle, sometimes from free atoms. The inputs shown are excerpts, and the cycles shown are the last start's last. HSE06 has PRECFOCK = Fast. In the tables of moments, ion 5 is Fe, ion 6 is Fe.

#### r²SCAN+U at U = 0 eV

```
DAV:  11    -0.281734183628E+03    0.49067E-04   -0.11361E-04  2400   0.829E-02    0.162E-02
DAV:  12    -0.281734174403E+03    0.92255E-05   -0.64252E-06  1005   0.329E-02
   1 F= -.28173417E+03 E0= -.28173417E+03  d E =-.177353E-60  mag=    10.0000

 magnetization (x)
# of ion       s       p       d       f       tot
    5        0.018   0.047   3.750  -0.001   3.815
    6        0.018   0.047   3.750  -0.001   3.815
```

| Spin | Highest filled level (eV) | Lowest empty level (eV) |
| --- | --- | --- |
| 1 | -0.0765 | 1.9989 |
| 2 | -0.4154 | 1.4963 |

The gap is 1.4963 − (-0.0765) = 1.5728 eV.

#### r²SCAN+U at U = 2 eV

```
DAV:   9    -0.279739164101E+03   -0.58022E-04   -0.18554E-04  2565   0.180E-01    0.597E-02
DAV:  10    -0.279739162440E+03    0.16611E-05   -0.96707E-05  1920   0.458E-02
   1 F= -.27973916E+03 E0= -.27973916E+03  d E =-.743963E-74  mag=    10.0000

 magnetization (x)
# of ion       s       p       d       f       tot
    5        0.020   0.047   3.885  -0.000   3.951
    6        0.020   0.047   3.885  -0.000   3.951
```

| Spin | Highest filled level (eV) | Lowest empty level (eV) |
| --- | --- | --- |
| 1 | -0.1465 | 2.0201 |
| 2 | -0.3793 | 1.8583 |

The gap is 1.8583 − (-0.1465) = 2.0048 eV.

#### r²SCAN+U at U = 4 eV

```
ENCUT = 500
LASPH = True
LMAXMIX = 6
EDIFF = 2.1e-05
ISMEAR = 0
SIGMA = 0.03
ISPIN = 2
LDAU = True
LDAUTYPE = 2
LDAUL = -1 2 -1 -1
LDAUU = 0 4 0 0
LDAUJ = 0 0 0 0
METAGGA = R2SCAN
ISTART = 0
ICHARG = 2
```

```
DAV:  16    -0.277937851683E+03   -0.17522E-04   -0.29675E-04  2760   0.197E-01    0.688E-02
DAV:  17    -0.277937865138E+03   -0.13456E-04   -0.47640E-05  1530   0.709E-02
   1 F= -.27793787E+03 E0= -.27793787E+03  d E =-.437811E-85  mag=    10.0000

 magnetization (x)
# of ion       s       p       d       f       tot
    5        0.021   0.047   4.011  -0.000   4.079
    6        0.021   0.047   4.011  -0.000   4.079
```

| Spin | Highest filled level (eV) | Lowest empty level (eV) |
| --- | --- | --- |
| 1 | -0.1754 | 2.0398 |
| 2 | -0.3493 | 1.9865 |

The gap is 1.9865 − (-0.1754) = 2.1619 eV.

#### r²SCAN+U at U = 6 eV

```
DAV:   9    -0.276322025326E+03    0.49237E-04   -0.15925E-04  2145   0.190E-01    0.139E-02
DAV:  10    -0.276322015065E+03    0.10261E-04   -0.21657E-05  1290   0.599E-02
   1 F= -.27632202E+03 E0= -.27632202E+03  d E =-.182633E-49  mag=    10.0000

 magnetization (x)
# of ion       s       p       d       f       tot
    5        0.023   0.048   4.131  -0.000   4.201
    6        0.023   0.048   4.131  -0.000   4.201
```

| Spin | Highest filled level (eV) | Lowest empty level (eV) |
| --- | --- | --- |
| 1 | -0.1801 | 2.0563 |
| 2 | -0.3166 | 2.0329 |

The gap is 2.0329 − (-0.1801) = 2.2130 eV.

#### r²SCAN+U at U = 8 eV

```
DAV:   7    -0.274884653217E+03   -0.89676E-04   -0.49215E-04  2775   0.300E-01    0.800E-02
DAV:   8    -0.274884663502E+03   -0.10285E-04   -0.13237E-04  2280   0.156E-01
   1 F= -.27488466E+03 E0= -.27488466E+03  d E =-.722936E-30  mag=    10.0000

 magnetization (x)
# of ion       s       p       d       f       tot
    5        0.025   0.049   4.242  -0.000   4.316
    6        0.025   0.049   4.242  -0.000   4.316
```

| Spin | Highest filled level (eV) | Lowest empty level (eV) |
| --- | --- | --- |
| 1 | -0.1752 | 2.0748 |
| 2 | -0.2881 | 2.0621 |

The gap is 2.0621 − (-0.1752) = 2.2373 eV.

#### r²SCAN+U at U = 10 eV

```
DAV:   7    -0.273618416112E+03   -0.85899E-04   -0.38323E-04  2790   0.192E-01    0.871E-02
DAV:   8    -0.273618405472E+03    0.10640E-04   -0.12624E-04  2415   0.126E-01
   1 F= -.27361841E+03 E0= -.27361841E+03  d E =-.672055E-17  mag=    10.0000

 magnetization (x)
# of ion       s       p       d       f       tot
    5        0.027   0.051   4.346  -0.000   4.423
    6        0.027   0.051   4.346  -0.000   4.423
```

| Spin | Highest filled level (eV) | Lowest empty level (eV) |
| --- | --- | --- |
| 1 | -0.1689 | 2.0914 |
| 2 | -0.2660 | 2.0837 |

The gap is 2.0837 − (-0.1689) = 2.2526 eV.

#### HSE06

```
ENCUT = 500
LASPH = True
LMAXMIX = 6
EDIFF = 8.4e-05
ISMEAR = 0
SIGMA = 0.03
ISPIN = 2
GGA = PE
LHFCALC = True
HFSCREEN = 0.20787
ISTART = 1
ICHARG = 0
```

```
DAV:   6    -0.985205677020E+02   -0.14724E-03   -0.10587E-03  2655   0.444E-01    0.452E-01
DAV:   7    -0.985206329148E+02   -0.65213E-04   -0.86078E-05  1470   0.158E-01
   1 F= -.98520633E+02 E0= -.98520633E+02  d E =-.622519E-59  mag=    10.0000

 magnetization (x)
# of ion       s       p       d       f       tot
    5        0.015   0.048   3.899  -0.000   3.962
    6        0.015   0.048   3.899  -0.000   3.962
```

| Spin | Highest filled level (eV) | Lowest empty level (eV) |
| --- | --- | --- |
| 1 | -0.6307 | 2.2742 |
| 2 | -0.8094 | 2.1510 |

The gap is 2.1510 − (-0.6307) = 2.7817 eV.

#### Matching

HSE06's gap is 2.7817 eV, and the scan's gaps run from 1.5728 to 2.2526 eV. No two neighbouring runs with a gap and HSE06's spin state lie on either side of it, so the gap fixes no U.

Fe's mean moment is 3.8990 μB in HSE06, and 3.8850 and 4.0110 at U = 2 and 4 eV. So U = 2 + 2 × (3.8990 − 3.8850) / (4.0110 − 3.8850) = 2.22 eV. Atom by atom the same working gives 2.22, 2.22, and those that match have a standard deviation of 0.00 eV. The moment changes by 0.0630 μB per eV there, so its last printed digit is worth 0.02 eV. In quadrature these give ± 0.02 eV, which is numerical only.

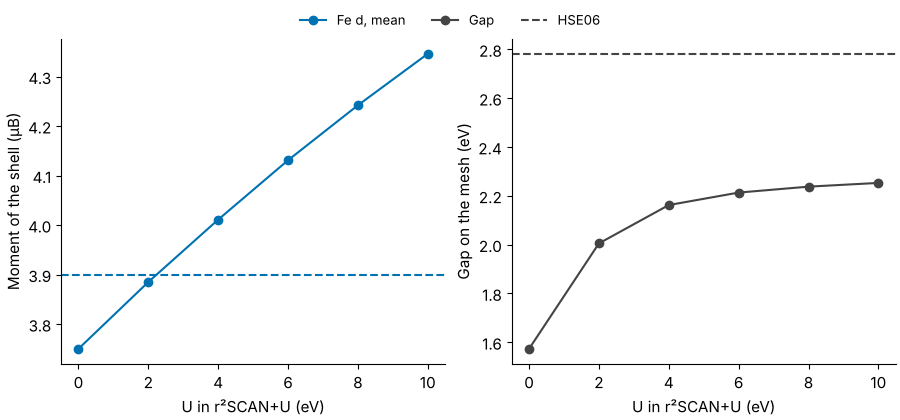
The open shell's moment (left) and the gap (right) in r²SCAN+U against U. The dashed lines are HSE06's values on the same cell and k-mesh.

### Linear response

The exact energy is straight between whole numbers of electrons, and a semilocal functional's is curved. DFT+U assumes that the same should hold for one shell. Linear response measures that curvature. The levels of one atom's shell are lowered by a small amount α, and the shell's electrons N are counted. With the density held the answer is χ₀ = dN/dα, which comes from the orbitals mixing anew, and in a metal also from their refilling. Once the density is self-consistent it is χ, which the electrons' repulsion has made smaller. Then U = 1/χ − 1/χ₀. In VASP the shift is LDAUTYPE = 3, whose LDAUU and LDAUJ lower the two spins' levels. It can't be joined with a U, so the state that answers is plain r²SCAN's. A meta-GGA's potential depends on the kinetic-energy density too, so that is held along with the density. The occupation matrices are held with them, which is why the bare count is read from the table of charges. Only the shifted atom's own answer is inverted, and not the matrix over all sites.

#### Fe (atom 5), in a cell of 21 atoms

The cell is the primitive one, which puts the shifted atom's nearest image 6.67 Å away, and the k-mesh is 3×3×2. The shifted atom is made a species of its own, so these outputs number the ions anew, with it as ion 1. Of the other Fe, ion 21 lies 4.82 Å from it.

The main lines of the ground state's input and its cycles, both from its last start if it needed several, the shell's occupation matrix for each spin, and the charges and moments:

```
ENCUT = 500
LASPH = True
LMAXMIX = 6
EDIFF = 4.2e-07
ISMEAR = 0
SIGMA = 0.03
ISPIN = 2
METAGGA = R2SCAN
LDAU = True
LDAUTYPE = 3
LDAUL = 2 -1 -1 -1 2
LDAUU = 0 0 0 0 0
LDAUJ = 0 0 0 0 0
ISTART = 0
ICHARG = 2
```

```
       N       E                     dE             d eps       ncg     rms          rms(c)
DAV:   1     0.155019548655E+04    0.15502E+04   -0.68374E+04  8133   0.381E+03
DAV:   2    -0.867441672091E+01   -0.15589E+04   -0.14711E+04  7965   0.116E+03
DAV:   3    -0.303120656910E+03   -0.29445E+03   -0.28543E+03  8037   0.319E+02
DAV:   4    -0.334820314370E+03   -0.31700E+02   -0.31182E+02  8160   0.114E+02
DAV:   5    -0.337165178348E+03   -0.23449E+01   -0.22962E+01  8025   0.326E+01
DAV:   6    -0.337421145932E+03   -0.25597E+00   -0.25144E+00  8142   0.122E+01    0.412E+01
DAV:   7    -0.281135995383E+03    0.56285E+02   -0.78524E+01  7350   0.157E+02    0.160E+01
DAV:   8    -0.282239800851E+03   -0.11038E+01   -0.11369E+01  8007   0.369E+01    0.144E+01
DAV:   9    -0.281846490444E+03    0.39331E+00   -0.15740E+00  7530   0.172E+01    0.100E+01
DAV:  10    -0.281713854313E+03    0.13264E+00   -0.15431E+00  7242   0.165E+01    0.411E+00
DAV:  11    -0.281757949286E+03   -0.44095E-01   -0.28867E-01  7629   0.103E+01    0.188E+00
DAV:  12    -0.281771751008E+03   -0.13802E-01   -0.28816E-02  7818   0.254E+00    0.127E+00
DAV:  13    -0.281765572288E+03    0.61787E-02   -0.52618E-02  7332   0.511E+00    0.530E-01
DAV:  14    -0.281766669452E+03   -0.10972E-02   -0.83984E-03  7719   0.179E+00    0.255E-01
DAV:  15    -0.281766076575E+03    0.59288E-03   -0.26968E-03  7269   0.735E-01    0.144E-01
DAV:  16    -0.281766216263E+03   -0.13969E-03   -0.81039E-04  7710   0.351E-01    0.393E-02
DAV:  17    -0.281766250588E+03   -0.34325E-04   -0.14437E-04  7521   0.126E-01    0.288E-02
DAV:  18    -0.281766255254E+03   -0.46667E-05   -0.24453E-05  7440   0.389E-02    0.159E-02
DAV:  19    -0.281766261619E+03   -0.63649E-05   -0.16161E-05  6819   0.104E-01    0.122E-02
DAV:  20    -0.281766260403E+03    0.12156E-05   -0.10701E-05  6648   0.365E-02    0.573E-03
DAV:  21    -0.281766260057E+03    0.34609E-06   -0.23729E-06  5037   0.132E-02
   1 F= -.28176626E+03 E0= -.28176626E+03  d E =-.437957E-34  mag=    10.0000
```

```
spin component  1
  0.9283  0.0004  0.0005  0.0000  0.0007
  0.0004  0.9294 -0.0003  0.0008  0.0002
  0.0005 -0.0003  0.9289  0.0008 -0.0008
  0.0000  0.0008  0.0008  0.9289 -0.0013
  0.0007  0.0002 -0.0008 -0.0013  0.9294
spin component  2
  0.1759  0.0142  0.0319  0.0080  0.0335
  0.0142  0.1921 -0.0300  0.0275  0.0047
  0.0319 -0.0300  0.1856  0.0241 -0.0066
  0.0080  0.0275  0.0241  0.1601 -0.0292
  0.0335  0.0047 -0.0066 -0.0292  0.1726
```

```
 total charge
# of ion       s       p       d       f       tot
    1        2.160   6.384   5.508   0.009  14.061
   21        2.160   6.384   5.508   0.009  14.061

 magnetization (x)
# of ion       s       p       d       f       tot
    1        0.018   0.046   3.751  -0.001   3.815
   21        0.018   0.046   3.751  -0.001   3.815
```

The two traces add to 4.6449 + 0.8863 = 5.5312 d electrons. The table of charges is a slightly different projection, and has 5.508. A run with the density held has this input, and a self-consistent one ICHARG = 1 in place of 11:

```
ENCUT = 500
LASPH = True
LMAXMIX = 6
EDIFF = 4.2e-07
ISMEAR = 0
SIGMA = 0.03
ISPIN = 2
METAGGA = R2SCAN
LDAU = True
LDAUTYPE = 3
LDAUL = 2 -1 -1 -1 2
LDAUU = 0.4 0.0 0.0 0.0 0.0
LDAUJ = 0.4 0.0 0.0 0.0 0.0
ISTART = 1
ICHARG = 11
```

With the density held, and LDAUU = 0 and LDAUJ = 0, which should give back the ground state:

```
DAV:   5    -0.281766259007E+03   -0.12840E-07   -0.12805E-07  2886   0.668E-03
DAV:   6    -0.281766259018E+03   -0.10745E-07   -0.10639E-07  2814   0.569E-03
   1 F= -.28176626E+03 E0= -.28176626E+03  d E =-.383164E-19  mag=    10.0000

 total charge
# of ion       s       p       d       f       tot
    1        2.160   6.384   5.508   0.009  14.061
   21        2.160   6.384   5.508   0.009  14.061

 magnetization (x)
# of ion       s       p       d       f       tot
    1        0.018   0.046   3.751  -0.001   3.815
   21        0.018   0.046   3.751  -0.001   3.815
```

With the density held, and LDAUU = 0.4 and LDAUJ = 0.4:

```
DAV:   5    -0.284009380809E+03   -0.12968E-06   -0.12980E-06  3435   0.163E-02
DAV:   6    -0.284009380860E+03   -0.51103E-07   -0.50940E-07  2958   0.119E-02
   1 F= -.28400938E+03 E0= -.28400938E+03  d E =-.328243E-22  mag=    10.0000

 total charge
# of ion       s       p       d       f       tot
    1        2.160   6.382   5.666   0.009  14.217
   21        2.160   6.384   5.506   0.009  14.060

 magnetization (x)
# of ion       s       p       d       f       tot
    1        0.018   0.048   3.617  -0.000   3.683
   21        0.018   0.047   3.752  -0.001   3.817
```

With the density held, and LDAUU = -0.4 and LDAUJ = -0.4:

```
DAV:   5    -0.279581236124E+03   -0.15216E-06   -0.15226E-06  3390   0.176E-02
DAV:   6    -0.279581236183E+03   -0.58641E-07   -0.58572E-07  2985   0.131E-02
   1 F= -.27958124E+03 E0= -.27958124E+03  d E =-.195727E-15  mag=    10.0000

 total charge
# of ion       s       p       d       f       tot
    1        2.160   6.386   5.375   0.009  13.931
   21        2.160   6.384   5.509   0.009  14.063

 magnetization (x)
# of ion       s       p       d       f       tot
    1        0.018   0.045   3.858  -0.001   3.921
   21        0.018   0.046   3.749  -0.001   3.814
```

Self-consistent, with LDAUU = 0.4 and LDAUJ = 0.4:

```
DAV:  11    -0.283985749624E+03    0.11935E-05   -0.48509E-07  3543   0.120E-02    0.134E-03
DAV:  12    -0.283985749308E+03    0.31592E-06   -0.41241E-07  3309   0.130E-02
   1 F= -.28398575E+03 E0= -.28398575E+03  d E =-.776286E-13  mag=    10.0000

spin component  1
  0.9284  0.0004  0.0005  0.0000  0.0008
  0.0004  0.9295 -0.0004  0.0008  0.0002
  0.0005 -0.0004  0.9290  0.0008 -0.0008
  0.0000  0.0008  0.0008  0.9290 -0.0013
  0.0008  0.0002 -0.0008 -0.0013  0.9295
spin component  2
  0.1831  0.0145  0.0327  0.0083  0.0344
  0.0145  0.1992 -0.0309  0.0285  0.0049
  0.0327 -0.0309  0.1927  0.0248 -0.0068
  0.0083  0.0285  0.0248  0.1668 -0.0302
  0.0344  0.0049 -0.0068 -0.0302  0.1791
```

The traces are 4.6454 + 0.9209 = 5.5663.

Self-consistent, with LDAUU = -0.4 and LDAUJ = -0.4:

```
DAV:   9    -0.279560852968E+03   -0.15316E-05   -0.50293E-07  3705   0.223E-02    0.422E-03
DAV:  10    -0.279560853288E+03   -0.32080E-06   -0.10085E-06  3696   0.140E-02
   1 F= -.27956085E+03 E0= -.27956085E+03  d E =-.183949E-23  mag=    10.0000

spin component  1
  0.9282  0.0004  0.0005 -0.0000  0.0007
  0.0004  0.9293 -0.0003  0.0008  0.0002
  0.0005 -0.0003  0.9287  0.0008 -0.0008
 -0.0000  0.0008  0.0008  0.9288 -0.0013
  0.0007  0.0002 -0.0008 -0.0013  0.9292
spin component  2
  0.1687  0.0138  0.0310  0.0078  0.0325
  0.0138  0.1850 -0.0291  0.0264  0.0045
  0.0310 -0.0291  0.1785  0.0234 -0.0063
  0.0078  0.0264  0.0234  0.1534 -0.0283
  0.0325  0.0045 -0.0063 -0.0283  0.1662
```

The traces are 4.6442 + 0.8518 = 5.4960.

With the density held, and LDAUU = 0.2 and LDAUJ = 0.2:

```
DAV:   5    -0.282879917832E+03   -0.43736E-07   -0.43878E-07  3102   0.112E-02
DAV:   6    -0.282879917855E+03   -0.22996E-07   -0.22942E-07  2850   0.848E-03
   1 F= -.28287992E+03 E0= -.28287992E+03  d E =-.956872E-21  mag=    10.0000

 total charge
# of ion       s       p       d       f       tot
    1        2.160   6.383   5.583   0.009  14.136
   21        2.160   6.384   5.507   0.009  14.061

 magnetization (x)
# of ion       s       p       d       f       tot
    1        0.018   0.047   3.687  -0.000   3.752
   21        0.018   0.047   3.751  -0.001   3.816
```

With the density held, and LDAUU = -0.2 and LDAUJ = -0.2:

```
DAV:   5    -0.280667091916E+03   -0.49204E-07   -0.49265E-07  3057   0.117E-02
DAV:   6    -0.280667091941E+03   -0.24767E-07   -0.24673E-07  2814   0.891E-03
   1 F= -.28066709E+03 E0= -.28066709E+03  d E =-.226578E-17  mag=    10.0000

 total charge
# of ion       s       p       d       f       tot
    1        2.160   6.385   5.439   0.009  13.993
   21        2.160   6.384   5.509   0.009  14.062

 magnetization (x)
# of ion       s       p       d       f       tot
    1        0.018   0.046   3.807  -0.001   3.871
   21        0.018   0.046   3.750  -0.001   3.814
```

Self-consistent, with LDAUU = 0.2 and LDAUJ = 0.2:

```
DAV:  10    -0.282874236581E+03    0.56173E-06   -0.16799E-06  4236   0.124E-02    0.117E-03
DAV:  11    -0.282874236297E+03    0.28435E-06   -0.20432E-07  3192   0.961E-03
   1 F= -.28287424E+03 E0= -.28287424E+03  d E =-.222132E-13  mag=    10.0000

spin component  1
  0.9284  0.0004  0.0005  0.0000  0.0007
  0.0004  0.9295 -0.0003  0.0008  0.0002
  0.0005 -0.0003  0.9289  0.0008 -0.0008
  0.0000  0.0008  0.0008  0.9290 -0.0013
  0.0007  0.0002 -0.0008 -0.0013  0.9294
spin component  2
  0.1795  0.0144  0.0323  0.0081  0.0340
  0.0144  0.1956 -0.0304  0.0280  0.0048
  0.0323 -0.0304  0.1891  0.0244 -0.0067
  0.0081  0.0280  0.0244  0.1634 -0.0297
  0.0340  0.0048 -0.0067 -0.0297  0.1759
```

The traces are 4.6452 + 0.9035 = 5.5487.

Self-consistent, with LDAUU = -0.2 and LDAUJ = -0.2:

```
DAV:   9    -0.280661804312E+03   -0.91292E-06   -0.91900E-07  3885   0.145E-02    0.258E-03
DAV:  10    -0.280661804614E+03   -0.30186E-06   -0.13878E-06  3903   0.130E-02
   1 F= -.28066180E+03 E0= -.28066180E+03  d E =-.316560E-11  mag=    10.0000

spin component  1
  0.9282  0.0004  0.0005  0.0000  0.0007
  0.0004  0.9294 -0.0003  0.0008  0.0002
  0.0005 -0.0003  0.9288  0.0008 -0.0008
  0.0000  0.0008  0.0008  0.9288 -0.0013
  0.0007  0.0002 -0.0008 -0.0013  0.9293
spin component  2
  0.1723  0.0140  0.0314  0.0079  0.0330
  0.0140  0.1885 -0.0295  0.0270  0.0046
  0.0314 -0.0295  0.1820  0.0237 -0.0064
  0.0079  0.0270  0.0237  0.1567 -0.0288
  0.0330  0.0046 -0.0064 -0.0288  0.1694
```

The traces are 4.6445 + 0.8689 = 5.5134.

With the density held, and LDAUU = 0.4 and LDAUJ = -0.4:

```
DAV:   5    -0.283297059385E+03   -0.14372E-06   -0.14355E-06  3381   0.172E-02
DAV:   6    -0.283297059442E+03   -0.57033E-07   -0.57273E-07  2967   0.126E-02
   1 F= -.28329706E+03 E0= -.28329706E+03  d E =-.129597E-22  mag=    10.0000

 total charge
# of ion       s       p       d       f       tot
    1        2.160   6.385   5.400   0.009  13.954
   21        2.160   6.384   5.509   0.009  14.063

 magnetization (x)
# of ion       s       p       d       f       tot
    1        0.018   0.044   3.883  -0.001   3.945
   21        0.018   0.046   3.749  -0.001   3.814
```

With the density held, and LDAUU = -0.4 and LDAUJ = 0.4:

```
DAV:   5    -0.280293557548E+03   -0.13836E-06   -0.13851E-06  3444   0.167E-02
DAV:   6    -0.280293557600E+03   -0.52332E-07   -0.52238E-07  2976   0.124E-02
   1 F= -.28029356E+03 E0= -.28029356E+03  d E =-.411216E-15  mag=    10.0000

 total charge
# of ion       s       p       d       f       tot
    1        2.160   6.383   5.641   0.009  14.193
   21        2.160   6.384   5.506   0.009  14.060

 magnetization (x)
# of ion       s       p       d       f       tot
    1        0.018   0.049   3.592  -0.000   3.659
   21        0.018   0.047   3.752  -0.001   3.817
```

Self-consistent, with LDAUU = 0.4 and LDAUJ = -0.4:

```
DAV:  11    -0.283285482695E+03    0.10504E-05   -0.15421E-06  4137   0.191E-02    0.174E-03
DAV:  12    -0.283285482900E+03   -0.20549E-06   -0.34492E-06  5001   0.138E-02
   1 F= -.28328548E+03 E0= -.28328548E+03  d E =-.886957E-11  mag=    10.0000

spin component  1
  0.9328  0.0005  0.0007  0.0001  0.0009
  0.0005  0.9340 -0.0005  0.0009  0.0002
  0.0007 -0.0005  0.9334  0.0009 -0.0008
  0.0001  0.0009  0.0009  0.9331 -0.0013
  0.0009  0.0002 -0.0008 -0.0013  0.9338
spin component  2
  0.1643  0.0136  0.0304  0.0076  0.0320
  0.0136  0.1806 -0.0286  0.0258  0.0044
  0.0304 -0.0286  0.1742  0.0229 -0.0062
  0.0076  0.0258  0.0229  0.1492 -0.0277
  0.0320  0.0044 -0.0062 -0.0277  0.1622
```

The traces are 4.6671 + 0.8305 = 5.4976.

Self-consistent, with LDAUU = -0.4 and LDAUJ = 0.4:

```
DAV:  13    -0.280279428406E+03    0.11678E-05   -0.58077E-06  5658   0.154E-02    0.288E-03
DAV:  14    -0.280279428091E+03    0.31558E-06   -0.35054E-07  3363   0.976E-03
   1 F= -.28027943E+03 E0= -.28027943E+03  d E =-.936955E-18  mag=    10.0000

spin component  1
  0.9233  0.0003  0.0003 -0.0001  0.0005
  0.0003  0.9243 -0.0001  0.0007  0.0003
  0.0003 -0.0001  0.9238  0.0007 -0.0008
 -0.0001  0.0007  0.0007  0.9241 -0.0011
  0.0005  0.0003 -0.0008 -0.0011  0.9244
spin component  2
  0.1883  0.0147  0.0333  0.0084  0.0350
  0.0147  0.2042 -0.0314  0.0292  0.0050
  0.0333 -0.0314  0.1976  0.0253 -0.0069
  0.0084  0.0292  0.0253  0.1718 -0.0308
  0.0350  0.0050 -0.0069 -0.0308  0.1837
```

The traces are 4.6199 + 0.9456 = 5.5655.

For shifts of ±0.4 eV, χ₀ = (5.666 − 5.375) / 0.8 = 0.36375 and χ = (5.5663 − 5.4960) / 0.8 = 0.08787 electrons per eV. So U = 1/χ − 1/χ₀ = 11.38 − 2.75 = 8.63 eV, which the rounding of the printed numbers leaves uncertain by 0.02.

The energy falls by Nα + χα²/2, so the last cycles' energies give the same quantities by another road: χ₀ = (2 × (-281.7662590) − (-284.0093809) − (-279.5812362)) / 0.4² = 0.36312, and χ = (2 × (-281.7662601) − (-283.9857493) − (-279.5608533)) / 0.4² = 0.08802. From these U = 8.61 eV.

For shifts of ±0.2 eV, χ₀ = (5.583 − 5.439) / 0.4 = 0.36000 and χ = (5.5487 − 5.5134) / 0.4 = 0.08825 electrons per eV. So U = 1/χ − 1/χ₀ = 11.33 − 2.78 = 8.55 eV, which the rounding of the printed numbers leaves uncertain by 0.04.

The energy falls by Nα + χα²/2, so the last cycles' energies give the same quantities by another road: χ₀ = (2 × (-281.7662590) − (-282.8799179) − (-280.6670919)) / 0.2² = 0.36229, and χ = (2 × (-281.7662601) − (-282.8742363) − (-280.6618046)) / 0.2² = 0.08802. From these U = 8.60 eV.

For Hund's J the two spins are counted apart. With the density held they are half the sum and half the difference of the charge and the moment.

| Run | Lowering of ↑ (eV) | Of ↓ (eV) | ↑ electrons | ↓ electrons |
| --- | --- | --- | --- | --- |
| bare | 0.4 | 0.4 | 4.6415 | 1.0245 |
| bare | -0.4 | -0.4 | 4.6165 | 0.7585 |
| bare | 0.4 | -0.4 | 4.6415 | 0.7585 |
| bare | -0.4 | 0.4 | 4.6165 | 1.0245 |
| screened | 0.4 | 0.4 | 4.6454 | 0.9209 |
| screened | -0.4 | -0.4 | 4.6442 | 0.8518 |
| screened | 0.4 | -0.4 | 4.6671 | 0.8305 |
| screened | -0.4 | 0.4 | 4.6199 | 0.9456 |

Half the sum of the two kinds of shift's slopes is the answer to ↑ alone, and half their difference that to ↓ alone. With a row for each spin that answers and a column for each that is shifted, χ₀ = [[0.0313, 0.0000], [0.0000, 0.3325]] and χ = [[0.0302, -0.0287], [-0.0287, 0.1151]]. Then f = χ⁻¹ − χ₀⁻¹ = [[11.35, 10.82], [10.82, 8.38]] eV, and J = (f↑↓ + f↓↑ − f↑↑ − f↓↓) / 4 = 0.48 eV. With no numerical error f↑↓ and f↓↑ would be equal. That formula weighs the two spins equally. Under opposite shifts they really change by a = 0.0590 and b = -0.1439 per eV, and with those weights J = −((f↑↑ − f↓↑)a + (f↑↓ − f↓↓)b) / (2(a − b)) = 0.79 eV. The latter is the one quoted, and moving the printed numbers at random by their rounding moves it by 0.040 eV.

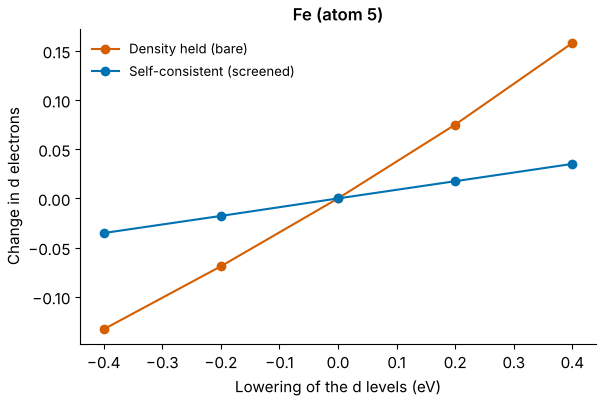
The electrons that one atom's shell gains as its levels are lowered, in the cell of 21 atoms. U is the inverse slope of the screened line less that of the bare one.

#### Results of the linear response

Fe (atom 5) has U = 8.63 eV in the cell of 21 atoms, from the counts. Its errors are 0.02 eV from the printed digits, 0.02 eV from the difference between counts and energies, 0.01 eV from halving the shift (by the energies), or 0.03 eV in quadrature. Its J is 0.79 ± 0.31 eV, with 0.04 from the printed digits, 0.31 from the weighting of the spins.

### The U that is adopted

All of this crystal's polymorphs share one U for each element, so that their results can be compared. It was fixed on polymorph S90, and is rounded to 0.1 eV. Fe takes the U that matches HSE06's moment, since a d shell's sharing of electrons with its neighbours sets bond lengths and magnetic couplings.

| Element | U (eV) | Fixed by |
| --- | --- | --- |
| Fe | 2.2 | HSE06's moment |


```
```

### Limits

The open shells' moments start parallel. That need not be the lowest spin order, so gaps in another order or on another k-mesh will differ. There is no spin–orbit coupling, and the atoms are held where r²SCAN+rVV10 put them. The runs leave out rVV10. A U belongs to the projectors on which it acts, here those of VASP's Fe_sv_GW, and doesn't carry over to another code or another PAW file. Only the atoms named were shifted. Any other kind of site may answer differently, which the errors leave out. A matched U is a fit to HSE06, and the linear response's is a curvature of r²SCAN's energy, so the two need not agree, and neither's error covers their difference. The response is from one cell only, whose size is untested, for Fe (atom 5).

## Charges and bonding of Li4Fe2SnBr14 in polymorph S90

It is one ordered structure, in space group P-1.

Bader's analysis divides space at the surfaces across which the electron density has no gradient, so that each nucleus has a basin. The basins were found in the density of all electrons, rebuilt from the projector-augmented waves, with the weights of Yu and Trinkle in critic2. The smooth valence density was then added up in them, since a grid can't resolve the cusps at the nuclei.

The cell has 21 atoms, and these vectors in Å, which fix the axes x, y and z and all fractional coordinates: a₁ = (6.6653, -0.0017, -0.0052); a₂ = (-1.1194, 6.6253, -0.0019); a₃ = (-2.1873, -2.5768, 12.8629). The density is that of r²SCAN+rVV10 in VASP at 600 eV, on a 4×4×2 mesh of k-points, and is tabulated on a grid of 120×120×240 points. A Hubbard U − J of 2.2 eV on the d shell of Fe is added, as calculated in VASP for this composition, chosen within the range tried to match HSE06's moment, and the structure is kept as it was relaxed, without a U and with the relaxation's own spins. The spins are in the lowest collinear order that was found for a cell of 21 atoms, with opposed sublattices.

```
       N       E                     dE             d eps       ncg     rms          rms(c)
DAV:   1     0.144034440340E+04    0.14403E+04   -0.77431E+04 16245   0.410E+03
DAV:   2    -0.100772177760E+03   -0.15411E+04   -0.14630E+04 16020   0.108E+03
DAV:   3    -0.318237718754E+03   -0.21747E+03   -0.21509E+03 16740   0.231E+02
DAV:   4    -0.327110937934E+03   -0.88732E+01   -0.88240E+01 13590   0.400E+01
DAV:   5    -0.327642390994E+03   -0.53145E+00   -0.52893E+00 15825   0.162E+01
DAV:   6    -0.327656779988E+03   -0.14389E-01   -0.14313E-01 10995   0.164E+00    0.410E+01
DAV:   7    -0.274708622891E+03    0.52948E+02   -0.71482E+01 15495   0.178E+02    0.155E+01
DAV:   8    -0.275505848028E+03   -0.79723E+00   -0.88928E+00 15600   0.300E+01    0.151E+01
DAV:   9    -0.275351267749E+03    0.15458E+00   -0.57683E-01 15540   0.898E+00    0.132E+01
DAV:  10    -0.275068163491E+03    0.28310E+00   -0.35167E+00 15135   0.316E+01    0.358E+00
DAV:  11    -0.275119692197E+03   -0.51529E-01   -0.29118E-01 14310   0.629E+00    0.227E+00
DAV:  12    -0.275116947504E+03    0.27447E-02   -0.36213E-02 16500   0.286E+00    0.142E+00
DAV:  13    -0.275117983422E+03   -0.10359E-02   -0.97267E-03 14535   0.124E+00    0.541E-01
DAV:  14    -0.275115643398E+03    0.23400E-02   -0.14893E-02 14550   0.272E+00    0.330E-01
DAV:  15    -0.275116100194E+03   -0.45680E-03   -0.17611E-03 15330   0.675E-01    0.155E-01
DAV:  16    -0.275116152814E+03   -0.52620E-04   -0.25577E-04 16575   0.323E-01    0.798E-02
DAV:  17    -0.275116165142E+03   -0.12328E-04   -0.20875E-04 14625   0.255E-01    0.224E-02
DAV:  18    -0.275116182139E+03   -0.16997E-04   -0.47361E-05 12225   0.470E-02    0.128E-02
DAV:  19    -0.275116181955E+03    0.18375E-06   -0.22992E-06  6600   0.283E-02
   1 F= -.27511618E+03 E0= -.27511618E+03  d E =-.547407E-66  mag=    -0.0000
```

This is critic2's table, with the atoms in order of atomic number. Volumes are in bohr³, each of 0.14818 Å³. The last column has the valence electrons in each basin, and the columns cp, ncp and mult, which label the sites, aren't used. Nor are Pop and Lap, the sums of the whole density and its Laplacian, which the cusps spoil.

```
* Integrated atomic properties
# Integrable properties 1 to 4
# Id   cp   ncp   Name  Z   mult     Volume            Pop             Lap          electrons
  1    1    1      Li   3   --   2.67822101E+01  2.08820191E+00 -5.76590090E-02  2.08854737E+00
  2    2    1      Li   3   --   2.67822117E+01  2.08820194E+00 -5.76583485E-02  2.08854740E+00
  3    3    2      Li   3   --   2.61939514E+01  2.09173762E+00  1.69368075E-02  2.09166843E+00
  4    4    2      Li   3   --   2.61939502E+01  2.09173763E+00  1.69361792E-02  2.09166840E+00
  5    5    3      Fe   26  --   8.28670123E+01  2.48965192E+01  1.43041946E-01  1.45651491E+01
  6    6    3      Fe   26  --   8.28670078E+01  2.48965193E+01  1.43045531E-01  1.45651491E+01
  7    7    4      Br   35  --   2.46223017E+02  3.50642142E+01  2.78894076E+01  7.63346649E+00
  8    8    5      Br   35  --   2.51405639E+02  3.53532978E+01 -1.50964984E+00  7.54864332E+00
  9    9    4      Br   35  --   2.46222995E+02  3.50642147E+01  2.78897549E+01  7.63346697E+00
  10   10   5      Br   35  --   2.51405667E+02  3.53532967E+01 -1.50962110E+00  7.54864341E+00
  11   11   6      Br   35  --   2.50085703E+02  3.91228291E+01  2.41968521E+00  7.55273593E+00
  12   12   6      Br   35  --   2.50085682E+02  3.91228304E+01  2.41968524E+00  7.55273640E+00
  13   13   7      Br   35  --   2.44930564E+02  3.50861445E+01 -2.58122396E+01  7.60221333E+00
  14   14   8      Br   35  --   2.44848863E+02  3.47146593E+01  1.39447248E-01  7.60054337E+00
  15   15   8      Br   35  --   2.44848850E+02  3.47146595E+01  1.39576346E-01  7.60054322E+00
  16   16   9      Br   35  --   2.44533839E+02  3.46170244E+01  1.28202415E+00  7.59625456E+00
  17   17   9      Br   35  --   2.44533834E+02  3.46170245E+01  1.28198452E+00  7.59625465E+00
  18   18   10     Br   35  --   2.48934555E+02  3.46235460E+01  8.60161573E-02  7.61185835E+00
  19   19   7      Br   35  --   2.44930565E+02  3.50861447E+01 -2.58118738E+01  7.60221305E+00
  20   20   10     Br   35  --   2.48934514E+02  3.46235472E+01  8.60141837E-02  7.61185813E+00
  21   21   11     Sn   50  --   9.85861033E+01  2.50787505E+02 -9.19485427E+00  1.22178393E+01
------------------------------------------------------------------------------------------------
  Sum                            3.83219673E+03  8.06103856E+02 -1.71134218E-11  1.56000000E+02
```

critic2 took 8.2 s, reading the grids included, with 16 threads (Intel(R) Xeon(R) Processor).

The basins hold 156.000 of the cell's 156 valence electrons, and fill 567.87 of its 567.87 Å³. An atom's charge is the valence count that the calculation gives it, less the electrons N in its basin. Its radius is that of a sphere of the basin's volume.

The moments are sums of VASP's spin density in soft-edged spheres round the atoms, as large as can be without overlapping (radii Fe 1.05 Å, Br 1.05 Å). They miss the spin between the spheres, so they can lie below VASP's projected moments.

| Site | Atoms | Fractional position | Valence | N | Charge (e) | Volume (Å³) | Radius (Å) | Moment in a sphere (μB) |
| --- | --- | --- | --- | --- | --- | --- | --- | --- |
| Li1 | 2 | 0.723 0.869 0.207 | 3 | 2.088 | +0.912 | 3.97 | 0.98 | 0.00, 0.00 |
| Li2 | 2 | 0.870 0.432 0.359 | 3 | 2.092 | +0.908 | 3.88 | 0.97 | 0.00, 0.00 |
| Fe | 2 | 0.740 0.747 0.875 | 16 | 14.565 | +1.435 | 12.28 | 1.43 | +3.91, -3.91 |
| Sn | 1 | 0.000 0.000 0.500 | 14 | 12.218 | +1.782 | 14.61 | 1.52 | 0.00 |
| Br1 | 2 | 0.068 0.772 0.824 | 7 | 7.633 | -0.633 | 36.49 | 2.06 | +0.11, -0.11 |
| Br2 | 2 | 0.645 0.066 0.888 | 7 | 7.549 | -0.549 | 37.25 | 2.07 | +0.14, -0.14 |
| Br3 | 2 | 0.782 0.642 0.034 | 7 | 7.553 | -0.553 | 37.06 | 2.07 | +0.14, -0.14 |
| Br4 | 2 | 0.068 0.793 0.328 | 7 | 7.602 | -0.602 | 36.30 | 2.05 | 0.00, 0.00 |
| Br5 | 2 | 0.212 0.343 0.468 | 7 | 7.601 | -0.601 | 36.28 | 2.05 | 0.00, 0.00 |
| Br6 | 2 | 0.337 0.924 0.607 | 7 | 7.596 | -0.596 | 36.24 | 2.05 | +0.01, -0.01 |
| Br7 | 2 | 0.501 0.506 0.252 | 7 | 7.612 | -0.612 | 36.89 | 2.07 | -0.12, +0.12 |

For an error bar the charges were found again in r²SCAN+U with lighter settings: 500 eV, a 2×2×1 mesh, a grid of 96×96×192 points and no rVV10.

```
* Integrated atomic properties
# Integrable properties 1 to 4
# Id   cp   ncp   Name  Z   mult     Volume            Pop             Lap          electrons
  1    1    1      Li   3   --   2.70104089E+01  2.08789118E+00 -3.43655657E-02  2.08889756E+00
  2    2    1      Li   3   --   2.70104089E+01  2.08789118E+00 -3.43655657E-02  2.08889756E+00
  3    3    2      Li   3   --   2.64319967E+01  2.09135963E+00  2.27417589E-01  2.09217425E+00
  4    4    2      Li   3   --   2.64319967E+01  2.09135963E+00  2.27417589E-01  2.09217425E+00
  5    5    3      Fe   26  --   8.28173265E+01  2.72604457E+01 -1.03997924E+00  1.45650703E+01
  6    6    3      Fe   26  --   8.28173265E+01  2.72604457E+01 -1.03997899E+00  1.45650703E+01
  7    7    4      Br   35  --   2.46154808E+02  3.43482809E+01  1.01604593E+02  7.63346864E+00
  8    8    5      Br   35  --   2.51374368E+02  3.40652660E+01  4.31835452E-01  7.54865597E+00
  9    9    4      Br   35  --   2.46154808E+02  3.43482809E+01  1.01604593E+02  7.63346864E+00
  10   10   5      Br   35  --   2.51374368E+02  3.40652660E+01  4.31835429E-01  7.54865597E+00
  11   11   6      Br   35  --   2.50064961E+02  3.40948003E+01  1.14889839E+00  7.55246641E+00
  12   12   6      Br   35  --   2.50064961E+02  3.40948003E+01  1.14889852E+00  7.55246641E+00
  13   13   7      Br   35  --   2.44825721E+02  3.44856765E+01 -1.05218004E+02  7.60133735E+00
  14   14   8      Br   35  --   2.44739059E+02  3.50891515E+01 -6.21647063E+00  7.59970715E+00
  15   15   8      Br   35  --   2.44739059E+02  3.50891515E+01 -6.21647063E+00  7.59970715E+00
  16   16   9      Br   35  --   2.44425106E+02  3.40548498E+01 -3.00396118E+00  7.59530836E+00
  17   17   9      Br   35  --   2.44425106E+02  3.40548498E+01 -3.00396118E+00  7.59530836E+00
  18   18   10     Br   35  --   2.48886699E+02  3.40858550E+01 -3.01778807E-01  7.61215397E+00
  19   19   7      Br   35  --   2.44825721E+02  3.44856765E+01 -1.05218004E+02  7.60133735E+00
  20   20   10     Br   35  --   2.48886699E+02  3.40858550E+01 -3.01778807E-01  7.61215397E+00
  21   21   11     Sn   50  --   9.87358262E+01  4.46016071E+02  2.48036298E+01  1.22215264E+01
------------------------------------------------------------------------------------------------
  Sum                            3.83219673E+03  9.89343224E+02 -3.93526989E-10  1.56000006E+02
```

critic2 took 4.0 s, reading the grids included, with 16 threads (Intel(R) Xeon(R) Processor).

Then they were found with those settings in the hybrid HSE06, with no U.

```
       N       E                     dE             d eps       ncg     rms          rms(c)
DAV:   1    -0.985103796840E+02   -0.98510E+02   -0.25510E+00  2160   0.192E+01    0.149E+00
DAV:   2    -0.985288520417E+02   -0.18472E-01   -0.18809E-01  2760   0.560E+00    0.116E+00
DAV:   3    -0.985288567302E+02   -0.46884E-05   -0.10121E-02  2670   0.176E+00    0.823E-01
DAV:   4    -0.985272844154E+02    0.15723E-02   -0.24774E-03  1830   0.934E-01    0.592E-01
DAV:   5    -0.985270871224E+02    0.19729E-03   -0.34802E-03  1680   0.649E-01    0.437E-01
DAV:   6    -0.985271992697E+02   -0.11215E-03   -0.70327E-04  1140   0.445E-01    0.329E-01
DAV:   7    -0.985273514771E+02   -0.15221E-03   -0.16218E-03  1380   0.408E-01    0.244E-01
DAV:   8    -0.985274768176E+02   -0.12534E-03   -0.41706E-04  1080   0.220E-01    0.180E-01
DAV:   9    -0.985275448282E+02   -0.68011E-04   -0.20542E-04  1080   0.337E-01    0.133E-01
DAV:  10    -0.985275987562E+02   -0.53928E-04   -0.22966E-04   960   0.176E-01    0.980E-02
DAV:  11    -0.985276336289E+02   -0.34873E-04   -0.12252E-04   990   0.263E-01    0.736E-02
DAV:  12    -0.985276592185E+02   -0.25590E-04   -0.11454E-04   870   0.161E-01    0.545E-02
DAV:  13    -0.985276772932E+02   -0.18075E-04   -0.83056E-05   900   0.211E-01    0.405E-02
DAV:  14    -0.985276905313E+02   -0.13238E-04   -0.67708E-05   840   0.149E-01
   1 F= -.98527691E+02 E0= -.98527691E+02  d E =-.980784E-66  mag=    -0.0000
```

```
* Integrated atomic properties
# Integrable properties 1 to 4
# Id   cp   ncp   Name  Z   mult     Volume            Pop             Lap          electrons
  1    1    1      Li   3   --   2.74602622E+01  2.09533841E+00 -2.30114332E-02  2.09628417E+00
  2    2    1      Li   3   --   2.74602761E+01  2.09533890E+00 -2.30059632E-02  2.09628425E+00
  3    3    2      Li   3   --   2.68556182E+01  2.09884707E+00  1.65617566E-01  2.09953030E+00
  4    4    2      Li   3   --   2.68556223E+01  2.09884731E+00  1.65618511E-01  2.09953033E+00
  5    5    3      Fe   26  --   8.35432298E+01  2.72683174E+01 -1.06526101E+00  1.45729548E+01
  6    6    3      Fe   26  --   8.35432381E+01  2.72683175E+01 -1.06525875E+00  1.45729545E+01
  7    7    4      Br   35  --   2.45820294E+02  3.43442060E+01  9.98487622E+01  7.62986354E+00
  8    8    5      Br   35  --   2.51092819E+02  3.40605759E+01  4.93736826E-01  7.54475082E+00
  9    9    4      Br   35  --   2.45820281E+02  3.43442061E+01  9.98486318E+01  7.62986350E+00
  10   10   5      Br   35  --   2.51092831E+02  3.40605758E+01  4.93749601E-01  7.54475095E+00
  11   11   6      Br   35  --   2.49788579E+02  3.40904662E+01  1.19779934E+00  7.54903597E+00
  12   12   6      Br   35  --   2.49788577E+02  3.40904670E+01  1.19780643E+00  7.54903607E+00
  13   13   7      Br   35  --   2.44714921E+02  3.44857280E+01 -1.04049011E+02  7.60081988E+00
  14   14   8      Br   35  --   2.44627488E+02  3.50891470E+01 -6.41365512E+00  7.59886854E+00
  15   15   8      Br   35  --   2.44627515E+02  3.50891464E+01 -6.41391163E+00  7.59886891E+00
  16   16   9      Br   35  --   2.44336662E+02  3.40551929E+01 -4.45822735E+00  7.59495959E+00
  17   17   9      Br   35  --   2.44336689E+02  3.40551925E+01 -4.45827893E+00  7.59495981E+00
  18   18   10     Br   35  --   2.48588178E+02  3.40827578E+01 -2.89576561E-01  7.60932830E+00
  19   19   7      Br   35  --   2.44714920E+02  3.44857278E+01 -1.04049141E+02  7.60081982E+00
  20   20   10     Br   35  --   2.48588185E+02  3.40827572E+01 -2.89576125E-01  7.60932829E+00
  21   21   11     Sn   50  --   9.85405481E+01  4.45989188E+02  2.91861924E+01  1.22072139E+01
------------------------------------------------------------------------------------------------
  Sum                            3.83219673E+03  9.89330341E+02  1.74026127E-10  1.56000006E+02
```

The error bar is the root of the sum of the squares of the two changes in each element's mean. It covers the settings and the choice between these two functionals, and not the choice of how to divide space.

| Element | First run (e) | Lighter settings (e) | HSE06 (e) | ± |
| --- | --- | --- | --- | --- |
| Li | +0.910 | +0.909 | +0.902 | 0.007 |
| Fe | +1.435 | +1.435 | +1.427 | 0.008 |
| Sn | +1.782 | +1.778 | +1.793 | 0.015 |
| Br | -0.592 | -0.592 | -0.590 | 0.002 |

Hirshfeld's rule divides space otherwise. It shares the density at each point among the atoms in proportion to their free, neutral densities, and usually gives smaller charges. Here it was applied to the smooth valence density of the first run.

```
* Integrated atomic properties
# Integrable properties 1 to 4
# Id   cp   ncp   Name  Z   mult     Volume            Pop             Lap          electrons
  1    1    1      Li   3   --   1.14208608E+02  2.93191049E+00  1.84465848E+00  2.90579989E+00
  2    2    1      Li   3   --   1.14208608E+02  2.93191057E+00  1.84465857E+00  2.90579979E+00
  3    3    2      Li   3   --   1.08628012E+02  2.93827342E+00  1.81763942E+00  2.91052404E+00
  4    4    2      Li   3   --   1.08628012E+02  2.93827352E+00  1.81763950E+00  2.91052395E+00
  5    5    3      Fe   26  --   1.67641310E+02  2.60109745E+01  1.34029379E+00  1.56295740E+01
  6    6    3      Fe   26  --   1.67641310E+02  2.60109745E+01  1.34029371E+00  1.56295741E+01
  7    7    4      Br   35  --   1.99198168E+02  3.45272775E+01 -9.12596027E-01  7.11690059E+00
  8    8    5      Br   35  --   2.10809076E+02  3.49028800E+01 -6.94776474E-01  7.11649788E+00
  9    9    4      Br   35  --   1.99198168E+02  3.45272782E+01 -9.12595980E-01  7.11690100E+00
  10   10   5      Br   35  --   2.10809076E+02  3.49028788E+01 -6.94776425E-01  7.11649777E+00
  11   11   6      Br   35  --   2.10197476E+02  3.86765906E+01 -7.03032721E-01  7.12465112E+00
  12   12   6      Br   35  --   2.10197476E+02  3.86765920E+01 -7.03032841E-01  7.12465167E+00
  13   13   7      Br   35  --   2.04158872E+02  3.45739328E+01 -9.28149984E-01  7.10359503E+00
  14   14   8      Br   35  --   2.05070667E+02  3.42041223E+01 -9.21034837E-01  7.10360598E+00
  15   15   8      Br   35  --   2.05070667E+02  3.42041226E+01 -9.21034792E-01  7.10360599E+00
  16   16   9      Br   35  --   2.05455962E+02  3.41115148E+01 -9.08519753E-01  7.10415874E+00
  17   17   9      Br   35  --   2.05455962E+02  3.41115150E+01 -9.08519763E-01  7.10415885E+00
  18   18   10     Br   35  --   2.02340820E+02  3.41002126E+01 -8.84598079E-01  7.10785161E+00
  19   19   7      Br   35  --   2.04158872E+02  3.45739330E+01 -9.28150002E-01  7.10359483E+00
  20   20   10     Br   35  --   2.02340820E+02  3.41002140E+01 -8.84598067E-01  7.10785165E+00
  21   21   11     Sn   50  --   1.76778795E+02  2.52148474E+02  1.90023228E+00  1.35536817E+01
------------------------------------------------------------------------------------------------
  Sum                            3.83219673E+03  8.06103856E+02  3.67645914E-10  1.56000000E+02
```

critic2 took 16.7 s, reading the grids included, with 16 threads (Intel(R) Xeon(R) Processor).

| Element | Valence | Mean N | Hirshfeld charge (e) | Bader charge (e) |
| --- | --- | --- | --- | --- |
| Li | 3 | 2.908 | +0.092 | +0.910 |
| Fe | 16 | 15.630 | +0.370 | +1.435 |
| Sn | 14 | 13.554 | +0.446 | +1.782 |
| Br | 7 | 7.111 | -0.111 | -0.592 |

The nominal charges are oxidation states that were assumed with the composition, and not calculated, so they need not be this structure's. Against them the mean Bader charges are Li +0.91 for +1 (91%), Fe +1.43 for +3 (48%), Sn +1.78 for +4 (45%) and Br -0.59 for -1 (59%).

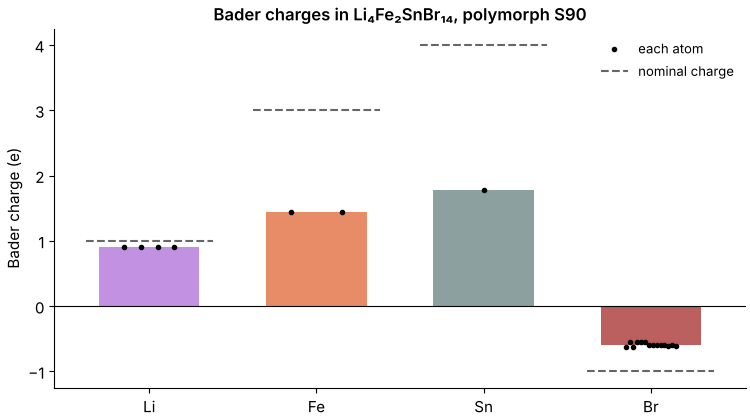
The Bader charge of each atom (dots) and each element's mean (bars), with the assumed nominal charges (dashed).

Neighbours are pairs with no third atom in the sphere that they span, and within 1.2 times either atom's nearest distance, with each distance scaled by the two covalent radii. A contact with under a fifth of the density of the densest one between the same elements is left out, as is one whose line dips twice. Along each pair's straight line the density of all electrons was interpolated, and its least value found. That lies close to the bond critical point of an unbent bond. It is low where closed shells touch, and higher where electrons are shared. Its place divides the distance into two radii.

| Pair | Distance (Å) | In the cell | Least density (e/Å³) | First radius (Å) | Second radius (Å) |
| --- | --- | --- | --- | --- | --- |
| Fe–Br2 | 2.319 | 2 | 0.571 | 1.04 | 1.28 |
| Fe–Br3 | 2.328 | 2 | 0.561 | 1.05 | 1.28 |
| Fe–Br7 | 2.361 | 2 | 0.523 | 1.06 | 1.30 |
| Fe–Br1 | 2.378 | 2 | 0.504 | 1.07 | 1.31 |
| Sn–Br6 | 2.623 | 2 | 0.423 | 1.21 | 1.42 |
| Sn–Br5 | 2.628 | 2 | 0.419 | 1.21 | 1.42 |
| Sn–Br4 | 2.629 | 2 | 0.418 | 1.21 | 1.42 |
| Li1–Br3 | 2.667 | 2 | 0.075 | 0.85 | 1.81 |
| Li2–Br4 | 2.685 | 2 | 0.076 | 0.86 | 1.83 |
| Li1–Br2 | 2.701 | 2 | 0.069 | 0.86 | 1.84 |
| Li2–Br6 | 2.704 | 2 | 0.074 | 0.87 | 1.84 |
| Li1–Br1 | 2.706 | 2 | 0.068 | 0.87 | 1.84 |
| Li2–Br5 | 2.708 | 2 | 0.073 | 0.87 | 1.84 |
| Li2–Br1 | 2.720 | 2 | 0.066 | 0.87 | 1.85 |
| Li2–Br5 | 2.729 | 2 | 0.069 | 0.87 | 1.86 |
| Li1–Br4 | 2.755 | 2 | 0.065 | 0.88 | 1.87 |
| Li1–Br6 | 2.757 | 2 | 0.065 | 0.88 | 1.87 |
| Li2–Br7 | 2.789 | 2 | 0.057 | 0.89 | 1.90 |
| Li1–Br7 | 2.844 | 2 | 0.050 | 0.91 | 1.93 |

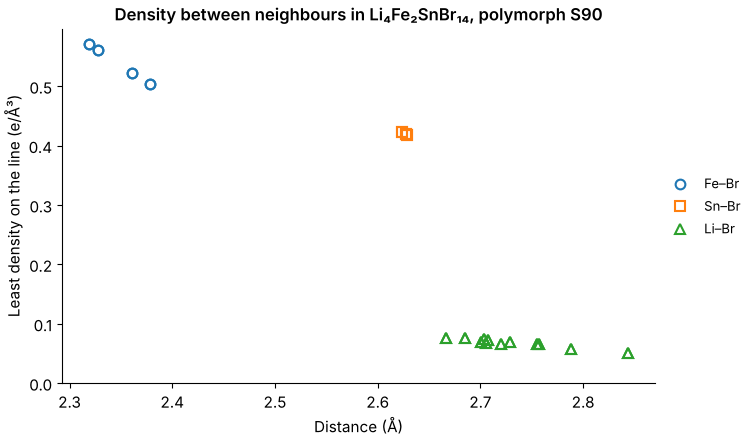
The least electron density on the straight line between each pair of neighbours, against their distance.

This is the density in e/Å³ along the densest contact of each pair of elements, against the share of the way from the first atom to the second.

| Share | Fe–Br, 2.32 Å | Sn–Br, 2.62 Å | Li–Br, 2.69 Å |
| --- | --- | --- | --- |
| 0.15 | 20.7 | 22.9 | 1.38 |
| 0.20 | 10.1 | 10.6 | 0.404 |
| 0.25 | 4.25 | 4.02 | 0.14 |
| 0.30 | 1.84 | 1.59 | 0.08 |
| 0.35 | 0.945 | 0.77 | 0.0814 |
| 0.40 | 0.638 | 0.498 | 0.108 |
| 0.45 | 0.571 | 0.425 | 0.155 |
| 0.50 | 0.621 | 0.441 | 0.231 |
| 0.55 | 0.75 | 0.52 | 0.349 |
| 0.60 | 0.947 | 0.667 | 0.53 |
| 0.65 | 1.22 | 0.893 | 0.799 |
| 0.70 | 1.64 | 1.22 | 1.18 |
| 0.75 | 2.73 | 1.82 | 1.79 |
| 0.80 | 7.42 | 4.06 | 3.74 |
| 0.85 | 29.1 | 16.7 | 15 |

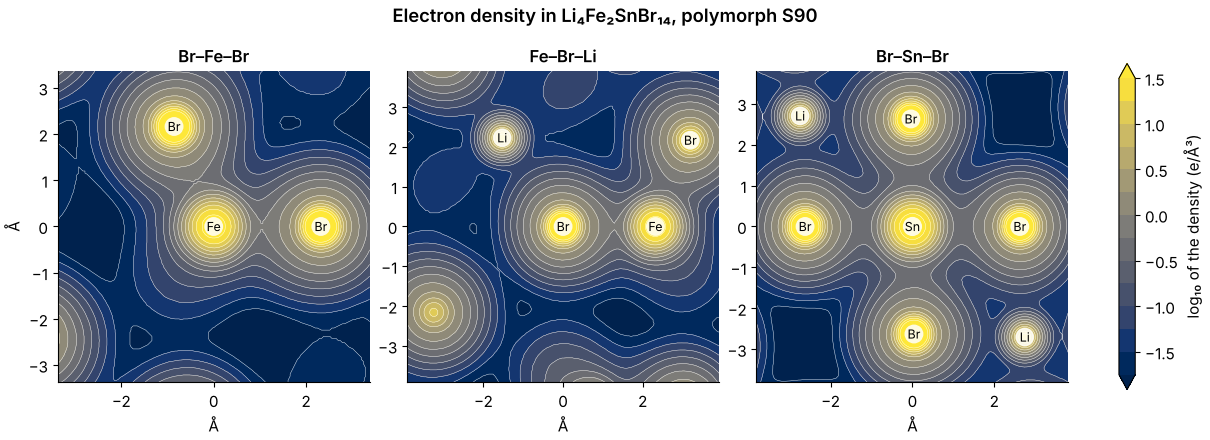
The density of all electrons in planes through Br–Fe–Br, Fe–Br–Li and Br–Sn–Br, with contours a quarter of a decade apart. Atoms within 0.35 Å of a plane are labelled.

The electron localisation function, ELF, is near 1 where electrons pair, 0.5 in a uniform gas, and near 0 between closed shells. It was found from the smooth valence orbitals, as the mean of the two spins', on a grid of 40×40×80 points, so it is only qualitative near a nucleus, and means nothing inside the cores. These are its values along the same lines.

| Share | Fe–Br | Sn–Br | Li–Br |
| --- | --- | --- | --- |
| 0.25 | 0.53 | 0.15 | 0.06 |
| 0.30 | 0.33 | 0.26 | 0.01 |
| 0.35 | 0.20 | 0.29 | 0.06 |
| 0.40 | 0.22 | 0.28 | 0.34 |
| 0.45 | 0.38 | 0.37 | 0.70 |
| 0.50 | 0.58 | 0.57 | 0.82 |
| 0.55 | 0.75 | 0.73 | 0.87 |
| 0.60 | 0.83 | 0.81 | 0.89 |
| 0.65 | 0.84 | 0.83 | 0.90 |
| 0.70 | 0.83 | 0.83 | 0.90 |
| 0.75 | 0.78 | 0.80 | 0.88 |

| Pair | Mean ELF where the density is least |
| --- | --- |
| Fe–Br | 0.38 |
| Sn–Br | 0.40 |
| Li–Br | 0.01 |

Its maxima above 0.6 that lie over 0.45 Å from every nucleus mark bonding pairs, lone pairs, or the closed outer shell of an anion or a cation. One this close to a heavy atom can lie inside its core. In a void with almost no density the function is unreliable. Those over 0.5 Å beyond the nearest atom's covalent radius aren't listed. This is the highest beside each site.

| Nearest site | ELF | Fractional position | Distance (Å) | Next nearest | Its distance (Å) |
| --- | --- | --- | --- | --- | --- |
| Br6 | 0.91 | 0.575 0.050 0.425 | 0.80 | Sn | 2.94 |
| Br4 | 0.91 | 0.800 0.175 0.675 | 0.88 | Sn | 3.04 |
| Br5 | 0.91 | 0.325 0.325 0.450 | 0.85 | Sn | 3.05 |
| Br1 | 0.91 | 0.150 0.750 0.875 | 0.84 | Fe | 2.73 |
| Br7 | 0.91 | 0.550 0.450 0.700 | 0.80 | Fe | 2.77 |
| Br2 | 0.91 | 0.325 0.875 0.050 | 0.83 | Fe | 2.70 |
| Br3 | 0.91 | 0.125 0.425 0.962 | 0.83 | Fe | 2.72 |

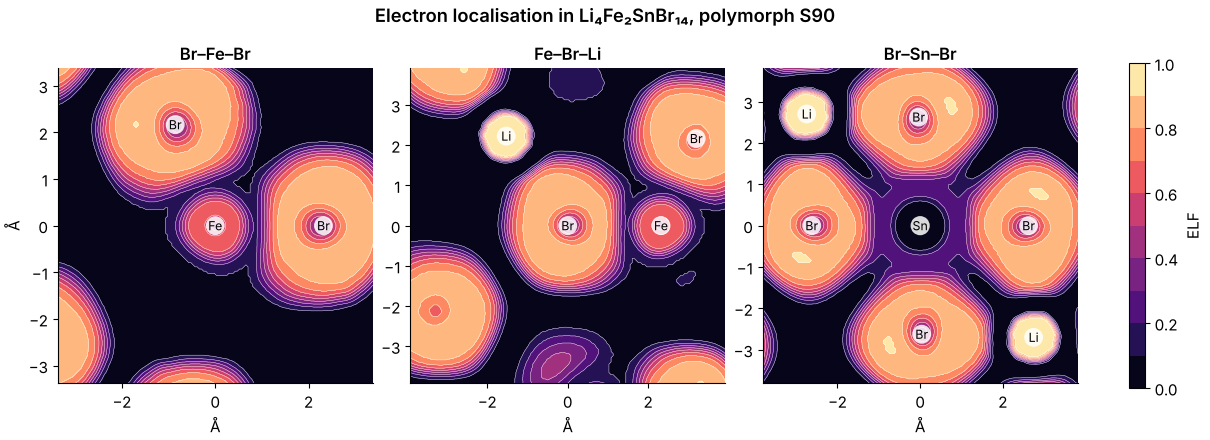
The electron localisation function of the valence electrons in planes through Br–Fe–Br, Fe–Br–Li and Br–Sn–Br. Atoms within 0.35 Å of a plane are labelled, and values inside their cores mean nothing. Any specks or ragged edges where the density is low are numerical noise.

VASP averages an electron's electrostatic energy in the smooth density over a small sphere round each nucleus. Between atoms of one element, a lower energy tends to bind the core electrons more tightly. It isn't a core level, which also feels exchange and correlation, and the true shape of the atom's own shells inside its sphere. So calculated core levels can split by more or less. These are VASP's values in eV, with the atoms in order of atomic number.

```
 average (electrostatic) potential at core
       1 -44.7754       2 -44.7754       3 -44.6871       4 -44.6871       5 -97.5693
       6 -97.5693       7 -68.9952       8 -68.8681       9 -68.9952      10 -68.8681
      11 -68.8244      12 -68.8244      13 -69.0821      14 -69.0620      15 -69.0620
      16 -69.0782      17 -69.0782      18 -69.0248      19 -69.0821      20 -69.0248
      21 -86.1561
```

| Site | Energy at the core (eV) | Below the element's mean (eV) | Madelung potential of the Bader charges (V) | Of the nominal charges (V) |
| --- | --- | --- | --- | --- |
| Li1 | -44.775 | +0.04 | -7.46 | -9.82 |
| Li2 | -44.687 | -0.04 | -6.85 | -8.58 |
| Fe | -97.569 | 0.00 | -11.72 | -23.07 |
| Sn | -86.156 | 0.00 | -11.95 | -25.73 |
| Br1 | -68.995 | 0.00 | +6.39 | +10.18 |
| Br2 | -68.868 | -0.12 | +5.00 | +9.27 |
| Br3 | -68.824 | -0.17 | +4.82 | +8.93 |
| Br4 | -69.082 | +0.09 | +6.11 | +10.31 |
| Br5 | -69.062 | +0.07 | +6.15 | +10.50 |
| Br6 | -69.078 | +0.09 | +6.01 | +10.34 |
| Br7 | -69.025 | +0.03 | +5.71 | +9.21 |

The Madelung potentials are Ewald sums over point charges at the other nuclei. A higher one binds electrons more tightly, but it leaves out the atom's own charge and the shapes of its neighbours, so it need not follow small shifts. Their energy, E = ½ Σ qV, is -3.07 eV per atom with the Bader charges and -9.90 with the nominal ones.

## Elastic constants of Li4Fe2SnBr14, polymorph S90

The elastic tensor says how hard the crystal is to deform in each way, and so whether it is mechanically stable, how stiff a polycrystal or a film of it would be, and how fast sound travels in it. It is found here by straining the cell a little, relaxing the atoms and reading the stress.

### The set-up

The calculations are in VASP, with the projector augmented-wave method, plane waves up to 600 eV and r²SCAN+rVV10 with a Hubbard U of 2.2 eV on Fe's d shell (fitted to HSE06's moment). The cell has 21 atoms, and its k-mesh is 3×3×2, centred on Γ. There is no spin–orbit coupling. Every distorted cell keeps that mesh and the same Fourier grids, of which the finer is 180×180×360, so that the errors of the grids cancel between cells. VASP calculates one fixed geometry at a time, which is called a point, and a quasi-Newton optimiser outside it moves the atoms between points, with a first guess at the curvatures that it corrects as it goes. The U comes from a separate calculation on this compound, and is held fixed as the cell is strained. No error bar here covers its uncertainty. The spins are in the lowest collinear order that fits this cell. A larger cell may hold a lower one. The cell's moment is 0.00 μB, and the moments within the atoms' spheres are 3.92, -3.92 μB on Fe.

The U and these settings move the minimum a little, so the cell was relaxed again, from where an earlier relaxation had ended, and then the atoms alone. The points' volumes were 569.44, 580.90, 569.50, 569.50, 569.50, 569.50, 569.50, 569.50, 569.50, 569.50, 569.50 and 569.50 Å³. The second is a deliberate change, which tests the stress against the energy. A soft crystal's stress depends strongly on where its atoms sit, so the limit on forces is 3 meV/Å, or 6 after eight points. VASP's input for the last of these points was:

```
ENCUT = 600
PREC = Normal
LASPH = True
GGA_COMPAT = False
LMAXMIX = 6
LREAL = False
ISIF = 2
ALGO = Normal
EDIFF = 1.05e-06
NELM = 100
NELMIN = 5
NBANDS = 97
ISMEAR = 0
SIGMA = 0.03
NGXF = 180
NGYF = 180
NGZF = 360
NGX = 48
NGY = 48
NGZ = 90
AMIX = 0.2
AMIX_MAG = 0.6
BMIX_MAG = 0.3
AMIN = 0.03
ISPIN = 2
MAGMOM = 0.0 0.0 0.0 0.0 5.0 -5.0 0.0 0.0 0.0 0.0 0.0 0.0 0.0 0.0 0.0 0.0 0.0 0.0 0.0 0.0 0.0
LDAU = True
LDAUTYPE = 2
LDAUL = -1 2 -1 -1
LDAUU = 0.0 2.2 0.0 0.0
LDAUJ = 0 0 0 0
METAGGA = R2SCAN
LUSE_VDW = True
IVDW_NL = 2
BPARAM = 11.95
CPARAM = 0.0093
```

At the first point the electrons settled in these cycles, whose columns are the step, the energy in eV, its change, the change of the band energy, the number of evaluations, and the residuals of the orbitals and of the density:

```
DAV:   1     0.144049073058E+04    0.14405E+04   -0.77406E+04  8100   0.412E+03 
DAV:   2    -0.102545119657E+03   -0.15430E+04   -0.14656E+04  8055   0.109E+03 
DAV:   3    -0.318576003231E+03   -0.21603E+03   -0.21360E+03  8400   0.231E+02 
DAV:   4    -0.327308331941E+03   -0.87323E+01   -0.86795E+01  6810   0.392E+01 
DAV:   5    -0.327865674348E+03   -0.55734E+00   -0.55523E+00  8010   0.168E+01 
DAV:   6    -0.327878781037E+03   -0.13107E-01   -0.13057E-01  5220   0.150E+00    0.409E+01
DAV:   7    -0.274740787668E+03    0.53138E+02   -0.71438E+01  7755   0.176E+02    0.155E+01
DAV:   8    -0.275510417276E+03   -0.76963E+00   -0.88163E+00  7800   0.306E+01    0.149E+01
DAV:   9    -0.275344098498E+03    0.16632E+00   -0.62116E-01  7860   0.945E+00    0.129E+01
DAV:  10    -0.275075339748E+03    0.26876E+00   -0.35040E+00  7560   0.316E+01    0.353E+00
DAV:  11    -0.275125141989E+03   -0.49802E-01   -0.29347E-01  7095   0.644E+00    0.222E+00
DAV:  12    -0.275121299468E+03    0.38425E-02   -0.37665E-02  8340   0.289E+00    0.139E+00
DAV:  13    -0.275121901079E+03   -0.60161E-03   -0.11316E-02  7230   0.131E+00    0.535E-01
DAV:  14    -0.275119864473E+03    0.20366E-02   -0.15219E-02  7380   0.279E+00    0.336E-01
DAV:  15    -0.275120294858E+03   -0.43039E-03   -0.16538E-03  7590   0.679E-01    0.172E-01
DAV:  16    -0.275120354474E+03   -0.59616E-04   -0.25182E-04  8340   0.325E-01    0.839E-02
DAV:  17    -0.275120376465E+03   -0.21991E-04   -0.19760E-04  7305   0.239E-01    0.222E-02
DAV:  18    -0.275120391625E+03   -0.15160E-04   -0.45155E-05  7665   0.503E-02    0.126E-02
DAV:  19    -0.275120391057E+03    0.56785E-06   -0.23943E-06  4080   0.204E-02 
```

For each point the next listing has VASP's last cycle, its energy in eV and its stress, and then the largest force. The stress is in kbar, in the order xx, yy, zz, xy, yz, zx, and is positive in compression. Below, stresses are multiplied by −0.1, to be in GPa and positive in tension, and are put in the order xx, yy, zz, yz, xz, xy.

```
point 1
DAV:  19    -0.275120391057E+03    0.56785E-06   -0.23943E-06  4080   0.204E-02 
   1 F= -.27512039E+03 E0= -.27512039E+03  d E =-.177480E-75  mag=    -0.0000
  in kB       -2.7264850     -2.7447865     -2.6645968      0.0553160      0.0723208     -0.0445331
  largest force 26.2 meV/Å
point 2
DAV:  11    -0.275109377126E+03   -0.43089E-06   -0.25630E-06  4680   0.280E-02 
   1 F= -.27510938E+03 E0= -.27510938E+03  d E =-.165879E-48  mag=    -0.0000
  in kB       -5.6892828     -5.6954424     -5.5346471      0.0220583      0.0351605     -0.1280082
  largest force 24.4 meV/Å
point 3
DAV:  13    -0.275120653482E+03   -0.25695E-07   -0.31593E-07  2910   0.101E-02 
   1 F= -.27512065E+03 E0= -.27512065E+03  d E =-.393913E-47  mag=    -0.0000
  in kB       -2.4326820     -2.4372085     -2.4195676     -0.0022650     -0.0119966     -0.0034502
  largest force 6.6 meV/Å
point 4
DAV:   5    -0.275120652785E+03   -0.56643E-08   -0.19114E-07  2790   0.698E-03 
   1 F= -.27512065E+03 E0= -.27512065E+03  d E =-.243349E-46  mag=    -0.0000
  in kB       -2.3851994     -2.3916326     -2.3720194     -0.0024685     -0.0113193     -0.0050950
  largest force 6.2 meV/Å
point 5
DAV:   8    -0.275120631359E+03   -0.34947E-06   -0.59715E-07  2700   0.151E-02 
   1 F= -.27512063E+03 E0= -.27512063E+03  d E =-.632892E-46  mag=    -0.0000
  in kB       -2.4691628     -2.4355599     -2.4369254      0.0205053      0.0001349      0.0322758
  largest force 7.5 meV/Å
point 6
DAV:   6    -0.275120648471E+03    0.61039E-06   -0.51605E-06  5025   0.315E-02 
   1 F= -.27512065E+03 E0= -.27512065E+03  d E =-.665409E-46  mag=    -0.0000
  in kB       -2.4565843     -2.4686566     -2.4532052      0.0294902      0.0093239      0.0325267
  largest force 8.0 meV/Å
point 7
DAV:   6    -0.275120680577E+03   -0.62648E-06   -0.64544E-06  5610   0.388E-02 
   1 F= -.27512068E+03 E0= -.27512068E+03  d E =-.774927E-46  mag=    -0.0000
  in kB       -2.4898270     -2.4163053     -2.4184462      0.0080804      0.0217660      0.0318400
  largest force 5.8 meV/Å
point 8
DAV:   5    -0.275120657119E+03    0.24336E-07   -0.40024E-06  5730   0.248E-02 
   1 F= -.27512066E+03 E0= -.27512066E+03  d E =-.322339E-46  mag=    -0.0000
  in kB       -2.4192525     -2.4307574     -2.4275540     -0.0030281      0.0042377     -0.0054492
  largest force 13.0 meV/Å
point 9
DAV:   8    -0.275120681991E+03   -0.76704E-06   -0.63561E-07  3330   0.140E-02 
   1 F= -.27512068E+03 E0= -.27512068E+03  d E =-.510158E-46  mag=    -0.0000
  in kB       -2.4375978     -2.4425844     -2.4423309      0.0323858      0.0198129      0.0240630
  largest force 4.4 meV/Å
point 10
DAV:   5    -0.275120671857E+03    0.24323E-06   -0.10525E-06  4035   0.150E-02 
   1 F= -.27512067E+03 E0= -.27512067E+03  d E =-.439875E-46  mag=    -0.0000
  in kB       -2.4343894     -2.4181774     -2.4342434      0.0307009      0.0251623      0.0179486
  largest force 9.5 meV/Å
point 11
DAV:   5    -0.275120689099E+03   -0.13808E-07   -0.15150E-06  4125   0.174E-02 
   1 F= -.27512069E+03 E0= -.27512069E+03  d E =-.452065E-46  mag=    -0.0000
  in kB       -2.4294099     -2.4140988     -2.4468500      0.0077489      0.0240214      0.0172429
  largest force 4.2 meV/Å
point 12
DAV:   7    -0.275120681392E+03   -0.49000E-06   -0.13184E-06  3870   0.896E-03 
   1 F= -.27512068E+03 E0= -.27512068E+03  d E =-.442178E-46  mag=    -0.0000
  in kB       -2.4621877     -2.4223976     -2.4367882      0.0241404      0.0231697      0.0218156
  largest force 4.7 meV/Å
```

The last point's cell, and its atoms' positions in Å and forces in eV/Å, follow. The atoms are in the order 4 Li, 2 Fe, 14 Br and 1 Sn.

```
  volume of cell :      569.50
      direct lattice vectors                 reciprocal lattice vectors
     6.673267352  0.001552481  0.001363728     0.149839477  0.025312503  0.030662842
    -1.120829409  6.631410337  0.002833974    -0.000041254  0.150777595  0.030224964
    -2.197230373 -2.579907707 12.866901636    -0.000015872 -0.000035892  0.077708881

 POSITION                                       TOTAL-FORCE (eV/Angst)
 -----------------------------------------------------------------------------------
      3.38866      5.25161      2.66520        -0.003601      0.001208      0.000886
     -0.03345     -1.19856     10.20590         0.003601     -0.001208     -0.000886
      4.52361      1.94606      4.61666         0.002113     -0.002111      0.003653
     -1.16840      2.10700      8.25444        -0.002113      0.002111     -0.003653
      2.17829      2.70125     11.25270         0.003054     -0.000726      0.001049
      1.17691      1.35181      1.61840        -0.003054      0.000726     -0.001049
     -2.21100      2.98110     10.61047        -0.001824      0.000154      0.000025
      2.27873     -1.84144     11.41983         0.000040      0.000879      0.000127
      5.56621      1.07196      2.26063         0.001824     -0.000154     -0.000025
      1.07648      5.89449      1.45126        -0.000040     -0.000879     -0.000127
      4.41587      4.17610      0.44515         0.000299      0.000302      0.000557
     -1.06066     -0.12304     12.42595        -0.000299     -0.000302     -0.000557
     -1.16632      4.41449      4.21251        -0.000722      0.000033      0.000033
     -0.00309      1.06490      6.01957         0.000001     -0.000408     -0.000159
      3.35830      2.98815      6.85153        -0.000001      0.000408      0.000159
     -0.12057      4.56006      7.80581        -0.000052      0.000200     -0.000462
      3.47578     -0.50701      5.06529         0.000052     -0.000200      0.000462
      2.21737      2.71212      3.25934         0.000354     -0.000398      0.000454
      4.52152     -0.36143      8.65859         0.000722     -0.000033     -0.000033
      1.13784      1.34093      9.61176        -0.000354      0.000398     -0.000454
     -1.09862     -1.28995      6.43345        -0.000000     -0.000000     -0.000000
 -----------------------------------------------------------------------------------
    total drift:                                0.000000      0.000000     -0.000000
```

This is the unstrained structure of polymorph S90. Reduced by its symmetry, with the conventional cell in Å and degrees and one atom of each site, it is:

```
P-1; a 6.673, b 6.725, c 13.306, α 99.4, β 99.5, γ 99.6
Li 2i 0.722 0.872 0.207
Li 2i 0.869 0.433 0.359
Fe 2i 0.740 0.747 0.874
Sn 1b 0.000 0.000 0.500
Br 2i 0.070 0.770 0.824
Br 2i 0.645 0.067 0.887
Br 2i 0.781 0.643 0.034
Br 2i 0.066 0.793 0.327
Br 2i 0.211 0.343 0.468
Br 2i 0.337 0.923 0.606
Br 2i 0.501 0.507 0.253
Li has 6 Br at 2.67–2.86 Å; Fe has 4 Br at 2.33–2.39 Å; Sn has 6 Br at 2.63 Å.
```

Tensors and directions refer to the frame that has x along a and y in the plane of a and b. In it the conventional cell's vectors, in Å, are:

```
a = 6.6733 0.0016 0.0014
b = -1.1208 6.6314 0.0028
c = -2.1972 -2.5799 12.8669
```

### The strained cells

Hooke's law in Voigt's notation is σ = C ε, where the indices 1 to 6 stand for xx, yy, zz, yz, xz and xy, and a shear is the engineering strain, twice the tensor's entry. The symmetry of this cell leaves 21 independent constants. Each strain gives six stresses, and 6 strains fix them all. Each is taken with both signs, and half the difference of the two stresses is used, which cancels the stress at rest and the term of second order. In each run the first point has the atoms carried along by the strain, and the later ones relax them at a fixed cell. The last geometry is calculated again, from its own orbitals, since the stress settles later than the energy. The forces' change between such repeats is their noise, and can take them a little over the limit.

Strain 1 is ε₁ = 1%.

```
point 1
DAV:  19    -0.275109322013E+03    0.98181E-06   -0.22997E-06  4170   0.193E-02
   1 F= -.27510932E+03 E0= -.27510932E+03  d E =-.742066E-63  mag=     0.0000
  in kB      -8.76289    -4.70511    -4.38676    -0.05176    -0.13615     0.28607
  largest force 151.8 meV/Å
point 2
DAV:   8    -0.275115784152E+03    0.62094E-06   -0.52417E-06  5505   0.254E-02
   1 F= -.27511578E+03 E0= -.27511578E+03  d E =-.407484E-48  mag=    -0.0000
  in kB      -4.39073    -3.17272    -3.33496     0.04115    -0.00511    -0.00549
  largest force 37.4 meV/Å
point 3
DAV:  10    -0.275115861215E+03    0.88987E-06   -0.53615E-07  2820   0.138E-02
   1 F= -.27511586E+03 E0= -.27511586E+03  d E =-.457720E-45  mag=     0.0000
  in kB      -4.91034    -3.23802    -3.25680    -0.02024    -0.00036     0.06290
  largest force 16.5 meV/Å
point 4
DAV:   8    -0.275115905831E+03    0.12245E-06   -0.12777E-06  4335   0.137E-02
   1 F= -.27511591E+03 E0= -.27511591E+03  d E =-.120687E-45  mag=    -0.0000
  in kB      -5.30216    -3.42359    -3.45712    -0.05689    -0.03365     0.17466
  largest force 17.2 meV/Å
point 5
DAV:   9    -0.275115998682E+03    0.28553E-06   -0.27380E-07  2835   0.128E-02
   1 F= -.27511600E+03 E0= -.27511600E+03  d E =-.113992E-45  mag=    -0.0000
  in kB      -5.07775    -3.34655    -3.43990    -0.00254    -0.02708     0.09530
  largest force 12.7 meV/Å
point 6
DAV:   7    -0.275116050488E+03   -0.55290E-06   -0.51782E-06  6120   0.144E-02
   1 F= -.27511605E+03 E0= -.27511605E+03  d E =-.334384E-45  mag=    -0.0000
  in kB      -4.84145    -3.31039    -3.37553     0.02933    -0.01627     0.03402
  largest force 13.2 meV/Å
point 7
DAV:   8    -0.275116073800E+03   -0.83454E-06   -0.16508E-06  3330   0.198E-02
   1 F= -.27511607E+03 E0= -.27511607E+03  d E =-.969616E-45  mag=    -0.0000
  in kB      -4.94751    -3.30914    -3.35347     0.00546    -0.00293     0.08952
  largest force 11.8 meV/Å
point 8
DAV:   7    -0.275116132596E+03    0.47525E-06   -0.93885E-07  3000   0.170E-02
   1 F= -.27511613E+03 E0= -.27511613E+03  d E =-.504342E-45  mag=    -0.0000
  in kB      -5.11799    -3.36062    -3.41538    -0.00246    -0.02127     0.11825
  largest force 5.8 meV/Å
point 9
DAV:   8    -0.275116136846E+03    0.21533E-07   -0.65868E-07  2610   0.138E-02
   1 F= -.27511614E+03 E0= -.27511614E+03  d E =-.374885E-45  mag=    -0.0000
  in kB      -5.10878    -3.34515    -3.43275     0.01344    -0.00422     0.12354
  largest force 8.1 meV/Å
point 10
DAV:   7    -0.275116144875E+03   -0.54499E-06   -0.10684E-06  3000   0.153E-02
   1 F= -.27511614E+03 E0= -.27511614E+03  d E =-.305633E-45  mag=     0.0000
  in kB      -4.99798    -3.32479    -3.41720     0.00384    -0.01012     0.09882
  largest force 7.2 meV/Å
point 11
DAV:   7    -0.275116141482E+03   -0.65267E-06   -0.84499E-07  3000   0.171E-02
   1 F= -.27511614E+03 E0= -.27511614E+03  d E =-.550844E-45  mag=    -0.0000
  in kB      -4.96044    -3.33857    -3.42165     0.02824    -0.00599     0.08116
  largest force 9.4 meV/Å
point 12
DAV:   7    -0.275116160449E+03   -0.50693E-07   -0.31339E-06  3630   0.193E-02
   1 F= -.27511616E+03 E0= -.27511616E+03  d E =-.791430E-45  mag=    -0.0000
  in kB      -5.04589    -3.34172    -3.36501     0.00805    -0.01277     0.09888
  largest force 4.2 meV/Å
point 13
DAV:   5    -0.275116160537E+03   -0.19481E-08   -0.17648E-07  2715   0.832E-03
   1 F= -.27511616E+03 E0= -.27511616E+03  d E =-.767840E-45  mag=    -0.0000
  in kB      -5.01875    -3.32142    -3.34516     0.00884    -0.01045     0.09799
  largest force 3.8 meV/Å
```

The last point's cell, positions and forces are:

```
  volume of cell :      575.19
      direct lattice vectors                 reciprocal lattice vectors
     6.740000100  0.001552500  0.001363700     0.148355916  0.025312503  0.030662842
    -1.132037700  6.631410300  0.002834000    -0.000040846  0.150777596  0.030224964
    -2.219202700 -2.579907700 12.866901600    -0.000015715 -0.000035892  0.077708881

 POSITION                                       TOTAL-FORCE (eV/Angst)
 -----------------------------------------------------------------------------------
      3.42055      5.25410      2.66109         0.001961     -0.003002      0.000012
     -0.03179     -1.20104     10.21001        -0.001961      0.003002     -0.000012
      4.56437      1.94524      4.61962        -0.000334     -0.001059     -0.002281
     -1.17561      2.10781      8.25148         0.000334      0.001059      0.002281
      2.19963      2.70365     11.24857         0.002526      0.000689     -0.002708
      1.18913      1.34941      1.62253        -0.002526     -0.000689      0.002708
     -2.25324      2.98091     10.60851        -0.000943     -0.000415      0.000074
      2.29833     -1.84390     11.41486         0.001148      0.000403     -0.001543
      5.64199      1.07215      2.26259         0.000943      0.000415     -0.000074
      1.09043      5.89695      1.45624        -0.001148     -0.000403      0.001543
      4.45798      4.17892      0.44276        -0.000717     -0.000633      0.000097
     -1.06922     -0.12586     12.42834         0.000717      0.000633     -0.000097
     -1.19037      4.41338      4.21200        -0.000892     -0.000295     -0.001321
     -0.01458      1.06502      6.01851         0.001365     -0.000942     -0.000913
      3.40334      2.98804      6.85259        -0.001365      0.000942      0.000913
     -0.13791      4.56122      7.80441         0.000297      0.000689      0.000671
      3.52667     -0.50816      5.06669        -0.000297     -0.000689     -0.000671
      2.24494      2.70713      3.25746        -0.000104      0.000301      0.001394
      4.57913     -0.36033      8.65910         0.000892      0.000295      0.001321
      1.14382      1.34592      9.61364         0.000104     -0.000301     -0.001394
     -1.10960     -1.28995      6.43345         0.000000     -0.000000     -0.000000
 -----------------------------------------------------------------------------------
    total drift:                               -0.000000     -0.000000      0.000000
```

Strain 1 reversed is ε₁ = −1%.

```
point 1
DAV:  19    -0.275108688606E+03    0.93685E-07   -0.25728E-06  4635   0.226E-02
   1 F= -.27510869E+03 E0= -.27510869E+03  d E =-.738575E-68  mag=    -0.0000
  in kB       4.46035     0.06569    -0.28045     0.09824     0.18248    -0.25413
  largest force 164.5 meV/Å
point 2
DAV:   8    -0.275114840850E+03    0.72256E-06   -0.51738E-06  5475   0.287E-02
   1 F= -.27511484E+03 E0= -.27511484E+03  d E =-.828525E-51  mag=    -0.0000
  in kB       0.17418    -1.65060    -1.44113    -0.02906    -0.01860    -0.08016
  largest force 16.6 meV/Å
point 3
DAV:   8    -0.275115369710E+03   -0.78760E-06   -0.14086E-06  4200   0.124E-02
   1 F= -.27511537E+03 E0= -.27511537E+03  d E =-.225133E-50  mag=     0.0000
  in kB       0.26667    -1.57470    -1.51075    -0.00176    -0.02489    -0.03512
  largest force 6.8 meV/Å
point 4
DAV:   9    -0.275115419714E+03    0.76081E-07   -0.23288E-07  2865   0.110E-02
   1 F= -.27511542E+03 E0= -.27511542E+03  d E =-.205801E-49  mag=     0.0000
  in kB       0.52034    -1.40108    -1.33348     0.02378     0.01550    -0.09882
  largest force 6.8 meV/Å
point 5
DAV:   8    -0.275115485704E+03   -0.14773E-06   -0.61052E-07  2955   0.126E-02
   1 F= -.27511549E+03 E0= -.27511549E+03  d E =-.174310E-49  mag=    -0.0000
  in kB       0.50413    -1.42295    -1.36412     0.01306     0.01263    -0.09201
  largest force 6.5 meV/Å
point 6
DAV:   9    -0.275115388917E+03    0.48418E-06   -0.28884E-07  3120   0.126E-02
   1 F= -.27511539E+03 E0= -.27511539E+03  d E =-.117235E-49  mag=    -0.0000
  in kB       0.67247    -1.27816    -1.23612     0.04992     0.07033    -0.17561
  largest force 13.4 meV/Å
point 7
DAV:   7    -0.275115538142E+03   -0.81394E-06   -0.35636E-06  5550   0.170E-02
   1 F= -.27511554E+03 E0= -.27511554E+03  d E =-.641845E-50  mag=     0.0000
  in kB       0.47539    -1.39552    -1.36497     0.04872     0.05610    -0.12152
  largest force 11.8 meV/Å
point 8
DAV:   9    -0.275114486412E+03    0.58693E-06   -0.52993E-07  2880   0.209E-02
   1 F= -.27511449E+03 E0= -.27511449E+03  d E =-.518180E-50  mag=     0.0000
  in kB       0.54726    -1.29005    -1.27572     0.10443     0.10772    -0.17649
  largest force 41.2 meV/Å
point 9
DAV:   8    -0.275115549884E+03    0.56670E-06   -0.50517E-07  3135   0.786E-03
   1 F= -.27511555E+03 E0= -.27511555E+03  d E =-.233750E-49  mag=     0.0000
  in kB       0.43312    -1.44756    -1.36610     0.04195     0.03016    -0.11103
  largest force 10.1 meV/Å
point 10
DAV:   7    -0.275115584602E+03   -0.30238E-06   -0.70356E-07  2895   0.909E-03
   1 F= -.27511558E+03 E0= -.27511558E+03  d E =-.511302E-50  mag=     0.0000
  in kB       0.46699    -1.40004    -1.37017     0.04780     0.05287    -0.11558
  largest force 8.1 meV/Å
point 11
DAV:   5    -0.275115595450E+03    0.63600E-06   -0.41710E-06  5700   0.241E-02
   1 F= -.27511560E+03 E0= -.27511560E+03  d E =-.736537E-50  mag=    -0.0000
  in kB       0.51598    -1.39117    -1.35981     0.04021     0.05817    -0.12580
  largest force 10.1 meV/Å
point 12
DAV:   7    -0.275115600707E+03   -0.75915E-06   -0.12184E-06  3405   0.992E-03
   1 F= -.27511560E+03 E0= -.27511560E+03  d E =-.894785E-50  mag=    -0.0000
  in kB       0.48564    -1.38964    -1.34267     0.04412     0.05405    -0.10910
  largest force 3.6 meV/Å
point 13
DAV:   5    -0.275115601013E+03    0.86930E-08   -0.11134E-07  2490   0.649E-03
   1 F= -.27511560E+03 E0= -.27511560E+03  d E =-.888005E-50  mag=     0.0000
  in kB       0.47598    -1.40215    -1.35396     0.04413     0.05261    -0.11049
  largest force 5.3 meV/Å
```

The last point's cell, positions and forces are:

```
  volume of cell :      563.80
      direct lattice vectors                 reciprocal lattice vectors
     6.606534700  0.001552500  0.001363700     0.151353006  0.025312503  0.030662842
    -1.109621100  6.631410300  0.002834000    -0.000041671  0.150777596  0.030224964
    -2.175258100 -2.579907700 12.866901600    -0.000016032 -0.000035892  0.077708881

 POSITION                                       TOTAL-FORCE (eV/Angst)
 -----------------------------------------------------------------------------------
      3.35604      5.25203      2.66873        -0.001697      0.001013     -0.000430
     -0.03439     -1.19897     10.20237         0.001697     -0.001013      0.000430
      4.48423      1.94663      4.61943        -0.001928     -0.000267     -0.001978
     -1.16257      2.10643      8.25167         0.001928      0.000267      0.001978
      2.15622      2.69887     11.25814         0.004590      0.000256      0.002680
      1.16543      1.35419      1.61296        -0.004590     -0.000256     -0.002680
     -2.17090      2.98052     10.61008        -0.000270      0.000251      0.000362
      2.25895     -1.83845     11.42634         0.000369      0.000068      0.000142
      5.49256      1.07254      2.26102         0.000270     -0.000251     -0.000362
      1.06270      5.89151      1.44475        -0.000369     -0.000068     -0.000142
      4.37440      4.17466      0.44943         0.000273     -0.000241     -0.000237
     -1.05275     -0.12160     12.42167        -0.000273      0.000241      0.000237
     -1.14197      4.41576      4.21406        -0.000579     -0.000046     -0.000386
      0.00843      1.06544      6.02163         0.000087     -0.000327     -0.000489
      3.31323      2.98762      6.84947        -0.000087      0.000327      0.000489
     -0.10378      4.55859      7.80721        -0.000197      0.000266      0.000360
      3.42543     -0.50553      5.06389         0.000197     -0.000266     -0.000360
      2.19175      2.71646      3.25933        -0.000390     -0.000043      0.000277
      4.46363     -0.36270      8.65703         0.000579      0.000046      0.000386
      1.12990      1.33659      9.61177         0.000390      0.000043     -0.000277
     -1.08763     -1.28995      6.43345        -0.000000      0.000000      0.000000
 -----------------------------------------------------------------------------------
    total drift:                                0.000000     -0.000000     -0.000000
```

Strain 2 is ε₂ = 1%.

```
point 1
DAV:  19    -0.275109010530E+03    0.96651E-06   -0.23986E-06  4200   0.191E-02
   1 F= -.27510901E+03 E0= -.27510901E+03  d E =-.295680E-53  mag=    -0.0000
  in kB      -4.72830    -9.04943    -4.76421     0.58130    -0.13024    -0.18085
  largest force 173.1 meV/Å
point 2
DAV:   9    -0.275114711154E+03   -0.81261E-06   -0.42442E-06  4320   0.156E-02
   1 F= -.27511471E+03 E0= -.27511471E+03  d E =-.974097E-45  mag=     0.0000
  in kB      -3.22526    -5.14140    -3.39737     0.25944     0.00738    -0.07969
  largest force 31.7 meV/Å
point 3
DAV:   8    -0.275114990247E+03    0.93071E-06   -0.31316E-07  2880   0.760E-03
   1 F= -.27511499E+03 E0= -.27511499E+03  d E =-.623630E-44  mag=     0.0000
  in kB      -3.32196    -5.59885    -3.45178     0.36233    -0.09170    -0.11279
  largest force 15.1 meV/Å
point 4
DAV:   8    -0.275115017969E+03    0.62542E-07   -0.32426E-07  2970   0.713E-03
   1 F= -.27511502E+03 E0= -.27511502E+03  d E =-.104888E-43  mag=    -0.0000
  in kB      -3.41693    -5.85950    -3.59600     0.39561    -0.09017    -0.08785
  largest force 12.8 meV/Å
point 5
DAV:   9    -0.275114974994E+03   -0.21664E-07   -0.34571E-07  3045   0.147E-02
   1 F= -.27511497E+03 E0= -.27511497E+03  d E =-.257331E-43  mag=     0.0000
  in kB      -3.41286    -5.69129    -3.51728     0.37747    -0.03504    -0.09249
  largest force 16.8 meV/Å
point 6
DAV:   7    -0.275115141663E+03    0.27507E-06   -0.31819E-06  4725   0.168E-02
   1 F= -.27511514E+03 E0= -.27511514E+03  d E =-.780145E-44  mag=    -0.0000
  in kB      -3.30302    -5.53849    -3.44245     0.34363    -0.05030    -0.10011
  largest force 7.7 meV/Å
point 7
DAV:   7    -0.275115174664E+03    0.13736E-06   -0.80283E-07  2850   0.147E-02
   1 F= -.27511517E+03 E0= -.27511517E+03  d E =-.706434E-44  mag=     0.0000
  in kB      -3.36068    -5.64192    -3.49682     0.36519    -0.05628    -0.08343
  largest force 4.6 meV/Å
point 8
DAV:   8    -0.275115128308E+03   -0.37371E-06   -0.82274E-07  3495   0.113E-02
   1 F= -.27511513E+03 E0= -.27511513E+03  d E =-.146053E-43  mag=     0.0000
  in kB      -3.37347    -5.73504    -3.52498     0.39204    -0.04053    -0.07616
  largest force 10.2 meV/Å
point 9
DAV:   5    -0.275115173465E+03    0.64374E-07   -0.38229E-06  4965   0.255E-02
   1 F= -.27511517E+03 E0= -.27511517E+03  d E =-.108014E-43  mag=    -0.0000
  in kB      -3.37722    -5.67729    -3.49094     0.36750    -0.05777    -0.08620
  largest force 3.2 meV/Å
point 10
DAV:   5    -0.275115171640E+03    0.74144E-07   -0.29286E-07  2610   0.950E-03
   1 F= -.27511517E+03 E0= -.27511517E+03  d E =-.102393E-43  mag=     0.0000
  in kB      -3.37174    -5.68575    -3.50968     0.37146    -0.04628    -0.08510
  largest force 5.6 meV/Å
```

The last point's cell, positions and forces are:

```
  volume of cell :      575.19
      direct lattice vectors                 reciprocal lattice vectors
     6.673267400  0.001568000  0.001363700     0.149839476  0.025061884  0.030662842
    -1.120829400  6.697724400  0.002834000    -0.000041254  0.149284749  0.030224964
    -2.197230400 -2.605706800 12.866901600    -0.000015872 -0.000035537  0.077708881

 POSITION                                       TOTAL-FORCE (eV/Angst)
 -----------------------------------------------------------------------------------
      3.38881      5.31077      2.66624         0.001150      0.000074      0.000108
     -0.03361     -1.21718     10.20486        -0.001150     -0.000074     -0.000108
      4.52347      1.96726      4.61783        -0.000147     -0.000047      0.000379
     -1.16826      2.12632      8.25327         0.000147      0.000047     -0.000379
      2.17755      2.72662     11.25066        -0.002481      0.000767      0.004932
      1.17765      1.36696      1.62044         0.002481     -0.000767     -0.004932
     -2.21144      3.01083     10.60910         0.000195      0.002683      0.000094
      2.28138     -1.87768     11.41260         0.000283     -0.003002      0.001746
      5.56665      1.08276      2.26200        -0.000195     -0.002683     -0.000094
      1.07383      5.97126      1.45850        -0.000283      0.003002     -0.001746
      4.41284      4.22801      0.44529         0.000561      0.000619      0.000453
     -1.05763     -0.13442     12.42581        -0.000561     -0.000619     -0.000453
     -1.17133      4.45938      4.21278        -0.000979     -0.000141     -0.000725
     -0.00500      1.05851      6.02070        -0.000016     -0.000581      0.000760
      3.36021      3.03508      6.85040         0.000016      0.000581     -0.000760
     -0.12335      4.60488      7.80504        -0.001057     -0.000019      0.000011
      3.47855     -0.51129      5.06606         0.001057      0.000019     -0.000011
      2.21636      2.73828      3.25435         0.000460     -0.000514     -0.000768
      4.52654     -0.36579      8.65832         0.000979      0.000141      0.000725
      1.13885      1.35531      9.61675        -0.000460      0.000514      0.000768
     -1.09862     -1.30285      6.43345         0.000000     -0.000000      0.000000
 -----------------------------------------------------------------------------------
    total drift:                               -0.000000     -0.000000      0.000000
```

Strain 2 reversed is ε₂ = −1%.

```
point 1
DAV:  19    -0.275107684983E+03    0.17402E-07   -0.26221E-06  4425   0.228E-02
   1 F= -.27510768E+03 E0= -.27510768E+03  d E =-.172855E-61  mag=    -0.0000
  in kB       0.03649     4.79973     0.09880    -0.55125     0.17326     0.22618
  largest force 188.9 meV/Å
point 2
DAV:  11    -0.275113824233E+03    0.44621E-06   -0.48441E-07  2745   0.174E-02
   1 F= -.27511382E+03 E0= -.27511382E+03  d E =-.637131E-49  mag=    -0.0000
  in kB      -1.56092     0.77270    -1.39717    -0.33215    -0.02216     0.11478
  largest force 17.2 meV/Å
point 3
DAV:   9    -0.275114025643E+03    0.60560E-06   -0.44587E-07  2820   0.160E-02
   1 F= -.27511403E+03 E0= -.27511403E+03  d E =-.142493E-46  mag=    -0.0000
  in kB      -1.54117     1.00579    -1.23209    -0.37286     0.05437     0.17557
  largest force 7.4 meV/Å
point 4
DAV:   9    -0.275113955845E+03   -0.12317E-06   -0.47045E-07  2865   0.176E-02
   1 F= -.27511396E+03 E0= -.27511396E+03  d E =-.325810E-46  mag=     0.0000
  in kB      -1.45611     1.18780    -1.07840    -0.39749     0.09777     0.15374
  largest force 16.0 meV/Å
point 5
DAV:   8    -0.275114114445E+03    0.30261E-06   -0.45073E-07  2760   0.112E-02
   1 F= -.27511411E+03 E0= -.27511411E+03  d E =-.719151E-47  mag=    -0.0000
  in kB      -1.43304     1.13692    -1.20837    -0.38845     0.07074     0.13560
  largest force 4.2 meV/Å
point 6
DAV:   8    -0.275114082519E+03   -0.35087E-06   -0.51507E-07  2790   0.120E-02
   1 F= -.27511408E+03 E0= -.27511408E+03  d E =-.576432E-47  mag=    -0.0000
  in kB      -1.45209     1.15816    -1.19214    -0.36677     0.09478     0.13589
  largest force 10.7 meV/Å
point 7
DAV:   7    -0.275114103709E+03   -0.48766E-06   -0.11767E-06  2985   0.165E-02
   1 F= -.27511410E+03 E0= -.27511410E+03  d E =-.104806E-46  mag=    -0.0000
  in kB      -1.50774     1.02536    -1.22360    -0.35147     0.07553     0.14241
  largest force 7.8 meV/Å
point 8
DAV:   5    -0.275114136694E+03   -0.61634E-06   -0.31129E-06  5115   0.197E-02
   1 F= -.27511414E+03 E0= -.27511414E+03  d E =-.101930E-46  mag=    -0.0000
  in kB      -1.46338     1.09802    -1.20460    -0.39330     0.05972     0.13653
  largest force 6.2 meV/Å
point 9
DAV:   9    -0.275113920665E+03    0.29939E-06   -0.41581E-07  2730   0.156E-02
   1 F= -.27511392E+03 E0= -.27511392E+03  d E =-.356881E-47  mag=    -0.0000
  in kB      -1.50819     0.98916    -1.22021    -0.34029     0.07891     0.16465
  largest force 12.5 meV/Å
point 10
DAV:   9    -0.275114127733E+03   -0.12024E-06   -0.51193E-07  3090   0.137E-02
   1 F= -.27511413E+03 E0= -.27511413E+03  d E =-.665847E-47  mag=    -0.0000
  in kB      -1.47784     1.07571    -1.20937    -0.36550     0.08349     0.14939
  largest force 5.4 meV/Å
point 11
DAV:   5    -0.275114127545E+03   -0.86349E-07   -0.30065E-07  2685   0.906E-03
   1 F= -.27511413E+03 E0= -.27511413E+03  d E =-.664496E-47  mag=    -0.0000
  in kB      -1.47143     1.07876    -1.20830    -0.36513     0.08506     0.15024
  largest force 5.2 meV/Å
```

The last point's cell, positions and forces are:

```
  volume of cell :      563.80
      direct lattice vectors                 reciprocal lattice vectors
     6.673267400  0.001537000  0.001363700     0.149839475  0.025568184  0.030662842
    -1.120829400  6.565096200  0.002834000    -0.000041255  0.152300602  0.030224963
    -2.197230400 -2.554108600 12.866901600    -0.000015872 -0.000036255  0.077708881

 POSITION                                       TOTAL-FORCE (eV/Angst)
 -----------------------------------------------------------------------------------
      3.38532      5.19184      2.66680        -0.004214      0.003028     -0.000775
     -0.03012     -1.17932     10.20430         0.004214     -0.003028      0.000775
      4.53110      1.92407      4.61551         0.000772     -0.000064     -0.000730
     -1.17590      2.08845      8.25559        -0.000772      0.000064      0.000730
      2.17916      2.67426     11.25485         0.000074     -0.001622      0.000651
      1.17604      1.33826      1.61625        -0.000074      0.001622     -0.000651
     -2.21088      2.94977     10.61175        -0.000832     -0.000137      0.000346
      2.27700     -1.80570     11.42551         0.000306     -0.001944      0.000030
      5.56609      1.06276      2.25934         0.000832      0.000137     -0.000346
      1.07821      5.81822      1.44559        -0.000306      0.001944     -0.000030
      4.41758      4.12585      0.44674         0.000213     -0.000131     -0.000172
     -1.06237     -0.11333     12.42436        -0.000213      0.000131      0.000172
     -1.16094      4.37188      4.21178        -0.000286      0.000169      0.000030
     -0.00077      1.07146      6.02000        -0.000201     -0.000083     -0.000150
      3.35597      2.94107      6.85110         0.000201      0.000083      0.000150
     -0.11776      4.51516      7.80588        -0.000433     -0.000127      0.000306
      3.47297     -0.50264      5.06522         0.000433      0.000127     -0.000306
      2.21944      2.68450      3.26558         0.000250      0.001216      0.000284
      4.51615     -0.35936      8.65932         0.000286     -0.000169     -0.000030
      1.13577      1.32803      9.60552        -0.000250     -0.001216     -0.000284
     -1.09862     -1.27705      6.43345        -0.000000      0.000000      0.000000
 -----------------------------------------------------------------------------------
    total drift:                               -0.000000     -0.000000      0.000000
```

Strain 3 is ε₃ = 1%.

```
point 1
DAV:  23    -0.275108622756E+03   -0.33951E-07   -0.11261E-06  2790   0.144E-02
   1 F= -.27510862E+03 E0= -.27510862E+03  d E =-.201784E-48  mag=    -0.0000
  in kB      -4.36274    -4.71433    -9.23281    -0.18090     0.39719    -0.18374
  largest force 169.2 meV/Å
point 2
DAV:  10    -0.275114885752E+03   -0.57062E-08   -0.13450E-06  3780   0.143E-02
   1 F= -.27511489E+03 E0= -.27511489E+03  d E =-.405783E-46  mag=    -0.0000
  in kB      -3.34199    -3.36454    -5.23582    -0.11960    -0.06075    -0.25365
  largest force 31.0 meV/Å
point 3
DAV:  10    -0.275114977193E+03    0.16749E-06   -0.75791E-07  3000   0.185E-02
   1 F= -.27511498E+03 E0= -.27511498E+03  d E =-.750079E-46  mag=    -0.0000
  in kB      -3.28656    -3.48828    -5.63074    -0.18572     0.02230    -0.22890
  largest force 9.7 meV/Å
point 4
DAV:   9    -0.275115052027E+03   -0.87812E-06   -0.15733E-06  4200   0.191E-02
   1 F= -.27511505E+03 E0= -.27511505E+03  d E =-.713629E-44  mag=    -0.0000
  in kB      -3.28221    -3.60300    -5.83849    -0.18282     0.08309    -0.25791
  largest force 16.9 meV/Å
point 5
DAV:   8    -0.275115167188E+03   -0.44025E-06   -0.77637E-07  2730   0.181E-02
   1 F= -.27511517E+03 E0= -.27511517E+03  d E =-.566890E-43  mag=     0.0000
  in kB      -3.40577    -3.52287    -5.71585    -0.15860     0.08081    -0.21290
  largest force 9.5 meV/Å
point 6
DAV:   7    -0.275115243817E+03   -0.90448E-06   -0.40121E-06  5670   0.205E-02
   1 F= -.27511524E+03 E0= -.27511524E+03  d E =-.655425E-43  mag=    -0.0000
  in kB      -3.44018    -3.41935    -5.49885    -0.16158     0.01963    -0.21708
  largest force 8.1 meV/Å
point 7
DAV:   5    -0.275115232766E+03    0.10625E-06   -0.61773E-06  6270   0.250E-02
   1 F= -.27511523E+03 E0= -.27511523E+03  d E =-.360663E-43  mag=    -0.0000
  in kB      -3.39072    -3.46981    -5.47949    -0.17335     0.01100    -0.21864
  largest force 19.1 meV/Å
point 8
DAV:   8    -0.275115276704E+03   -0.45195E-06   -0.43997E-07  2850   0.125E-02
   1 F= -.27511528E+03 E0= -.27511528E+03  d E =-.980183E-43  mag=     0.0000
  in kB      -3.41529    -3.48053    -5.58889    -0.16019     0.05934    -0.21777
  largest force 4.3 meV/Å
point 9
DAV:   5    -0.275115281623E+03   -0.64721E-06   -0.36080E-06  4770   0.204E-02
   1 F= -.27511528E+03 E0= -.27511528E+03  d E =-.158832E-42  mag=    -0.0000
  in kB      -3.31850    -3.49605    -5.59961    -0.16833     0.06755    -0.19892
  largest force 16.2 meV/Å
point 10
DAV:   5    -0.275115299595E+03   -0.65035E-06   -0.51240E-06  6015   0.240E-02
   1 F= -.27511530E+03 E0= -.27511530E+03  d E =-.995055E-43  mag=     0.0000
  in kB      -3.37382    -3.47433    -5.60187    -0.17742     0.05455    -0.23675
  largest force 10.7 meV/Å
point 11
DAV:  12    -0.275112982236E+03    0.33463E-06   -0.12158E-06  2700   0.186E-02
   1 F= -.27511298E+03 E0= -.27511298E+03  d E =-.536910E-45  mag=    -0.0000
  in kB      -3.05105    -3.52628    -5.22937    -0.25144    -0.38080    -0.16803
  largest force 40.0 meV/Å
point 12
DAV:  12    -0.275115289828E+03   -0.29191E-06   -0.61166E-07  2685   0.167E-02
   1 F= -.27511529E+03 E0= -.27511529E+03  d E =-.542046E-43  mag=     0.0000
  in kB      -3.34474    -3.47701    -5.54382    -0.16860     0.01939    -0.21740
  largest force 6.3 meV/Å
point 13
DAV:   8    -0.275115224395E+03   -0.76112E-06   -0.67093E-07  3135   0.118E-02
   1 F= -.27511522E+03 E0= -.27511522E+03  d E =-.823300E-43  mag=     0.0000
  in kB      -3.33466    -3.49845    -5.52680    -0.16949    -0.00160    -0.20833
  largest force 12.2 meV/Å
point 14
DAV:   7    -0.275115302308E+03   -0.75179E-06   -0.20102E-06  3360   0.161E-02
   1 F= -.27511530E+03 E0= -.27511530E+03  d E =-.190536E-42  mag=     0.0000
  in kB      -3.37971    -3.50901    -5.53977    -0.16055     0.02575    -0.21054
  largest force 3.7 meV/Å
point 15
DAV:   5    -0.275115302427E+03   -0.48783E-07   -0.16100E-07  2685   0.692E-03
   1 F= -.27511530E+03 E0= -.27511530E+03  d E =-.188899E-42  mag=     0.0000
  in kB      -3.35910    -3.48661    -5.52526    -0.16494     0.02792    -0.21142
  largest force 4.3 meV/Å
```

The last point's cell, positions and forces are:

```
  volume of cell :      575.19
      direct lattice vectors                 reciprocal lattice vectors
     6.673267400  0.001552500  0.001377300     0.149839476  0.025312503  0.030359250
    -1.120829400  6.631410300  0.002862300    -0.000041254  0.150777596  0.029925707
    -2.197230400 -2.579907700 12.995570600    -0.000015871 -0.000035892  0.076939487

 POSITION                                       TOTAL-FORCE (eV/Angst)
 -----------------------------------------------------------------------------------
      3.39660      5.25102      2.70558         0.001922     -0.000611     -0.000710
     -0.04139     -1.19796     10.29423        -0.001922      0.000611      0.000710
      4.54565      1.94466      4.66672         0.001299     -0.000492     -0.004029
     -1.19044      2.10839      8.33309        -0.001299      0.000492      0.004029
      2.16887      2.70172     11.36781        -0.000827     -0.001400      0.000214
      1.18633      1.35134      1.63200         0.000827      0.001400     -0.000214
     -2.22399      2.97771     10.70554         0.001310     -0.000154      0.000912
      2.27079     -1.83847     11.52774         0.000455     -0.000671     -0.000705
      5.57920      1.07535      2.29427        -0.001310      0.000154     -0.000912
      1.08442      5.89153      1.47207        -0.000455      0.000671      0.000705
      4.41491      4.19299      0.44095         0.000099     -0.000735      0.000240
     -1.05971     -0.13994     12.55886        -0.000099      0.000735     -0.000240
     -1.15742      4.41705      4.27579        -0.000639      0.000957     -0.000583
     -0.00025      1.06509      6.09339         0.000791     -0.000218      0.001274
      3.35546      2.98796      6.90642        -0.000791      0.000218     -0.001274
     -0.12942      4.55835      7.88471         0.000042     -0.000389      0.000072
      3.48462     -0.50530      5.11510        -0.000042      0.000389     -0.000072
      2.23380      2.70764      3.27611        -0.000284      0.000030     -0.000137
      4.51263     -0.36399      8.72402         0.000639     -0.000957      0.000583
      1.12141      1.34541      9.72370         0.000284     -0.000030      0.000137
     -1.09862     -1.28995      6.49779         0.000000      0.000000     -0.000000
 -----------------------------------------------------------------------------------
    total drift:                               -0.000000     -0.000000      0.000000
```

Strain 3 reversed is ε₃ = −1%.

```
point 1
DAV:  19    -0.275107597209E+03   -0.36303E-06   -0.24103E-06  4410   0.234E-02
   1 F= -.27510760E+03 E0= -.27510760E+03  d E =-.205279E-59  mag=    -0.0000
  in kB      -0.28792     0.11455     5.00056     0.24394    -0.37013     0.22163
  largest force 183.6 meV/Å
point 2
DAV:   8    -0.275113800287E+03   -0.75081E-06   -0.92057E-06  7320   0.296E-02
   1 F= -.27511380E+03 E0= -.27511380E+03  d E =-.524532E-50  mag=    -0.0000
  in kB      -1.55724    -1.57225     0.60933     0.13578    -0.01789     0.36040
  largest force 16.0 meV/Å
point 3
DAV:   9    -0.275113822592E+03    0.43035E-06   -0.27557E-07  2745   0.105E-02
   1 F= -.27511382E+03 E0= -.27511382E+03  d E =-.329111E-47  mag=    -0.0000
  in kB      -1.35646    -1.29017     0.99209     0.13996    -0.04801     0.37188
  largest force 19.6 meV/Å
point 4
DAV:   7    -0.275113927253E+03    0.82601E-06   -0.35194E-06  5130   0.158E-02
   1 F= -.27511393E+03 E0= -.27511393E+03  d E =-.551034E-47  mag=     0.0000
  in kB      -1.33874    -1.28109     1.13604     0.13806    -0.09029     0.39364
  largest force 13.7 meV/Å
point 5
DAV:   9    -0.275113813932E+03    0.55266E-06   -0.26325E-07  2850   0.128E-02
   1 F= -.27511381E+03 E0= -.27511381E+03  d E =-.424683E-47  mag=     0.0000
  in kB      -1.35376    -1.18373     1.17897     0.17246    -0.08083     0.43798
  largest force 24.6 meV/Å
point 6
DAV:   9    -0.275113986824E+03    0.25115E-06   -0.47817E-07  2820   0.164E-02
   1 F= -.27511399E+03 E0= -.27511399E+03  d E =-.864374E-48  mag=    -0.0000
  in kB      -1.34745    -1.24741     1.11715     0.15628    -0.04424     0.38877
  largest force 9.1 meV/Å
point 7
DAV:   8    -0.275114043075E+03   -0.71341E-07   -0.37072E-07  2790   0.901E-03
   1 F= -.27511404E+03 E0= -.27511404E+03  d E =-.125488E-47  mag=     0.0000
  in kB      -1.36915    -1.25950     1.06797     0.16065    -0.05483     0.39272
  largest force 7.5 meV/Å
point 8
DAV:   5    -0.275114034090E+03    0.20125E-06   -0.51862E-06  5910   0.221E-02
   1 F= -.27511403E+03 E0= -.27511403E+03  d E =-.368710E-47  mag=     0.0000
  in kB      -1.36985    -1.26787     1.05202     0.14240    -0.05363     0.42895
  largest force 20.1 meV/Å
point 9
DAV:   8    -0.275114074532E+03   -0.50552E-06   -0.39293E-07  2760   0.100E-02
   1 F= -.27511407E+03 E0= -.27511407E+03  d E =-.215384E-47  mag=     0.0000
  in kB      -1.36248    -1.24446     1.09347     0.15930    -0.04425     0.41236
  largest force 3.7 meV/Å
point 10
DAV:   5    -0.275114074274E+03   -0.71092E-07   -0.12900E-07  2655   0.660E-03
   1 F= -.27511407E+03 E0= -.27511407E+03  d E =-.207935E-47  mag=     0.0000
  in kB      -1.35924    -1.24568     1.09230     0.16033    -0.04472     0.41042
  largest force 4.0 meV/Å
```

The last point's cell, positions and forces are:

```
  volume of cell :      563.80
      direct lattice vectors                 reciprocal lattice vectors
     6.673267400  0.001552500  0.001350100     0.149839475  0.025312502  0.030972568
    -1.120829400  6.631410300  0.002805700    -0.000041254  0.150777596  0.030530266
    -2.197230400 -2.579907700 12.738232600    -0.000015872 -0.000035893  0.078493819

 POSITION                                       TOTAL-FORCE (eV/Angst)
 -----------------------------------------------------------------------------------
      3.35953      5.25346      2.63737        -0.003355      0.000384      0.002219
     -0.00433     -1.20041     10.10502         0.003355     -0.000384     -0.002219
      4.51065      1.94495      4.58215        -0.000363     -0.000808      0.000406
     -1.15544      2.10811      8.16024         0.000363      0.000808     -0.000406
      2.19191      2.70179     11.13725         0.002558      0.001424      0.000476
      1.16330      1.35126      1.60514        -0.002558     -0.001424     -0.000476
     -2.19602      2.98448     10.50980         0.000164     -0.000177      0.000007
      2.29166     -1.84192     11.31119         0.000462      0.001008      0.000000
      5.55123      1.06858      2.23258        -0.000164      0.000177     -0.000007
      1.06355      5.89498      1.43120        -0.000462     -0.001008     -0.000000
      4.41451      4.16567      0.45092         0.000001      0.000114      0.000158
     -1.05930     -0.11261     12.29147        -0.000001     -0.000114     -0.000158
     -1.17929      4.41167      4.15013        -0.000717     -0.000158      0.000089
     -0.00338      1.06426      5.94487        -0.000015     -0.000013      0.000135
      3.35859      2.98880      6.79752         0.000015      0.000013     -0.000135
     -0.10903      4.55950      7.72151         0.000425      0.000519     -0.000123
      3.46424     -0.50645      5.02088        -0.000425     -0.000519      0.000123
      2.20191      2.71300      3.24279        -0.000043      0.000555      0.000558
      4.53449     -0.35861      8.59226         0.000717      0.000158     -0.000089
      1.15330      1.34005      9.49960         0.000043     -0.000555     -0.000558
     -1.09862     -1.28995      6.36912        -0.000000     -0.000000      0.000000
 -----------------------------------------------------------------------------------
    total drift:                                0.000000      0.000000     -0.000000
```

Strain 4 is ε₄ = 1.5%.

```
point 1
DAV:  19    -0.275111443314E+03    0.49966E-06   -0.23930E-06  4005   0.198E-02
   1 F= -.27511144E+03 E0= -.27511144E+03  d E =-.453809E-63  mag=     0.0000
  in kB      -2.62005    -2.53165    -1.73603    -0.19857    -3.50271    -0.39101
  largest force 166.9 meV/Å
point 2
DAV:  10    -0.275114990776E+03    0.55085E-06   -0.99923E-07  3105   0.161E-02
   1 F= -.27511499E+03 E0= -.27511499E+03  d E =-.359161E-48  mag=    -0.0000
  in kB      -2.37833    -2.34066    -2.41243    -0.17427    -1.74144    -0.12143
  largest force 26.5 meV/Å
point 3
DAV:   8    -0.275114795549E+03   -0.12673E-06   -0.16242E-06  3990   0.166E-02
   1 F= -.27511480E+03 E0= -.27511480E+03  d E =-.776120E-44  mag=     0.0000
  in kB      -2.52297    -2.64079    -2.43755    -0.26581    -1.80846    -0.18062
  largest force 23.8 meV/Å
point 4
DAV:   9    -0.275115507728E+03    0.42406E-06   -0.35700E-07  2880   0.125E-02
   1 F= -.27511551E+03 E0= -.27511551E+03  d E =-.219949E-45  mag=     0.0000
  in kB      -2.46436    -2.49891    -2.28964    -0.22037    -2.00148    -0.21184
  largest force 9.1 meV/Å
point 5
DAV:   9    -0.275115073302E+03    0.46997E-06   -0.57273E-07  2730   0.179E-02
   1 F= -.27511507E+03 E0= -.27511507E+03  d E =-.141501E-44  mag=    -0.0000
  in kB      -2.50891    -2.52514    -2.17021    -0.21994    -2.05673    -0.27678
  largest force 16.4 meV/Å
point 6
DAV:   8    -0.275115530946E+03   -0.68129E-06   -0.11327E-06  4275   0.114E-02
   1 F= -.27511553E+03 E0= -.27511553E+03  d E =-.179093E-45  mag=     0.0000
  in kB      -2.46426    -2.48385    -2.30077    -0.20813    -1.95696    -0.21577
  largest force 9.8 meV/Å
point 7
DAV:   5    -0.275115544275E+03   -0.82814E-06   -0.44812E-06  5775   0.232E-02
   1 F= -.27511554E+03 E0= -.27511554E+03  d E =-.473297E-45  mag=     0.0000
  in kB      -2.46660    -2.43279    -2.27422    -0.22580    -1.93388    -0.17156
  largest force 11.3 meV/Å
point 8
DAV:   5    -0.275115554308E+03    0.14723E-06   -0.46032E-06  5415   0.300E-02
   1 F= -.27511555E+03 E0= -.27511555E+03  d E =-.287391E-45  mag=     0.0000
  in kB      -2.42089    -2.48265    -2.26581    -0.20768    -1.95861    -0.20209
  largest force 6.7 meV/Å
point 9
DAV:   5    -0.275115558213E+03   -0.70589E-06   -0.28850E-06  4770   0.247E-02
   1 F= -.27511556E+03 E0= -.27511556E+03  d E =-.218344E-45  mag=    -0.0000
  in kB      -2.44010    -2.43383    -2.29310    -0.23887    -1.93544    -0.18777
  largest force 6.6 meV/Å
point 10
DAV:   7    -0.275115557086E+03   -0.91329E-06   -0.20095E-06  3390   0.144E-02
   1 F= -.27511556E+03 E0= -.27511556E+03  d E =-.230288E-45  mag=     0.0000
  in kB      -2.43484    -2.46949    -2.29014    -0.21270    -1.94918    -0.19247
  largest force 5.2 meV/Å
point 11
DAV:   5    -0.275115557086E+03   -0.17184E-07   -0.13084E-07  2700   0.683E-03
   1 F= -.27511556E+03 E0= -.27511556E+03  d E =-.221367E-45  mag=    -0.0000
  in kB      -2.42131    -2.45270    -2.27538    -0.21459    -1.94899    -0.19270
  largest force 5.0 meV/Å
```

The last point's cell, positions and forces are:

```
  volume of cell :      569.46
      direct lattice vectors                 reciprocal lattice vectors
     6.673267400  0.001562700  0.001375300     0.149839476  0.025083942  0.030474712
    -1.120829400  6.631431600  0.052569600    -0.000041253  0.150559377  0.029095768
    -2.197230400 -2.483405900 12.847552300    -0.000015871 -0.000618744  0.077713522

 POSITION                                       TOTAL-FORCE (eV/Angst)
 -----------------------------------------------------------------------------------
      3.38785      5.27531      2.70581        -0.000487     -0.001775     -0.000707
     -0.03264     -1.12572     10.19568         0.000487      0.001775      0.000707
      4.51961      1.98052      4.63412        -0.000657      0.004100      0.002862
     -1.16440      2.16907      8.26738         0.000657     -0.004100     -0.002862
      2.17814      2.78118     11.26967        -0.001301      0.001053      0.003073
      1.17707      1.36840      1.63183         0.001301     -0.001053     -0.003073
     -2.21079      3.05492     10.63001        -0.000583     -0.000138      0.000496
      2.28107     -1.76081     11.40072         0.000396      0.000784     -0.000158
      5.56599      1.09467      2.27149         0.000583      0.000138     -0.000496
      1.07414      5.91040      1.50078        -0.000396     -0.000784      0.000158
      4.41393      4.17575      0.48879        -0.000072      0.000019      0.000472
     -1.05873     -0.02616     12.41270         0.000072     -0.000019     -0.000472
     -1.16911      4.45713      4.25062        -0.000113      0.000161     -0.000262
     -0.00459      1.11488      6.01882         0.000111     -0.000093      0.000114
      3.35979      3.03471      6.88268        -0.000111      0.000093     -0.000114
     -0.11734      4.61649      7.84092         0.000011     -0.000102      0.000041
      3.47255     -0.46691      5.06058        -0.000011      0.000102     -0.000041
      2.21412      2.73160      3.27572        -0.000008      0.000031      0.000120
      4.52432     -0.30754      8.65088         0.000113     -0.000161      0.000262
      1.14109      1.41799      9.62578         0.000008     -0.000031     -0.000120
     -1.09862     -1.24170      6.42378        -0.000000     -0.000000     -0.000000
 -----------------------------------------------------------------------------------
    total drift:                                0.000000      0.000000     -0.000000
```

Strain 4 reversed is ε₄ = −1.5%.

```
point 1
DAV:  19    -0.275111344349E+03    0.50392E-06   -0.25018E-06  4185   0.199E-02
   1 F= -.27511134E+03 E0= -.27511134E+03  d E =-.482810E-61  mag=    -0.0000
  in kB      -2.14756    -2.07381    -2.90132     0.24011     3.53725     0.41567
  largest force 166.7 meV/Å
point 2
DAV:  10    -0.275115697607E+03    0.42127E-06   -0.18756E-06  3375   0.161E-02
   1 F= -.27511570E+03 E0= -.27511570E+03  d E =-.983628E-50  mag=     0.0000
  in kB      -2.34535    -2.27856    -2.30858     0.18685     1.68282     0.17781
  largest force 27.2 meV/Å
point 3
DAV:   9    -0.275115828335E+03    0.64755E-06   -0.30040E-07  2910   0.129E-02
   1 F= -.27511583E+03 E0= -.27511583E+03  d E =-.202857E-47  mag=    -0.0000
  in kB      -2.42930    -2.32018    -2.35122     0.17975     1.73719     0.29189
  largest force 15.4 meV/Å
point 4
DAV:   8    -0.275115781124E+03   -0.37534E-06   -0.58220E-07  3420   0.854E-03
   1 F= -.27511578E+03 E0= -.27511578E+03  d E =-.566007E-47  mag=     0.0000
  in kB      -2.45372    -2.33742    -2.58367     0.16788     1.85829     0.34113
  largest force 19.1 meV/Å
point 5
DAV:   8    -0.275115965174E+03   -0.82448E-06   -0.48315E-07  2730   0.109E-02
   1 F= -.27511597E+03 E0= -.27511597E+03  d E =-.264925E-47  mag=     0.0000
  in kB      -2.35273    -2.26520    -2.52937     0.18080     1.93812     0.26046
  largest force 12.2 meV/Å
point 6
DAV:   8    -0.275116019229E+03   -0.74993E-06   -0.52799E-07  2580   0.147E-02
   1 F= -.27511602E+03 E0= -.27511602E+03  d E =-.117535E-47  mag=     0.0000
  in kB      -2.36599    -2.28593    -2.43849     0.16977     1.77784     0.24232
  largest force 4.1 meV/Å
point 7
DAV:   6    -0.275116042714E+03   -0.88426E-06   -0.65044E-06  5520   0.408E-02
   1 F= -.27511604E+03 E0= -.27511604E+03  d E =-.135198E-47  mag=    -0.0000
  in kB      -2.36163    -2.28169    -2.42475     0.18040     1.78731     0.26676
  largest force 5.8 meV/Å
point 8
DAV:   5    -0.275116060702E+03   -0.40211E-06   -0.12502E-06  3930   0.126E-02
   1 F= -.27511606E+03 E0= -.27511606E+03  d E =-.306793E-47  mag=     0.0000
  in kB      -2.35717    -2.24844    -2.49191     0.15916     1.83108     0.27010
  largest force 2.9 meV/Å
point 9
DAV:   7    -0.275116065744E+03   -0.11150E-06   -0.22488E-06  3780   0.156E-02
   1 F= -.27511607E+03 E0= -.27511607E+03  d E =-.345359E-47  mag=    -0.0000
  in kB      -2.39480    -2.27305    -2.47699     0.15559     1.83344     0.27467
  largest force 4.1 meV/Å
point 10
DAV:   5    -0.275116065944E+03   -0.57686E-07   -0.25268E-07  2715   0.844E-03
   1 F= -.27511607E+03 E0= -.27511607E+03  d E =-.350275E-47  mag=    -0.0000
  in kB      -2.38533    -2.27143    -2.47058     0.15826     1.83267     0.27439
  largest force 6.5 meV/Å
```

The last point's cell, positions and forces are:

```
  volume of cell :      569.46
      direct lattice vectors                 reciprocal lattice vectors
     6.673267400  0.001542300  0.001352100     0.149839475  0.025543911  0.030854421
    -1.120829400  6.631389000 -0.046901600    -0.000041255  0.151012779  0.031357560
    -2.197230400 -2.676409500 12.886250900    -0.000015872  0.000546955  0.077712983

 POSITION                                       TOTAL-FORCE (eV/Angst)
 -----------------------------------------------------------------------------------
      3.38385      5.22055      2.63283        -0.000649      0.002012      0.001174
     -0.02864     -1.26403     10.20787         0.000649     -0.002012     -0.001174
      4.52826      1.88771      4.60787         0.000709      0.001174      0.000003
     -1.17305      2.06881      8.23283        -0.000709     -0.001174     -0.000003
      2.18002      2.62419     11.23629         0.001367     -0.004912      0.004020
      1.17518      1.33233      1.60441        -0.001367      0.004912     -0.004020
     -2.21089      2.91258     10.58941         0.000386     -0.000535      0.000620
      2.27681     -1.91936     11.43811        -0.000426      0.000889      0.000326
      5.56609      1.04394      2.25129        -0.000386      0.000535     -0.000620
      1.07839      5.87588      1.40259         0.000426     -0.000889     -0.000326
      4.41764      4.17857      0.40167         0.000221      0.001822     -0.002599
     -1.06243     -0.22205     12.43903        -0.000221     -0.001822      0.002599
     -1.16702      4.36538      4.17710        -0.000855     -0.000074     -0.000142
     -0.00130      1.01437      6.01619         0.000064      0.000143      0.000357
      3.35651      2.94216      6.82451        -0.000064     -0.000143     -0.000357
     -0.11979      4.50866      7.76827        -0.000043     -0.000072     -0.000032
      3.47500     -0.55214      5.07243         0.000043      0.000072      0.000032
      2.22185      2.68634      3.24391         0.000210      0.000151      0.000680
      4.52223     -0.40885      8.66360         0.000855      0.000074      0.000142
      1.13336      1.27018      9.59679        -0.000210     -0.000151     -0.000680
     -1.09862     -1.33820      6.44313        -0.000000     -0.000000     -0.000000
 -----------------------------------------------------------------------------------
    total drift:                                0.000000      0.000000     -0.000000
```

Strain 5 is ε₅ = 1.5%.

```
point 1
DAV:  19    -0.275112112570E+03    0.30931E-06   -0.22773E-06  4155   0.213E-02
   1 F= -.27511211E+03 E0= -.27511211E+03  d E =-.692403E-80  mag=     0.0000
  in kB      -1.91453    -2.65353    -2.60529    -0.13625    -0.39039    -3.19052
  largest force 120.0 meV/Å
point 2
DAV:  10    -0.275116171464E+03    0.63967E-06   -0.44069E-06  4170   0.256E-02
   1 F= -.27511617E+03 E0= -.27511617E+03  d E =-.886154E-52  mag=    -0.0000
  in kB      -2.31802    -2.53042    -2.76524    -0.01545    -0.15846    -1.36401
  largest force 27.4 meV/Å
point 3
DAV:   9    -0.275116185172E+03    0.64960E-06   -0.67432E-07  2955   0.191E-02
   1 F= -.27511619E+03 E0= -.27511619E+03  d E =-.507526E-46  mag=     0.0000
  in kB      -2.31112    -2.64206    -2.70130    -0.09218    -0.26580    -1.40692
  largest force 12.8 meV/Å
point 4
DAV:   9    -0.275116415998E+03    0.67520E-06   -0.20726E-07  2910   0.118E-02
   1 F= -.27511642E+03 E0= -.27511642E+03  d E =-.950933E-47  mag=    -0.0000
  in kB      -2.27948    -2.57052    -2.69818    -0.06080    -0.28013    -1.51014
  largest force 13.2 meV/Å
point 5
DAV:   8    -0.275116364634E+03   -0.10055E-06   -0.66151E-07  2670   0.157E-02
   1 F= -.27511636E+03 E0= -.27511636E+03  d E =-.170252E-47  mag=    -0.0000
  in kB      -2.17257    -2.58398    -2.76911    -0.04880    -0.24551    -1.56303
  largest force 9.8 meV/Å
point 6
DAV:   7    -0.275116482308E+03    0.48616E-06   -0.10011E-06  2985   0.101E-02
   1 F= -.27511648E+03 E0= -.27511648E+03  d E =-.112690E-46  mag=     0.0000
  in kB      -2.23507    -2.58477    -2.72920    -0.06410    -0.28212    -1.48787
  largest force 6.0 meV/Å
point 7
DAV:   7    -0.275116356260E+03    0.39165E-06   -0.38150E-06  4605   0.198E-02
   1 F= -.27511636E+03 E0= -.27511636E+03  d E =-.194115E-45  mag=     0.0000
  in kB      -2.25878    -2.55485    -2.64824    -0.05266    -0.26015    -1.39733
  largest force 14.4 meV/Å
point 8
DAV:   7    -0.275116516139E+03   -0.24938E-06   -0.93344E-07  3090   0.149E-02
   1 F= -.27511652E+03 E0= -.27511652E+03  d E =-.175177E-46  mag=     0.0000
  in kB      -2.25468    -2.60140    -2.72715    -0.06225    -0.27397    -1.47630
  largest force 3.3 meV/Å
point 9
DAV:   5    -0.275116513260E+03   -0.55600E-06   -0.62720E-07  3315   0.121E-02
   1 F= -.27511651E+03 E0= -.27511651E+03  d E =-.148278E-46  mag=     0.0000
  in kB      -2.25019    -2.58241    -2.71721    -0.05979    -0.26794    -1.47863
  largest force 3.6 meV/Å
point 10
DAV:   5    -0.275116514367E+03   -0.15832E-07   -0.43405E-07  2775   0.102E-02
   1 F= -.27511651E+03 E0= -.27511651E+03  d E =-.152106E-46  mag=    -0.0000
  in kB      -2.23661    -2.56471    -2.69161    -0.05801    -0.26619    -1.47862
  largest force 3.6 meV/Å
```

The last point's cell, positions and forces are:

```
  volume of cell :      569.46
      direct lattice vectors                 reciprocal lattice vectors
     6.673277600  0.001552500  0.051413200     0.149617921  0.025312502  0.029540707
    -1.120808100  6.631410300 -0.005572200    -0.000267956  0.150777596  0.030226973
    -2.100728600 -2.579907700 12.850422400    -0.000598722 -0.000035893  0.077713371

 POSITION                                       TOTAL-FORCE (eV/Angst)
 -----------------------------------------------------------------------------------
      3.39726      5.24804      2.70739        -0.000043     -0.001853     -0.001446
      0.05448     -1.19499     10.18887         0.000043      0.001853      0.001446
      4.57502      1.94272      4.66135        -0.001263      0.000283      0.000727
     -1.12328      2.11034      8.23491         0.001263     -0.000283     -0.000727
      2.25496      2.69923     11.26435         0.001056     -0.001214      0.003245
      1.19678      1.35382      1.63191        -0.001056      0.001214     -0.003245
     -2.12952      2.98293     10.58982        -0.000390     -0.000202      0.000128
      2.35792     -1.84139     11.43256         0.000102      0.000274     -0.000611
      5.58127      1.07012      2.30644         0.000390      0.000202     -0.000128
      1.09382      5.89444      1.46371        -0.000102     -0.000274      0.000611
      4.41253      4.17765      0.47489        -0.001345      0.000960     -0.000125
     -0.96079     -0.12459     12.42137         0.001345     -0.000960      0.000125
     -1.13282      4.41428      4.19250         0.000825      0.000116      0.000640
      0.04596      1.06436      6.01073        -0.001364      0.000806     -0.001507
      3.40578      2.98870      6.88553         0.001364     -0.000806      0.001507
     -0.06521      4.55774      7.78228        -0.000113     -0.000404     -0.000052
      3.51695     -0.50469      5.11398         0.000113      0.000404      0.000052
      2.24108      2.70525      3.27953        -0.002477     -0.000675      0.000741
      4.58457     -0.36123      8.70376        -0.000825     -0.000116     -0.000640
      1.21066      1.34781      9.61673         0.002477      0.000675     -0.000741
     -1.05036     -1.28995      6.42521         0.000000     -0.000000     -0.000000
 -----------------------------------------------------------------------------------
    total drift:                                0.000000      0.000000     -0.000000
```

Strain 5 reversed is ε₅ = −1.5%.

```
point 1
DAV:  19    -0.275112299047E+03    0.72228E-06   -0.25717E-06  4290   0.204E-02
   1 F= -.27511230E+03 E0= -.27511230E+03  d E =-.416652E-84  mag=     0.0000
  in kB      -2.73217    -2.05904    -2.00963     0.19427     0.41497     3.21235
  largest force 123.5 meV/Å
point 2
DAV:  10    -0.275116465926E+03    0.32795E-07   -0.82716E-07  2760   0.209E-02
   1 F= -.27511647E+03 E0= -.27511647E+03  d E =-.156307E-58  mag=    -0.0000
  in kB      -2.31960    -2.17900    -1.82195     0.05385     0.16129     1.34938
  largest force 27.5 meV/Å
point 3
DAV:  10    -0.275116468311E+03    0.89009E-06   -0.55724E-07  2775   0.188E-02
   1 F= -.27511647E+03 E0= -.27511647E+03  d E =-.166909E-48  mag=     0.0000
  in kB      -2.48560    -2.27177    -1.86788     0.09673     0.15321     1.53116
  largest force 13.8 meV/Å
point 4
DAV:   8    -0.275116625741E+03   -0.39298E-06   -0.57061E-07  2985   0.106E-02
   1 F= -.27511663E+03 E0= -.27511663E+03  d E =-.217090E-47  mag=    -0.0000
  in kB      -2.56771    -2.21806    -1.88831     0.08418     0.23076     1.61640
  largest force 8.1 meV/Å
point 5
DAV:   7    -0.275116677455E+03   -0.57052E-06   -0.66123E-06  6585   0.230E-02
   1 F= -.27511668E+03 E0= -.27511668E+03  d E =-.147709E-46  mag=     0.0000
  in kB      -2.53007    -2.22472    -1.85079     0.05375     0.21434     1.52990
  largest force 5.3 meV/Å
point 6
DAV:   7    -0.275116691880E+03   -0.89281E-06   -0.24972E-06  4185   0.212E-02
   1 F= -.27511669E+03 E0= -.27511669E+03  d E =-.372670E-47  mag=    -0.0000
  in kB      -2.49798    -2.24069    -1.89101     0.07467     0.20449     1.53593
  largest force 5.2 meV/Å
point 7
DAV:   7    -0.275116669067E+03   -0.80170E-06   -0.12304E-06  4350   0.727E-03
   1 F= -.27511667E+03 E0= -.27511667E+03  d E =-.217848E-47  mag=     0.0000
  in kB      -2.52647    -2.18603    -1.82803     0.08329     0.20521     1.53951
  largest force 6.3 meV/Å
point 8
DAV:   7    -0.275116704255E+03    0.17802E-06   -0.13121E-06  3495   0.112E-02
   1 F= -.27511670E+03 E0= -.27511670E+03  d E =-.447432E-47  mag=    -0.0000
  in kB      -2.53503    -2.21774    -1.84788     0.06888     0.20162     1.53817
  largest force 2.3 meV/Å
point 9
DAV:   5    -0.275116704047E+03   -0.17319E-07   -0.15367E-07  2700   0.763E-03
   1 F= -.27511670E+03 E0= -.27511670E+03  d E =-.459905E-47  mag=     0.0000
  in kB      -2.51630    -2.19854    -1.82947     0.06904     0.20306     1.53949
  largest force 2.2 meV/Å
```

The last point's cell, positions and forces are:

```
  volume of cell :      569.46
      direct lattice vectors                 reciprocal lattice vectors
     6.673257200  0.001552500 -0.048685800     0.150077888  0.025312504  0.031788427
    -1.120850700  6.631410300  0.011240200     0.000185443  0.150777596  0.030226355
    -2.293732200 -2.579907700 12.883380800     0.000566977 -0.000035892  0.077713134

 POSITION                                       TOTAL-FORCE (eV/Angst)
 -----------------------------------------------------------------------------------
      3.37336      5.25194      2.62936        -0.001578     -0.001489      0.000222
     -0.11469     -1.19888     10.21657         0.001578      0.001489     -0.000222
      4.49285      1.94600      4.58164        -0.000367      0.000909     -0.000944
     -1.23418      2.10705      8.26430         0.000367     -0.000909      0.000944
      2.10187      2.70297     11.24268         0.001136     -0.000443     -0.001822
      1.15680      1.35009      1.60326        -0.001136      0.000443      0.001822
     -2.29375      2.98031     10.62873        -0.000699     -0.000039      0.000348
      2.20019     -1.84088     11.40760         0.000078      0.000047      0.000220
      5.55242      1.07274      2.21720         0.000699      0.000039     -0.000348
      1.05849      5.89393      1.43833        -0.000078     -0.000047     -0.000220
      4.41867      4.17640      0.41788        -0.000014     -0.000051      0.000367
     -1.16000     -0.12334     12.42806         0.000014      0.000051     -0.000367
     -1.19847      4.41553      4.23394         0.000036     -0.000036     -0.000090
     -0.04811      1.06509      6.03202        -0.000077      0.000055     -0.000029
      3.30678      2.98796      6.81391         0.000077     -0.000055      0.000029
     -0.17757      4.55951      7.82850         0.000029     -0.000002      0.000121
      3.43625     -0.50646      5.01743        -0.000029      0.000002     -0.000121
      2.19697      2.71595      3.23798        -0.000090      0.000030     -0.000406
      4.45714     -0.36248      8.61200        -0.000036      0.000036      0.000090
      1.06171      1.33710      9.60795         0.000090     -0.000030      0.000406
     -1.14687     -1.28995      6.44169        -0.000000     -0.000000     -0.000000
 -----------------------------------------------------------------------------------
    total drift:                                0.000000     -0.000000     -0.000000
```

Strain 6 is ε₆ = 1.5%.

```
point 1
DAV:  19    -0.275111572319E+03    0.36722E-06   -0.20217E-06  4080   0.184E-02
   1 F= -.27511157E+03 E0= -.27511157E+03  d E =-.997062E-16  mag=    -0.0000
  in kB      -2.43153    -1.43893    -2.67824    -3.48355    -0.20488    -0.15115
  largest force 165.8 meV/Å
point 2
DAV:   8    -0.275116384269E+03   -0.36939E-06   -0.82729E-06  6390   0.250E-02
   1 F= -.27511638E+03 E0= -.27511638E+03  d E =-.533656E-73  mag=    -0.0000
  in kB      -2.33213    -1.93516    -2.62544    -1.33104    -0.19137    -0.04015
  largest force 15.3 meV/Å
point 3
DAV:  10    -0.275116422850E+03    0.53217E-06   -0.17538E-07  2775   0.822E-03
   1 F= -.27511642E+03 E0= -.27511642E+03  d E =-.801118E-52  mag=     0.0000
  in kB      -2.40850    -1.95548    -2.66275    -1.45027    -0.25134    -0.03673
  largest force 18.5 meV/Å
point 4
DAV:   9    -0.275116702968E+03    0.16906E-06   -0.39174E-07  2895   0.125E-02
   1 F= -.27511670E+03 E0= -.27511670E+03  d E =-.136825E-48  mag=     0.0000
  in kB      -2.37980    -1.80818    -2.62954    -1.56340    -0.20667    -0.03613
  largest force 8.1 meV/Å
point 5
DAV:   8    -0.275116354301E+03    0.25884E-06   -0.25401E-07  2985   0.624E-03
   1 F= -.27511635E+03 E0= -.27511635E+03  d E =-.139834E-47  mag=     0.0000
  in kB      -2.47570    -1.92227    -2.68831    -1.65624    -0.27992    -0.04998
  largest force 19.9 meV/Å
point 6
DAV:   8    -0.275116725653E+03   -0.46504E-06   -0.58887E-07  2850   0.128E-02
   1 F= -.27511673E+03 E0= -.27511673E+03  d E =-.379487E-47  mag=    -0.0000
  in kB      -2.39486    -1.87071    -2.65365    -1.54777    -0.22139    -0.03437
  largest force 8.3 meV/Å
point 7
DAV:   6    -0.275116736579E+03   -0.72664E-06   -0.99563E-07  2700   0.202E-02
   1 F= -.27511674E+03 E0= -.27511674E+03  d E =-.374756E-47  mag=    -0.0000
  in kB      -2.34914    -1.81239    -2.61381    -1.54290    -0.22310    -0.04037
  largest force 2.8 meV/Å
point 8
DAV:   7    -0.275116724697E+03   -0.70826E-07   -0.32610E-06  4800   0.166E-02
   1 F= -.27511672E+03 E0= -.27511672E+03  d E =-.102775E-46  mag=     0.0000
  in kB      -2.36728    -1.84367    -2.63213    -1.52218    -0.21271    -0.05011
  largest force 4.2 meV/Å
point 9
DAV:   5    -0.275116731564E+03    0.32559E-06   -0.13368E-06  3885   0.148E-02
   1 F= -.27511673E+03 E0= -.27511673E+03  d E =-.896385E-47  mag=    -0.0000
  in kB      -2.33069    -1.84019    -2.64160    -1.52771    -0.20597    -0.04112
  largest force 6.9 meV/Å
point 10
DAV:   6    -0.275116707765E+03   -0.34461E-06   -0.74520E-06  6105   0.473E-02
   1 F= -.27511671E+03 E0= -.27511671E+03  d E =-.223366E-46  mag=     0.0000
  in kB      -2.37861    -1.83843    -2.59669    -1.52653    -0.21121    -0.02775
  largest force 8.8 meV/Å
point 11
DAV:   8    -0.275116739968E+03   -0.11356E-06   -0.55334E-07  2985   0.107E-02
   1 F= -.27511674E+03 E0= -.27511674E+03  d E =-.700728E-47  mag=     0.0000
  in kB      -2.35652    -1.84510    -2.62923    -1.52391    -0.21440    -0.04069
  largest force 2.2 meV/Å
point 12
DAV:   5    -0.275116739872E+03   -0.12253E-07   -0.14209E-07  2460   0.697E-03
   1 F= -.27511674E+03 E0= -.27511674E+03  d E =-.666125E-47  mag=     0.0000
  in kB      -2.37376    -1.86242    -2.64749    -1.52438    -0.21406    -0.04100
  largest force 3.9 meV/Å
```

The last point's cell, positions and forces are:

```
  volume of cell :      569.46
      direct lattice vectors                 reciprocal lattice vectors
     6.673279000  0.051602000  0.001363700     0.149658051  0.024190067  0.030662842
    -1.071093800  6.623004100  0.002834000    -0.001172152  0.150786387  0.030224963
    -2.216579700 -2.596386900 12.866901600    -0.000015603 -0.000035775  0.077708881

 POSITION                                       TOTAL-FORCE (eV/Angst)
 -----------------------------------------------------------------------------------
      3.42980      5.27910      2.66547         0.000095      0.000160      0.000255
     -0.04419     -1.20088     10.20563        -0.000095     -0.000160     -0.000255
      4.53362      1.97916      4.61826         0.001480     -0.001542      0.000547
     -1.14801      2.09906      8.25284        -0.001480      0.001542     -0.000547
      2.20140      2.71194     11.25045        -0.003529      0.000942      0.001363
      1.18420      1.36628      1.62065         0.003529     -0.000942     -0.001363
     -2.19061      2.96561     10.61056         0.000024     -0.000051     -0.000438
      2.25740     -1.82039     11.42259         0.000291      0.000253     -0.000554
      5.57622      1.11261      2.26054        -0.000024      0.000051      0.000438
      1.12821      5.89861      1.44851        -0.000291     -0.000253      0.000554
      4.45179      4.20540      0.44432        -0.000479     -0.000336     -0.000328
     -1.06618     -0.12718     12.42678         0.000479      0.000336      0.000328
     -1.13490      4.39102      4.21166        -0.000217     -0.000127     -0.000123
      0.00128      1.05025      6.01697         0.000329     -0.000302      0.000288
      3.38433      3.02797      6.85413        -0.000329      0.000302     -0.000288
     -0.08325      4.54115      7.80541         0.000096      0.000760      0.000045
      3.46886     -0.46293      5.06569        -0.000096     -0.000760     -0.000045
      2.22911      2.72943      3.25713         0.000741      0.000075      0.000533
      4.52051     -0.31280      8.65944         0.000217      0.000127      0.000123
      1.15650      1.34879      9.61397        -0.000741     -0.000075     -0.000533
     -1.10829     -1.29819      6.43345        -0.000000     -0.000000     -0.000000
 -----------------------------------------------------------------------------------
    total drift:                                0.000000      0.000000     -0.000000
```

Strain 6 reversed is ε₆ = −1.5%.

```
point 1
DAV:  19    -0.275111443568E+03    0.73585E-06   -0.29467E-06  4665   0.218E-02
   1 F= -.27511144E+03 E0= -.27511144E+03  d E =-.902721E-62  mag=    -0.0000
  in kB      -2.23426    -3.15841    -2.05428     3.52374     0.23489     0.18297
  largest force 159.6 meV/Å
point 2
DAV:  10    -0.275116482913E+03    0.58118E-06   -0.71062E-06  5325   0.311E-02
   1 F= -.27511648E+03 E0= -.27511648E+03  d E =-.467587E-54  mag=     0.0000
  in kB      -2.26835    -2.75192    -2.14094     1.32681     0.16480     0.02309
  largest force 36.7 meV/Å
point 3
DAV:   9    -0.275116634886E+03   -0.13011E-06   -0.27418E-06  4620   0.234E-02
   1 F= -.27511663E+03 E0= -.27511663E+03  d E =-.411740E-52  mag=    -0.0000
  in kB      -2.35342    -2.86879    -2.16938     1.48722     0.22101     0.09986
  largest force 10.4 meV/Å
point 4
DAV:   9    -0.275116756974E+03   -0.24818E-06   -0.15224E-06  4320   0.190E-02
   1 F= -.27511676E+03 E0= -.27511676E+03  d E =-.515882E-50  mag=    -0.0000
  in kB      -2.29789    -2.99802    -2.06650     1.61058     0.20926     0.08491
  largest force 9.9 meV/Å
point 5
DAV:   8    -0.275116749652E+03   -0.27349E-06   -0.70047E-07  3645   0.950E-03
   1 F= -.27511675E+03 E0= -.27511675E+03  d E =-.134064E-49  mag=     0.0000
  in kB      -2.33707    -2.98012    -2.17142     1.54187     0.20133     0.06926
  largest force 8.4 meV/Å
point 6
DAV:   8    -0.275116822190E+03   -0.58604E-06   -0.41137E-07  2940   0.115E-02
   1 F= -.27511682E+03 E0= -.27511682E+03  d E =-.399335E-49  mag=     0.0000
  in kB      -2.33702    -2.91492    -2.14568     1.51112     0.20992     0.07861
  largest force 5.0 meV/Å
point 7
DAV:   8    -0.275116788426E+03   -0.24137E-06   -0.68337E-07  3075   0.119E-02
   1 F= -.27511679E+03 E0= -.27511679E+03  d E =-.276538E-49  mag=    -0.0000
  in kB      -2.31542    -2.90802    -2.11164     1.52084     0.21711     0.07836
  largest force 9.1 meV/Å
point 8
DAV:   7    -0.275116842721E+03    0.93240E-07   -0.17932E-06  3405   0.163E-02
   1 F= -.27511684E+03 E0= -.27511684E+03  d E =-.333266E-49  mag=     0.0000
  in kB      -2.31917    -2.94781    -2.14682     1.54181     0.20694     0.06568
  largest force 2.3 meV/Å
point 9
DAV:   5    -0.275116833532E+03   -0.89402E-07   -0.29422E-06  4800   0.265E-02
   1 F= -.27511683E+03 E0= -.27511683E+03  d E =-.391248E-49  mag=    -0.0000
  in kB      -2.31902    -2.92654    -2.13325     1.54152     0.21571     0.05915
  largest force 9.3 meV/Å
point 10
DAV:   6    -0.275116841831E+03    0.25090E-06   -0.57365E-06  4305   0.261E-02
   1 F= -.27511684E+03 E0= -.27511684E+03  d E =-.594219E-49  mag=     0.0000
  in kB      -2.32509    -2.94822    -2.11137     1.56629     0.21542     0.07133
  largest force 5.5 meV/Å
point 11
DAV:   5    -0.275116842494E+03    0.56370E-08   -0.15586E-07  2580   0.680E-03
   1 F= -.27511684E+03 E0= -.27511684E+03  d E =-.633919E-49  mag=     0.0000
  in kB      -2.34071    -2.95823    -2.13212     1.56366     0.21844     0.07131
  largest force 6.1 meV/Å
```

The last point's cell, positions and forces are:

```
  volume of cell :      569.46
      direct lattice vectors                 reciprocal lattice vectors
     6.673255800 -0.048497000  0.001363700     0.150037758  0.026437786  0.030662842
    -1.170565000  6.639816500  0.002834000     0.001089639  0.150785769  0.030224964
    -2.177881100 -2.563428500 12.866901600    -0.000016142 -0.000036013  0.077708881

 POSITION                                       TOTAL-FORCE (eV/Angst)
 -----------------------------------------------------------------------------------
      3.34483      5.22133      2.66587         0.000847     -0.000881     -0.001440
     -0.02002     -1.19344     10.20522        -0.000847      0.000881      0.001440
      4.51999      1.90938      4.62083        -0.001483     -0.000960     -0.000220
     -1.19518      2.11851      8.25026         0.001483      0.000960      0.000220
      2.15537      2.69128     11.25647        -0.002539      0.005558     -0.000436
      1.16944      1.33661      1.61463         0.002539     -0.005558      0.000436
     -2.23285      2.99778     10.60873         0.000030      0.000316     -0.000086
      2.29998     -1.86137     11.41914         0.000365     -0.001739     -0.000270
      5.55766      1.03012      2.26236        -0.000030     -0.000316      0.000086
      1.02483      5.88926      1.45195        -0.000365      0.001739      0.000270
      4.38073      4.14759      0.44745         0.000116     -0.000178      0.000038
     -1.05592     -0.11970     12.42365        -0.000116      0.000178     -0.000038
     -1.19772      4.43752      4.21432        -0.000080     -0.000092     -0.000166
     -0.00650      1.07953      6.02288         0.000453      0.000261     -0.000550
      3.33131      2.94836      6.84822        -0.000453     -0.000261      0.000550
     -0.15814      4.57896      7.80585        -0.000493      0.000141      0.000618
      3.48295     -0.55107      5.06525         0.000493     -0.000141     -0.000618
      2.20753      2.69140      3.26056         0.000633      0.000424      0.001151
      4.52253     -0.40963      8.65678         0.000080      0.000092      0.000166
      1.11728      1.33649      9.61054        -0.000633     -0.000424     -0.001151
     -1.08894     -1.28171      6.43345         0.000000      0.000000     -0.000000
 -----------------------------------------------------------------------------------
    total drift:                               -0.000000     -0.000000     -0.000000
```

### From the stresses to their changes

With a finite basis, VASP's normal stresses carry an offset, which its energies don't, and which falls as one over the volume. It can be read from any strain that changes the volume, provided that both its cells settled and stayed in the same state. Between the two signs, Simpson's rule gives the work per volume as (σ₊ + 4σ₀ + σ₋)·ε/3, and the excess of that over the rise in energy per volume, divided by the change in relative volume, is the offset.

| strain | work (MPa) | rise in energy (MPa) | change in relative volume | offset (GPa) |
| --- | --- | --- | --- | --- |
| 1 | 4.80 | -0.16 | 0.020 | 0.248 |
| 2 | 4.77 | -0.29 | 0.020 | 0.253 |
| 3 | 4.73 | -0.35 | 0.020 | 0.254 |

Their median, 0.253 GPa, times the unstrained volume over the cell's own, is taken off every normal stress from here on. The values span 0.006 GPa. That leaves the unstrained cell with a stress of -0.007 -0.011 -0.009 -0.002 -0.002 -0.002 GPa.

Strain 1. Less the offset, the relaxed stress is 0.251 0.082 0.084 0.001 -0.010 -0.001 GPa, and the opposite strain's -0.303 -0.115 -0.120 -0.005 0.011 -0.004. Half their difference is 0.277 0.098 0.102 0.003 -0.010 0.002 GPa. From the first points, with the atoms clamped, it is 0.664 0.241 0.208 0.016 -0.027 0.007 GPa. The atoms relaxed away from where the strain put them. Taking half the difference between the two signs, the root mean square and the largest shift of each element are, in mÅ: Li 4.8 and 5.2; Fe 5.4 and 5.4; Br 12.1 and 19.1; Sn 0.0 and 0.0.

Strain 2. Less the offset, the relaxed stress is 0.087 0.318 0.101 0.005 0.009 -0.037 GPa, and the opposite strain's -0.108 -0.363 -0.135 -0.009 -0.015 0.037. Half their difference is 0.098 0.341 0.118 0.007 0.012 -0.037 GPa. From the first points, with the atoms clamped, it is 0.241 0.695 0.246 0.015 0.020 -0.057 GPa. The atoms relaxed away from where the strain put them. Taking half the difference between the two signs, the root mean square and the largest shift of each element are, in mÅ: Li 6.0 and 7.2; Fe 2.4 and 2.4; Br 10.8 and 18.9; Sn 0.0 and 0.0.

Strain 3. Less the offset, the relaxed stress is 0.085 0.098 0.302 -0.003 0.021 0.016 GPa, and the opposite strain's -0.120 -0.131 -0.365 0.004 -0.041 -0.016. Half their difference is 0.103 0.115 0.333 -0.004 0.031 0.016 GPa. From the first points, with the atoms clamped, it is 0.206 0.244 0.714 -0.038 0.020 0.021 GPa. The atoms relaxed away from where the strain put them. Taking half the difference between the two signs, the root mean square and the largest shift of each element are, in mÅ: Li 19.0 and 20.0; Fe 11.8 and 11.8; Br 17.3 and 23.6; Sn 0.0 and 0.0.

Strain 4. Less the offset, the relaxed stress is -0.011 -0.008 -0.025 0.195 0.019 0.021 GPa, and the opposite strain's -0.014 -0.026 -0.006 -0.183 -0.027 -0.016. Half their difference is 0.002 0.009 -0.010 0.189 0.023 0.019 GPa. From the first points, with the atoms clamped, it is 0.024 0.023 -0.058 0.352 0.040 0.022 GPa. The atoms relaxed away from where the strain put them. Taking half the difference between the two signs, the root mean square and the largest shift of each element are, in mÅ: Li 10.6 and 12.6; Fe 7.0 and 7.0; Br 9.8 and 14.8; Sn 0.0 and 0.0.

Strain 5. Less the offset, the relaxed stress is -0.029 0.003 0.016 0.027 0.148 0.006 GPa, and the opposite strain's -0.001 -0.033 -0.070 -0.020 -0.154 -0.007. Half their difference is -0.014 0.018 0.043 0.023 0.151 0.006 GPa. From the first points, with the atoms clamped, it is -0.041 0.030 0.030 0.040 0.320 0.017 GPa. The atoms relaxed away from where the strain put them. Taking half the difference between the two signs, the root mean square and the largest shift of each element are, in mÅ: Li 12.9 and 15.9; Fe 9.8 and 9.8; Br 11.7 and 22.3; Sn 0.0 and 0.0.

Strain 6. Less the offset, the relaxed stress is -0.016 -0.067 0.012 0.021 0.004 0.152 GPa, and the opposite strain's -0.019 0.043 -0.040 -0.022 -0.007 -0.156. Half their difference is 0.002 -0.055 0.026 0.022 0.006 0.154 GPa. From the first points, with the atoms clamped, it is 0.010 -0.086 0.031 0.022 0.017 0.350 GPa. The atoms relaxed away from where the strain put them. Taking half the difference between the two signs, the root mean square and the largest shift of each element are, in mÅ: Li 6.5 and 7.9; Fe 7.3 and 7.3; Br 11.9 and 18.3; Sn 0.0 and 0.0.

### Checks

The energies give a second estimate of each strain's stiffness, ε·Cε/|ε|², which owes nothing to the stresses. It can be much noisier, since the number of plane waves changes in steps with the cell, and so is only a check against gross errors. The sag is the work done on a cell, by the trapezoid rule, less its rise in energy, as a mean over the two signs. It is near zero if the response is linear, and large if the atoms or electrons fell into another state.

| strain | stiffness from the stresses (GPa) | from the energies (GPa) | mean sag (meV/atom) | largest shift of an atom (mÅ) | largest stress that the fit misses (GPa) |
| --- | --- | --- | --- | --- | --- |
| 1 | 27.7 | 27.0 | 0.006 | 20.2 | 0.001 |
| 2 | 34.1 | 33.9 | 0.001 | 19.4 | 0.002 |
| 3 | 33.3 | 33.7 | -0.003 | 29.2 | 0.002 |
| 4 | 12.6 | 12.2 | 0.008 | 24.9 | 0.001 |
| 5 | 10.1 | 10.2 | -0.002 | 23.0 | 0.001 |
| 6 | 10.3 | 9.7 | 0.011 | 18.3 | 0.001 |

To test the k-mesh, strain 1's relaxed cells were calculated again on a 4×4×2 mesh, without relaxing further. Less the offset, the stress came out, in GPa, as:

```
strain 1          0.2491 0.0804 0.0838 0.0007 -0.0094 -0.0008
strain 1 reversed -0.3065 -0.1182 -0.1223 -0.0053 0.0109 -0.0043
```

Divided by the strain's smallest component, 1%, the change in half their difference moves a constant by at most 0.09 GPa.

To test the strain's size, strain 6 was repeated at half of it.

For ε₆ = 0.75%, the points were:

```
point 1
DAV:  19    -0.275118258882E+03    0.46559E-06   -0.22734E-06  4140   0.201E-02
   1 F= -.27511826E+03 E0= -.27511826E+03  d E =-.647679E-57  mag=     0.0000
  in kB      -2.45648    -1.94615    -2.56069    -1.72704    -0.08944    -0.06508
  largest force 82.8 meV/Å
point 2
DAV:   8    -0.275119418261E+03    0.29869E-06   -0.18440E-06  4530   0.133E-02
   1 F= -.27511942E+03 E0= -.27511942E+03  d E =-.926209E-47  mag=    -0.0000
  in kB      -2.39899    -2.20801    -2.54585    -0.65469    -0.08928     0.00104
  largest force 15.7 meV/Å
point 3
DAV:  10    -0.275119077269E+03    0.37741E-06   -0.21626E-07  2775   0.904E-03
   1 F= -.27511908E+03 E0= -.27511908E+03  d E =-.460453E-44  mag=     0.0000
  in kB      -2.45604    -2.28701    -2.52197    -0.58742    -0.14491     0.00075
  largest force 21.2 meV/Å
point 4
DAV:   8    -0.275119454702E+03   -0.10126E-05   -0.66864E-07  2850   0.145E-02
   1 F= -.27511945E+03 E0= -.27511945E+03  d E =-.130460E-45  mag=     0.0000
  in kB      -2.47656    -2.18153    -2.53879    -0.78950    -0.10676     0.00911
  largest force 15.1 meV/Å
point 5
DAV:   8    -0.275119536663E+03   -0.30365E-06   -0.77094E-07  2910   0.156E-02
   1 F= -.27511954E+03 E0= -.27511954E+03  d E =-.227640E-46  mag=    -0.0000
  in kB      -2.42104    -2.12758    -2.54081    -0.77564    -0.09156    -0.01709
  largest force 4.8 meV/Å
point 6
DAV:   8    -0.275119483078E+03   -0.96669E-06   -0.35445E-07  2745   0.136E-02
   1 F= -.27511948E+03 E0= -.27511948E+03  d E =-.472780E-46  mag=    -0.0000
  in kB      -2.46692    -2.13167    -2.53133    -0.74377    -0.09905     0.00017
  largest force 9.7 meV/Å
point 7
DAV:   5    -0.275119534995E+03    0.89433E-06   -0.59651E-06  6360   0.283E-02
   1 F= -.27511953E+03 E0= -.27511953E+03  d E =-.460533E-46  mag=    -0.0000
  in kB      -2.41450    -2.13696    -2.54655    -0.75355    -0.10966    -0.00325
  largest force 8.3 meV/Å
point 8
DAV:   9    -0.275119462535E+03    0.12366E-06   -0.24334E-07  2790   0.140E-02
   1 F= -.27511946E+03 E0= -.27511946E+03  d E =-.536905E-45  mag=     0.0000
  in kB      -2.43586    -2.14490    -2.50159    -0.70113    -0.11127     0.02610
  largest force 8.9 meV/Å
point 9
DAV:   7    -0.275119543984E+03   -0.40604E-06   -0.38288E-06  6015   0.219E-02
   1 F= -.27511954E+03 E0= -.27511954E+03  d E =-.445256E-46  mag=    -0.0000
  in kB      -2.46403    -2.15931    -2.56426    -0.75467    -0.09816    -0.00639
  largest force 2.6 meV/Å
point 10
DAV:   5    -0.275119543721E+03   -0.44245E-07   -0.28118E-07  2730   0.110E-02
   1 F= -.27511954E+03 E0= -.27511954E+03  d E =-.424444E-46  mag=    -0.0000
  in kB      -2.42119    -2.10858    -2.51231    -0.75559    -0.09806    -0.00326
  largest force 3.6 meV/Å
```

For ε₆ = −0.75%, the points were:

```
point 1
DAV:  19    -0.275118249339E+03    0.61466E-06   -0.26084E-06  4335   0.209E-02
   1 F= -.27511825E+03 E0= -.27511825E+03  d E =-.103474E-15  mag=    -0.0000
  in kB      -2.35192    -2.80134    -2.24221     1.77704     0.13209     0.10078
  largest force 79.8 meV/Å
point 2
DAV:   9    -0.275119488135E+03    0.59566E-06   -0.12284E-06  3270   0.232E-02
   1 F= -.27511949E+03 E0= -.27511949E+03  d E =-.244872E-54  mag=     0.0000
  in kB      -2.41757    -2.64919    -2.35060     0.65839     0.08868     0.01799
  largest force 16.9 meV/Å
point 3
DAV:   9    -0.275119530753E+03    0.62616E-06   -0.27025E-07  2715   0.143E-02
   1 F= -.27511953E+03 E0= -.27511953E+03  d E =-.284717E-49  mag=     0.0000
  in kB      -2.43865    -2.65883    -2.26987     0.70861     0.09149     0.06307
  largest force 12.1 meV/Å
point 4
DAV:   8    -0.275119565827E+03    0.54717E-07   -0.58345E-07  2775   0.133E-02
   1 F= -.27511957E+03 E0= -.27511957E+03  d E =-.137522E-48  mag=    -0.0000
  in kB      -2.40600    -2.70382    -2.29208     0.83126     0.10968     0.06288
  largest force 8.9 meV/Å
point 5
DAV:   8    -0.275119584771E+03   -0.60680E-06   -0.69123E-07  3015   0.125E-02
   1 F= -.27511958E+03 E0= -.27511958E+03  d E =-.109660E-47  mag=    -0.0000
  in kB      -2.39666    -2.72418    -2.25379     0.81491     0.11117     0.01674
  largest force 8.4 meV/Å
point 6
DAV:   5    -0.275119626750E+03   -0.65816E-06   -0.36939E-06  5490   0.192E-02
   1 F= -.27511963E+03 E0= -.27511963E+03  d E =-.152048E-47  mag=    -0.0000
  in kB      -2.42600    -2.70284    -2.27150     0.77572     0.12582     0.03305
  largest force 12.5 meV/Å
point 7
DAV:   8    -0.275119611361E+03   -0.84480E-06   -0.55079E-07  2655   0.147E-02
   1 F= -.27511961E+03 E0= -.27511961E+03  d E =-.100393E-47  mag=    -0.0000
  in kB      -2.40722    -2.66329    -2.26123     0.76331     0.10738     0.04234
  largest force 8.8 meV/Å
point 8
DAV:   5    -0.275119608241E+03   -0.35217E-07   -0.38132E-06  5445   0.237E-02
   1 F= -.27511961E+03 E0= -.27511961E+03  d E =-.760765E-48  mag=     0.0000
  in kB      -2.40716    -2.68018    -2.27716     0.74646     0.10725     0.03018
  largest force 14.7 meV/Å
point 9
DAV:   8    -0.275119642187E+03   -0.53197E-06   -0.89978E-07  3285   0.155E-02
   1 F= -.27511964E+03 E0= -.27511964E+03  d E =-.306549E-47  mag=     0.0000
  in kB      -2.40185    -2.67452    -2.24696     0.77592     0.11634     0.03004
  largest force 3.8 meV/Å
point 10
DAV:   5    -0.275119642306E+03   -0.16191E-07   -0.24820E-07  2715   0.844E-03
   1 F= -.27511964E+03 E0= -.27511964E+03  d E =-.328115E-47  mag=     0.0000
  in kB      -2.43175    -2.70511    -2.27469     0.77716     0.11534     0.02958
  largest force 4.6 meV/Å
```

Less the offset, the relaxed stress is -0.011 -0.042 -0.002 0.010 0.000 0.076 GPa, and the opposite strain's -0.010 0.018 -0.025 -0.012 -0.003 -0.078. Half their difference is -0.001 -0.030 0.012 0.011 0.002 0.077 GPa. Doubled, that is -0.001 -0.060 0.024 0.021 0.003 0.153 GPa, against the whole strain's 0.002 -0.055 0.026 0.022 0.006 0.154. The difference has a part of 0.0032 GPa that is common to the three normal stresses, and at most 0.0023 GPa besides. The first is read as noise in the pressure, which any strain would have, and over a normal strain of 1% it is 0.32 GPa in a constant. The second holds noise as well as any curvature, and over the whole strain's smallest component, 1.5%, it is 0.16 GPa.

### The tensor

A least-squares fit of a tensor with the crystal's symmetry to all these stresses has 15 to spare. It leaves at most 0.20 GPa unexplained in a constant, and a standard deviation of 0.11 GPa. With the atoms relaxed it is, in GPa:

```
    27.7      9.8     10.2      0.2     -1.0      0.1
     9.8     34.1     11.6      0.6      1.2     -3.7
    10.2     11.6     33.3     -0.6      2.9      1.7
     0.2      0.6     -0.6     12.6      1.6      1.3
    -1.0      1.2      2.9      1.6     10.1      0.4
     0.1     -3.7      1.7      1.3      0.4     10.3
```

With the atoms clamped it is:

```
    66.4     24.1     20.7      1.6     -2.7      0.7
    24.1     69.5     24.5      1.5      2.0     -5.7
    20.7     24.5     71.4     -3.9      2.0      2.1
     1.6      1.5     -3.9     23.5      2.7      1.5
    -2.7      2.0      2.0      2.7     21.3      1.1
     0.7     -5.7      2.1      1.5      1.1     23.4
```

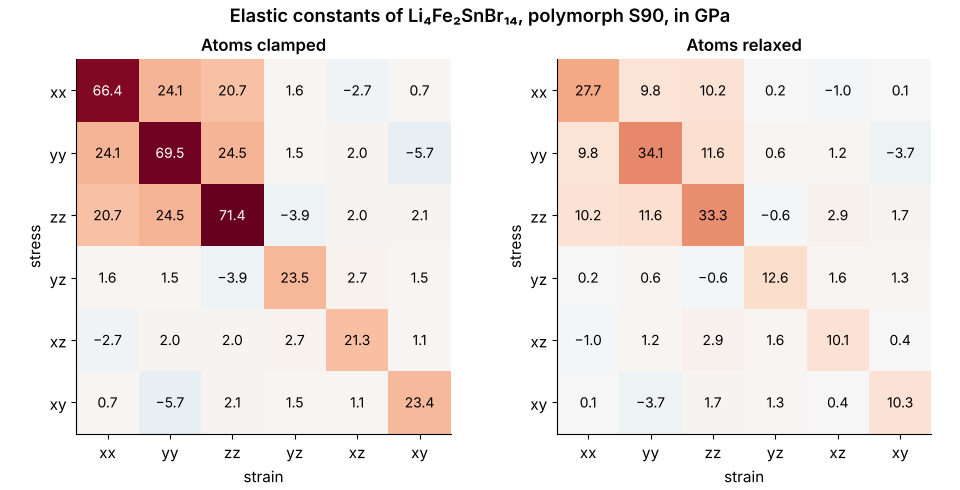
The elastic constants of polymorph S90 in GPa, with the atoms carried along by the strain (left) and after they relax (right). The atoms' own relaxation lowers the six diagonal constants by 46 to 58%.

The error bar of a constant is taken as the root of the summed squares of the fit's scatter, the change with the mesh and the change with the size of the strain, which is √(0.11² + 0.09² + 0.16²) = 0.21 GPa. A constant with an index of 1, 2 or 3 also has the noise in the pressure, which makes √(0.21² + 0.32²) = 0.38 GPa. It covers those alone, as far as the runs here test them. It leaves out the cutoff, the Fourier grids, the limit on forces, the stress left in the unstrained cell, the functional's error and the effect of temperature.

A crystal is mechanically stable if every strain costs energy, which needs all six eigenvalues to be positive in Kelvin's form, where each shear's row and column is multiplied by √2. They are 14.7, 16.1, 22.5, 25.8, 28.6 and 53.5 GPa. It is mechanically stable, since the tensor's least eigenvalue is 14.7 GPa, for a strain in the proportions ε₁ = 0.19, ε₂ = 0.41, ε₃ = −0.58, ε₄ = −0.58, ε₅ = 0.7, ε₆ = 1. This tests uniform strains only. The atoms relax within each strained cell's own size and symmetry, so an unstable vibration need not show.

### A polycrystal's moduli

The compliance is the tensor's inverse. In 1/TPa it is:

```
   43.72    -9.42   -10.83    -1.49     8.82    -2.27
   -9.42    37.61   -10.86    -3.60    -2.30    15.84
  -10.83   -10.86    38.71     4.93   -11.43   -10.28
   -1.49    -3.60     4.93    82.73   -13.50   -12.34
    8.82    -2.30   -11.43   -13.50   106.02    -1.40
   -2.27    15.84   -10.28   -12.34    -1.40   106.16
```

Voigt's bound gives every grain the same strain. With A = C₁₁ + C₂₂ + C₃₃ = 95.1, B = C₁₂ + C₁₃ + C₂₃ = 31.6 and D = C₄₄ + C₅₅ + C₆₆ = 33.0 GPa, the bulk modulus is (A + 2B)/9 = 17.6 GPa and the shear modulus (A − B + 3D)/15 = 10.8 GPa. Reuss's bound gives every grain the same stress. The same sums of the compliance are A′ = 120.04, B′ = -31.11 and D′ = 294.92 per TPa, so the bulk modulus is 1/(A′ + 2B′) = 17.3 GPa and the shear modulus 15/(4A′ − 4B′ + 3D′) = 10.1 GPa.

Hill's means of the two bounds are K = 17.4 GPa and G = 10.4 GPa. Young's modulus is then 9KG/(3K + G) = 26.1 GPa, and Poisson's ratio (3K − 2G)/(6K + 2G) = 0.250. The universal index of anisotropy comes from the ratios of the bounds, as 5 × 10.825/10.072 + 17.603/17.294 − 6 = 0.39, where an isotropic solid has 0.

Pugh's ratio K/G is 1.67. The larger it is, the more easily the crystal shears for its resistance to compression.

### How it depends on direction

Written with four indices, C_ijkl is the entry of Voigt's matrix, and S_ijkl is that of the compliance above, halved for each of its two pairs of indices that is a shear. Along a unit vector n, Young's modulus is 1/(S_ijkl n_i n_j n_k n_l), and the linear compressibility, by which a pressure shortens that direction, is S_ijkk n_i n_j. The shear modulus and Poisson's ratio also depend on a second direction at right angles, so the table has their ranges. The squares of the three sound speeds are the eigenvalues of C_ijkl n_j n_l over the density. The directions are those of the conventional cell.

| direction | Young's modulus (GPa) | linear compressibility (1/TPa) | shear modulus (GPa) | Poisson's ratio | sound speeds (km/s) |
| --- | --- | --- | --- | --- | --- |
| [1 0 0] | 22.9 | 23.47 | 9.3 to 9.6 | 0.21 to 0.26 | 1.56, 1.62, 2.63 |
| [0 1 0] | 30.4 | 16.96 | 8.3 to 11.9 | 0.19 to 0.29 | 1.46, 1.76, 3.01 |
| [0 0 1] | 25.8 | 18.13 | 9.5 to 11.1 | 0.16 to 0.38 | 1.56, 1.72, 2.86 |
| [1 1 0] | 20.1 | 21.47 | 10.3 to 13.1 | 0.21 to 0.36 | 1.66, 1.80, 2.61 |
| [1 −1 0] | 26.8 | 19.27 | 8.8 to 11.0 | 0.12 to 0.36 | 1.51, 1.65, 2.89 |
| [1 0 1] | 29.1 | 16.07 | 8.1 to 13.4 | 0.13 to 0.40 | 1.44, 1.85, 2.97 |
| [1 0 −1] | 24.0 | 21.61 | 8.3 to 11.3 | 0.13 to 0.35 | 1.48, 1.68, 2.73 |
| [0 1 1] | 21.2 | 18.23 | 11.6 to 13.1 | 0.23 to 0.38 | 1.69, 1.80, 2.74 |
| [0 1 −1] | 29.7 | 17.63 | 9.0 to 10.2 | 0.15 to 0.32 | 1.54, 1.65, 2.95 |
| [1 1 1] | 30.7 | 16.51 | 7.9 to 11.9 | 0.14 to 0.36 | 1.41, 1.74, 3.03 |
| [1 1 −1] | 26.2 | 20.75 | 7.9 to 11.4 | 0.08 to 0.38 | 1.43, 1.69, 2.81 |
| [1 −1 1] | 29.8 | 16.05 | 8.6 to 12.2 | 0.22 to 0.30 | 1.49, 1.79, 2.98 |
| [1 −1 −1] | 20.4 | 21.06 | 10.9 to 12.0 | 0.24 to 0.33 | 1.69, 1.76, 2.60 |

Over all directions, given as Cartesian unit vectors, Young's modulus runs from 19.6 GPa along (0.53, 0.84, -0.13) to 34.6 GPa along (0.40, 0.51, 0.76), and the linear compressibility runs from 16.00 per TPa along (0.36, -0.40, 0.84) to 24.65 per TPa along (0.93, 0.21, -0.30). The shear modulus runs from 7.3 to 14.2 GPa, and Poisson's ratio from 0.06 to 0.43.

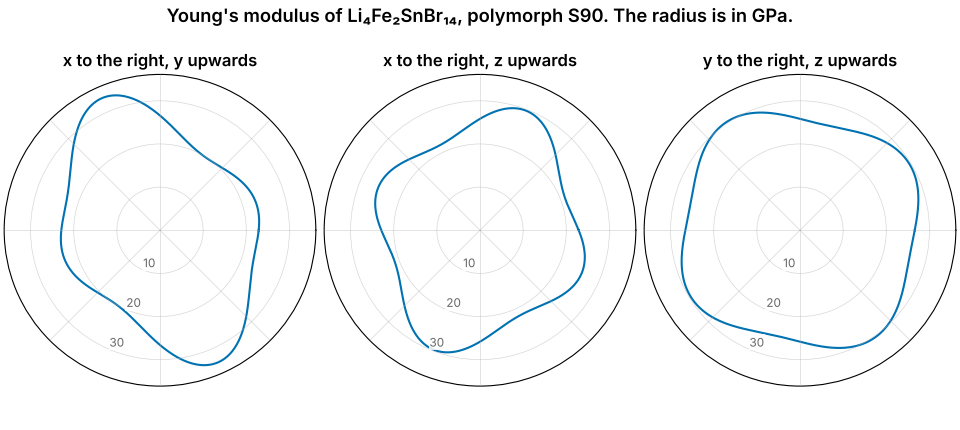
Young's modulus of polymorph S90 along each direction in the three Cartesian planes. An isotropic solid would give three equal circles. Over all directions, in these planes or not, it runs from 19.6 to 34.6 GPa.

### Sound and the Debye temperature

With the standard atomic masses, the cell's 1376.82 u in 569.50 Å³ make a density ρ of 4.015 g/cm³. In a polycrystal the longitudinal speed is √((K + 4G/3)/ρ) = 2.796 km/s and the transverse √(G/ρ) = 1.613 km/s. With these as v_l and v_t, Debye's mean speed is v = [(2/v_t³ + 1/v_l³)/3]^(−1/3) = 1.791 km/s. Averaging the single crystal's own 1/v³ over directions gives 1.778 km/s instead. With 21 atoms in the cell, Debye's wave number is k_D = (6π² N/V)^(1/3) = 1.2974 per Å, and the Debye temperature is ħ k_D v/k_B = 177 K. It governs the lattice's heat capacity at low temperatures, and ignores the optical branches.

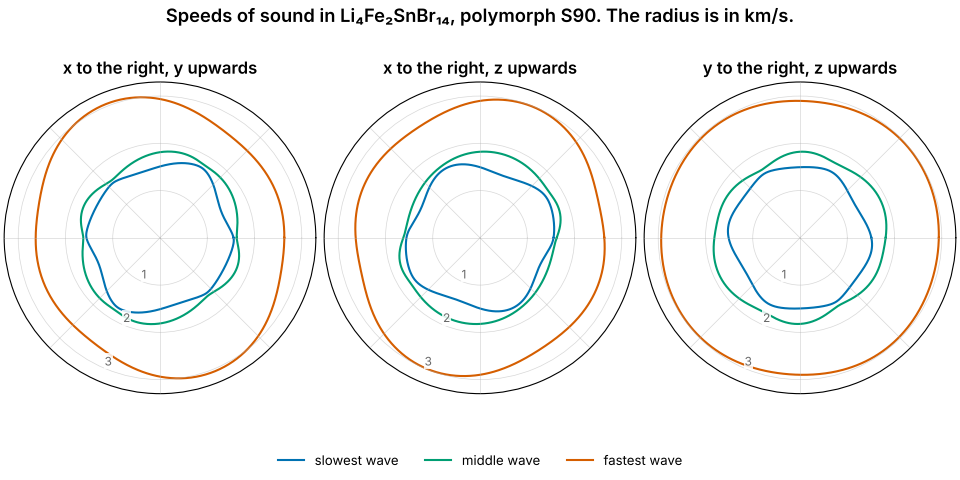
The phase speeds of the three sound waves of polymorph S90 along each direction in the three Cartesian planes. In these planes the slowest falls to 1.36 km/s, and the fastest reaches 3.05 km/s.

For error bars, the working above was repeated on 1,000 tensors. In each, every independent constant was shifted by a Gaussian draw with a standard deviation of 0.21 GPa. The noise in the pressure, 0.32 GPa, was drawn once for all the constants whose indices are both at most 3, and separately for each that has one such index. Half the range that holds the middle 68% of the results gives K = 17.4 ± 0.3 GPa, G = 10.4 ± 0.1 GPa, a Young's modulus of 26.1 ± 0.2 GPa, a Poisson's ratio of 0.250 ± 0.004, a longitudinal speed of 2.80 ± 0.02 km/s, a transverse speed of 1.61 ± 0.01 km/s and a Debye temperature of 177 ± 1 K. These leave out the uncertainty of Hill's mean itself, which the bounds put within ±0.2 GPa for K and ±0.4 GPa for G.

### Films

A film that is held to a substrate has an equal strain e in its plane and no stress on its faces. Its energy per volume is M e², where M is the plane's biaxial modulus, and its strain along the normal is proportional to e. The tensor gives these for the low-index planes:

| plane | biaxial modulus (GPa) | normal strain over e | energy at a misfit of 2% (meV/atom) |
| --- | --- | --- | --- |
| (1 0 0) | 35.3 | -0.76 | 2.4 |
| (0 1 0) | 34.2 | -0.63 | 2.3 |
| (0 0 1) | 33.3 | -0.67 | 2.3 |
| (1 1 0) | 33.9 | -0.76 | 2.3 |
| (1 0 1) | 33.4 | -0.73 | 2.3 |
| (1 0 −1) | 42.1 | -0.60 | 2.9 |
| (1 −1 0) | 36.6 | -0.62 | 2.5 |
| (0 1 1) | 35.6 | -0.57 | 2.4 |
| (0 1 −1) | 33.4 | -0.68 | 2.3 |
| (1 1 1) | 37.8 | -0.56 | 2.6 |
| (1 1 −1) | 31.3 | -0.88 | 2.1 |
| (1 −1 1) | 32.5 | -0.72 | 2.2 |
| (1 −1 −1) | 36.1 | -0.67 | 2.4 |

### How far to trust it

These are the constants of a perfect crystal at 0 K without vibrations. Warming usually softens a crystal, and pores soften a polycrystal much more. No error bar here covers the functional's own error.

Further known sources of error: the PAW files or their frozen cores; an incomplete relaxation.

## Compression and biaxial strain of Li4Fe2SnBr14, polymorph S90

The elastic constants hold for small strains. These calculations go further, to see how the crystal stiffens under pressure, which of its bonds give way, and what it would cost to hold it to a substrate. They also follow its gap.

### The set-up

The settings and the unstrained structure are those of the elastic constants: VASP with plane waves up to 600 eV and r²SCAN+rVV10 with a Hubbard U of 2.2 eV on Fe's d shell (fitted to HSE06's moment), in a cell of 21 atoms with a 3×3×2 k-mesh. There is no spin–orbit coupling. The spins are in the lowest collinear order that fits this cell. A larger cell may hold a lower one. Normal stresses first have the finite basis's offset taken off, which the strained cells put at 0.253 GPa, with tension positive, times the unstrained volume over the cell's own. The unstrained cell keeps a stress of -0.007 -0.011 -0.009 -0.002 -0.002 -0.002 GPa, with tension positive and in the order xx, yy, zz, yz, xz, xy. All pressures, stresses and energies here are counted from the unstrained cell's. A gap is the least over the k-mesh and the two k-points at which an earlier k-mesh had its band edges, so an edge that moved elsewhere, or to another k-point that was equivalent before the strain, would be missed. That earlier run had no U, so the true gap may be smaller even at rest. The k-points are in the calculated cell's reciprocal vectors. A relaxation starts from a guess in the open learned potential PET-OMat, as far as that stays near the start, and DFT takes it to forces under 10 meV/Å, or 20 after eight points. One that doesn't get there may end by repeating its best geometry. For each point the listings have VASP's last cycle, its energy in eV and its stress, and then the largest force. The stress is in kbar, in the order xx, yy, zz, xy, yz, zx, and is positive in compression, so a tenth of the mean of the first three is a pressure in GPa. The unstrained cell's last point was:

```
DAV:   7    -0.275120681392E+03   -0.49000E-06   -0.13184E-06  3870   0.896E-03 
   1 F= -.27512068E+03 E0= -.27512068E+03  d E =-.442178E-46  mag=    -0.0000
  in kB       -2.4621877     -2.4223976     -2.4367882      0.0241404      0.0231697      0.0218156
```

The levels, in eV, are:

```
on the mesh  k = 0.0000 0.0000 0.0000  spin 1  highest filled -0.2947  lowest empty 1.9226
on the mesh  k = 0.3333 0.0000 0.0000  spin 1  highest filled -0.4124  lowest empty 1.9029
at an edge   k = 0.0000 0.0000 0.0000  spin 1  highest filled -0.2946  lowest empty 1.9226
at an edge   k = 0.5000 0.0000 0.0000  spin 1  highest filled -0.4152  lowest empty 1.8720
at an edge   k = 0.0000 0.0000 0.0000  spin 2  highest filled -0.2946  lowest empty 1.9226
at an edge   k = 0.5000 0.0000 0.0000  spin 2  highest filled -0.4152  lowest empty 1.8720
```

The gap is 1.8720 − (-0.2946) = 2.1666 eV.

### Under pressure

At each pressure the cell and the atoms relax to the least enthalpy, E + PV. The cell keeps its atoms and whatever symmetry it has, so a transition that needs a larger or less symmetric one would not show. Space groups are those found within 0.01 Å.

At a target of -0.50 GPa the points were:

```
point 1
DAV:  23    -0.275093297706E+03   -0.30039E-06   -0.24224E-06  3465   0.140E-02
   1 F= -.27509330E+03 E0= -.27509330E+03  d E =-.138269E-42  mag=    -0.0000
  in kB      -7.19225    -7.00241    -6.95496     0.02815     0.03315    -0.07050
  largest force 25.8 meV/Å
point 2
DAV:  12    -0.275089119146E+03   -0.29730E-06   -0.40190E-07  2880   0.155E-02
   1 F= -.27508912E+03 E0= -.27508912E+03  d E =-.517136E-42  mag=     0.0000
  in kB      -7.37032    -7.34453    -7.36004     0.01918     0.03423     0.01326
  largest force 23.8 meV/Å
point 3
DAV:   8    -0.275089517570E+03    0.37790E-06   -0.43165E-07  3315   0.889E-03
   1 F= -.27508952E+03 E0= -.27508952E+03  d E =-.358674E-41  mag=     0.0000
  in kB      -7.40086    -7.40830    -7.41743     0.02537     0.01082     0.02822
  largest force 20.2 meV/Å
point 4
DAV:  13    -0.275080493190E+03   -0.34198E-06   -0.49315E-07  2805   0.167E-02
   1 F= -.27508049E+03 E0= -.27508049E+03  d E =-.765728E-40  mag=    -0.0000
  in kB      -7.29021    -7.23690    -7.26814     0.00476     0.07179     0.02420
  largest force 79.3 meV/Å
point 5
DAV:  13    -0.275089968891E+03   -0.95485E-06   -0.40807E-07  2910   0.157E-02
   1 F= -.27508997E+03 E0= -.27508997E+03  d E =-.983296E-41  mag=    -0.0000
  in kB      -7.38439    -7.31640    -7.37195     0.05026    -0.00366     0.03859
  largest force 11.4 meV/Å
point 6
DAV:   9    -0.275090233882E+03    0.28527E-07   -0.38688E-07  3090   0.136E-02
   1 F= -.27509023E+03 E0= -.27509023E+03  d E =-.165651E-40  mag=     0.0000
  in kB      -7.37227    -7.35938    -7.34381     0.02417     0.02665     0.00639
  largest force 14.6 meV/Å
point 7
DAV:  11    -0.275089576738E+03    0.99030E-06   -0.65688E-07  2925   0.167E-02
   1 F= -.27508958E+03 E0= -.27508958E+03  d E =-.152937E-41  mag=    -0.0000
  in kB      -7.33586    -7.33031    -7.25996     0.00297     0.07101     0.00264
  largest force 23.3 meV/Å
point 8
DAV:   8    -0.275090027583E+03    0.27244E-06   -0.60983E-07  3495   0.110E-02
   1 F= -.27509003E+03 E0= -.27509003E+03  d E =-.110070E-41  mag=     0.0000
  in kB      -7.40847    -7.36552    -7.38900     0.00618     0.02854     0.01233
  largest force 22.1 meV/Å
point 9
DAV:   7    -0.275090535924E+03   -0.44547E-06   -0.69237E-06  6045   0.226E-02
   1 F= -.27509054E+03 E0= -.27509054E+03  d E =-.778624E-41  mag=    -0.0000
  in kB      -7.34955    -7.34661    -7.31999     0.00700     0.03114     0.03339
  largest force 9.9 meV/Å
```

The last point's cell, positions and forces are:

```
  volume of cell :      588.46
      direct lattice vectors                 reciprocal lattice vectors
     6.764091803  0.008862386 -0.010913985     0.147856314  0.024922049  0.030653357
    -1.128847064  6.695042976  0.001728249    -0.000147235  0.149331667  0.030009677
    -2.253583648 -2.613733822 12.995189008     0.000124196  0.000001071  0.076973308

 POSITION                                       TOTAL-FORCE (eV/Angst)
 -----------------------------------------------------------------------------------
      3.46958      5.32077      2.67054        -0.005787     -0.005489     -0.001836
     -0.08792     -1.23060     10.31546         0.005787      0.005489      0.001836
      4.60580      1.96552      4.65535        -0.004052      0.007612     -0.004853
     -1.22414      2.12465      8.33066         0.004052     -0.007612      0.004853
      2.17385      2.72530     11.34924         0.001323      0.000426     -0.000245
      1.20781      1.36488      1.63676        -0.001323     -0.000426      0.000245
     -2.30478      2.99782     10.70233        -0.001373      0.000351      0.000512
      2.27123     -1.88140     11.50699        -0.000122      0.000355      0.000030
      5.68644      1.09235      2.28367         0.001373     -0.000351     -0.000512
      1.11043      5.97158      1.47901         0.000122     -0.000355     -0.000030
      4.47737      4.24593      0.42501         0.000503     -0.000113      0.000427
     -1.09571     -0.15576     12.56099        -0.000503      0.000113     -0.000427
     -1.19172      4.45411      4.27628        -0.000276      0.000755      0.000153
     -0.02608      1.05313      6.09711         0.000404      0.000677      0.000506
      3.40774      3.03704      6.88889        -0.000404     -0.000677     -0.000506
     -0.17085      4.59643      7.88946        -0.000368     -0.000274     -0.000295
      3.55251     -0.50626      5.09655         0.000368      0.000274      0.000295
      2.27361      2.73196      3.25953         0.000651     -0.000578      0.000688
      4.57338     -0.36394      8.70972         0.000276     -0.000755     -0.000153
      1.10805      1.35821      9.72648        -0.000651      0.000578     -0.000688
     -1.12679     -1.30687      6.49759         0.000000      0.000000     -0.000000
 -----------------------------------------------------------------------------------
    total drift:                                0.000000      0.000000     -0.000000
```

The levels, in eV, are:

```
on the mesh  k = 0.0000 0.0000 0.0000  spin 1  highest filled -0.5646  lowest empty 1.6915
on the mesh  k = 0.3333 0.0000 0.0000  spin 1  highest filled -0.6656  lowest empty 1.6774
at an edge   k = 0.0000 0.0000 0.0000  spin 1  highest filled -0.5646  lowest empty 1.6915
at an edge   k = 0.5000 0.0000 0.0000  spin 1  highest filled -0.6689  lowest empty 1.6506
at an edge   k = 0.0000 0.0000 0.0000  spin 2  highest filled -0.5646  lowest empty 1.6915
at an edge   k = 0.5000 0.0000 0.0000  spin 2  highest filled -0.6689  lowest empty 1.6506
```

The gap is 1.6506 − (-0.5646) = 2.2152 eV.

At a target of 0.50 GPa the points were:

```
point 1
DAV:  19    -0.275098477758E+03   -0.39895E-06   -0.23397E-06  4410   0.234E-02
   1 F= -.27509848E+03 E0= -.27509848E+03  d E =-.252584E-85  mag=    -0.0000
  in kB       2.38711     2.31312     2.37918     0.07197     0.04417     0.15890
  largest force 12.0 meV/Å
point 2
DAV:  10    -0.275098026003E+03   -0.90334E-06   -0.17244E-06  3195   0.211E-02
   1 F= -.27509803E+03 E0= -.27509803E+03  d E =-.609219E-65  mag=    -0.0000
  in kB       2.37120     2.36649     2.42909     0.03637     0.05977     0.01830
  largest force 9.8 meV/Å
point 3
DAV:  11    -0.275097232743E+03   -0.20718E-06   -0.64915E-07  2895   0.153E-02
   1 F= -.27509723E+03 E0= -.27509723E+03  d E =-.127366E-53  mag=     0.0000
  in kB       2.53696     2.57922     2.51484     0.03181     0.00163     0.02361
  largest force 11.6 meV/Å
point 4
DAV:   8    -0.275097331952E+03   -0.10198E-05   -0.35555E-07  2685   0.883E-03
   1 F= -.27509733E+03 E0= -.27509733E+03  d E =-.720520E-51  mag=     0.0000
  in kB       2.47123     2.53888     2.49795     0.02513     0.01986     0.02268
  largest force 13.6 meV/Å
point 5
DAV:   8    -0.275097169254E+03   -0.37207E-06   -0.14084E-06  3330   0.143E-02
   1 F= -.27509717E+03 E0= -.27509717E+03  d E =-.308988E-51  mag=     0.0000
  in kB       2.51422     2.60581     2.54204     0.00137     0.01952     0.02892
  largest force 5.6 meV/Å
```

The last point's cell, positions and forces are:

```
  volume of cell :      554.39
      direct lattice vectors                 reciprocal lattice vectors
     6.601562194 -0.005501337  0.008572138     0.151460826  0.025701404  0.030719309
    -1.115780404  6.573848582  0.001298225     0.000087234  0.152126687  0.030449382
    -2.156939560 -2.555311714 12.772648873    -0.000101659 -0.000032711  0.078268584

 POSITION                                       TOTAL-FORCE (eV/Angst)
 -----------------------------------------------------------------------------------
      3.33068      5.17863      2.66201         0.002515     -0.000944     -0.000672
     -0.00183     -1.16559     10.12051        -0.002515      0.000944      0.000672
      4.47981      1.91701      4.59300         0.004307      0.003352     -0.001112
     -1.15097      2.09602      8.18951        -0.004307     -0.003352      0.001112
      2.17216      2.67772     11.18118        -0.003534     -0.000353     -0.000939
      1.15668      1.33531      1.60134         0.003534      0.000353      0.000939
     -2.14935      2.96478     10.53774         0.000204      0.000336     -0.000659
      2.27595     -1.80782     11.35622        -0.001802     -0.000287      0.000212
      5.47820      1.04826      2.24478        -0.000204     -0.000336      0.000659
      1.05289      5.82085      1.42630         0.001802      0.000287     -0.000212
      4.36791      4.11669      0.45715        -0.000781      0.000315      0.000035
     -1.03907     -0.10365     12.32537         0.000781     -0.000315     -0.000035
     -1.14220      4.37603      4.16696        -0.000775     -0.001076      0.000052
      0.01579      1.07225      5.96682        -0.000432      0.000040     -0.000429
      3.31305      2.94079      6.81570         0.000432     -0.000040      0.000429
     -0.08903      4.52408      7.74515        -0.000281     -0.001023      0.001685
      3.41787     -0.51104      5.03737         0.000281      0.001023     -0.001685
      2.18202      2.68498      3.25669        -0.000132      0.000192     -0.000706
      4.47104     -0.36300      8.61556         0.000775      0.001076     -0.000052
      1.14682      1.32805      9.52582         0.000132     -0.000192      0.000706
     -1.07847     -1.27766      6.38632         0.000000      0.000000     -0.000000
 -----------------------------------------------------------------------------------
    total drift:                                0.000000     -0.000000      0.000000
```

The levels, in eV, are:

```
on the mesh  k = 0.0000 0.0000 0.0000  spin 1  highest filled -0.0596  lowest empty 2.1228
on the mesh  k = 0.3333 0.0000 0.0000  spin 1  highest filled -0.1933  lowest empty 2.1005
at an edge   k = 0.0000 0.0000 0.0000  spin 1  highest filled -0.0595  lowest empty 2.1229
at an edge   k = 0.5000 0.0000 0.0000  spin 1  highest filled -0.1958  lowest empty 2.0666
at an edge   k = 0.0000 0.0000 0.0000  spin 2  highest filled -0.0595  lowest empty 2.1229
at an edge   k = 0.5000 0.0000 0.0000  spin 2  highest filled -0.1958  lowest empty 2.0666
```

The gap is 2.0666 − (-0.0595) = 2.1261 eV.

At a target of 1.50 GPa the points were:

```
point 1
DAV:  21    -0.274962128760E+03   -0.94535E-07   -0.89040E-07  3045   0.125E-02
   1 F= -.27496213E+03 E0= -.27496213E+03  d E =-.423200E-85  mag=    -0.0000
  in kB      11.85408    11.76852    11.90371     0.18516     0.02825     0.22155
  largest force 22.8 meV/Å
point 2
DAV:  12    -0.274953698806E+03    0.86130E-06   -0.32373E-07  2940   0.111E-02
   1 F= -.27495370E+03 E0= -.27495370E+03  d E =-.268419E-72  mag=    -0.0000
  in kB      12.40297    12.40211    12.33952     0.04176     0.01246     0.04295
  largest force 25.3 meV/Å
point 3
DAV:  10    -0.274951329869E+03   -0.92856E-06   -0.70742E-07  2730   0.162E-02
   1 F= -.27495133E+03 E0= -.27495133E+03  d E =-.254941E-67  mag=    -0.0000
  in kB      12.51365    12.57330    12.57352    -0.01507    -0.00046    -0.05305
  largest force 9.1 meV/Å
point 4
DAV:  11    -0.274954003515E+03    0.18174E-07   -0.42084E-07  2745   0.137E-02
   1 F= -.27495400E+03 E0= -.27495400E+03  d E =-.651009E-66  mag=    -0.0000
  in kB      12.36504    12.39658    12.41724     0.01878     0.00022     0.03252
  largest force 14.1 meV/Å
point 5
DAV:   9    -0.274955390528E+03    0.53570E-06   -0.57950E-07  2865   0.152E-02
   1 F= -.27495539E+03 E0= -.27495539E+03  d E =-.226806E-65  mag=    -0.0000
  in kB      12.27561    12.29162    12.29053     0.03894     0.01593     0.03923
  largest force 10.4 meV/Å
point 6
DAV:   9    -0.274954892388E+03   -0.55827E-06   -0.39292E-07  2970   0.146E-02
   1 F= -.27495489E+03 E0= -.27495489E+03  d E =-.224990E-65  mag=    -0.0000
  in kB      12.33183    12.35944    12.33758     0.03622     0.04312     0.03826
  largest force 11.1 meV/Å
point 7
DAV:   7    -0.274954318734E+03   -0.88283E-06   -0.16603E-06  4380   0.119E-02
   1 F= -.27495432E+03 E0= -.27495432E+03  d E =-.679456E-66  mag=    -0.0000
  in kB      12.41044    12.44587    12.42458     0.03409     0.03281     0.00470
  largest force 3.6 meV/Å
```

The last point's cell, positions and forces are:

```
  volume of cell :      531.21
      direct lattice vectors                 reciprocal lattice vectors
     6.492479275 -0.009639817  0.017626531     0.153979316  0.026154515  0.030896813
    -1.101507710  6.486663677 -0.001493198     0.000145150  0.154194208  0.030863904
    -2.101937130 -2.522145602 12.610373058    -0.000215212 -0.000018300  0.079260263

 POSITION                                       TOTAL-FORCE (eV/Angst)
 -----------------------------------------------------------------------------------
      3.26935      5.08138      2.64758        -0.000514      0.000178      0.001443
      0.01968     -1.12650      9.97893         0.000514     -0.000178     -0.001443
      4.38636      1.87968      4.54161        -0.001684     -0.003097     -0.000516
     -1.09732      2.07520      8.08490         0.001684      0.003097      0.000516
      2.15511      2.64450     11.05212        -0.000806      0.000588      0.000104
      1.13393      1.31038      1.57439         0.000806     -0.000588     -0.000104
     -2.06415      2.93776     10.40943         0.000898      0.000218      0.000366
      2.25511     -1.75771     11.23954         0.000115     -0.000479      0.000143
      5.35318      1.01712      2.21708        -0.000898     -0.000218     -0.000366
      1.03392      5.71258      1.38697        -0.000115      0.000479     -0.000143
      4.30007      4.03236      0.47263         0.000520     -0.000661      0.000346
     -1.01104     -0.07748     12.15388        -0.000520      0.000661     -0.000346
     -1.10230      4.31054      4.09059        -0.000099     -0.000007     -0.000401
      0.03789      1.07982      5.87213        -0.000009      0.000196     -0.000595
      3.25115      2.87506      6.75437         0.000009     -0.000196      0.000595
     -0.03987      4.46901      7.64611         0.000261      0.000626     -0.000148
      3.32890     -0.51414      4.98040        -0.000261     -0.000626      0.000148
      2.13198      2.65203      3.24450         0.000327     -0.000529     -0.000017
      4.39134     -0.35566      8.53592         0.000099      0.000007      0.000401
      1.15706      1.30285      9.38201        -0.000327      0.000529      0.000017
     -1.05097     -1.26107      6.30519        -0.000000     -0.000000     -0.000000
 -----------------------------------------------------------------------------------
    total drift:                                0.000000     -0.000000     -0.000000
```

The levels, in eV, are:

```
on the mesh  k = 0.0000 0.0000 0.0000  spin 1  highest filled 0.3252  lowest empty 2.4496
on the mesh  k = 0.3333 0.0000 0.0000  spin 1  highest filled 0.1659  lowest empty 2.4225
at an edge   k = 0.0000 0.0000 0.0000  spin 1  highest filled 0.3250  lowest empty 2.4495
at an edge   k = 0.5000 0.0000 0.0000  spin 1  highest filled 0.1630  lowest empty 2.3833
at an edge   k = 0.0000 0.0000 0.0000  spin 2  highest filled 0.3250  lowest empty 2.4495
at an edge   k = 0.5000 0.0000 0.0000  spin 2  highest filled 0.1630  lowest empty 2.3833
```

The gap is 2.3833 − 0.3252 = 2.0581 eV.

At a target of 2.00 GPa the points were:

```
point 1
DAV:  21    -0.274861441549E+03   -0.42641E-06   -0.81933E-07  2805   0.121E-02
   1 F= -.27486144E+03 E0= -.27486144E+03  d E =-.246216E-76  mag=    -0.0000
  in kB      16.69935    16.61829    16.78858     0.20226     0.03989     0.21832
  largest force 17.8 meV/Å
point 2
DAV:  12    -0.274850388190E+03    0.78636E-06   -0.56323E-07  3090   0.143E-02
   1 F= -.27485039E+03 E0= -.27485039E+03  d E =-.100625E-74  mag=     0.0000
  in kB      17.32342    17.34816    17.29019    -0.00617    -0.01164     0.00992
  largest force 14.8 meV/Å
point 3
DAV:  10    -0.274849283864E+03   -0.58099E-06   -0.24947E-07  2865   0.911E-03
   1 F= -.27484928E+03 E0= -.27484928E+03  d E =-.196531E-73  mag=    -0.0000
  in kB      17.35542    17.43948    17.44851    -0.00759     0.01148    -0.00162
  largest force 8.3 meV/Å
```

The last point's cell, positions and forces are:

```
  volume of cell :      521.63
      direct lattice vectors                 reciprocal lattice vectors
     6.447688404 -0.011674500  0.019045380     0.155050408  0.026352137  0.031027418
    -1.095994132  6.449713492 -0.000947409     0.000189187  0.155082351  0.031014928
    -2.083666839 -2.505414692 12.540406304    -0.000235464 -0.000028305  0.079697454

 POSITION                                       TOTAL-FORCE (eV/Angst)
 -----------------------------------------------------------------------------------
      3.23947      5.04693      2.63551         0.000050     -0.001148     -0.001363
      0.02856     -1.11431      9.92299        -0.000050      0.001148      0.001363
      4.36137      1.86962      4.51277        -0.002039      0.000373      0.008041
     -1.09334      2.06300      8.04573         0.002039     -0.000373     -0.008041
      2.14324      2.63081     10.99600        -0.002435      0.001171     -0.001311
      1.12479      1.30181      1.56251         0.002435     -0.001171      0.001311
     -2.03396      2.92615     10.35646        -0.002341      0.000204      0.000654
      2.24441     -1.73533     11.18803        -0.000580      0.002571      0.001486
      5.30199      1.00647      2.20204         0.002341     -0.000204     -0.000654
      1.02361      5.66795      1.37047         0.000580     -0.002571     -0.001486
      4.27138      3.99739      0.47999         0.000628     -0.001702      0.000131
     -1.00335     -0.06476     12.07851        -0.000628      0.001702     -0.000131
     -1.08695      4.28867      4.05805         0.000391      0.000176     -0.000373
      0.04570      1.08450      5.83708        -0.000931      0.000468     -0.001148
      3.22232      2.84812      6.72143         0.000931     -0.000468      0.001148
     -0.02499      4.44331      7.60606         0.000218      0.000945     -0.000006
      3.29302     -0.51069      4.95244        -0.000218     -0.000945      0.000006
      2.11276      2.63898      3.23686         0.000465      0.000351      0.000805
      4.35498     -0.35604      8.50045        -0.000391     -0.000176      0.000373
      1.15527      1.29365      9.32164        -0.000465     -0.000351     -0.000805
     -1.04183     -1.25271      6.27020         0.000000     -0.000000     -0.000000
 -----------------------------------------------------------------------------------
    total drift:                               -0.000000      0.000000      0.000000
```

The levels, in eV, are:

```
on the mesh  k = 0.0000 0.0000 0.0000  spin 1  highest filled 0.4922  lowest empty 2.5920
on the mesh  k = 0.3333 0.0000 0.0000  spin 1  highest filled 0.3244  lowest empty 2.5629
at an edge   k = 0.0000 0.0000 0.0000  spin 1  highest filled 0.4921  lowest empty 2.5918
at an edge   k = 0.5000 0.0000 0.0000  spin 1  highest filled 0.3212  lowest empty 2.5214
at an edge   k = 0.0000 0.0000 0.0000  spin 2  highest filled 0.4921  lowest empty 2.5918
at an edge   k = 0.5000 0.0000 0.0000  spin 2  highest filled 0.3212  lowest empty 2.5214
```

The gap is 2.5214 − 0.4922 = 2.0292 eV.

At a target of 4.00 GPa the points were:

```
point 1
DAV:  25    -0.274293154370E+03   -0.67728E-06   -0.40124E-07  2700   0.133E-02
   1 F= -.27429315E+03 E0= -.27429315E+03  d E =-.183399E-13  mag=    -0.0000
  in kB      36.94002    36.34285    36.57647     0.16488     0.08103     0.16614
  largest force 41.9 meV/Å
point 2
DAV:  12    -0.274305613214E+03    0.10153E-05   -0.38644E-07  2850   0.144E-02
   1 F= -.27430561E+03 E0= -.27430561E+03  d E =-.155593E-11  mag=     0.0000
  in kB      36.99812    37.00782    37.00458    -0.02540     0.04307     0.04760
  largest force 12.4 meV/Å
point 3
DAV:  12    -0.274298003363E+03   -0.16087E-06   -0.27755E-07  2775   0.109E-02
   1 F= -.27429800E+03 E0= -.27429800E+03  d E =-.252954E-85  mag=    -0.0000
  in kB      37.10652    37.13599    37.14043     0.03148     0.02356     0.00174
  largest force 7.4 meV/Å
```

The last point's cell, positions and forces are:

```
  volume of cell :      491.89
      direct lattice vectors                 reciprocal lattice vectors
     6.310380567 -0.016623691  0.025131805     0.158414963  0.026988828  0.031432255
    -1.077857819  6.328882269 -0.001918769     0.000290628  0.158064854  0.031579403
    -2.024644477 -2.456264633 12.313010649    -0.000323292 -0.000030455  0.081155671

 POSITION                                       TOTAL-FORCE (eV/Angst)
 -----------------------------------------------------------------------------------
      3.14340      4.93230      2.60667         0.000478      0.006994      0.002488
      0.06448     -1.07631      9.72956        -0.000478     -0.006994     -0.002488
      4.25817      1.82455      4.43974         0.001586      0.003223     -0.001830
     -1.05029      2.03144      7.89649        -0.001586     -0.003223      0.001830
      2.10671      2.58798     10.81168        -0.002391     -0.003573     -0.002881
      1.10117      1.26802      1.52454         0.002391      0.003573      0.002881
     -1.94584      2.88697     10.17126        -0.001831     -0.002479      0.001507
      2.20931     -1.66247     11.01877         0.000462      0.001180      0.000967
      5.15372      0.96902      2.16497         0.001831      0.002479     -0.001507
      0.99857      5.51846      1.31745        -0.000462     -0.001180     -0.000967
      4.18348      3.89245      0.50215         0.001167     -0.001083      0.000282
     -0.97560     -0.03645     11.83407        -0.001167      0.001083     -0.000282
     -1.04470      4.20665      3.95359         0.000905     -0.000558     -0.001609
      0.06611      1.09587      5.71382         0.000678      0.001745     -0.001627
      3.14177      2.76013      6.62240        -0.000678     -0.001745      0.001627
      0.02742      4.36221      7.47050         0.001411     -0.000975      0.000653
      3.18046     -0.50622      4.86572        -0.001411      0.000975     -0.000653
      2.05753      2.59281      3.21012         0.000074      0.002117      0.001434
      4.25257     -0.35066      8.38263        -0.000905      0.000558      0.001609
      1.15035      1.26319      9.12611        -0.000074     -0.002117     -0.001434
     -1.01232     -1.22813      6.15651        -0.000000     -0.000000     -0.000000
 -----------------------------------------------------------------------------------
    total drift:                               -0.000000     -0.000000      0.000000
```

The levels, in eV, are:

```
on the mesh  k = 0.0000 0.0000 0.0000  spin 1  highest filled 1.0620  lowest empty 3.0776
on the mesh  k = 0.3333 0.0000 0.5000  spin 1  highest filled 0.8496  lowest empty 3.0414
at an edge   k = 0.0000 0.0000 0.0000  spin 1  highest filled 1.0620  lowest empty 3.0776
at an edge   k = 0.5000 0.0000 0.0000  spin 1  highest filled 0.8581  lowest empty 2.9933
at an edge   k = 0.0000 0.0000 0.0000  spin 2  highest filled 1.0620  lowest empty 3.0776
at an edge   k = 0.5000 0.0000 0.0000  spin 2  highest filled 0.8581  lowest empty 2.9933
```

The gap is 2.9933 − 1.0620 = 1.9313 eV.

Together, the points are:

| pressure (GPa) | volume (Å³/atom) | energy (meV/atom) | a, b, c (Å) | space group | gap (eV) | cell's moment (μB) | largest atom's moment (μB) | Fe–Br (Å) | Li–Br (Å) | Sn–Br (Å) |
| --- | --- | --- | --- | --- | --- | --- | --- | --- | --- | --- |
| -0.498 | 28.022 | 1.44 | 6.7641, 6.7895, 13.4456 | P-1 | 2.215 | 0.00 | 3.93 | 2.3616 | 2.7563 | 2.6327 |
| 0.000 | 27.119 | 0.00 | 6.6733, 6.7255, 13.3057 | P-1 | 2.167 | 0.00 | 3.92 | 2.3572 | 2.7308 | 2.6282 |
| 0.506 | 26.400 | 1.12 | 6.6016, 6.6679, 13.2031 | P-1 | 2.126 | 0.00 | 3.92 | 2.3533 | 2.7093 | 2.6237 |
| 1.505 | 25.296 | 7.92 | 6.4925, 6.5795, 13.0308 | P-1 | 2.058 | 0.00 | 3.91 | 2.3461 | 2.6736 | 2.6159 |
| 2.009 | 24.840 | 12.92 | 6.4477, 6.5422, 12.9569 | P-1 | 2.029 | 0.00 | 3.90 | 2.3426 | 2.6586 | 2.6122 |
| 3.997 | 23.423 | 39.18 | 6.3105, 6.4200, 12.7178 | P-1 | 1.931 | 0.00 | 3.88 | 2.3303 | 2.6084 | 2.5986 |

By 4.00 GPa the crystal's lengths have changed by -4.77% on average, and its mean bond lengths by -1.14% for Fe–Br, -4.48% for Li–Br and -1.13% for Sn–Br. The columns of bonds follow the same pairs of atoms at every pressure, those that at rest are within 1.2 times an atom's nearest distance and under 1 Å longer than the sum of the covalent radii, or else under 1.1 times that sum, counting only a cation's distances to anions.

The Birch–Murnaghan equation of third order is P = (3K/2)(x⁷ − x⁵)[1 + (3/4)(K′ − 4)(x² − 1)], with x = (V₀/V)^(1/3). With V₀ held at 27.119 Å³/atom, a fit to 6 points gives K = 17.3 ± 0.1 GPa and K′ = 6.26 ± 0.14, where the error bars are the standard errors of the fit. It returns the pressures -0.513 0.000 0.507 1.499 2.001 4.001 GPa, and misses none by more than 0.015. The same equation fitted to the energies, with V₀ free, gives V₀ = 27.131 Å³/atom, K = 17.2 GPa and K′ = 6.56. A single crystal under pressure has the same stress everywhere, so K should equal Reuss's bound from the elastic tensor, which is 17.3 GPa.

The parabola through the three points nearest to zero pressure gives the gap a slope of -88.9 ± 5.9 meV/GPa. Against the logarithm of the volume the slope, which is the gap's deformation potential, is +1.50 ± 0.01 eV. The error bar is the largest change as further points join the fit.

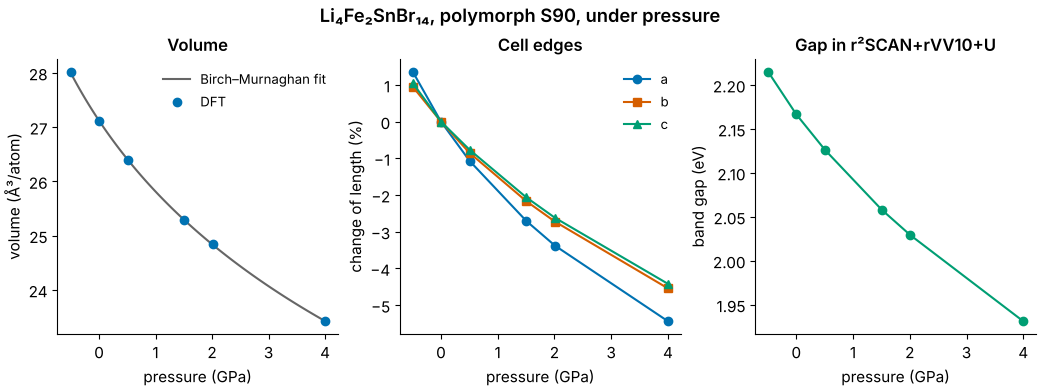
The volume of polymorph S90 against pressure (left), and the change in its cell's edges (middle) and its gap in DFT (right). That is the conventional P-1 cell of these runs, whose a, b and c at rest are 6.67, 6.73 and 13.31 Å. At 4.00 GPa the volume is 13.6% smaller than at rest.

### As a strained film

The (0 0 1) planes are the lattice's most widely spaced, with the normal (0.00, 0.00, 1.00), and are the one orientation tried for a film. That plane is stretched or squeezed equally in all directions, as a substrate would hold it, with a positive misfit for a stretch, while the atoms, the thickness and the tilt of the cell's third axis relax. The cell is bulk crystal, with no surface or interface.

At a misfit of -3.0% the points were:

```
point 1
DAV:  19    -0.275000947903E+03   -0.60922E-06   -0.20059E-06  4170   0.224E-02
   1 F= -.27500095E+03 E0= -.27500095E+03  d E =-.162136E-85  mag=    -0.0000
  in kB       8.31191     9.40267    -3.75013    -1.46815     0.11930     0.07497
  largest force 24.4 meV/Å
point 2
DAV:  13    -0.275001691349E+03    0.35848E-06   -0.63316E-07  2565   0.125E-02
   1 F= -.27500169E+03 E0= -.27500169E+03  d E =-.180958E-60  mag=    -0.0000
  in kB       8.68494     9.85104    -2.47405    -1.34796    -0.01578     0.01060
  largest force 31.0 meV/Å
point 3
DAV:  10    -0.275001829523E+03   -0.72922E-06   -0.11984E-06  3375   0.222E-02
   1 F= -.27500183E+03 E0= -.27500183E+03  d E =-.190901E-59  mag=    -0.0000
  in kB       8.70974    10.02084    -2.20719    -1.27230     0.00428     0.00487
  largest force 16.4 meV/Å
point 4
DAV:   8    -0.275002072614E+03    0.60430E-06   -0.23773E-06  5040   0.236E-02
   1 F= -.27500207E+03 E0= -.27500207E+03  d E =-.480022E-58  mag=    -0.0000
  in kB       8.45808     9.70674    -2.69369    -1.32282     0.01369     0.02323
  largest force 15.7 meV/Å
point 5
DAV:   7    -0.275002153977E+03    0.47355E-06   -0.91162E-06  6630   0.321E-02
   1 F= -.27500215E+03 E0= -.27500215E+03  d E =-.447298E-55  mag=    -0.0000
  in kB       8.35126     9.60563    -2.85503    -1.34509     0.06487     0.07277
  largest force 13.9 meV/Å
point 6
DAV:  11    -0.275002223306E+03   -0.26173E-06   -0.59754E-07  2820   0.149E-02
   1 F= -.27500222E+03 E0= -.27500222E+03  d E =-.290001E-57  mag=     0.0000
  in kB       8.74071     9.93181    -2.40223    -1.33296     0.04509     0.02256
  largest force 11.2 meV/Å
point 7
DAV:   7    -0.275002232271E+03   -0.25930E-06   -0.31804E-06  4680   0.202E-02
   1 F= -.27500223E+03 E0= -.27500223E+03  d E =-.608626E-58  mag=     0.0000
  in kB       8.66971     9.90562    -2.44070    -1.31826     0.03088    -0.00609
  largest force 11.8 meV/Å
point 8
DAV:  10    -0.275002384576E+03    0.77018E-06   -0.34498E-07  2580   0.145E-02
   1 F= -.27500238E+03 E0= -.27500238E+03  d E =-.256907E-57  mag=     0.0000
  in kB       8.68646     9.88126    -2.54437    -1.33152     0.01721     0.04368
  largest force 5.8 meV/Å
```

The last point's cell, positions and forces are:

```
  volume of cell :      547.53
      direct lattice vectors                 reciprocal lattice vectors
     6.473052246  0.001509848 -0.010589344     0.154530016  0.026036600  0.030235657
    -1.087191568  6.432462596  0.017339624     0.000011662  0.155384488  0.029283772
    -2.154927526 -2.477515933 13.146963384     0.000124452 -0.000183966  0.076048923

 POSITION                                       TOTAL-FORCE (eV/Angst)
 -----------------------------------------------------------------------------------
      3.30375      5.04997      2.75173         0.000087     -0.005709     -0.000954
     -0.07282     -1.09351     10.40198        -0.000087      0.005709      0.000954
      4.39124      1.88464      4.71550        -0.001768     -0.004023      0.000549
     -1.16031      2.07181      8.43821         0.001768      0.004023     -0.000549
      2.08930      2.63975     11.52251        -0.000925     -0.000044      0.000310
      1.14163      1.31671      1.63121         0.000925      0.000044     -0.000310
     -2.12194      2.90612     10.84073        -0.001320      0.000251     -0.000145
      2.18409     -1.70059     11.68074        -0.000754     -0.001368      0.000454
      5.35287      1.05034      2.31298         0.001320     -0.000251      0.000145
      1.04684      5.65705      1.47297         0.000754      0.001368     -0.000454
      4.29336      4.04792      0.44541        -0.001477      0.000389      0.000973
     -1.06243     -0.09146     12.70830         0.001477     -0.000389     -0.000973
     -1.08372      4.29702      4.36076        -0.000476     -0.000432      0.000233
      0.02109      1.09788      6.17221         0.000336      0.000314     -0.000784
      3.20984      2.85857      6.98151        -0.000336     -0.000314      0.000784
     -0.08691      4.44618      7.99463         0.000630     -0.000512     -0.000835
      3.31785     -0.48973      5.15908        -0.000630      0.000512      0.000835
      2.14818      2.63587      3.32824        -0.000917     -0.000083      0.000681
      4.31465     -0.34057      8.79295         0.000476      0.000432     -0.000233
      1.08275      1.32059      9.82547         0.000917      0.000083     -0.000681
     -1.07746     -1.23876      6.57348         0.000000      0.000000      0.000000
 -----------------------------------------------------------------------------------
    total drift:                                0.000000      0.000000     -0.000000
```

The levels, in eV, are:

```
on the mesh  k = 0.0000 0.0000 0.0000  spin 1  highest filled 0.0844  lowest empty 2.2150
on the mesh  k = 0.3333 0.0000 0.0000  spin 1  highest filled -0.0684  lowest empty 2.1877
at an edge   k = 0.0000 0.0000 0.0000  spin 1  highest filled 0.0844  lowest empty 2.2151
at an edge   k = 0.5000 0.0000 0.0000  spin 1  highest filled -0.0748  lowest empty 2.1481
at an edge   k = 0.0000 0.0000 0.0000  spin 2  highest filled 0.0844  lowest empty 2.2151
at an edge   k = 0.5000 0.0000 0.0000  spin 2  highest filled -0.0748  lowest empty 2.1481
```

The gap is 2.1481 − 0.0844 = 2.0637 eV.

At a misfit of -1.5% the points were:

```
point 1
DAV:  19    -0.275092530760E+03   -0.14956E-06   -0.23895E-06  4605   0.227E-02
   1 F= -.27509253E+03 E0= -.27509253E+03  d E =-.322810E-64  mag=     0.0000
  in kB       2.40009     3.16990    -2.97262    -0.74687     0.02091     0.05358
  largest force 9.6 meV/Å
point 2
DAV:  11    -0.275092400210E+03   -0.80188E-06   -0.95024E-07  3030   0.187E-02
   1 F= -.27509240E+03 E0= -.27509240E+03  d E =-.100862E-53  mag=     0.0000
  in kB       2.49284     3.27074    -2.46511    -0.65534     0.03393    -0.06192
  largest force 17.5 meV/Å
point 3
DAV:  10    -0.275092832114E+03   -0.74149E-06   -0.19618E-06  3120   0.222E-02
   1 F= -.27509283E+03 E0= -.27509283E+03  d E =-.678843E-54  mag=    -0.0000
  in kB       2.58822     3.34493    -2.37282    -0.62805     0.00795     0.02088
  largest force 11.1 meV/Å
point 4
DAV:  10    -0.275092324901E+03   -0.88028E-06   -0.18522E-06  2925   0.229E-02
   1 F= -.27509232E+03 E0= -.27509232E+03  d E =-.198305E-54  mag=    -0.0000
  in kB       2.69161     3.51510    -2.05200    -0.58338     0.05301     0.00201
  largest force 17.9 meV/Å
point 5
DAV:  11    -0.275092894962E+03   -0.26403E-06   -0.77952E-07  2730   0.174E-02
   1 F= -.27509289E+03 E0= -.27509289E+03  d E =-.944701E-54  mag=    -0.0000
  in kB       2.61500     3.39322    -2.41298    -0.65084     0.01155     0.03536
  largest force 8.1 meV/Å
```

The last point's cell, positions and forces are:

```
  volume of cell :      558.24
      direct lattice vectors                 reciprocal lattice vectors
     6.573165861  0.001534065 -0.005774532     0.152154487  0.025668919  0.030489107
    -1.104014821  6.531934231  0.010269889    -0.000009563  0.153045583  0.029772458
    -2.178241213 -2.528986609 12.999578249     0.000067596 -0.000109506  0.076915595

 POSITION                                       TOTAL-FORCE (eV/Angst)
 -----------------------------------------------------------------------------------
      3.34530      5.15835      2.71091        -0.000340     -0.001814      0.001516
     -0.05439     -1.15387     10.29316         0.000340      0.001814     -0.001516
      4.45979      1.91844      4.66430        -0.004339      0.004496     -0.005226
     -1.16888      2.08604      8.33977         0.004339     -0.004496      0.005226
      2.13038      2.66907     11.38087        -0.001520     -0.000333      0.000864
      1.16053      1.33542      1.62320         0.001520      0.000333     -0.000864
     -2.16997      2.94070     10.71818        -0.002517     -0.001104     -0.001120
      2.22831     -1.77183     11.54383        -0.000644     -0.000373      0.000708
      5.46088      1.06378      2.28589         0.002517      0.001104      0.001120
      1.06260      5.77632      1.46024         0.000644      0.000373     -0.000708
      4.35495      4.11276      0.44679        -0.000671      0.001197      0.001530
     -1.06404     -0.10828     12.55728         0.000671     -0.001197     -0.001530
     -1.12286      4.35660      4.28498        -0.000519      0.000331      0.001199
      0.00965      1.08136      6.09342        -0.000052      0.000827      0.000016
      3.28126      2.92312      6.91065         0.000052     -0.000827     -0.000016
     -0.10505      4.50053      7.89646         0.000175     -0.000812     -0.000208
      3.39596     -0.49605      5.10762        -0.000175      0.000812      0.000208
      2.18592      2.67762      3.28923         0.000114     -0.000282      0.000536
      4.41377     -0.35212      8.71910         0.000519     -0.000331     -0.001199
      1.10499      1.32686      9.71485        -0.000114      0.000282     -0.000536
     -1.08912     -1.26449      6.49979        -0.000000     -0.000000     -0.000000
 -----------------------------------------------------------------------------------
    total drift:                                0.000000     -0.000000     -0.000000
```

The levels, in eV, are:

```
on the mesh  k = 0.0000 0.0000 0.0000  spin 1  highest filled -0.1076  lowest empty 2.0710
on the mesh  k = 0.3333 0.0000 0.0000  spin 1  highest filled -0.2400  lowest empty 2.0472
at an edge   k = 0.0000 0.0000 0.0000  spin 1  highest filled -0.1076  lowest empty 2.0710
at an edge   k = 0.5000 0.0000 0.0000  spin 1  highest filled -0.2434  lowest empty 2.0121
at an edge   k = 0.0000 0.0000 0.0000  spin 2  highest filled -0.1076  lowest empty 2.0710
at an edge   k = 0.5000 0.0000 0.0000  spin 2  highest filled -0.2434  lowest empty 2.0121
```

The gap is 2.0121 − (-0.1076) = 2.1197 eV.

At a misfit of +1.5% the points were:

```
point 1
DAV:  19    -0.275095419652E+03    0.89371E-06   -0.25720E-06  4185   0.179E-02
   1 F= -.27509542E+03 E0= -.27509542E+03  d E =-.163564E-78  mag=    -0.0000
  in kB      -6.18024    -7.07485    -1.71042     0.76247     0.05390    -0.17139
  largest force 14.5 meV/Å
point 2
DAV:  11    -0.275095731125E+03    0.25613E-06   -0.67888E-07  2745   0.134E-02
   1 F= -.27509573E+03 E0= -.27509573E+03  d E =-.468279E-52  mag=     0.0000
  in kB      -6.41580    -7.14213    -2.40704     0.75749    -0.00216     0.03906
  largest force 21.2 meV/Å
point 3
DAV:  11    -0.275095864718E+03    0.29925E-06   -0.56496E-07  2895   0.141E-02
   1 F= -.27509586E+03 E0= -.27509586E+03  d E =-.610096E-45  mag=    -0.0000
  in kB      -6.58397    -7.43677    -2.72408     0.66670     0.01857     0.08508
  largest force 14.6 meV/Å
point 4
DAV:  10    -0.275096082304E+03   -0.57348E-06   -0.52358E-07  2640   0.141E-02
   1 F= -.27509608E+03 E0= -.27509608E+03  d E =-.282932E-43  mag=     0.0000
  in kB      -6.53271    -7.32993    -2.41206     0.70886     0.03818     0.00038
  largest force 8.3 meV/Å
```

The last point's cell, positions and forces are:

```
  volume of cell :      581.33
      direct lattice vectors                 reciprocal lattice vectors
     6.773346663  0.001573625  0.011469429     0.147579640  0.024967517  0.030746762
    -1.137629470  6.730883698 -0.005285205    -0.000086413  0.148578361  0.030646829
    -2.210878245 -2.630818525 12.748191701    -0.000132812  0.000039135  0.078427541

 POSITION                                       TOTAL-FORCE (eV/Angst)
 -----------------------------------------------------------------------------------
      3.43963      5.36213      2.63256         0.000791      0.004395      0.002336
     -0.01480     -1.26049     10.12181        -0.000791     -0.004395     -0.002336
      4.59125      1.96829      4.58283         0.002279      0.004443      0.006679
     -1.16641      2.13335      8.17154        -0.002279     -0.004443     -0.006679
      2.22706      2.73256     11.13684         0.000683      0.000061     -0.001693
      1.19778      1.36907      1.61754        -0.000683     -0.000061      0.001693
     -2.25024      3.01385     10.51286         0.000186      0.000099      0.000258
      2.33212     -1.91066     11.30479         0.000977      0.001596     -0.000549
      5.67508      1.08779      2.24151        -0.000186     -0.000099     -0.000258
      1.09272      6.01230      1.44959        -0.000977     -0.001596      0.000549
      4.46990      4.24820      0.44663         0.001276     -0.001631      0.000337
     -1.04506     -0.14656     12.30774        -0.001276      0.001631     -0.000337
     -1.21011      4.47521      4.14476         0.001050     -0.000836      0.001247
     -0.01385      1.04825      5.95404         0.000058     -0.000346     -0.001073
      3.43869      3.05339      6.80034        -0.000058      0.000346      0.001073
     -0.13342      4.62032      7.72080        -0.000823      0.000172     -0.000120
      3.55826     -0.51868      5.03358         0.000823     -0.000172      0.000120
      2.25198      2.74114      3.23774         0.000913      0.001477     -0.000298
      4.63495     -0.37357      8.60962        -0.001050      0.000836     -0.001247
      1.17286      1.36050      9.51664        -0.000913     -0.001477      0.000298
     -1.10544     -1.31541      6.37410         0.000000     -0.000000      0.000000
 -----------------------------------------------------------------------------------
    total drift:                                0.000000      0.000000      0.000000
```

The levels, in eV, are:

```
on the mesh  k = 0.0000 0.0000 0.0000  spin 1  highest filled -0.4677  lowest empty 1.7780
on the mesh  k = 0.3333 0.0000 0.0000  spin 1  highest filled -0.5754  lowest empty 1.7647
at an edge   k = 0.0000 0.0000 0.0000  spin 1  highest filled -0.4678  lowest empty 1.7779
at an edge   k = 0.5000 0.0000 0.0000  spin 1  highest filled -0.5822  lowest empty 1.7379
at an edge   k = 0.0000 0.0000 0.0000  spin 2  highest filled -0.4678  lowest empty 1.7779
at an edge   k = 0.5000 0.0000 0.0000  spin 2  highest filled -0.5822  lowest empty 1.7379
```

The gap is 1.7379 − (-0.4677) = 2.2056 eV.

At a misfit of +3.0% the points were:

```
point 1
DAV:  22    -0.275025804196E+03    0.10051E-05   -0.76244E-07  3075   0.167E-02
   1 F= -.27502580E+03 E0= -.27502580E+03  d E =-.563114E-45  mag=     0.0000
  in kB      -9.34858   -10.85323    -1.13772     1.53497     0.04600    -0.18132
  largest force 17.3 meV/Å
point 2
DAV:  13    -0.275026874494E+03   -0.48272E-07   -0.49701E-07  2760   0.121E-02
   1 F= -.27502687E+03 E0= -.27502687E+03  d E =-.624397E-37  mag=    -0.0000
  in kB      -9.74276   -11.41066    -2.38533     1.31525     0.03968     0.10917
  largest force 20.9 meV/Å
point 3
DAV:  12    -0.275027269926E+03   -0.39406E-06   -0.40530E-07  2730   0.143E-02
   1 F= -.27502727E+03 E0= -.27502727E+03  d E =-.388437E-37  mag=     0.0000
  in kB      -9.74160   -11.28399    -2.70758     1.37879     0.02690     0.10330
  largest force 10.6 meV/Å
point 4
DAV:  10    -0.275027094211E+03   -0.41456E-06   -0.46980E-07  2790   0.140E-02
   1 F= -.27502709E+03 E0= -.27502709E+03  d E =-.807682E-37  mag=     0.0000
  in kB      -9.69273   -11.15672    -2.35630     1.47063    -0.00860    -0.01416
  largest force 17.6 meV/Å
point 5
DAV:   7    -0.275027494907E+03   -0.38102E-06   -0.35112E-06  4680   0.260E-02
   1 F= -.27502749E+03 E0= -.27502749E+03  d E =-.101559E-37  mag=     0.0000
  in kB      -9.39012   -10.96676    -1.92491     1.40843     0.00567    -0.01272
  largest force 9.2 meV/Å
point 6
DAV:  10    -0.275027444924E+03    0.10385E-05   -0.59589E-07  2835   0.154E-02
   1 F= -.27502744E+03 E0= -.27502744E+03  d E =-.143304E-37  mag=     0.0000
  in kB      -9.64511   -11.25191    -2.25960     1.37863     0.02623    -0.00066
  largest force 16.8 meV/Å
point 7
DAV:  10    -0.275027426701E+03    0.79206E-07   -0.68754E-07  2835   0.188E-02
   1 F= -.27502743E+03 E0= -.27502743E+03  d E =-.432249E-37  mag=     0.0000
  in kB      -9.73847   -11.28123    -2.66031     1.35117     0.02033     0.08100
  largest force 10.8 meV/Å
point 8
DAV:  10    -0.275027620808E+03   -0.19485E-06   -0.67739E-07  2880   0.165E-02
   1 F= -.27502762E+03 E0= -.27502762E+03  d E =-.241885E-37  mag=     0.0000
  in kB      -9.75320   -11.30845    -2.46529     1.36690     0.04300     0.01568
  largest force 13.0 meV/Å
point 9
DAV:   7    -0.275027564899E+03    0.71044E-06   -0.59665E-06  5220   0.240E-02
   1 F= -.27502756E+03 E0= -.27502756E+03  d E =-.125304E-37  mag=     0.0000
  in kB      -9.80058   -11.36767    -2.50109     1.32465     0.00649     0.04838
  largest force 14.8 meV/Å
```

The last point's cell, positions and forces are:

```
  volume of cell :      593.97
      direct lattice vectors                 reciprocal lattice vectors
     6.873394664  0.001592535  0.019026467     0.145397425  0.024625605  0.030846358
    -1.154415493  6.830358386 -0.011433066    -0.000119709  0.146436840  0.030988436
    -2.229716330 -2.678397961 12.648241444    -0.000218826  0.000095324  0.079043984

 POSITION                                       TOTAL-FORCE (eV/Angst)
 -----------------------------------------------------------------------------------
      3.49621      5.47018      2.58386        -0.000681      0.006473      0.013269
     -0.00694     -1.31662     10.07197         0.000681     -0.006473     -0.013269
      4.67382      1.99195      4.55663        -0.002950      0.003958     -0.009550
     -1.18456      2.16160      8.09920         0.002950     -0.003958      0.009550
      2.27072      2.76777     11.03488        -0.002246     -0.001687      0.000748
      1.21854      1.38579      1.62096         0.002246      0.001687     -0.000748
     -2.29474      3.04999     10.43301        -0.000409     -0.000333     -0.001442
      2.38355     -1.97507     11.20568        -0.000666     -0.000798      0.000934
      5.78400      1.10356      2.22282         0.000409      0.000333      0.001442
      1.10571      6.12862      1.45016         0.000666      0.000798     -0.000934
      4.52322      4.31741      0.44217        -0.000439      0.000232     -0.000315
     -1.03396     -0.16386     12.21367         0.000439     -0.000232      0.000315
     -1.25123      4.53959      4.08866        -0.000303     -0.000483     -0.000495
     -0.02630      1.03388      5.90243        -0.000692      0.000370      0.000596
      3.51557      3.11968      6.75340         0.000692     -0.000370     -0.000596
     -0.15591      4.68424      7.65561         0.000162     -0.000425     -0.001589
      3.64517     -0.53069      5.00022        -0.000162      0.000425      0.001589
      2.28801      2.76433      3.22178        -0.000610     -0.000265      0.000462
      4.74049     -0.38604      8.56718         0.000303      0.000483      0.000495
      1.20125      1.38923      9.43405         0.000610      0.000265     -0.000462
     -1.11486     -1.33920      6.32412        -0.000000     -0.000000      0.000000
 -----------------------------------------------------------------------------------
    total drift:                                0.000000     -0.000000      0.000000
```

The levels, in eV, are:

```
on the mesh  k = 0.0000 0.0000 0.0000  spin 1  highest filled -0.6349  lowest empty 1.6284
on the mesh  k = 0.3333 0.0000 0.0000  spin 1  highest filled -0.7374  lowest empty 1.6212
at an edge   k = 0.0000 0.0000 0.0000  spin 1  highest filled -0.6350  lowest empty 1.6283
at an edge   k = 0.5000 0.0000 0.0000  spin 1  highest filled -0.7502  lowest empty 1.5979
at an edge   k = 0.0000 0.0000 0.0000  spin 2  highest filled -0.6350  lowest empty 1.6283
at an edge   k = 0.5000 0.0000 0.0000  spin 2  highest filled -0.7502  lowest empty 1.5979
```

The gap is 1.5979 − (-0.6349) = 2.2328 eV.

The stress that the unstrained cell keeps does work on any strain, which would favour one sign. So the strain energy is the energy less V₀ σ₀:ε, where ε is the whole strain of the relaxed cell. Together, the points are:

| misfit (%) | energy (meV/atom) | strain energy (meV/atom) | from the elastic tensor (meV/atom) | mean tension in the plane (GPa) | strain along the normal (%) | space group | gap (eV) | cell's moment (μB) | largest atom's moment (μB) |
| --- | --- | --- | --- | --- | --- | --- | --- | --- | --- |
| -3.0 | 5.63 | 5.58 | 5.08 | -1.183 | 2.18 | P-1 | 2.064 | 0.00 | 3.91 |
| -1.5 | 1.32 | 1.29 | 1.27 | -0.550 | 1.03 | P-1 | 2.120 | 0.00 | 3.92 |
| 0.0 | 0.00 | 0.00 | 0.00 | 0.000 | 0.00 | P-1 | 2.167 | 0.00 | 3.92 |
| 1.5 | 1.17 | 1.20 | 1.27 | 0.454 | -0.92 | P-1 | 2.206 | 0.00 | 3.93 |
| 3.0 | 4.43 | 4.50 | 5.08 | 0.825 | -1.69 | P-1 | 2.233 | 0.00 | 3.93 |

The elastic tensor gives this plane a biaxial modulus M of 33.3 GPa, an energy of M e² per volume, and a strain along the normal of -0.67 e. The strain energies depart from that as the response stops being linear.

A strain can split a band edge or change which band it is, so the gap's slope is given for each side, from the unstrained point and the nearest other. For each 1% by which the misfit rises it is +31 ± 3 meV when squeezed and +26 ± 4 meV when stretched. The error bar is the change when the further point is used instead.

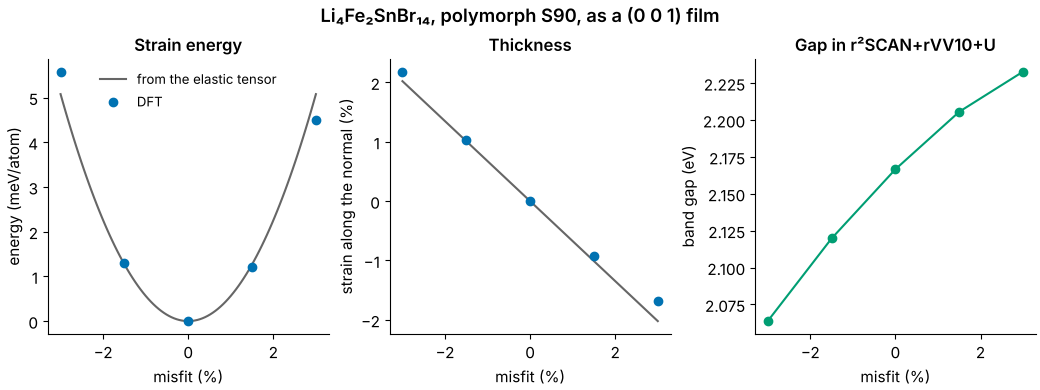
The strain energy of polymorph S90 when its (0 0 1) plane is stretched or squeezed equally in all directions (left), and its strain along the normal (middle) and its gap in DFT (right). The grey lines are what the elastic tensor predicts.

The gap's slope and its deformation potential come from the same points, yet the deformation potential has a far tighter error bar. That one is probably small by chance.

### How far to trust it

The error bars are those of the fits, and leave out the functional's error and the effect of temperature. These runs follow this polymorph alone, in its own cell and symmetry, so they would miss most transitions. These gaps are those of r²SCAN+rVV10+U, which are usually too small, so their changes mean more than their sizes.

## Ideal strength of Li4Fe2SnBr14, polymorph S90

The ideal strength is the highest stress that a perfect crystal bears before it gives way. A real one fails at its flaws far sooner, but the ideal strength sets the limit, and shows which bonds go first and whether shear or tension is the easier way to fail.

The settings and the unstrained structure are those of the elastic constants: VASP with plane waves up to 600 eV and r²SCAN+rVV10 with a Hubbard U of 2.2 eV on Fe's d shell (fitted to HSE06's moment), in a cell of 21 atoms with a 3×3×2 k-mesh. There is no spin–orbit coupling. The spins are in the lowest collinear order that fits this cell. A larger cell may hold a lower one. A load is applied in steps, each to the last one's relaxed cell. One strain is imposed, and the other five and the atoms relax until those stresses match the unstrained cell's, to forces under 10 meV/Å, or 20 after eight points. A relaxation starts from a guess in the open learned potential PET-OMat, where that stays near the start. That guess could break a bond too soon, so where the stress falls by over 3% straight after its highest, the step is done again without it. A load ends once its stress has fallen by about 2% from its highest, or after twelve steps, or at a step that doesn't settle. So only the first peak is found, which may be a slip or a change of structure rather than a fracture. The first pull is across the most widely spaced planes. The shear slides the most widely spaced planes along their shortest repeat, in one sense only. The cell keeps whatever symmetry the load leaves it, so a weaker way of failing that breaks that symmetry, or needs a larger cell, would be missed. The numbers of k-points and of points in the Fourier grids stay as they were, so along a stretch the k-mesh gets finer and the grids coarser.

For each point the listings have VASP's last cycle, its energy in eV and its stress, and then the largest force. The stress is in kbar, in the order xx, yy, zz, xy, yz, zx, and is positive in compression. In the tables it is multiplied by −0.1 and resolved on the load. It is the true stress, and the strain is the engineering one. Normal stresses first have the finite basis's offset taken off, which is 0.253 GPa, with tension positive, times the unstrained volume over the cell's own. The unstrained cell keeps a stress of -0.007 -0.011 -0.009 -0.002 -0.002 -0.002 GPa, with tension positive and in the order xx, yy, zz, yz, xz, xy. Indices are the conventional cell's, and Cartesian directions refer to the frame that has x along a and y in the plane of a and b. The unstrained cell's last point was:

```
DAV:   7    -0.275120681392E+03   -0.49000E-06   -0.13184E-06  3870   0.896E-03 
   1 F= -.27512068E+03 E0= -.27512068E+03  d E =-.442178E-46  mag=    -0.0000
  in kB       -2.4621877     -2.4223976     -2.4367882      0.0241404      0.0231697      0.0218156
```

Gaps are followed on the k-mesh alone, whose points are in the calculated cell's reciprocal vectors, so the true one may be smaller.

The levels, in eV, are:

```
on the mesh  k = 0.0000 0.0000 0.0000  spin 1  highest filled -0.2947  lowest empty 1.9226
on the mesh  k = 0.3333 0.0000 0.0000  spin 1  highest filled -0.4124  lowest empty 1.9029
```

The gap is 1.9029 − (-0.2947) = 2.1976 eV.

### The pull across (0 0 1)

In Cartesian axes the pull is along (0.00, 0.00, 1.00). Each step adds a strain of 3% to the last cell. At step 4 the stress fell when the relaxation started from the guess, so that run is set aside, and from that step on the listings are of runs without one.

Step 1:

```
point 1
DAV:  23    -0.275080740158E+03   -0.81458E-07   -0.11005E-06  2805   0.141E-02
   1 F= -.27508074E+03 E0= -.27508074E+03  d E =-.847568E-41  mag=    -0.0000
  in kB      -1.97551    -2.03871    -9.27026     0.15824     0.09199     0.11285
  largest force 17.3 meV/Å
point 2
DAV:  10    -0.275081688002E+03   -0.11233E-06   -0.56476E-07  2970   0.744E-03
   1 F= -.27508169E+03 E0= -.27508169E+03  d E =-.254062E-40  mag=    -0.0000
  in kB      -2.43126    -2.37248    -9.42946     0.00442     0.03176     0.01336
  largest force 13.8 meV/Å
point 3
DAV:  11    -0.275081223489E+03    0.42911E-06   -0.54884E-07  2865   0.140E-02
   1 F= -.27508122E+03 E0= -.27508122E+03  d E =-.133864E-38  mag=    -0.0000
  in kB      -2.61525    -2.58419    -9.50328    -0.03828    -0.00697     0.00220
  largest force 25.3 meV/Å
point 4
DAV:  11    -0.275081803594E+03    0.17928E-07   -0.43635E-07  2805   0.139E-02
   1 F= -.27508180E+03 E0= -.27508180E+03  d E =-.774441E-39  mag=     0.0000
  in kB      -2.54405    -2.48434    -9.49800     0.01334     0.02273     0.02080
  largest force 18.3 meV/Å
point 5
DAV:   9    -0.275081828977E+03   -0.36298E-06   -0.46094E-07  2715   0.139E-02
   1 F= -.27508183E+03 E0= -.27508183E+03  d E =-.542064E-39  mag=     0.0000
  in kB      -2.47647    -2.43361    -9.42497     0.02398     0.02093     0.01647
  largest force 14.0 meV/Å
point 6
DAV:   8    -0.275081799840E+03   -0.98162E-06   -0.22457E-06  3975   0.145E-02
   1 F= -.27508180E+03 E0= -.27508180E+03  d E =-.224772E-39  mag=    -0.0000
  in kB      -2.39543    -2.37894    -9.39901     0.04657     0.02546     0.01818
  largest force 16.9 meV/Å
point 7
DAV:   7    -0.275081792838E+03    0.51997E-06   -0.25005E-06  4230   0.192E-02
   1 F= -.27508179E+03 E0= -.27508179E+03  d E =-.394278E-39  mag=    -0.0000
  in kB      -2.46714    -2.44175    -9.46712     0.03384     0.03265     0.05155
  largest force 10.7 meV/Å
point 8
DAV:   8    -0.275081877062E+03   -0.67509E-06   -0.51239E-07  2865   0.114E-02
   1 F= -.27508188E+03 E0= -.27508188E+03  d E =-.247070E-39  mag=     0.0000
  in kB      -2.44978    -2.39288    -9.42652     0.00216     0.03001     0.00756
  largest force 6.2 meV/Å
```

The last point's cell, positions and forces are:

```
  volume of cell :      577.78
      direct lattice vectors                 reciprocal lattice vectors
     6.625932483 -0.019698797 -0.020866023     0.151094544  0.025957290  0.030236715
    -1.133999713  6.582313756  0.015945526     0.000543476  0.151945318  0.029133240
    -2.217576989 -2.533814588 13.256557309     0.000237171 -0.000141909  0.075446917

 POSITION                                       TOTAL-FORCE (eV/Angst)
 -----------------------------------------------------------------------------------
      3.38724      5.18890      2.74612        -0.002170     -0.003132     -0.004855
     -0.11288     -1.16010     10.50552         0.002170      0.003132      0.004855
      4.50848      1.91764      4.76390        -0.000491     -0.006089      0.000074
     -1.23412      2.11116      8.48774         0.000491      0.006089     -0.000074
      2.09369      2.68722     11.59324         0.001894      0.000318      0.000273
      1.18066      1.34158      1.65840        -0.001894     -0.000318     -0.000273
     -2.26254      2.96593     10.90942        -0.001096      0.000400      0.000823
      2.21332     -1.80211     11.73525         0.000243      0.000163      0.000922
      5.53690      1.06287      2.34221         0.001096     -0.000400     -0.000823
      1.06103      5.83091      1.51639        -0.000243     -0.000163     -0.000922
      4.37404      4.15960      0.41891         0.000834      0.000474     -0.000133
     -1.09968     -0.13080     12.83273        -0.000834     -0.000474      0.000133
     -1.15127      4.40149      4.41973        -0.000193     -0.000162      0.000108
     -0.00885      1.08571      6.24113        -0.000347      0.000286     -0.000101
      3.28321      2.94309      7.01051         0.000347     -0.000286      0.000101
     -0.17396      4.54066      8.06121        -0.000415     -0.000137     -0.000154
      3.44832     -0.51186      5.19043         0.000415      0.000137      0.000154
      2.22803      2.68917      3.31416         0.000121     -0.000179      0.000625
      4.42563     -0.37269      8.83191         0.000193      0.000162     -0.000108
      1.04633      1.33963      9.93748        -0.000121      0.000179     -0.000625
     -1.10879     -1.26691      6.62828        -0.000000      0.000000     -0.000000
 -----------------------------------------------------------------------------------
    total drift:                                0.000000      0.000000     -0.000000
```

The levels, in eV, are:

```
on the mesh  k = 0.0000 0.0000 0.0000  spin 1  highest filled -0.3823  lowest empty 1.8235
on the mesh  k = 0.3333 0.0000 0.0000  spin 1  highest filled -0.5151  lowest empty 1.8029
```

The gap is 1.8029 − (-0.3823) = 2.1852 eV.

Step 2:

```
point 1
DAV:  22    -0.274972713773E+03    0.10319E-05   -0.53589E-07  2850   0.161E-02
   1 F= -.27497271E+03 E0= -.27497271E+03  d E =-.262698E-33  mag=    -0.0000
  in kB      -1.93473    -1.86930   -14.77103     0.03264    -0.05393    -0.07177
  largest force 15.0 meV/Å
point 2
DAV:  12    -0.274972926400E+03   -0.23264E-06   -0.66064E-07  3330   0.179E-02
   1 F= -.27497293E+03 E0= -.27497293E+03  d E =-.105391E-24  mag=    -0.0000
  in kB      -2.36431    -2.33505   -15.07966     0.03200     0.06148     0.03629
  largest force 11.5 meV/Å
point 3
DAV:  10    -0.274973175416E+03    0.39326E-06   -0.35454E-07  2565   0.116E-02
   1 F= -.27497318E+03 E0= -.27497318E+03  d E =-.115891E-23  mag=    -0.0000
  in kB      -2.45068    -2.42809   -15.19499     0.03256     0.02689     0.03566
  largest force 7.0 meV/Å
```

The last point's cell, positions and forces are:

```
  volume of cell :      587.46
      direct lattice vectors                 reciprocal lattice vectors
     6.590843416 -0.037968844 -0.035793500     0.152039602  0.026544361  0.029652017
    -1.146303189  6.535639590  0.026949322     0.001034432  0.153072778  0.028099515
    -2.228260549 -2.491756420 13.655931968     0.000396469 -0.000232506  0.073250518

 POSITION                                       TOTAL-FORCE (eV/Angst)
 -----------------------------------------------------------------------------------
      3.36643      5.13123      2.85579        -0.004434      0.000605     -0.005377
     -0.15015     -1.12531     10.79130         0.004434     -0.000605      0.005377
      4.50237      1.89476      4.90681         0.000297      0.001490      0.001619
     -1.28609      2.11116      8.74027        -0.000297     -0.001490     -0.001619
      2.03230      2.67604     11.93567        -0.001828     -0.002201      0.002601
      1.18398      1.32988      1.71142         0.001828      0.002201     -0.002601
     -2.30114      2.95638     11.21585         0.000576     -0.000056     -0.002991
      2.16802     -1.76209     12.05083         0.000754      0.000557     -0.001633
      5.51742      1.04954      2.43124        -0.000576      0.000056      0.002991
      1.04826      5.76800      1.59626        -0.000754     -0.000557      0.001633
      4.33801      4.15081      0.38066        -0.000547     -0.000232      0.000071
     -1.12173     -0.14490     13.26643         0.000547      0.000232     -0.000071
     -1.14340      4.38889      4.62529        -0.000294      0.000321      0.001346
     -0.01328      1.10253      6.46391         0.000163     -0.000000      0.000366
      3.22956      2.90339      7.18318        -0.000163      0.000000     -0.000366
     -0.21399      4.51712      8.30904        -0.001190      0.000129     -0.001343
      3.43027     -0.51120      5.33805         0.001190     -0.000129      0.001343
      2.24192      2.66529      3.38129         0.001184      0.001071      0.001733
      4.35968     -0.38298      9.02180         0.000294     -0.000321     -0.001346
      0.97436      1.34062     10.26580        -0.001184     -0.001071     -0.001733
     -1.11413     -1.24588      6.82797        -0.000000     -0.000000      0.000000
 -----------------------------------------------------------------------------------
    total drift:                                0.000000      0.000000     -0.000000
```

The levels, in eV, are:

```
on the mesh  k = 0.0000 0.0000 0.0000  spin 1  highest filled -0.4803  lowest empty 1.7157
on the mesh  k = 0.3333 0.0000 0.0000  spin 1  highest filled -0.6221  lowest empty 1.6925
```

The gap is 1.6925 − (-0.4803) = 2.1728 eV.

Step 3:

```
point 1
DAV:  21    -0.274811545302E+03    0.94933E-06   -0.77319E-06  4770   0.219E-02
   1 F= -.27481155E+03 E0= -.27481155E+03  d E =-.577042E-25  mag=     0.0000
  in kB      -1.88895    -1.98691   -17.63827     0.11728    -0.05024     0.12414
  largest force 18.7 meV/Å
point 2
DAV:  13    -0.274812008384E+03    0.10097E-06   -0.49251E-07  2745   0.115E-02
   1 F= -.27481201E+03 E0= -.27481201E+03  d E =-.495201E-28  mag=     0.0000
  in kB      -2.29354    -2.30885   -18.53639     0.03417     0.07917    -0.06006
  largest force 12.3 meV/Å
point 3
DAV:   8    -0.274812453388E+03    0.28033E-06   -0.75817E-07  3555   0.131E-02
   1 F= -.27481245E+03 E0= -.27481245E+03  d E =-.357521E-25  mag=    -0.0000
  in kB      -2.40501    -2.34448   -18.39171    -0.01616    -0.01068     0.03668
  largest force 17.3 meV/Å
point 4
DAV:  13    -0.274801325591E+03    0.47763E-06   -0.78222E-07  2805   0.235E-02
   1 F= -.27480133E+03 E0= -.27480133E+03  d E =-.128548E-15  mag=     0.0000
  in kB      -2.63426    -2.32003   -17.20439    -0.02316     0.03627     0.27944
  largest force 47.3 meV/Å
point 5
DAV:  13    -0.274812693251E+03    0.60271E-06   -0.61698E-07  2805   0.187E-02
   1 F= -.27481269E+03 E0= -.27481269E+03  d E =-.227184E-21  mag=     0.0000
  in kB      -2.33071    -2.29375   -18.16894     0.05411    -0.01237     0.06459
  largest force 8.2 meV/Å
point 6
DAV:   8    -0.274812910092E+03   -0.12029E-06   -0.25796E-07  2850   0.651E-03
   1 F= -.27481291E+03 E0= -.27481291E+03  d E =-.152709E-22  mag=    -0.0000
  in kB      -2.37196    -2.31094   -18.23062     0.04188     0.03448     0.06470
  largest force 7.0 meV/Å
```

The last point's cell, positions and forces are:

```
  volume of cell :      598.32
      direct lattice vectors                 reciprocal lattice vectors
     6.562591906 -0.060396604 -0.044568872     0.152825762  0.027217114  0.028927983
    -1.163862524  6.494635840  0.038126815     0.001602061  0.154101403  0.027069793
    -2.226397324 -2.447498303 14.064745267     0.000479937 -0.000331493  0.071118046

 POSITION                                       TOTAL-FORCE (eV/Angst)
 -----------------------------------------------------------------------------------
      3.31769      5.11342      3.02878        -0.005730     -0.000323     -0.003992
     -0.14535     -1.12668     11.02952         0.005730      0.000323      0.003992
      4.46832      1.87375      5.08032         0.000822      0.000228     -0.001753
     -1.29598      2.11299      8.97798        -0.000822     -0.000228      0.001753
      1.98540      2.67865     12.25743        -0.000789     -0.000781     -0.000525
      1.18693      1.30809      1.80087         0.000789      0.000781      0.000525
     -2.32672      2.95247     11.50533        -0.001848     -0.001191     -0.001050
      2.14904     -1.70797     12.33417        -0.001153     -0.002129     -0.000637
      5.49905      1.03427      2.55298         0.001848      0.001191      0.001050
      1.02329      5.69472      1.72413         0.001153      0.002129      0.000637
      4.29762      4.15603      0.30539         0.000392     -0.000155     -0.000951
     -1.12529     -0.16929     13.75291        -0.000392      0.000155      0.000951
     -1.14779      4.38021      4.83921         0.000377      0.000132     -0.000844
     -0.01821      1.12221      6.67745         0.000183     -0.000287      0.000167
      3.19055      2.86453      7.38085        -0.000183      0.000287     -0.000167
     -0.23794      4.50533      8.54581        -0.001200      0.000180      0.002128
      3.41027     -0.51859      5.51249         0.001200     -0.000180     -0.002128
      2.25981      2.63940      3.47807         0.001597     -0.000216     -0.000593
      4.32012     -0.39347      9.21910        -0.000377     -0.000132      0.000844
      0.91253      1.34734     10.58023        -0.001597      0.000216      0.000593
     -1.11320     -1.22375      7.03237         0.000000      0.000000     -0.000000
 -----------------------------------------------------------------------------------
    total drift:                                0.000000     -0.000000      0.000000
```

The levels, in eV, are:

```
on the mesh  k = 0.0000 0.3333 0.5000  spin 1  highest filled -0.5790  lowest empty 1.6252
on the mesh  k = -0.3333 0.3333 0.5000  spin 1  highest filled -0.7376  lowest empty 1.5762
```

The gap is 1.5762 − (-0.5790) = 2.1552 eV.

Step 4:

```
point 1
DAV:  21    -0.274543905695E+03    0.22163E-06   -0.65639E-06  4935   0.177E-02
   1 F= -.27454391E+03 E0= -.27454391E+03  d E =-.287401E-58  mag=     0.0000
  in kB      -7.26281    -8.39980   -33.71495    -0.47989     1.65959    -0.55460
  largest force 560.9 meV/Å
point 2
DAV:  14    -0.274631341092E+03    0.87570E-06   -0.79997E-07  3690   0.159E-02
   1 F= -.27463134E+03 E0= -.27463134E+03  d E =-.366421E-70  mag=     0.0000
  in kB      -3.89073    -4.00358   -21.92394    -0.21401     0.11841    -0.18616
  largest force 107.3 meV/Å
point 3
DAV:  17    -0.274647629045E+03    0.17600E-06   -0.25832E-07  2685   0.548E-03
   1 F= -.27464763E+03 E0= -.27464763E+03  d E =-.647125E-12  mag=     0.0000
  in kB      -1.57489    -1.31947   -13.64926    -0.09108    -0.29371     0.00012
  largest force 107.9 meV/Å
point 4
DAV:  13    -0.274648143997E+03    0.15632E-06   -0.99500E-07  3810   0.209E-02
   1 F= -.27464814E+03 E0= -.27464814E+03  d E =-.951260E-19  mag=     0.0000
  in kB      -1.40980    -1.22939   -14.36588     0.27369    -0.31270     0.20240
  largest force 68.0 meV/Å
point 5
DAV:  12    -0.274655443567E+03    0.35801E-06   -0.27173E-06  4260   0.150E-02
   1 F= -.27465544E+03 E0= -.27465544E+03  d E =-.189176E-18  mag=    -0.0000
  in kB      -2.11733    -2.19001   -15.12621     0.17997    -0.09344    -0.09190
  largest force 59.8 meV/Å
point 6
DAV:  10    -0.274656009415E+03    0.92063E-06   -0.66989E-07  3615   0.138E-02
   1 F= -.27465601E+03 E0= -.27465601E+03  d E =-.102778E-19  mag=     0.0000
  in kB      -2.54374    -2.59623   -14.38910    -0.05496     0.11686    -0.10317
  largest force 32.1 meV/Å
point 7
DAV:  11    -0.274657499571E+03    0.51477E-06   -0.37262E-06  4815   0.170E-02
   1 F= -.27465750E+03 E0= -.27465750E+03  d E =-.187612E-24  mag=    -0.0000
  in kB      -2.54125    -2.32571   -13.80037     0.00647     0.01222     0.01053
  largest force 21.0 meV/Å
point 8
DAV:  11    -0.274656907785E+03    0.84441E-06   -0.13597E-06  3300   0.139E-02
   1 F= -.27465691E+03 E0= -.27465691E+03  d E =-.499386E-25  mag=     0.0000
  in kB      -2.04808    -2.09646   -13.85992     0.07164    -0.01015     0.08130
  largest force 27.7 meV/Å
point 9
DAV:   8    -0.274657529329E+03   -0.73072E-06   -0.10106E-06  3630   0.144E-02
   1 F= -.27465753E+03 E0= -.27465753E+03  d E =-.801482E-23  mag=     0.0000
  in kB      -2.21610    -2.21488   -13.94439     0.03282     0.04081     0.06721
  largest force 16.8 meV/Å
```

The last point's cell, positions and forces are:

```
  volume of cell :      611.56
      direct lattice vectors                 reciprocal lattice vectors
     6.537421351 -0.093323764 -0.061695735     0.153638275  0.028229210  0.028586747
    -1.192428953  6.476369145  0.013290932     0.002464471  0.154805905  0.026974570
    -2.240720317 -2.491429541 14.502926345     0.000651322 -0.000021781  0.069048490

 POSITION                                       TOTAL-FORCE (eV/Angst)
 -----------------------------------------------------------------------------------
      3.09420      5.04810      3.40605        -0.006303      0.007398     -0.013735
      0.01007     -1.15648     11.04847         0.006303     -0.007398      0.013735
      4.38953      1.79523      5.24880         0.008966      0.000220     -0.003413
     -1.28526      2.09638      9.20572        -0.008966     -0.000220      0.003413
      1.98891      2.70453     12.41247         0.004029      0.002855      0.001979
      1.11536      1.18709      2.04206        -0.004029     -0.002855     -0.001979
     -2.27647      2.97890     11.71389         0.002247      0.000691      0.000582
      2.19834     -1.64536     12.48852        -0.000316      0.002472     -0.000678
      5.38074      0.91271      2.74063        -0.002247     -0.000691     -0.000582
      0.90593      5.53698      1.96601         0.000316     -0.002472      0.000678
      4.23924      4.22232     -0.00309        -0.000326      0.002129     -0.004452
     -1.13497     -0.33071     14.45761         0.000326     -0.002129      0.004452
     -1.23036      4.34203      5.02005         0.000771     -0.000702     -0.002964
     -0.05250      1.10087      6.85531         0.000499      0.000610     -0.002171
      3.15677      2.79075      7.59921        -0.000499     -0.000610      0.002171
     -0.22300      4.47838      8.68140         0.002562      0.000786      0.002401
      3.32727     -0.58676      5.77312        -0.002562     -0.000786     -0.002401
      2.18048      2.52398      3.73462        -0.002139     -0.000656      0.000423
      4.33463     -0.45041      9.43447        -0.000771      0.000702      0.002964
      0.92379      1.36764     10.71990         0.002139      0.000656     -0.000423
     -1.12036     -1.24571      7.25146         0.000000     -0.000000     -0.000000
 -----------------------------------------------------------------------------------
    total drift:                               -0.000000      0.000000      0.000000
```

The levels, in eV, are:

```
on the mesh  k = 0.0000 0.0000 0.5000  spin 1  highest filled -0.7053  lowest empty 1.4797
on the mesh  k = -0.3333 0.3333 0.5000  spin 1  highest filled -0.7723  lowest empty 1.4216
```

The gap is 1.4216 − (-0.7053) = 2.1269 eV.

The table follows the longest of each kind of bond that the unstrained crystal has, which are the contacts within 1.2 times an atom's nearest distance and under 1 Å longer than the sum of the covalent radii, or else under 1.1 times that sum, counting only a cation's distances to anions. Together, the steps are:

| strain (%) | stress (GPa) | energy (meV/atom) | volume (Å³/atom) | space group | gap on the mesh (eV) | cell's moment (μB) | largest atom's moment (μB) | longest Fe–Br (Å) | longest Li–Br (Å) | longest Sn–Br (Å) |
| --- | --- | --- | --- | --- | --- | --- | --- | --- | --- | --- |
| 0.00 | -0.009 | 0.00 | 27.119 | P-1 | 2.198 | 0.00 | 3.92 | 2.389 | 2.859 | 2.630 |
| 3.00 | 0.693 | 1.85 | 27.513 | P-1 | 2.185 | 0.00 | 3.93 | 2.391 | 2.825 | 2.641 |
| 6.09 | 1.274 | 7.02 | 27.974 | P-1 | 2.173 | 0.00 | 3.93 | 2.393 | 2.875 | 2.652 |
| 9.27 | 1.582 | 14.66 | 28.491 | P-1 | 2.155 | 0.00 | 3.93 | 2.397 | 3.049 | 2.655 |
| 12.55 | 1.159 | 22.05 | 29.122 | P-1 | 2.127 | 0.00 | 3.92 | 2.406 | 3.690 | 2.646 |

In the relaxed steps the other five stresses stay within 0.008 GPa of the unstrained cell's. The first step's rise in stress over its strain is 23.4 GPa, where the elastic tensor, calculated separately, gives 25.8 for a very small one. The work of a step is the mean of stress times volume at its two ends, times its logarithmic strain, summed over the components. Up to step 3 that comes to 14.3 meV per atom, against a rise in energy of 14.7.

The highest stress is 1.58 GPa, at step 3, so the peak lies at a strain between 6.1 and 12.6%. If the curve bends downwards, no step rises by more than the one before it, so the peak is at most 2 × 1.582 − 1.274 = 1.89 GPa. The strength is then 1.58 to 1.89 GPa. At step 4 the bond that has stretched most in proportion, which need not be the longest, is Li–Br, from 2.67 Å at rest to 3.69.

### The pull along [0 1 0]

In Cartesian axes the pull is along (-0.17, 0.99, 0.00). Each step adds a strain of 3% to the last cell.

Step 1:

```
point 1
DAV:  19    -0.275076742955E+03    0.76602E-06   -0.24384E-06  4065   0.176E-02
   1 F= -.27507674E+03 E0= -.27507674E+03  d E =-.133995E-56  mag=     0.0000
  in kB      -2.24874    -9.83113    -1.97906     1.44495     0.19913     0.04932
  largest force 19.1 meV/Å
point 2
DAV:  13    -0.275076903319E+03   -0.50851E-06   -0.43766E-07  2715   0.131E-02
   1 F= -.27507690E+03 E0= -.27507690E+03  d E =-.341693E-46  mag=    -0.0000
  in kB      -2.68452    -9.73134    -2.47147     1.27994    -0.01032     0.05239
  largest force 17.1 meV/Å
point 3
DAV:  10    -0.275077417626E+03    0.44223E-06   -0.36993E-07  2700   0.124E-02
   1 F= -.27507742E+03 E0= -.27507742E+03  d E =-.817426E-44  mag=    -0.0000
  in kB      -2.71517    -9.86197    -2.46946     1.26465    -0.00936     0.00923
  largest force 24.2 meV/Å
point 4
DAV:  13    -0.275067136030E+03    0.44602E-06   -0.53886E-07  2805   0.111E-02
   1 F= -.27506714E+03 E0= -.27506714E+03  d E =-.898189E-38  mag=    -0.0000
  in kB      -2.63451   -10.41927    -2.30341     1.43147    -0.07371    -0.07595
  largest force 64.7 meV/Å
point 5
DAV:  12    -0.275077415328E+03    0.91519E-06   -0.61426E-07  2595   0.141E-02
   1 F= -.27507742E+03 E0= -.27507742E+03  d E =-.546404E-43  mag=     0.0000
  in kB      -2.63558   -10.04411    -2.35477     1.23543     0.02765     0.01816
  largest force 16.5 meV/Å
point 6
DAV:   8    -0.275077626355E+03   -0.11117E-06   -0.64234E-07  2835   0.144E-02
   1 F= -.27507763E+03 E0= -.27507763E+03  d E =-.477389E-43  mag=     0.0000
  in kB      -2.62795    -9.99621    -2.38067     1.30108     0.03232     0.01738
  largest force 9.1 meV/Å
point 7
DAV:   8    -0.275077886241E+03   -0.72092E-06   -0.20193E-06  3150   0.144E-02
   1 F= -.27507789E+03 E0= -.27507789E+03  d E =-.742391E-43  mag=    -0.0000
  in kB      -2.64874    -9.89889    -2.42279     1.33630     0.01122     0.02880
  largest force 8.4 meV/Å
```

The last point's cell, positions and forces are:

```
  volume of cell :      578.87
      direct lattice vectors                 reciprocal lattice vectors
     6.626321314 -0.002272647 -0.002205896     0.150932052  0.024623205  0.030969889
    -1.115614608  6.836930195  0.001125921     0.000060316  0.146269295  0.030489762
    -2.187655075 -2.662805980 12.778673250     0.000026049 -0.000008637  0.078258045

 POSITION                                       TOTAL-FORCE (eV/Angst)
 -----------------------------------------------------------------------------------
      3.36576      5.47101      2.64245         0.006376     -0.002883     -0.004606
     -0.04270     -1.29916     10.13514        -0.006376      0.002883      0.004606
      4.48432      2.01576      4.59993        -0.001974     -0.000772     -0.002980
     -1.16127      2.15610      8.17767         0.001974      0.000772      0.002980
      2.15711      2.76974     11.16705         0.001508      0.002338      0.001955
      1.16594      1.40211      1.61055        -0.001508     -0.002338     -0.001955
     -2.18288      3.06033     10.53583        -0.001130     -0.001513     -0.000012
      2.27325     -1.96197     11.32527        -0.000502     -0.000517     -0.000449
      5.50593      1.11152      2.24177         0.001130      0.001513      0.000012
      1.04980      6.13382      1.45233         0.000502      0.000517      0.000449
      4.37367      4.32964      0.45231         0.000592      0.000216      0.000084
     -1.05061     -0.15779     12.32528        -0.000592     -0.000216     -0.000084
     -1.17292      4.55906      4.17034        -0.000474      0.000644     -0.000619
     -0.00502      1.04519      5.97561         0.000737     -0.000047      0.000209
      3.32807      3.12666      6.80198        -0.000737      0.000047     -0.000209
     -0.11736      4.69635      7.74715        -0.000345      0.000563      0.000844
      3.44041     -0.52450      5.03045         0.000345     -0.000563     -0.000844
      2.18690      2.79642      3.23085         0.000089     -0.000501      0.000921
      4.49598     -0.38721      8.60725         0.000474     -0.000644      0.000619
      1.13615      1.37543      9.54675        -0.000089      0.000501     -0.000921
     -1.09383     -1.33140      6.38934        -0.000000      0.000000      0.000000
 -----------------------------------------------------------------------------------
    total drift:                               -0.000000     -0.000000      0.000000
```

The levels, in eV, are:

```
on the mesh  k = 0.0000 0.0000 0.0000  spin 1  highest filled -0.3977  lowest empty 1.8132
on the mesh  k = -0.3333 0.3333 0.5000  spin 1  highest filled -0.5863  lowest empty 1.8028
```

The gap is 1.8028 − (-0.3977) = 2.2005 eV.

Step 2:

```
point 1
DAV:  19    -0.274961813110E+03    0.75415E-06   -0.25514E-06  3990   0.169E-02
   1 F= -.27496181E+03 E0= -.27496181E+03  d E =-.282053E-28  mag=    -0.0000
  in kB      -2.25872   -14.17748    -1.60235     1.84925     0.03431    -0.03070
  largest force 17.4 meV/Å
point 2
DAV:  11    -0.274962700711E+03   -0.55132E-06   -0.83700E-07  2760   0.193E-02
   1 F= -.27496270E+03 E0= -.27496270E+03  d E =-.142934E-24  mag=    -0.0000
  in kB      -2.64896   -14.70854    -2.22732     2.19966     0.02029     0.02896
  largest force 22.6 meV/Å
point 3
DAV:  10    -0.274962747977E+03    0.49653E-06   -0.56885E-07  2790   0.152E-02
   1 F= -.27496275E+03 E0= -.27496275E+03  d E =-.176027E-23  mag=    -0.0000
  in kB      -2.87577   -15.31748    -2.68887     2.35931     0.01432     0.04143
  largest force 19.4 meV/Å
point 4
DAV:   8    -0.274962314773E+03    0.76433E-06   -0.42717E-06  5025   0.146E-02
   1 F= -.27496231E+03 E0= -.27496231E+03  d E =-.105498E-24  mag=    -0.0000
  in kB      -2.99005   -15.36408    -2.60074     2.29563     0.01968     0.05743
  largest force 23.4 meV/Å
point 5
DAV:  11    -0.274963209876E+03    0.29414E-06   -0.38252E-07  2880   0.120E-02
   1 F= -.27496321E+03 E0= -.27496321E+03  d E =-.440516E-23  mag=     0.0000
  in kB      -2.77779   -15.08108    -2.37316     2.13036    -0.00346     0.03394
  largest force 11.9 meV/Å
point 6
DAV:  10    -0.274963506161E+03    0.36525E-08   -0.85992E-07  2760   0.181E-02
   1 F= -.27496351E+03 E0= -.27496351E+03  d E =-.178796E-23  mag=     0.0000
  in kB      -2.63556   -14.85873    -2.22476     2.13862     0.02561     0.01329
  largest force 14.2 meV/Å
point 7
DAV:  11    -0.274963652064E+03   -0.21975E-07   -0.54970E-07  2850   0.127E-02
   1 F= -.27496365E+03 E0= -.27496365E+03  d E =-.535092E-24  mag=    -0.0000
  in kB      -2.65274   -14.99852    -2.29452     2.27656     0.03651    -0.00527
  largest force 17.2 meV/Å
point 8
DAV:  11    -0.274963756442E+03    0.99022E-07   -0.28973E-07  2805   0.109E-02
   1 F= -.27496376E+03 E0= -.27496376E+03  d E =-.617349E-24  mag=     0.0000
  in kB      -2.77889   -15.10258    -2.39281     2.20507     0.01276     0.02386
  largest force 9.2 meV/Å
point 9
DAV:   8    -0.274963814803E+03   -0.21455E-06   -0.46860E-07  2790   0.133E-02
   1 F= -.27496381E+03 E0= -.27496381E+03  d E =-.289717E-24  mag=     0.0000
  in kB      -2.76390   -14.98468    -2.36202     2.15954     0.02582     0.03386
  largest force 4.6 meV/Å
```

The last point's cell, positions and forces are:

```
  volume of cell :      589.52
      direct lattice vectors                 reciprocal lattice vectors
     6.586539467  0.008173587 -0.004207393     0.151815443  0.023613786  0.031234044
    -1.096623611  7.050920855 -0.000465486    -0.000156337  0.141803161  0.030736123
    -2.183158764 -2.753701688 12.693282440     0.000050316  0.000013027  0.078793309

 POSITION                                       TOTAL-FORCE (eV/Angst)
 -----------------------------------------------------------------------------------
      3.38603      5.74676      2.61480         0.000290     -0.002084      0.002540
     -0.07927     -1.44137     10.07381        -0.000290      0.002084     -0.002540
      4.43742      2.07783      4.56662        -0.004482     -0.000659      0.000481
     -1.13066      2.22756      8.12199         0.004482      0.000659     -0.000481
      2.14595      2.85669     11.08609         0.000349      0.000651     -0.001362
      1.16081      1.44870      1.60252        -0.000349     -0.000651      0.001362
     -2.14416      3.12583     10.47682        -0.000059      0.001324     -0.000119
      2.26574     -2.07450     11.23172         0.000690      0.000369     -0.000071
      5.45091      1.17956      2.21179         0.000059     -0.001324      0.000119
      1.04102      6.37989      1.45689        -0.000690     -0.000369      0.000071
      4.33481      4.51099      0.46260        -0.000207     -0.000261     -0.000059
     -1.02805     -0.20560     12.22601         0.000207      0.000261      0.000059
     -1.17180      4.71784      4.12441        -0.000507     -0.000282     -0.000098
     -0.01825      1.02420      5.93185         0.000051      0.000320     -0.000614
      3.32501      3.28119      6.75676        -0.000051     -0.000320      0.000614
     -0.09817      4.85282      7.69268         0.000317      0.000352      0.000160
      3.40493     -0.54743      4.99593        -0.000317     -0.000352     -0.000160
      2.15855      2.86283      3.21249        -0.000000      0.000279      0.000251
      4.47856     -0.41245      8.56420         0.000507      0.000282      0.000098
      1.14820      1.44256      9.47612         0.000000     -0.000279     -0.000251
     -1.09158     -1.37685      6.34664         0.000000      0.000000     -0.000000
 -----------------------------------------------------------------------------------
    total drift:                                0.000000     -0.000000     -0.000000
```

The levels, in eV, are:

```
on the mesh  k = 0.0000 0.0000 0.0000  spin 1  highest filled -0.5243  lowest empty 1.6878
on the mesh  k = -0.3333 0.3333 0.5000  spin 1  highest filled -0.7050  lowest empty 1.6789
```

The gap is 1.6789 − (-0.5243) = 2.2032 eV.

Step 3:

```
point 1
DAV:  19    -0.274799073583E+03    0.27760E-07   -0.24336E-06  4200   0.175E-02
   1 F= -.27479907E+03 E0= -.27479907E+03  d E =-.441196E-18  mag=     0.0000
  in kB      -2.27716   -16.13748    -1.64117     2.24873     0.13444    -0.03597
  largest force 25.1 meV/Å
point 2
DAV:  10    -0.274803227237E+03    0.60520E-06   -0.92127E-06  6465   0.222E-02
   1 F= -.27480323E+03 E0= -.27480323E+03  d E =-.200499E-17  mag=     0.0000
  in kB      -2.71906   -17.96190    -2.18895     2.72842    -0.01422    -0.06425
  largest force 19.1 meV/Å
point 3
DAV:  12    -0.274803682482E+03    0.33718E-06   -0.43311E-07  2715   0.147E-02
   1 F= -.27480368E+03 E0= -.27480368E+03  d E =-.185587E-16  mag=    -0.0000
  in kB      -3.00719   -18.07473    -2.51777     2.82227    -0.09115     0.00480
  largest force 15.3 meV/Å
point 4
DAV:   9    -0.274803530546E+03    0.57356E-06   -0.21483E-06  4380   0.161E-02
   1 F= -.27480353E+03 E0= -.27480353E+03  d E =-.217408E-14  mag=     0.0000
  in kB      -2.95330   -17.52812    -2.44644     2.58333     0.04735     0.04991
  largest force 12.5 meV/Å
point 5
DAV:   7    -0.274803735732E+03   -0.10011E-05   -0.80741E-06  6360   0.343E-02
   1 F= -.27480374E+03 E0= -.27480374E+03  d E =-.983450E-15  mag=     0.0000
  in kB      -2.42783   -17.28549    -1.92313     2.60454     0.00414     0.01702
  largest force 14.0 meV/Å
point 6
DAV:  11    -0.274803757794E+03    0.10090E-06   -0.53037E-07  2895   0.145E-02
   1 F= -.27480376E+03 E0= -.27480376E+03  d E =-.544369E-15  mag=     0.0000
  in kB      -2.81719   -17.68573    -2.38953     2.64010    -0.00627     0.02518
  largest force 10.8 meV/Å
point 7
DAV:   8    -0.274803840079E+03    0.64543E-06   -0.55957E-07  2715   0.133E-02
   1 F= -.27480384E+03 E0= -.27480384E+03  d E =-.170168E-14  mag=     0.0000
  in kB      -2.90085   -17.67363    -2.44610     2.62944     0.01414     0.02004
  largest force 10.2 meV/Å
point 8
DAV:  10    -0.274803905469E+03   -0.77160E-06   -0.44975E-07  2730   0.146E-02
   1 F= -.27480391E+03 E0= -.27480391E+03  d E =-.224084E-14  mag=     0.0000
  in kB      -2.77011   -17.56287    -2.28576     2.64762     0.00620     0.04133
  largest force 9.2 meV/Å
```

The last point's cell, positions and forces are:

```
  volume of cell :      600.78
      direct lattice vectors                 reciprocal lattice vectors
     6.548452857  0.032966576 -0.002517607     0.152607750  0.022277903  0.031411330
    -1.062163722  7.274404113  0.001144395    -0.000679640  0.137364204  0.030916005
    -2.178450681 -2.847310066 12.603113392     0.000030547 -0.000008023  0.079348941

 POSITION                                       TOTAL-FORCE (eV/Angst)
 -----------------------------------------------------------------------------------
      3.44251      6.07638      2.57563         0.002386     -0.002427     -0.005623
     -0.13468     -1.61632     10.02611        -0.002386      0.002427      0.005623
      4.38190      2.12843      4.56086         0.001892      0.008897     -0.001055
     -1.07406      2.33163      8.04088        -0.001892     -0.008897      0.001055
      2.15033      2.95108     11.00224         0.001380      0.000590      0.000163
      1.15751      1.50898      1.59950        -0.001380     -0.000590     -0.000163
     -2.08893      3.17555     10.41694         0.001010     -0.000055      0.000556
      2.26118     -2.19006     11.13793         0.000514      0.000244     -0.000528
      5.39677      1.28451      2.18480        -0.001010      0.000055     -0.000556
      1.04666      6.65012      1.46381        -0.000514     -0.000244      0.000528
      4.29777      4.71012      0.47792         0.000316     -0.000485      0.000529
     -0.98993     -0.25006     12.12382        -0.000316      0.000485     -0.000529
     -1.15094      4.91512      4.07508        -0.000935     -0.003343     -0.000252
     -0.03686      1.00813      5.89425         0.000684      0.000595     -0.000476
      3.34470      3.45193      6.70749        -0.000684     -0.000595      0.000476
     -0.06135      5.02041      7.63921         0.000146     -0.000185      0.000522
      3.36919     -0.56035      4.96253        -0.000146      0.000185     -0.000522
      2.13376      2.92687      3.21047         0.000706      0.000780      0.000398
      4.45878     -0.45506      8.52666         0.000935      0.003343      0.000252
      1.17407      1.53319      9.39127        -0.000706     -0.000780     -0.000398
     -1.08923     -1.42366      6.30156         0.000000     -0.000000     -0.000000
 -----------------------------------------------------------------------------------
    total drift:                               -0.000000     -0.000000      0.000000
```

The levels, in eV, are:

```
on the mesh  k = 0.0000 0.0000 0.0000  spin 1  highest filled -0.6582  lowest empty 1.5623
on the mesh  k = -0.3333 0.3333 0.5000  spin 1  highest filled -0.8252  lowest empty 1.5565
```

The gap is 1.5565 − (-0.6582) = 2.2147 eV.

Step 4:

```
point 1
DAV:  20    -0.274624324198E+03    0.53887E-06   -0.91863E-06  5175   0.217E-02
   1 F= -.27462432E+03 E0= -.27462432E+03  d E =-.236882E-25  mag=     0.0000
  in kB      -2.28316   -15.45477    -1.72994     2.23550     0.19210     0.21576
  largest force 46.2 meV/Å
point 2
DAV:  12    -0.274627262164E+03   -0.83525E-06   -0.28535E-07  2775   0.573E-03
   1 F= -.27462726E+03 E0= -.27462726E+03  d E =-.370757E-23  mag=    -0.0000
  in kB      -2.58253   -17.72785    -2.30397     2.62460    -0.05610    -0.00188
  largest force 22.1 meV/Å
point 3
DAV:  11    -0.274628082671E+03    0.46292E-06   -0.69806E-07  2895   0.159E-02
   1 F= -.27462808E+03 E0= -.27462808E+03  d E =-.298295E-21  mag=    -0.0000
  in kB      -2.78374   -17.70876    -2.29363     2.69841     0.01354    -0.03071
  largest force 14.9 meV/Å
point 4
DAV:   8    -0.274628001492E+03   -0.74805E-06   -0.43011E-06  5085   0.235E-02
   1 F= -.27462800E+03 E0= -.27462800E+03  d E =-.260181E-21  mag=     0.0000
  in kB      -2.77584   -17.36142    -2.16009     2.62958    -0.01060     0.03976
  largest force 15.8 meV/Å
point 5
DAV:   9    -0.274628271913E+03    0.87228E-07   -0.51623E-07  2790   0.147E-02
   1 F= -.27462827E+03 E0= -.27462827E+03  d E =-.212795E-21  mag=    -0.0000
  in kB      -2.67912   -17.28776    -2.21338     2.59102     0.01448     0.04043
  largest force 10.1 meV/Å
point 6
DAV:   9    -0.274628417503E+03    0.67715E-06   -0.44017E-07  3135   0.137E-02
   1 F= -.27462842E+03 E0= -.27462842E+03  d E =-.398772E-21  mag=    -0.0000
  in kB      -2.68444   -17.23143    -2.27256     2.58188     0.01761     0.02244
  largest force 17.6 meV/Å
point 7
DAV:   8    -0.274628512571E+03    0.20818E-06   -0.51063E-07  2820   0.136E-02
   1 F= -.27462851E+03 E0= -.27462851E+03  d E =-.491628E-21  mag=    -0.0000
  in kB      -2.69202   -17.31168    -2.32196     2.63020     0.00669     0.00399
  largest force 16.3 meV/Å
point 8
DAV:   9    -0.274628372109E+03    0.91112E-06   -0.44487E-07  2955   0.121E-02
   1 F= -.27462837E+03 E0= -.27462837E+03  d E =-.238806E-21  mag=    -0.0000
  in kB      -2.75293   -17.36576    -2.22984     2.63308    -0.00231     0.00090
  largest force 19.2 meV/Å
point 9
DAV:   8    -0.274628579785E+03   -0.85077E-06   -0.40208E-06  4065   0.234E-02
   1 F= -.27462858E+03 E0= -.27462858E+03  d E =-.339268E-21  mag=     0.0000
  in kB      -2.73852   -17.17325    -2.23960     2.55634     0.01543     0.03168
  largest force 14.1 meV/Å
```

The last point's cell, positions and forces are:

```
  volume of cell :      613.02
      direct lattice vectors                 reciprocal lattice vectors
     6.526247278  0.078216767  0.019108331     0.152890111  0.020522359  0.031197570
    -1.006959144  7.508974399 -0.004736687    -0.001685092  0.132967716  0.031243988
    -2.149886894 -2.960537177 12.483461164    -0.000234667  0.000019039  0.080070090

 POSITION                                       TOTAL-FORCE (eV/Angst)
 -----------------------------------------------------------------------------------
      3.51112      6.43004      2.54149         0.005121     -0.006628      0.004702
     -0.14172     -1.80339      9.95635        -0.005121      0.006628     -0.004702
      4.28788      2.04994      4.58577        -0.003591      0.011545      0.007242
     -0.91848      2.57672      7.91206         0.003591     -0.011545     -0.007242
      2.21274      3.04790     10.89601         0.001520      0.002830      0.000905
      1.15667      1.57875      1.60182        -0.001520     -0.002830     -0.000905
     -1.99181      3.21501     10.32240        -0.001956      0.001609      0.000605
      2.28359     -2.32019     11.04077         0.001615     -0.000476      0.000453
      5.36121      1.41165      2.17544         0.001956     -0.001609     -0.000605
      1.08581      6.94685      1.45707        -0.001615      0.000476     -0.000453
      4.28392      4.93060      0.49786         0.000571     -0.000159      0.000777
     -0.91452     -0.30395     11.99997        -0.000571      0.000159     -0.000777
     -1.09000      5.20001      3.98997        -0.000575     -0.002923      0.001290
     -0.06495      0.99306      5.87405         0.001904     -0.000006     -0.001430
      3.43435      3.63359      6.62378        -0.001904      0.000006      0.001430
      0.02995      5.18134      7.54865        -0.000320      0.001234      0.002599
      3.33945     -0.55468      4.94918         0.000320     -0.001234     -0.002599
      2.12083      2.98618      3.22382         0.001134      0.001594      0.000961
      4.45940     -0.57335      8.50786         0.000575      0.002923     -0.001290
      1.24857      1.64048      9.27401        -0.001134     -0.001594     -0.000961
     -1.07494     -1.48027      6.24173        -0.000000      0.000000      0.000000
 -----------------------------------------------------------------------------------
    total drift:                                0.000000      0.000000     -0.000000
```

The levels, in eV, are:

```
on the mesh  k = 0.0000 0.0000 0.0000  spin 1  highest filled -0.8027  lowest empty 1.4286
on the mesh  k = -0.3333 0.3333 0.5000  spin 1  highest filled -0.9414  lowest empty 1.4281
```

The gap is 1.4281 − (-0.8027) = 2.2308 eV.

The table follows the longest of each kind of bond that the unstrained crystal has, which are the contacts within 1.2 times an atom's nearest distance and under 1 Å longer than the sum of the covalent radii, or else under 1.1 times that sum, counting only a cation's distances to anions. Together, the steps are:

| strain (%) | stress (GPa) | energy (meV/atom) | volume (Å³/atom) | space group | gap on the mesh (eV) | cell's moment (μB) | largest atom's moment (μB) | longest Fe–Br (Å) | longest Li–Br (Å) | longest Sn–Br (Å) |
| --- | --- | --- | --- | --- | --- | --- | --- | --- | --- | --- |
| 0.00 | -0.010 | 0.00 | 27.119 | P-1 | 2.198 | 0.00 | 3.92 | 2.389 | 2.859 | 2.630 |
| 3.00 | 0.765 | 2.04 | 27.565 | P-1 | 2.200 | 0.00 | 3.93 | 2.390 | 2.981 | 2.647 |
| 6.09 | 1.291 | 7.47 | 28.072 | P-1 | 2.203 | 0.00 | 3.93 | 2.393 | 3.191 | 2.663 |
| 9.28 | 1.562 | 15.08 | 28.608 | P-1 | 2.215 | 0.00 | 3.93 | 2.397 | 3.469 | 2.681 |
| 12.58 | 1.526 | 23.43 | 29.191 | P-1 | 2.231 | 0.00 | 3.94 | 2.400 | 3.776 | 2.697 |

In the relaxed steps the other five stresses stay within 0.004 GPa of the unstrained cell's. The first step's rise in stress over its strain is 25.8 GPa, where the elastic tensor, calculated separately, gives 30.4 for a very small one. The work of a step is the mean of stress times volume at its two ends, times its logarithmic strain, summed over the components. Up to step 3 that comes to 14.6 meV per atom, against a rise in energy of 15.1.

The highest stress is 1.56 GPa, at step 3, so the peak lies at a strain between 6.1 and 12.6%. If the curve bends downwards, no step rises by more than the one before it, so the peak is at most 2 × 1.562 − 1.291 = 1.83 GPa. The strength is then 1.56 to 1.83 GPa. At step 4 the bond that has stretched most in proportion, which need not be the longest, is Li–Br, from 2.86 Å at rest to 3.78.

### The pull along [1 0 0]

In Cartesian axes the pull is along (1.00, 0.00, 0.00). Each step adds a strain of 3% to the last cell. Step 5, where the stress falls, started without a guess.

Step 1:

```
point 1
DAV:  19    -0.275087339943E+03    0.59965E-06   -0.25026E-06  4125   0.187E-02
   1 F= -.27508734E+03 E0= -.27508734E+03  d E =-.596376E-61  mag=     0.0000
  in kB      -8.11083    -1.92714    -2.06253     0.17991     0.00956    -0.03419
  largest force 11.5 meV/Å
point 2
DAV:   9    -0.275088142051E+03    0.32034E-06   -0.80377E-06  6240   0.371E-02
   1 F= -.27508814E+03 E0= -.27508814E+03  d E =-.179891E-55  mag=     0.0000
  in kB      -8.11606    -2.32452    -2.24897    -0.03571     0.07221     0.03652
  largest force 7.3 meV/Å
point 3
DAV:  10    -0.275088203944E+03    0.31099E-06   -0.64378E-07  2955   0.165E-02
   1 F= -.27508820E+03 E0= -.27508820E+03  d E =-.260827E-53  mag=     0.0000
  in kB      -8.32929    -2.51204    -2.59255     0.03506    -0.01768     0.00911
  largest force 4.9 meV/Å
```

The last point's cell, positions and forces are:

```
  volume of cell :      579.58
      direct lattice vectors                 reciprocal lattice vectors
     6.873423646 -0.007894359  0.017392329     0.145440154  0.025656740  0.030516445
    -1.163592374  6.595670993  0.000315848     0.000097198  0.151630288  0.030412177
    -2.229597717 -2.561837584 12.780041438    -0.000197932 -0.000038664  0.078204726

 POSITION                                       TOTAL-FORCE (eV/Angst)
 -----------------------------------------------------------------------------------
      3.46779      5.22219      2.64552         0.000873     -0.001981     -0.000956
      0.01244     -1.19626     10.15223        -0.000873      0.001981      0.000956
      4.68286      1.92351      4.58799        -0.002509     -0.001922     -0.000981
     -1.20262      2.10243      8.20976         0.002509      0.001922      0.000981
      2.26497      2.69342     11.17139        -0.001995     -0.003079      0.001677
      1.21526      1.33252      1.62636         0.001995      0.003079     -0.001677
     -2.30821      2.96844     10.54625        -0.001123     -0.000793     -0.001705
      2.37329     -1.82852     11.34115        -0.000316     -0.002810      0.000339
      5.78844      1.05749      2.25150         0.001123      0.000793      0.001705
      1.10694      5.85446      1.45659         0.000316      0.002810     -0.000339
      4.52834      4.14228      0.44953         0.000588     -0.000816      0.001773
     -1.04810     -0.11634     12.34822        -0.000588      0.000816     -0.001773
     -1.23523      4.39478      4.16132        -0.000240     -0.004099      0.002730
     -0.02296      1.07159      5.97450         0.000948      0.000794      0.000338
      3.50319      2.95435      6.82325        -0.000948     -0.000794     -0.000338
     -0.15934      4.53845      7.74733         0.000938     -0.000216     -0.001540
      3.63958     -0.51251      5.05042        -0.000938      0.000216      0.001540
      2.29793      2.67563      3.25484        -0.002182      0.001471      0.002994
      4.71546     -0.36884      8.63643         0.000240      0.004099     -0.002730
      1.18230      1.35031      9.54291         0.002182     -0.001471     -0.002994
     -1.11480     -1.28092      6.39002        -0.000000     -0.000000      0.000000
 -----------------------------------------------------------------------------------
    total drift:                               -0.000000     -0.000000      0.000000
```

The levels, in eV, are:

```
on the mesh  k = 0.0000 0.0000 0.0000  spin 1  highest filled -0.4651  lowest empty 1.7969
on the mesh  k = 0.3333 0.0000 0.0000  spin 1  highest filled -0.5261  lowest empty 1.7772
```

The gap is 1.7772 − (-0.4651) = 2.2423 eV.

Step 2:

```
point 1
DAV:  19    -0.274999237353E+03    0.72577E-06   -0.29986E-06  4155   0.177E-02
   1 F= -.27499924E+03 E0= -.27499924E+03  d E =-.416055E-56  mag=    -0.0000
  in kB     -12.58173    -2.13161    -1.87985    -0.01219     0.08189    -0.00252
  largest force 14.2 meV/Å
point 2
DAV:  11    -0.274999166147E+03    0.92976E-06   -0.48176E-07  2745   0.130E-02
   1 F= -.27499917E+03 E0= -.27499917E+03  d E =-.402485E-55  mag=    -0.0000
  in kB     -12.49175    -2.28872    -2.25326     0.00020    -0.01359     0.01817
  largest force 14.6 meV/Å
point 3
DAV:  10    -0.274999651270E+03    0.73042E-06   -0.65649E-07  2790   0.167E-02
   1 F= -.27499965E+03 E0= -.27499965E+03  d E =-.399884E-54  mag=     0.0000
  in kB     -12.69568    -2.40921    -2.47206     0.02464    -0.01231    -0.00352
  largest force 15.0 meV/Å
point 4
DAV:  11    -0.274998549640E+03    0.82923E-06   -0.60199E-07  2985   0.150E-02
   1 F= -.27499855E+03 E0= -.27499855E+03  d E =-.182075E-55  mag=     0.0000
  in kB     -12.80485    -2.38712    -2.48873     0.03620     0.07968     0.02135
  largest force 24.9 meV/Å
point 5
DAV:   8    -0.274999469221E+03   -0.20297E-06   -0.58748E-07  3030   0.913E-03
   1 F= -.27499947E+03 E0= -.27499947E+03  d E =-.622419E-55  mag=     0.0000
  in kB     -12.71824    -2.38020    -2.34524     0.01054     0.03433     0.02231
  largest force 20.3 meV/Å
point 6
DAV:   8    -0.274999689387E+03   -0.93819E-06   -0.41302E-07  2700   0.121E-02
   1 F= -.27499969E+03 E0= -.27499969E+03  d E =-.132111E-54  mag=    -0.0000
  in kB     -12.74735    -2.30284    -2.34647     0.01272     0.02986     0.02087
  largest force 10.8 meV/Å
point 7
DAV:  10    -0.274999204358E+03    0.84650E-06   -0.55519E-07  2730   0.143E-02
   1 F= -.27499920E+03 E0= -.27499920E+03  d E =-.113619E-54  mag=     0.0000
  in kB     -12.69554    -2.31991    -2.33890     0.00422     0.02810     0.01898
  largest force 11.1 meV/Å
point 8
DAV:   8    -0.274999517072E+03    0.31152E-06   -0.36158E-07  2745   0.119E-02
   1 F= -.27499952E+03 E0= -.27499952E+03  d E =-.199166E-54  mag=    -0.0000
  in kB     -12.71083    -2.26386    -2.33935     0.05077     0.02414     0.00137
  largest force 19.3 meV/Å
point 9
DAV:  13    -0.274987308652E+03    0.98081E-06   -0.83918E-07  2790   0.155E-02
   1 F= -.27498731E+03 E0= -.27498731E+03  d E =-.970158E-56  mag=     0.0000
  in kB     -13.05778    -2.16132    -2.54920     0.32704    -0.06779     0.02580
  largest force 77.5 meV/Å
point 10
DAV:  12    -0.274999399651E+03   -0.12469E-06   -0.56602E-07  2535   0.159E-02
   1 F= -.27499940E+03 E0= -.27499940E+03  d E =-.742135E-54  mag=    -0.0000
  in kB     -12.73984    -2.41142    -2.32530     0.00156     0.03995     0.04600
  largest force 16.9 meV/Å
```

The last point's cell, positions and forces are:

```
  volume of cell :      589.62
      direct lattice vectors                 reciprocal lattice vectors
     7.079661514 -0.015975817  0.031298415     0.141173636  0.025952341  0.030450599
    -1.206041175  6.562412090 -0.001600684     0.000208608  0.152428800  0.030618201
    -2.268239127 -2.544887820 12.684852510    -0.000348303 -0.000044800  0.078762915

 POSITION                                       TOTAL-FORCE (eV/Angst)
 -----------------------------------------------------------------------------------
      3.56042      5.17348      2.62000        -0.000011      0.004546     -0.016256
      0.04496     -1.17193     10.09455         0.000011     -0.004546      0.016256
      4.85269      1.89560      4.55288        -0.011409     -0.003446      0.004903
     -1.24731      2.10595      8.16167         0.011409      0.003446     -0.004903
      2.34227      2.68306     11.08422        -0.003124     -0.001884      0.000100
      1.26311      1.31849      1.63033         0.003124      0.001884     -0.000100
     -2.42414      2.96223     10.47692         0.002572      0.002719     -0.000407
      2.46367     -1.81917     11.25449        -0.001833     -0.000017      0.000110
      6.02952      1.03932      2.23763        -0.002572     -0.002719      0.000407
      1.14171      5.82072      1.46006         0.001833      0.000017     -0.000110
      4.64026      4.09913      0.45236         0.000208      0.001035     -0.000221
     -1.03488     -0.09758     12.26219        -0.000208     -0.001035      0.000221
     -1.30271      4.36978      4.11129        -0.000805      0.000554     -0.000528
     -0.04721      1.07871      5.92749        -0.000420      0.000705      0.000438
      3.65259      2.92284      6.78706         0.000420     -0.000705     -0.000438
     -0.20648      4.52096      7.69174        -0.001378     -0.001638     -0.000251
      3.81186     -0.51941      5.02281         0.001378      0.001638      0.000251
      2.37560      2.64408      3.25423         0.001981     -0.000006     -0.001201
      4.90810     -0.36823      8.60327         0.000805     -0.000554      0.000528
      1.22978      1.35747      9.46032        -0.001981      0.000006      0.001201
     -1.13412     -1.27244      6.34243        -0.000000     -0.000000     -0.000000
 -----------------------------------------------------------------------------------
    total drift:                                0.000000      0.000000     -0.000000
```

The levels, in eV, are:

```
on the mesh  k = 0.0000 0.0000 0.0000  spin 1  highest filled -0.5949  lowest empty 1.6795
on the mesh  k = 0.3333 0.0000 0.0000  spin 1  highest filled -0.6307  lowest empty 1.6628
```

The gap is 1.6628 − (-0.5949) = 2.2577 eV.

Step 3:

```
point 1
DAV:  19    -0.274866308664E+03    0.72005E-06   -0.34104E-06  4410   0.194E-02
   1 F= -.27486631E+03 E0= -.27486631E+03  d E =-.978922E-51  mag=     0.0000
  in kB     -15.95228    -2.01715    -1.91153     0.03747     0.10231     0.00512
  largest force 18.8 meV/Å
point 2
DAV:  12    -0.274866916473E+03   -0.63620E-06   -0.35667E-07  2910   0.158E-02
   1 F= -.27486692E+03 E0= -.27486692E+03  d E =-.149454E-48  mag=     0.0000
  in kB     -15.69122    -2.27345    -2.21291     0.03216    -0.00948     0.04393
  largest force 24.3 meV/Å
point 3
DAV:  12    -0.274866423130E+03   -0.11168E-06   -0.95586E-07  2670   0.229E-02
   1 F= -.27486642E+03 E0= -.27486642E+03  d E =-.498502E-45  mag=    -0.0000
  in kB     -15.63788    -2.40484    -2.50494     0.06626    -0.09387     0.04248
  largest force 15.3 meV/Å
point 4
DAV:  10    -0.274866981395E+03   -0.64785E-06   -0.15582E-06  3420   0.181E-02
   1 F= -.27486698E+03 E0= -.27486698E+03  d E =-.181481E-42  mag=     0.0000
  in kB     -15.80622    -2.36459    -2.40428     0.04295     0.02607     0.04667
  largest force 20.0 meV/Å
point 5
DAV:   9    -0.274867057629E+03   -0.36839E-06   -0.20043E-06  3570   0.191E-02
   1 F= -.27486706E+03 E0= -.27486706E+03  d E =-.200647E-41  mag=     0.0000
  in kB     -15.93737    -2.15790    -2.06443    -0.02759     0.08285    -0.00241
  largest force 10.2 meV/Å
point 6
DAV:  10    -0.274867178006E+03    0.10157E-05   -0.66149E-07  2790   0.145E-02
   1 F= -.27486718E+03 E0= -.27486718E+03  d E =-.189899E-41  mag=    -0.0000
  in kB     -15.90147    -2.24057    -2.27355     0.01382     0.03048     0.01993
  largest force 14.1 meV/Å
point 7
DAV:  11    -0.274867096846E+03    0.11778E-06   -0.31297E-07  2955   0.115E-02
   1 F= -.27486710E+03 E0= -.27486710E+03  d E =-.386622E-41  mag=     0.0000
  in kB     -15.80086    -2.34192    -2.39778     0.03921    -0.00748     0.03121
  largest force 16.8 meV/Å
point 8
DAV:   8    -0.274867253165E+03   -0.72895E-06   -0.11184E-06  2970   0.116E-02
   1 F= -.27486725E+03 E0= -.27486725E+03  d E =-.421737E-41  mag=    -0.0000
  in kB     -15.84548    -2.30247    -2.30594     0.02401     0.03399     0.00603
  largest force 9.6 meV/Å
```

The last point's cell, positions and forces are:

```
  volume of cell :      600.86
      direct lattice vectors                 reciprocal lattice vectors
     7.292128540 -0.032738340  0.041947050     0.137077607  0.026344696  0.030394221
    -1.257410324  6.535622323  0.006047658     0.000511324  0.153077693  0.030583097
    -2.311502049 -2.509631371 12.600114087    -0.000456591 -0.000161177  0.079248496

 POSITION                                       TOTAL-FORCE (eV/Angst)
 -----------------------------------------------------------------------------------
      3.62975      5.16120      2.58159         0.000442     -0.003443     -0.008996
      0.09347     -1.16795     10.06652        -0.000442      0.003443      0.008996
      5.04088      1.88143      4.53317         0.000411     -0.006179      0.001439
     -1.31767      2.11182      8.11494        -0.000411      0.006179     -0.001439
      2.41260      2.67888     11.01005        -0.000405     -0.000343      0.001026
      1.31062      1.31438      1.63805         0.000405      0.000343     -0.001026
     -2.55415      2.96153     10.42322         0.000602      0.000016     -0.000197
      2.56638     -1.80342     11.17493        -0.000456      0.000987      0.000316
      6.27737      1.03173      2.22489        -0.000602     -0.000016      0.000197
      1.15683      5.79667      1.47318         0.000456     -0.000987     -0.000316
      4.73991      4.05838      0.46580         0.001157     -0.000468     -0.000083
     -1.01669     -0.06512     12.18231        -0.001157      0.000468      0.000083
     -1.38004      4.36898      4.07486         0.000648      0.000227     -0.000539
     -0.07448      1.09924      5.89659         0.000412     -0.000408     -0.000858
      3.79770      2.89401      6.75152        -0.000412      0.000408      0.000858
     -0.27129      4.51060      7.65640         0.000723      0.000209      0.000118
      3.99450     -0.51735      4.99171        -0.000723     -0.000209     -0.000118
      2.44800      2.62740      3.25239        -0.000035     -0.000515     -0.000891
      5.10326     -0.37573      8.57325        -0.000648     -0.000227      0.000539
      1.27521      1.36586      9.39572         0.000035      0.000515      0.000891
     -1.15575     -1.25482      6.30006        -0.000000      0.000000      0.000000
 -----------------------------------------------------------------------------------
    total drift:                                0.000000      0.000000     -0.000000
```

The levels, in eV, are:

```
on the mesh  k = 0.0000 0.0000 0.0000  spin 1  highest filled -0.7141  lowest empty 1.5539
on the mesh  k = 0.3333 0.0000 0.0000  spin 1  highest filled -0.7448  lowest empty 1.5425
```

The gap is 1.5425 − (-0.7141) = 2.2566 eV.

Step 4:

```
point 1
DAV:  19    -0.274702874900E+03   -0.38236E-06   -0.40842E-06  4770   0.215E-02
   1 F= -.27470287E+03 E0= -.27470287E+03  d E =-.529952E-41  mag=     0.0000
  in kB     -17.16234    -1.91112    -1.84412     0.11451     0.01136    -0.04089
  largest force 16.5 meV/Å
point 2
DAV:  13    -0.274703544658E+03    0.74793E-07   -0.57443E-07  2715   0.122E-02
   1 F= -.27470354E+03 E0= -.27470354E+03  d E =-.124929E-26  mag=     0.0000
  in kB     -17.89244    -2.16457    -2.23747    -0.02278     0.01121     0.01488
  largest force 15.5 meV/Å
point 3
DAV:  11    -0.274703761705E+03    0.37014E-06   -0.41215E-07  2820   0.115E-02
   1 F= -.27470376E+03 E0= -.27470376E+03  d E =-.201973E-24  mag=     0.0000
  in kB     -17.60115    -2.27904    -2.24584     0.02293     0.02787     0.05426
  largest force 7.7 meV/Å
point 4
DAV:  11    -0.274703952553E+03    0.89617E-06   -0.68365E-07  2970   0.171E-02
   1 F= -.27470395E+03 E0= -.27470395E+03  d E =-.130897E-23  mag=     0.0000
  in kB     -17.62912    -2.25683    -2.28515     0.00208     0.03588     0.04007
  largest force 8.3 meV/Å
point 5
DAV:   8    -0.274704060804E+03   -0.17161E-06   -0.65782E-07  2895   0.829E-03
   1 F= -.27470406E+03 E0= -.27470406E+03  d E =-.244602E-23  mag=    -0.0000
  in kB     -17.65361    -2.22488    -2.22950    -0.00776     0.03276     0.00289
  largest force 11.6 meV/Å
point 6
DAV:  13    -0.274694300657E+03   -0.10122E-05   -0.81200E-07  2745   0.173E-02
   1 F= -.27469430E+03 E0= -.27469430E+03  d E =-.923132E-24  mag=    -0.0000
  in kB     -17.65847    -1.64993    -2.27286    -0.02905    -0.09189    -0.32846
  largest force 68.3 meV/Å
point 7
DAV:  12    -0.274703866662E+03    0.70908E-06   -0.67241E-07  2850   0.156E-02
   1 F= -.27470387E+03 E0= -.27470387E+03  d E =-.510232E-23  mag=    -0.0000
  in kB     -17.60830    -2.17505    -2.26672    -0.04750     0.03358     0.00551
  largest force 7.6 meV/Å
```

The last point's cell, positions and forces are:

```
  volume of cell :      612.33
      direct lattice vectors                 reciprocal lattice vectors
     7.510940978 -0.037542792  0.058779737     0.133034577  0.026497967  0.030281720
    -1.299460342  6.513784778  0.008952785     0.000527729  0.153583715  0.030660559
    -2.350313387 -2.487840171 12.502448666    -0.000625834 -0.000234558  0.079820008

 POSITION                                       TOTAL-FORCE (eV/Angst)
 -----------------------------------------------------------------------------------
      3.68574      5.12873      2.54811        -0.004254      0.006243     -0.000545
      0.17543     -1.14033     10.02207         0.004254     -0.006243      0.000545
      5.26362      1.87562      4.49945         0.004689     -0.003826      0.002751
     -1.40245      2.11278      8.07073        -0.004689      0.003826     -0.002751
      2.49992      2.67078     10.93149         0.001713     -0.002365     -0.000505
      1.36125      1.31762      1.63869        -0.001713      0.002365      0.000505
     -2.67777      2.95626     10.36312        -0.001225      0.001108      0.003011
      2.67911     -1.79472     11.08992        -0.001587      0.000331      0.001694
      6.53893      1.03214      2.20706         0.001225     -0.001108     -0.003011
      1.18206      5.78313      1.48026         0.001587     -0.000331     -0.001694
      4.84311      4.02296      0.48559        -0.000107     -0.000323     -0.001265
     -0.98194     -0.03455     12.08459         0.000107      0.000323      0.001265
     -1.44305      4.36653      4.02933         0.001788     -0.000570     -0.000924
     -0.09614      1.11160      5.86421        -0.000233     -0.000431     -0.000108
      3.95731      2.87680      6.70597         0.000233      0.000431      0.000108
     -0.32874      4.49133      7.61416         0.000776     -0.000391      0.001246
      4.18991     -0.50293      4.95602        -0.000776      0.000391     -0.001246
      2.50752      2.61947      3.25383        -0.000176      0.001176     -0.002568
      5.30422     -0.37813      8.54085        -0.001788      0.000570      0.000924
      1.35365      1.36893      9.31635         0.000176     -0.001176      0.002568
     -1.17516     -1.24392      6.25122        -0.000000     -0.000000      0.000000
 -----------------------------------------------------------------------------------
    total drift:                               -0.000000      0.000000      0.000000
```

The levels, in eV, are:

```
on the mesh  k = 0.0000 0.0000 0.0000  spin 1  highest filled -0.8259  lowest empty 1.4334
on the mesh  k = 0.3333 0.0000 0.0000  spin 1  highest filled -0.8556  lowest empty 1.4294
```

The gap is 1.4294 − (-0.8259) = 2.2553 eV.

Step 5:

```
point 1
DAV:  21    -0.274445469491E+03    0.42019E-06   -0.13516E-06  3645   0.214E-02
   1 F= -.27444547E+03 E0= -.27444547E+03  d E =-.247631E-16  mag=    -0.0000
  in kB     -31.38232    -7.71481    -7.34873    -0.43991    -0.24950     0.90385
  largest force 420.2 meV/Å
point 2
DAV:  14    -0.274517768358E+03   -0.78877E-06   -0.21303E-06  3975   0.218E-02
   1 F= -.27451777E+03 E0= -.27451777E+03  d E =-.801799E-18  mag=     0.0000
  in kB     -13.73755    -1.57479    -1.39654     0.38082     0.06388    -0.16145
  largest force 241.6 meV/Å
point 3
DAV:  13    -0.274528770155E+03   -0.67766E-06   -0.97693E-07  3345   0.163E-02
   1 F= -.27452877E+03 E0= -.27452877E+03  d E =-.222174E-18  mag=     0.0000
  in kB     -17.33560    -1.63662    -1.69276     0.06931    -0.02914     0.25005
  largest force 72.5 meV/Å
point 4
DAV:  13    -0.274530909653E+03   -0.24404E-06   -0.64390E-07  2925   0.153E-02
   1 F= -.27453091E+03 E0= -.27453091E+03  d E =-.101027E-22  mag=     0.0000
  in kB     -17.49624    -2.22439    -2.33831     0.06885    -0.08237     0.05982
  largest force 28.7 meV/Å
point 5
DAV:  11    -0.274532472206E+03    0.39308E-06   -0.62001E-07  2910   0.145E-02
   1 F= -.27453247E+03 E0= -.27453247E+03  d E =-.107750E-20  mag=     0.0000
  in kB     -16.79277    -2.36470    -2.49917     0.15889     0.05838    -0.20737
  largest force 43.6 meV/Å
point 6
DAV:  10    -0.274533873168E+03   -0.75476E-06   -0.79446E-07  3120   0.168E-02
   1 F= -.27453387E+03 E0= -.27453387E+03  d E =-.241064E-22  mag=    -0.0000
  in kB     -15.83151    -2.16140    -2.03946     0.05649     0.01278     0.00626
  largest force 26.3 meV/Å
point 7
DAV:  12    -0.274527458502E+03    0.45111E-07   -0.73960E-07  2610   0.917E-03
   1 F= -.27452746E+03 E0= -.27452746E+03  d E =-.819719E-30  mag=    -0.0000
  in kB     -12.63164    -1.09576    -1.22901     0.09343    -0.22528     0.55692
  largest force 80.1 meV/Å
point 8
DAV:  12    -0.274535249449E+03   -0.94975E-06   -0.69771E-07  2625   0.141E-02
   1 F= -.27453525E+03 E0= -.27453525E+03  d E =-.998448E-26  mag=    -0.0000
  in kB     -14.88151    -1.85393    -1.82168    -0.05818     0.05523     0.13169
  largest force 30.8 meV/Å
point 9
DAV:  10    -0.274536476007E+03   -0.16612E-06   -0.67947E-07  3510   0.164E-02
   1 F= -.27453648E+03 E0= -.27453648E+03  d E =-.345723E-28  mag=     0.0000
  in kB     -14.47491    -1.88363    -1.87726    -0.09776    -0.11060     0.12652
  largest force 32.9 meV/Å
point 10
DAV:  10    -0.274537639918E+03    0.15630E-06   -0.16879E-06  3435   0.216E-02
   1 F= -.27453764E+03 E0= -.27453764E+03  d E =-.930104E-31  mag=    -0.0000
  in kB     -14.20870    -2.14078    -2.07904    -0.12509    -0.04424     0.07947
  largest force 18.8 meV/Å
point 11
DAV:  12    -0.274537049469E+03   -0.87760E-06   -0.11319E-06  2505   0.193E-02
   1 F= -.27453705E+03 E0= -.27453705E+03  d E =-.593233E-35  mag=     0.0000
  in kB     -13.35874    -2.56279    -2.33353    -0.12360     0.11860    -0.16582
  largest force 29.7 meV/Å
point 12
DAV:  10    -0.274538075264E+03   -0.42576E-06   -0.72604E-07  3315   0.126E-02
   1 F= -.27453808E+03 E0= -.27453808E+03  d E =-.107603E-30  mag=    -0.0000
  in kB     -14.03275    -2.43118    -2.36313     0.00974     0.11200    -0.20848
  largest force 16.4 meV/Å
point 13
DAV:  10    -0.274538506774E+03   -0.65923E-06   -0.78078E-07  2775   0.149E-02
   1 F= -.27453851E+03 E0= -.27453851E+03  d E =-.108252E-31  mag=     0.0000
  in kB     -13.82138    -2.19830    -2.25011    -0.03886     0.06444    -0.11791
  largest force 14.1 meV/Å
```

The last point's cell, positions and forces are:

```
  volume of cell :      626.92
      direct lattice vectors                 reciprocal lattice vectors
     7.736513956  0.050808469  0.158128351     0.128496361  0.025095941  0.029160027
    -1.263343772  6.537723129 -0.059507312    -0.001663631  0.152930568  0.032255683
    -2.288246791 -2.628838544 12.345823801    -0.001653832  0.000415696  0.080781035

 POSITION                                       TOTAL-FORCE (eV/Angst)
 -----------------------------------------------------------------------------------
      3.49775      5.00498      2.49247        -0.005191      0.012458     -0.003993
      0.68717     -1.04529      9.95198         0.005191     -0.012458      0.003993
      5.69414      1.90734      4.50720        -0.001815      0.002506      0.011603
     -1.50922      2.05235      7.93724         0.001815     -0.002506     -0.011603
      2.73473      2.60772     10.85071        -0.009326     -0.001916      0.001628
      1.45020      1.35197      1.59374         0.009326      0.001916     -0.001628
     -2.69496      2.83675     10.22064         0.009803      0.000212     -0.002225
      2.92869     -1.84409     11.08005         0.002747     -0.001225      0.000261
      6.87989      1.12294      2.22381        -0.009803     -0.000212      0.002225
      1.25623      5.80378      1.36440        -0.002747      0.001225     -0.000261
      4.96830      4.10348      0.56686         0.000365      0.001202     -0.001848
     -0.78338     -0.14379     11.87759        -0.000365     -0.001202      0.001848
     -1.32038      4.31966      3.93679        -0.000416      0.001794      0.002953
     -0.01901      1.03257      5.83480        -0.007195     -0.000061     -0.000278
      4.20393      2.92712      6.60964         0.007195      0.000061      0.000278
     -0.29306      4.39343      7.53138        -0.004731      0.002434     -0.002152
      4.47799     -0.43374      4.91307         0.004731     -0.002434      0.002152
      2.57434      2.61759      3.25373        -0.004356     -0.004081     -0.003696
      5.50530     -0.35997      8.50766         0.000416     -0.001794     -0.002953
      1.61058      1.34210      9.19071         0.004356      0.004081      0.003696
     -1.14412     -1.31442      6.17291        -0.000000      0.000000     -0.000000
 -----------------------------------------------------------------------------------
    total drift:                                0.000000     -0.000000     -0.000000
```

The levels, in eV, are:

```
on the mesh  k = 0.0000 0.0000 0.0000  spin 1  highest filled -1.0141  lowest empty 1.2799
```

The gap is 1.2799 − (-1.0141) = 2.2940 eV.

The table follows the longest of each kind of bond that the unstrained crystal has, which are the contacts within 1.2 times an atom's nearest distance and under 1 Å longer than the sum of the covalent radii, or else under 1.1 times that sum, counting only a cation's distances to anions. Together, the steps are:

| strain (%) | stress (GPa) | energy (meV/atom) | volume (Å³/atom) | space group | gap on the mesh (eV) | cell's moment (μB) | largest atom's moment (μB) | longest Fe–Br (Å) | longest Li–Br (Å) | longest Sn–Br (Å) |
| --- | --- | --- | --- | --- | --- | --- | --- | --- | --- | --- |
| 0.00 | -0.007 | 0.00 | 27.119 | P-1 | 2.198 | 0.00 | 3.92 | 2.389 | 2.859 | 2.630 |
| 3.00 | 0.584 | 1.55 | 27.599 | P-1 | 2.242 | 0.00 | 3.93 | 2.394 | 2.868 | 2.633 |
| 6.09 | 1.030 | 5.78 | 28.077 | P-1 | 2.258 | 0.00 | 3.93 | 2.398 | 2.895 | 2.640 |
| 9.27 | 1.345 | 12.07 | 28.612 | P-1 | 2.257 | 0.00 | 3.93 | 2.401 | 2.987 | 2.647 |
| 12.55 | 1.526 | 19.85 | 29.158 | P-1 | 2.255 | 0.00 | 3.94 | 2.401 | 3.115 | 2.654 |
| 15.93 | 1.152 | 27.72 | 29.853 | P-1 | 2.294 | 0.00 | 3.94 | 2.371 | 3.436 | 2.678 |

In the relaxed steps the other five stresses stay within 0.020 GPa of the unstrained cell's. The first step's rise in stress over its strain is 19.7 GPa, where the elastic tensor, calculated separately, gives 22.9 for a very small one. The work of a step is the mean of stress times volume at its two ends, times its logarithmic strain, summed over the components. Up to step 4 that comes to 19.5 meV per atom, against a rise in energy of 19.8.

The highest stress is 1.53 GPa, at step 4, so the peak lies at a strain between 9.3 and 15.9%. If the curve bends downwards, no step rises by more than the one before it, so the peak is at most 2 × 1.526 − 1.345 = 1.71 GPa. The strength is then 1.53 to 1.71 GPa. At step 5 the bond that has stretched most in proportion, which need not be the longest, is Li–Br, from 2.70 Å at rest to 3.41.

### The shear on (0 0 −1) along [1 0 0]

In Cartesian axes the plane's normal is (0.00, 0.00, -1.00), and the side that it faces slides along (1.00, 0.00, 0.00). Each step adds a strain of 4% to the last cell. At step 8 the stress fell when the relaxation started from the guess, so that run is set aside, and from that step on the listings are of runs without one.

Step 1:

```
point 1
DAV:  19    -0.275093223745E+03    0.39840E-06   -0.28425E-06  4725   0.221E-02
   1 F= -.27509322E+03 E0= -.27509322E+03  d E =-.120095E-47  mag=    -0.0000
  in kB      -2.30908    -2.44651    -2.23750     0.12558     0.25997     3.31717
  largest force 35.4 meV/Å
point 2
DAV:  10    -0.275094280132E+03    0.70296E-06   -0.14633E-06  3450   0.175E-02
   1 F= -.27509428E+03 E0= -.27509428E+03  d E =-.179878E-44  mag=    -0.0000
  in kB      -2.37789    -2.30318    -2.47220    -0.02033    -0.04008     3.68077
  largest force 19.5 meV/Å
point 3
DAV:   8    -0.275094241794E+03    0.22742E-06   -0.30930E-07  2985   0.933E-03
   1 F= -.27509424E+03 E0= -.27509424E+03  d E =-.592790E-42  mag=    -0.0000
  in kB      -2.54557    -2.49421    -2.51893     0.00554     0.00827     3.63528
  largest force 21.1 meV/Å
point 4
DAV:   8    -0.275094197398E+03   -0.51583E-06   -0.47783E-07  2820   0.130E-02
   1 F= -.27509420E+03 E0= -.27509420E+03  d E =-.552849E-42  mag=    -0.0000
  in kB      -2.46385    -2.42171    -2.37121     0.05577     0.09310     3.52536
  largest force 13.1 meV/Å
point 5
DAV:   8    -0.275094437018E+03   -0.35159E-06   -0.52851E-07  2820   0.110E-02
   1 F= -.27509444E+03 E0= -.27509444E+03  d E =-.115511E-42  mag=     0.0000
  in kB      -2.40576    -2.37037    -2.39573     0.03048     0.00935     3.61717
  largest force 8.9 meV/Å
```

The last point's cell, positions and forces are:

```
  volume of cell :      571.50
      direct lattice vectors                 reciprocal lattice vectors
     6.651699533  0.009852642  0.001369717     0.150292946  0.025027797  0.036423015
    -1.108945151  6.639603272  0.013507751    -0.000229084  0.150512472  0.029823988
    -2.706438134 -2.566415120 12.931117110    -0.000015680 -0.000159875  0.077297827

 POSITION                                       TOTAL-FORCE (eV/Angst)
 -----------------------------------------------------------------------------------
      3.31825      5.27515      2.66855        -0.003094     -0.003631      0.003267
     -0.48193     -1.19211     10.27744         0.003094      0.003631     -0.003267
      4.34949      1.96285      4.64015        -0.001310      0.006040      0.006450
     -1.51317      2.12019      8.30585         0.001310     -0.006040     -0.006450
      1.73502      2.72341     11.33505         0.000166      0.002335      0.000761
      1.10130      1.35963      1.61094        -0.000166     -0.002335     -0.000761
     -2.63905      2.99279     10.67002        -0.000596      0.000546     -0.000060
      1.81979     -1.82828     11.48816         0.000102     -0.000650      0.000530
      5.47536      1.09025      2.27597         0.000596     -0.000546      0.000060
      1.01653      5.91132      1.45783        -0.000102      0.000650     -0.000530
      4.40759      4.19365      0.46797        -0.000121      0.000526      0.000713
     -1.57128     -0.11061     12.47802         0.000121     -0.000526     -0.000713
     -1.31339      4.42986      4.29210         0.000760     -0.000282     -0.000418
     -0.23633      1.07131      6.09541         0.000171     -0.000304      0.000191
      3.07265      3.01173      6.85059        -0.000171      0.000304     -0.000191
     -0.42652      4.56957      7.91823        -0.000457     -0.000255      0.000480
      3.26284     -0.48653      5.02777         0.000457      0.000255     -0.000480
      2.10567      2.73969      3.25528         0.000622      0.000163     -0.000197
      4.14971     -0.34682      8.65390        -0.000760      0.000282      0.000418
      0.73065      1.34335      9.69071        -0.000622     -0.000163      0.000197
     -1.35322     -1.28321      6.46556         0.000000      0.000000     -0.000000
 -----------------------------------------------------------------------------------
    total drift:                               -0.000000     -0.000000      0.000000
```

The levels, in eV, are:

```
on the mesh  k = 0.0000 0.0000 0.0000  spin 1  highest filled -0.3277  lowest empty 1.8933
on the mesh  k = 0.3333 0.0000 0.0000  spin 1  highest filled -0.4238  lowest empty 1.8823
```

The gap is 1.8823 − (-0.3277) = 2.2100 eV.

Step 2:

```
point 1
DAV:  21    -0.275021894661E+03    0.65355E-06   -0.33860E-06  4305   0.179E-02
   1 F= -.27502189E+03 E0= -.27502189E+03  d E =-.160129E-44  mag=    -0.0000
  in kB      -2.28588    -2.39553    -2.10141    -0.04553     0.10581     6.22553
  largest force 28.2 meV/Å
point 2
DAV:  11    -0.275021990068E+03    0.10364E-05   -0.51892E-07  2640   0.143E-02
   1 F= -.27502199E+03 E0= -.27502199E+03  d E =-.173591E-33  mag=     0.0000
  in kB      -2.40358    -2.31590    -2.36902     0.03179     0.03462     6.34620
  largest force 27.0 meV/Å
point 3
DAV:   8    -0.275022542685E+03    0.83534E-06   -0.35169E-07  2940   0.658E-03
   1 F= -.27502254E+03 E0= -.27502254E+03  d E =-.191156E-34  mag=     0.0000
  in kB      -2.51922    -2.44453    -2.48816     0.03494     0.00922     6.35106
  largest force 12.2 meV/Å
point 4
DAV:   9    -0.275022633934E+03   -0.50526E-06   -0.44008E-07  2760   0.123E-02
   1 F= -.27502263E+03 E0= -.27502263E+03  d E =-.391523E-34  mag=    -0.0000
  in kB      -2.40987    -2.41146    -2.38146     0.01812     0.03224     6.32497
  largest force 11.0 meV/Å
point 5
DAV:   7    -0.275022696194E+03   -0.15459E-06   -0.98941E-07  3285   0.164E-02
   1 F= -.27502270E+03 E0= -.27502270E+03  d E =-.300220E-34  mag=    -0.0000
  in kB      -2.43980    -2.44245    -2.43297     0.01989     0.04392     6.33511
  largest force 2.7 meV/Å
```

The last point's cell, positions and forces are:

```
  volume of cell :      574.64
      direct lattice vectors                 reciprocal lattice vectors
     6.626752086  0.035834066  0.001398273     0.150762928  0.024348305  0.042163408
    -1.079291886  6.655457136  0.015845645    -0.000817633  0.150049620  0.029580327
    -3.221661779 -2.582497144 13.010964138    -0.000015207 -0.000185357  0.076817699

 POSITION                                       TOTAL-FORCE (eV/Angst)
 -----------------------------------------------------------------------------------
      3.27916      5.31190      2.65354         0.000546     -0.000490      0.000979
     -0.95336     -1.20310     10.37466        -0.000546      0.000490     -0.000979
      4.17463      1.99239      4.67032        -0.002316     -0.001331     -0.000575
     -1.84883      2.11641      8.35788         0.002316      0.001331      0.000575
      1.28931      2.73042     11.43304         0.000460      0.000771      0.000059
      1.03649      1.37838      1.59517        -0.000460     -0.000771     -0.000059
     -3.07460      2.99331     10.72792        -0.001210      0.000520      0.000115
      1.33534     -1.84204     11.58882         0.000498     -0.000316      0.000245
      5.40040      1.11549      2.30029         0.001210     -0.000520     -0.000115
      0.99046      5.95084      1.43939        -0.000498      0.000316     -0.000245
      4.41774      4.22065      0.48814        -0.000043      0.000248     -0.000522
     -2.09194     -0.11185     12.54006         0.000043     -0.000248      0.000522
     -1.44211      4.43196      4.38058         0.000284     -0.000272     -0.000043
     -0.46360      1.05791      6.18562        -0.000095     -0.000293      0.000010
      2.78940      3.05088      6.84259         0.000095      0.000293     -0.000010
     -0.73402      4.56137      8.04275        -0.000347     -0.000270     -0.000187
      3.05982     -0.45257      4.98546         0.000347      0.000270      0.000187
      2.01180      2.78623      3.23133         0.000328     -0.000105      0.000001
      3.76791     -0.32317      8.64763        -0.000284      0.000272      0.000043
      0.31400      1.32256      9.79688        -0.000328      0.000105     -0.000001
     -1.61083     -1.29125      6.50548        -0.000000     -0.000000     -0.000000
 -----------------------------------------------------------------------------------
    total drift:                                0.000000      0.000000     -0.000000
```

The levels, in eV, are:

```
on the mesh  k = 0.0000 0.0000 0.0000  spin 1  highest filled -0.3701  lowest empty 1.8464
on the mesh  k = -0.3333 0.3333 0.5000  spin 1  highest filled -0.5540  lowest empty 1.8413
```

The gap is 1.8413 − (-0.3701) = 2.2114 eV.

Step 3:

```
point 1
DAV:  21    -0.274916704478E+03    0.41543E-06   -0.46739E-06  4605   0.191E-02
   1 F= -.27491670E+03 E0= -.27491670E+03  d E =-.100011E-33  mag=     0.0000
  in kB      -2.31690    -2.42945    -2.20031     0.12439    -0.25431     7.81207
  largest force 28.9 meV/Å
point 2
DAV:  11    -0.274918997260E+03   -0.39206E-06   -0.40510E-07  2820   0.134E-02
   1 F= -.27491900E+03 E0= -.27491900E+03  d E =-.752730E-30  mag=     0.0000
  in kB      -2.42446    -2.32066    -2.30044    -0.00570     0.00262     7.78362
  largest force 16.2 meV/Å
point 3
DAV:   7    -0.274919194874E+03    0.21733E-06   -0.63813E-06  5460   0.292E-02
   1 F= -.27491919E+03 E0= -.27491919E+03  d E =-.705568E-29  mag=    -0.0000
  in kB      -2.66380    -2.57356    -2.64229     0.05397     0.03815     7.75786
  largest force 15.2 meV/Å
point 4
DAV:  10    -0.274918519351E+03   -0.84510E-06   -0.66967E-07  2805   0.142E-02
   1 F= -.27491852E+03 E0= -.27491852E+03  d E =-.296250E-28  mag=     0.0000
  in kB      -2.33090    -2.28002    -2.34251    -0.03144     0.09729     7.75026
  largest force 17.9 meV/Å
point 5
DAV:   9    -0.274919615662E+03    0.65648E-06   -0.85312E-07  2940   0.154E-02
   1 F= -.27491962E+03 E0= -.27491962E+03  d E =-.135598E-27  mag=     0.0000
  in kB      -2.37032    -2.32300    -2.41468     0.00791     0.03069     7.84084
  largest force 14.3 meV/Å
point 6
DAV:  12    -0.274915332269E+03    0.62462E-06   -0.48366E-07  2835   0.133E-02
   1 F= -.27491533E+03 E0= -.27491533E+03  d E =-.277323E-27  mag=    -0.0000
  in kB      -2.47728    -2.57773    -2.13879     0.06110    -0.05885     7.94017
  largest force 59.7 meV/Å
point 7
DAV:  11    -0.274919590102E+03   -0.72918E-06   -0.78004E-07  2805   0.151E-02
   1 F= -.27491959E+03 E0= -.27491959E+03  d E =-.277155E-26  mag=    -0.0000
  in kB      -2.40105    -2.35421    -2.39630     0.01558    -0.00814     7.84933
  largest force 16.7 meV/Å
point 8
DAV:   8    -0.274919658448E+03   -0.49438E-06   -0.45987E-07  2745   0.120E-02
   1 F= -.27491966E+03 E0= -.27491966E+03  d E =-.673540E-26  mag=     0.0000
  in kB      -2.43784    -2.40599    -2.39224     0.03301     0.02800     7.88979
  largest force 17.2 meV/Å
point 9
DAV:   6    -0.274919714597E+03   -0.56442E-06   -0.10184E-05  6435   0.456E-02
   1 F= -.27491971E+03 E0= -.27491971E+03  d E =-.434784E-26  mag=     0.0000
  in kB      -2.45933    -2.43574    -2.31247     0.01033     0.00953     7.84743
  largest force 12.1 meV/Å
```

The last point's cell, positions and forces are:

```
  volume of cell :      578.38
      direct lattice vectors                 reciprocal lattice vectors
     6.590118603  0.084968687  0.001330659     0.151434118  0.023155606  0.047871002
    -1.024576037  6.680393823  0.009759542    -0.001931605  0.149352459  0.029476616
    -3.740419613 -2.635217624 13.107041375    -0.000013936 -0.000113559  0.076268060

 POSITION                                       TOTAL-FORCE (eV/Angst)
 -----------------------------------------------------------------------------------
      3.26533      5.39272      2.66068        -0.001041      0.011583     -0.003182
     -1.44021     -1.26257     10.45745         0.001041     -0.011583      0.003182
      3.99806      2.04735      4.70569         0.002951     -0.009953     -0.003129
     -2.17294      2.08279      8.41244        -0.002951      0.009953      0.003129
      0.83490      2.71533     11.55485        -0.000317      0.000984     -0.000611
      0.99023      1.41482      1.56328         0.000317     -0.000984      0.000611
     -3.52101      2.96945     10.77781         0.000493     -0.000720      0.000309
      0.81083     -1.89082     11.72806         0.000329     -0.000503     -0.000388
      5.34613      1.16070      2.34032        -0.000493      0.000720     -0.000309
      1.01430      6.02097      1.39007        -0.000329      0.000503      0.000388
      4.44543      4.27435      0.52231         0.000168     -0.000073      0.000189
     -2.62030     -0.14421     12.59583        -0.000168      0.000073     -0.000189
     -1.53911      4.42370      4.48509        -0.002023      0.000284     -0.001521
     -0.68451      1.02164      6.29840        -0.000568      0.000027     -0.000693
      2.50963      3.10850      6.81974         0.000568     -0.000027      0.000693
     -1.03912      4.52907      8.18260         0.002401     -0.000882     -0.002732
      2.86424     -0.39893      4.93553        -0.002401      0.000882      0.002732
      1.94527      2.85939      3.17911        -0.001199      0.000240     -0.000678
      3.36423     -0.29355      8.63304         0.002023     -0.000284      0.001521
     -0.12015      1.27075      9.93902         0.001199     -0.000240      0.000678
     -1.87021     -1.31761      6.55352         0.000000      0.000000      0.000000
 -----------------------------------------------------------------------------------
    total drift:                                0.000000      0.000000     -0.000000
```

The levels, in eV, are:

```
on the mesh  k = 0.0000 0.0000 0.0000  spin 1  highest filled -0.4125  lowest empty 1.7953
on the mesh  k = -0.3333 0.3333 0.5000  spin 1  highest filled -0.5895  lowest empty 1.7903
```

The gap is 1.7903 − (-0.4125) = 2.2028 eV.

Step 4:

```
point 1
DAV:  21    -0.274800462453E+03   -0.96719E-07   -0.87472E-06  5880   0.235E-02
   1 F= -.27480046E+03 E0= -.27480046E+03  d E =-.277430E-46  mag=     0.0000
  in kB      -2.28148    -2.30574    -2.11449    -0.04354    -0.01468     7.41928
  largest force 27.2 meV/Å
point 2
DAV:  11    -0.274803466716E+03   -0.49280E-06   -0.12050E-06  3285   0.143E-02
   1 F= -.27480347E+03 E0= -.27480347E+03  d E =-.235457E-44  mag=    -0.0000
  in kB      -2.41324    -2.36712    -2.45074     0.06293     0.00073     8.12570
  largest force 15.3 meV/Å
point 3
DAV:   8    -0.274804051822E+03   -0.53620E-07   -0.43341E-07  2940   0.103E-02
   1 F= -.27480405E+03 E0= -.27480405E+03  d E =-.159087E-39  mag=    -0.0000
  in kB      -2.38654    -2.32932    -2.45221     0.04214     0.02564     8.09823
  largest force 11.5 meV/Å
point 4
DAV:   8    -0.274803817342E+03   -0.13199E-06   -0.15511E-06  3615   0.160E-02
   1 F= -.27480382E+03 E0= -.27480382E+03  d E =-.509417E-37  mag=    -0.0000
  in kB      -2.43739    -2.40571    -2.30102    -0.01329     0.03623     7.96721
  largest force 21.5 meV/Å
point 5
DAV:   7    -0.274804114787E+03   -0.17586E-06   -0.90963E-06  6405   0.331E-02
   1 F= -.27480411E+03 E0= -.27480411E+03  d E =-.135752E-35  mag=    -0.0000
  in kB      -2.43291    -2.38620    -2.37440     0.01113     0.00140     8.08735
  largest force 6.1 meV/Å
```

The last point's cell, positions and forces are:

```
  volume of cell :      581.50
      direct lattice vectors                 reciprocal lattice vectors
     6.545828102  0.144206586  0.001233954     0.152278705  0.021799877  0.053557680
    -0.958213042  6.702149065 -0.003558469    -0.003282612  0.148752202  0.029471003
    -4.259091619 -2.711877687 13.213558803    -0.000015105  0.000038024  0.075682774

 POSITION                                       TOTAL-FORCE (eV/Angst)
 -----------------------------------------------------------------------------------
      3.28141      5.46497      2.65588        -0.004965      0.002757      0.002170
     -1.95289     -1.33050     10.55535         0.004965     -0.002757     -0.002170
      3.85866      2.09383      4.74455         0.002159     -0.000945      0.000183
     -2.53014      2.04065      8.46668        -0.002159      0.000945     -0.000183
      0.36478      2.68111     11.68441        -0.001218     -0.001348      0.001849
      0.96374      1.45336      1.52682         0.001218      0.001348     -0.001849
     -3.98962      2.93031     10.81160        -0.001023      0.001070     -0.000824
      0.25477     -1.95957     11.89407         0.000398      0.000045     -0.000612
      5.31814      1.20417      2.39963         0.001023     -0.001070      0.000824
      1.07376      6.09405      1.31717        -0.000398     -0.000045      0.000612
      4.48900      4.33190      0.55699        -0.000358      0.000035     -0.000498
     -3.16048     -0.19742     12.65425         0.000358     -0.000035      0.000498
     -1.61373      4.40208      4.60372         0.001026     -0.000776      0.000785
     -0.90006      0.96892      6.43772         0.000432     -0.000405     -0.000212
      2.22858      3.16556      6.77352        -0.000432      0.000405      0.000212
     -1.35568      4.47260      8.33136        -0.001050      0.000384      0.000751
      2.68420     -0.33813      4.87988         0.001050     -0.000384     -0.000751
      1.91841      2.93511      3.10763         0.000370     -0.000000      0.000798
      2.94225     -0.26760      8.60751        -0.001026      0.000776     -0.000785
     -0.58989      1.19937     10.10360        -0.000370      0.000000     -0.000798
     -2.12955     -1.35594      6.60678        -0.000000      0.000000     -0.000000
 -----------------------------------------------------------------------------------
    total drift:                               -0.000000      0.000000      0.000000
```

The levels, in eV, are:

```
on the mesh  k = 0.0000 0.0000 0.0000  spin 1  highest filled -0.4445  lowest empty 1.7481
on the mesh  k = -0.3333 0.3333 0.0000  spin 1  highest filled -0.5840  lowest empty 1.7399
```

The gap is 1.7399 − (-0.4445) = 2.1844 eV.

Step 5:

```
point 1
DAV:  21    -0.274685302286E+03    0.40556E-06   -0.99786E-06  6060   0.222E-02
   1 F= -.27468530E+03 E0= -.27468530E+03  d E =-.252298E-30  mag=    -0.0000
  in kB      -2.59390    -2.14091    -2.13285     0.12486     0.11667     8.14680
  largest force 19.7 meV/Å
point 2
DAV:  11    -0.274686631918E+03   -0.13125E-06   -0.17468E-06  4260   0.117E-02
   1 F= -.27468663E+03 E0= -.27468663E+03  d E =-.187991E-27  mag=     0.0000
  in kB      -2.48003    -2.33935    -2.44446     0.00884    -0.00525     8.18340
  largest force 19.1 meV/Å
point 3
DAV:  10    -0.274686785323E+03   -0.78408E-07   -0.50449E-06  3870   0.307E-02
   1 F= -.27468679E+03 E0= -.27468679E+03  d E =-.180525E-28  mag=    -0.0000
  in kB      -2.36527    -2.42547    -2.57560    -0.00382    -0.00720     8.23583
  largest force 14.4 meV/Å
point 4
DAV:  10    -0.274686983509E+03   -0.29273E-06   -0.23057E-06  3165   0.236E-02
   1 F= -.27468698E+03 E0= -.27468698E+03  d E =-.220575E-28  mag=     0.0000
  in kB      -2.38059    -2.34915    -2.37146     0.01154     0.04011     8.18553
  largest force 12.7 meV/Å
point 5
DAV:  11    -0.274687119352E+03    0.79041E-07   -0.71528E-07  2775   0.183E-02
   1 F= -.27468712E+03 E0= -.27468712E+03  d E =-.276409E-29  mag=    -0.0000
  in kB      -2.40254    -2.30646    -2.24954     0.03868     0.04317     8.18908
  largest force 9.8 meV/Å
point 6
DAV:   7    -0.274687190874E+03    0.77178E-07   -0.70998E-06  5940   0.244E-02
   1 F= -.27468719E+03 E0= -.27468719E+03  d E =-.418137E-28  mag=    -0.0000
  in kB      -2.57914    -2.52311    -2.48268     0.04053     0.03007     8.18128
  largest force 11.2 meV/Å
point 7
DAV:   9    -0.274687230995E+03   -0.35105E-06   -0.38924E-07  2850   0.118E-02
   1 F= -.27468723E+03 E0= -.27468723E+03  d E =-.131760E-28  mag=     0.0000
  in kB      -2.31141    -2.29741    -2.34783     0.00323     0.02586     8.12564
  largest force 6.4 meV/Å
```

The last point's cell, positions and forces are:

```
  volume of cell :      582.28
      direct lattice vectors                 reciprocal lattice vectors
     6.493135364  0.197159273  0.001084592     0.153374379  0.020567263  0.059348440
    -0.896643660  6.722315533 -0.012426038    -0.004505244  0.148211640  0.029374507
    -4.769989967 -2.779013854 13.290171609    -0.000016729  0.000136896  0.075266194

 POSITION                                       TOTAL-FORCE (eV/Angst)
 -----------------------------------------------------------------------------------
      3.27059      5.53524      2.66386        -0.001833     -0.005414      0.002899
     -2.44408     -1.39478     10.61497         0.001833      0.005414     -0.002899
      3.66371      2.14131      4.78894         0.002925     -0.004969      0.001722
     -2.83721      1.99915      8.48989        -0.002925      0.004969     -0.001722
     -0.09257      2.65118     11.79295         0.001510      0.000752      0.000371
      0.91907      1.48928      1.48588        -0.001510     -0.000752     -0.000371
     -4.44522      2.90016     10.82089         0.002432      0.001261     -0.000936
     -0.28772     -2.02364     12.02720        -0.000701     -0.000738     -0.001224
      5.27172      1.24030      2.45794        -0.002432     -0.001261      0.000936
      1.11423      6.16410      1.25163         0.000701      0.000738      0.001224
      4.51779      4.38711      0.60146        -0.001018      0.001192      0.000708
     -3.69129     -0.24665     12.67737         0.001018     -0.001192     -0.000708
     -1.70906      4.38088      4.71247         0.000630      0.000650     -0.000546
     -1.12492      0.92498      6.54867         0.000455      0.001112     -0.001469
      1.95142      3.21548      6.73016        -0.000455     -0.001112      0.001469
     -1.66097      4.43018      8.45050        -0.000173     -0.000265      0.001060
      2.48748     -0.28972      4.82833         0.000173      0.000265     -0.001060
      1.87172      3.00610      3.03605        -0.000540      0.000219      0.002124
      2.53556     -0.24042      8.56636        -0.000630     -0.000650      0.000546
     -1.04522      1.13436     10.24278         0.000540     -0.000219     -0.002124
     -2.38499     -1.38951      6.64509        -0.000000     -0.000000      0.000000
 -----------------------------------------------------------------------------------
    total drift:                                0.000000     -0.000000     -0.000000
```

The levels, in eV, are:

```
on the mesh  k = 0.0000 0.0000 0.0000  spin 1  highest filled -0.4278  lowest empty 1.7312
on the mesh  k = -0.3333 0.3333 0.0000  spin 1  highest filled -0.5511  lowest empty 1.7159
```

The gap is 1.7159 − (-0.4278) = 2.1437 eV.

Step 6:

```
point 1
DAV:  21    -0.274565961785E+03    0.18412E-06   -0.96700E-06  6000   0.199E-02
   1 F= -.27456596E+03 E0= -.27456596E+03  d E =-.451132E-30  mag=    -0.0000
  in kB      -2.09337    -2.26932    -2.10245     0.11089    -0.00321     7.71543
  largest force 16.7 meV/Å
point 2
DAV:  11    -0.274567978921E+03   -0.22490E-06   -0.13571E-06  3030   0.224E-02
   1 F= -.27456798E+03 E0= -.27456798E+03  d E =-.728188E-24  mag=     0.0000
  in kB      -2.50132    -2.28024    -2.40161     0.03650    -0.01298     8.34161
  largest force 8.4 meV/Å
point 3
DAV:  10    -0.274568084928E+03   -0.80947E-06   -0.10852E-06  3075   0.213E-02
   1 F= -.27456808E+03 E0= -.27456808E+03  d E =-.112314E-24  mag=     0.0000
  in kB      -2.53293    -2.43954    -2.45017     0.00637     0.01415     8.15577
  largest force 7.5 meV/Å
point 4
DAV:  10    -0.274568285555E+03   -0.99613E-06   -0.84163E-07  2790   0.169E-02
   1 F= -.27456829E+03 E0= -.27456829E+03  d E =-.379489E-25  mag=     0.0000
  in kB      -2.47442    -2.41634    -2.43601     0.01291     0.03043     8.21545
  largest force 10.0 meV/Å
```

The last point's cell, positions and forces are:

```
  volume of cell :      582.93
      direct lattice vectors                 reciprocal lattice vectors
     6.458398084  0.234105878  0.000999447     0.154113812  0.019676667  0.065262028
    -0.853482688  6.738368360 -0.016168018    -0.005361821  0.147794747  0.029173088
    -5.287952693 -2.824813161 13.338988715    -0.000018046  0.000177666  0.074998672

 POSITION                                       TOTAL-FORCE (eV/Angst)
 -----------------------------------------------------------------------------------
      3.24478      5.60178      2.66383         0.006039     -0.001668      0.007798
     -2.92782     -1.45412     10.65999        -0.006039      0.001668     -0.007798
      3.48058      2.18155      4.82750        -0.000123     -0.000603     -0.001191
     -3.16362      1.96611      8.49632         0.000123      0.000603      0.001191
     -0.55343      2.62365     11.87871         0.000333      0.000433      0.001922
      0.87039      1.52401      1.44511        -0.000333     -0.000433     -0.001922
     -4.92425      2.87991     10.80989         0.000238      0.000130     -0.001301
     -0.81698     -2.08008     12.12706         0.000700     -0.001059      0.000057
      5.24121      1.26775      2.51393        -0.000238     -0.000130      0.001301
      1.13394      6.22774      1.19676        -0.000700      0.001059     -0.000057
      4.54722      4.42822      0.65328         0.000785      0.000228      0.001187
     -4.23025     -0.28056     12.67054        -0.000785     -0.000228     -0.001187
     -1.83533      4.37942      4.80693        -0.001292      0.000457     -0.000681
     -1.36693      0.89824      6.64748        -0.000128     -0.000262     -0.000389
      1.68390      3.24942      6.67634         0.000128      0.000262      0.000389
     -1.98075      4.39755      8.54460         0.000515      0.000534     -0.000440
      2.29772     -0.24989      4.77922        -0.000515     -0.000534      0.000440
      1.83412      3.06433      2.96539        -0.000509     -0.000926     -0.000597
      2.15229     -0.23176      8.51689         0.001292     -0.000457      0.000681
     -1.51715      1.08333     10.35843         0.000509      0.000926      0.000597
     -2.64398     -1.41241      6.66949         0.000000     -0.000000      0.000000
 -----------------------------------------------------------------------------------
    total drift:                                0.000000      0.000000     -0.000000
```

The levels, in eV, are:

```
on the mesh  k = 0.0000 0.0000 0.0000  spin 1  highest filled -0.4194  lowest empty 1.7111
on the mesh  k = -0.3333 0.3333 0.0000  spin 1  highest filled -0.5155  lowest empty 1.6915
```

The gap is 1.6915 − (-0.4194) = 2.1109 eV.

Step 7:

```
point 1
DAV:  21    -0.274446794767E+03    0.16129E-06   -0.10007E-05  5715   0.186E-02
   1 F= -.27444679E+03 E0= -.27444679E+03  d E =-.743593E-35  mag=     0.0000
  in kB      -2.20160    -2.39167    -2.25307     0.13750     0.10512     8.74177
  largest force 20.4 meV/Å
point 2
DAV:  11    -0.274448039157E+03    0.66411E-08   -0.12032E-06  3630   0.199E-02
   1 F= -.27444804E+03 E0= -.27444804E+03  d E =-.956221E-27  mag=    -0.0000
  in kB      -2.45583    -2.15480    -2.26736     0.10836     0.00392     8.25171
  largest force 22.6 meV/Å
point 3
DAV:  10    -0.274448759457E+03   -0.51854E-06   -0.55648E-07  2985   0.149E-02
   1 F= -.27444876E+03 E0= -.27444876E+03  d E =-.172893E-25  mag=     0.0000
  in kB      -2.58247    -2.47172    -2.54567     0.02629     0.06148     8.39887
  largest force 18.9 meV/Å
point 4
DAV:  11    -0.274448906707E+03    0.29521E-06   -0.93956E-07  2910   0.157E-02
   1 F= -.27444891E+03 E0= -.27444891E+03  d E =-.338620E-25  mag=     0.0000
  in kB      -2.41745    -2.55019    -2.50632    -0.00768     0.03181     8.40582
  largest force 16.0 meV/Å
point 5
DAV:  11    -0.274448489521E+03    0.64934E-06   -0.95407E-07  2745   0.191E-02
   1 F= -.27444849E+03 E0= -.27444849E+03  d E =-.817312E-25  mag=    -0.0000
  in kB      -2.38889    -2.27958    -2.29971     0.01474     0.03637     8.33007
  largest force 26.9 meV/Å
point 6
DAV:  11    -0.274449470678E+03    0.28129E-06   -0.67468E-07  2850   0.164E-02
   1 F= -.27444947E+03 E0= -.27444947E+03  d E =-.725971E-25  mag=     0.0000
  in kB      -2.43690    -2.26613    -2.25997     0.05410    -0.01426     8.31436
  largest force 9.0 meV/Å
point 7
DAV:  11    -0.274449384946E+03   -0.33757E-06   -0.63952E-07  2910   0.151E-02
   1 F= -.27444938E+03 E0= -.27444938E+03  d E =-.174680E-25  mag=     0.0000
  in kB      -2.45644    -2.33727    -2.37572     0.02798     0.03576     8.31607
  largest force 15.2 meV/Å
point 8
DAV:  10    -0.274449414437E+03    0.94636E-06   -0.20599E-07  2745   0.789E-03
   1 F= -.27444941E+03 E0= -.27444941E+03  d E =-.148864E-25  mag=    -0.0000
  in kB      -2.39666    -2.35516    -2.40935     0.02522     0.06224     8.29807
  largest force 9.0 meV/Å
```

The last point's cell, positions and forces are:

```
  volume of cell :      580.88
      direct lattice vectors                 reciprocal lattice vectors
     6.408808210  0.270990624  0.001188616     0.155231622  0.018692778  0.071291562
    -0.808050575  6.752002992 -0.010922649    -0.006238194  0.147404222  0.028795766
    -5.791573929 -2.854859513 13.359234215    -0.000018912  0.000118856  0.074871791

 POSITION                                       TOTAL-FORCE (eV/Angst)
 -----------------------------------------------------------------------------------
      3.20122      5.64100      2.67216        -0.003980      0.001712      0.000109
     -3.39203     -1.47286     10.67734         0.003980     -0.001712     -0.000109
      3.21822      2.22250      4.87179         0.000572     -0.008239     -0.003506
     -3.40904      1.94564      8.47771        -0.000572      0.008239      0.003506
     -0.96290      2.60135     11.95178         0.001413     -0.003130      0.001387
      0.77208      1.56678      1.39772        -0.001413      0.003130     -0.001387
      1.06341      3.15403     10.79364         0.002712     -0.000414     -0.000466
     -1.31385     -2.13548     12.19164         0.000549     -0.002075      0.000600
     -1.25423      1.01410      2.55586        -0.002712      0.000414      0.000466
      1.12303      6.30361      1.15786        -0.000549      0.002075     -0.000600
      4.55653      4.44921      0.71483        -0.001194      0.000091      0.000906
     -4.74735     -0.28107     12.63467         0.001194     -0.000091     -0.000906
     -1.98670      4.37020      4.87817        -0.000753      0.000025     -0.001569
     -1.60763      0.88226      6.70030         0.001249     -0.000774     -0.000822
      1.41681      3.28587      6.64920        -0.001249      0.000774      0.000822
     -2.25751      4.38515      8.60439         0.000718     -0.000329     -0.000347
      2.06670     -0.21702      4.74511        -0.000718      0.000329      0.000347
      1.73484      3.12140      2.90843         0.000118     -0.000970     -0.001272
      1.79588     -0.20206      8.47133         0.000753     -0.000025      0.001569
     -1.92566      1.04674     10.44107        -0.000118      0.000970      0.001272
     -2.89579     -1.42743      6.67962        -0.000000     -0.000000      0.000000
 -----------------------------------------------------------------------------------
    total drift:                               -0.000000     -0.000000      0.000000
```

The levels, in eV, are:

```
on the mesh  k = 0.0000 0.3333 0.5000  spin 1  highest filled -0.3707  lowest empty 1.6911
on the mesh  k = 0.3333 0.3333 0.5000  spin 1  highest filled -0.4325  lowest empty 1.6871
```

The gap is 1.6871 − (-0.3707) = 2.0578 eV.

Step 8:

```
point 1
DAV:  23    -0.274269640637E+03   -0.54852E-06   -0.74765E-07  3510   0.175E-02
   1 F= -.27426964E+03 E0= -.27426964E+03  d E =-.884040E-29  mag=    -0.0000
  in kB      -4.35753    -1.13205    -1.01686     0.28509     0.61110    16.47454
  largest force 325.9 meV/Å
point 2
DAV:  13    -0.274322675777E+03    0.21550E-06   -0.26917E-06  3780   0.205E-02
   1 F= -.27432268E+03 E0= -.27432268E+03  d E =-.650299E-17  mag=    -0.0000
  in kB      -1.54599    -2.21594    -1.44092    -0.03236    -0.13916     7.12185
  largest force 65.8 meV/Å
point 3
DAV:  13    -0.274328366291E+03   -0.12142E-06   -0.18637E-06  3225   0.160E-02
   1 F= -.27432837E+03 E0= -.27432837E+03  d E =-.906866E-17  mag=    -0.0000
  in kB      -2.72223    -2.47243    -2.58629     0.08495    -0.17728     8.43670
  largest force 34.9 meV/Å
point 4
DAV:  14    -0.274332081683E+03   -0.31800E-06   -0.70544E-07  2700   0.161E-02
   1 F= -.27433208E+03 E0= -.27433208E+03  d E =-.176372E-17  mag=    -0.0000
  in kB      -3.14827    -2.66092    -2.94083     0.10985    -0.04822     9.02931
  largest force 73.4 meV/Å
point 5
DAV:  15    -0.274354368813E+03    0.46491E-06   -0.33229E-07  2925   0.119E-02
   1 F= -.27435437E+03 E0= -.27435437E+03  d E =-.115778E-23  mag=     0.0000
  in kB      -4.17492    -3.35019    -3.60659     0.00280     0.39535    10.21102
  largest force 246.8 meV/Å
point 6
DAV:  14    -0.274382099747E+03   -0.84341E-06   -0.46320E-07  2970   0.130E-02
   1 F= -.27438210E+03 E0= -.27438210E+03  d E =-.144037E-46  mag=     0.0000
  in kB      -3.74433    -3.86919    -2.94845    -0.53510     0.96205    10.50202
  largest force 468.3 meV/Å
point 7
DAV:  15    -0.274404005126E+03    0.13884E-06   -0.56196E-07  2730   0.129E-02
   1 F= -.27440401E+03 E0= -.27440401E+03  d E =-.970233E-42  mag=     0.0000
  in kB      -1.67417    -4.12216    -0.91463    -1.57972     1.58650    10.60509
  largest force 686.4 meV/Å
point 8
DAV:  15    -0.274453340327E+03    0.10074E-06   -0.11309E-06  2925   0.165E-02
   1 F= -.27445334E+03 E0= -.27445334E+03  d E =-.262008E-36  mag=    -0.0000
  in kB       0.57536    -2.60626     0.13772    -2.75094     2.10447    10.59791
  largest force 774.1 meV/Å
point 9
DAV:  14    -0.274569679788E+03    0.93358E-06   -0.15339E-06  3195   0.167E-02
   1 F= -.27456968E+03 E0= -.27456968E+03  d E =-.693196E-46  mag=    -0.0000
  in kB       1.72961    -0.38030     0.61478    -4.82204     1.81475    10.28617
  largest force 653.3 meV/Å
point 10
DAV:  14    -0.274683496185E+03   -0.78625E-06   -0.12711E-06  2790   0.207E-02
   1 F= -.27468350E+03 E0= -.27468350E+03  d E =-.676363E-70  mag=     0.0000
  in kB      -1.39753     3.49432    -1.44054    -2.93800     2.99203     8.01132
  largest force 536.7 meV/Å
point 11
DAV:  14    -0.274729253871E+03   -0.61438E-07   -0.10130E-05  5895   0.261E-02
   1 F= -.27472925E+03 E0= -.27472925E+03  d E =-.749206E-58  mag=    -0.0000
  in kB      -8.71600    -3.66028    -4.20742    -0.65849    -1.24968     0.91794
  largest force 462.1 meV/Å
point 12
DAV:  15    -0.274781905475E+03    0.67195E-06   -0.74929E-07  2745   0.173E-02
   1 F= -.27478191E+03 E0= -.27478191E+03  d E =-.179141E-38  mag=     0.0000
  in kB      -2.41807    -1.64015    -2.31146    -3.52785    -0.39405     4.83943
  largest force 339.9 meV/Å
point 13
DAV:  14    -0.274810034845E+03    0.10013E-05   -0.71875E-07  2505   0.163E-02
   1 F= -.27481003E+03 E0= -.27481003E+03  d E =-.189457E-58  mag=     0.0000
  in kB      -2.99056    -6.35266    -6.15082    -0.13878    -0.50014     5.20231
  largest force 287.1 meV/Å
point 14
DAV:  13    -0.274823340895E+03    0.38853E-06   -0.20824E-06  3570   0.171E-02
   1 F= -.27482334E+03 E0= -.27482334E+03  d E =-.251064E-14  mag=    -0.0000
  in kB      -2.18049     0.59299    -2.35467    -0.59464     2.48622     2.76672
  largest force 232.7 meV/Å
point 15
DAV:  14    -0.274842861452E+03    0.14909E-06   -0.30923E-06  4365   0.189E-02
   1 F= -.27484286E+03 E0= -.27484286E+03  d E =-.211502E-56  mag=    -0.0000
  in kB      -5.20417    -1.55576    -1.67887     0.80064    -0.57552     2.33896
  largest force 207.9 meV/Å
point 16
DAV:  12    -0.274848915660E+03   -0.51605E-06   -0.52222E-06  4800   0.249E-02
   1 F= -.27484892E+03 E0= -.27484892E+03  d E =-.147168E-59  mag=    -0.0000
  in kB      -3.65365    -4.75260    -5.19503    -0.47496    -0.52823     3.03158
  largest force 189.2 meV/Å
point 17
DAV:  13    -0.274858796563E+03   -0.42990E-06   -0.12567E-06  2565   0.172E-02
   1 F= -.27485880E+03 E0= -.27485880E+03  d E =-.377579E-63  mag=    -0.0000
  in kB      -2.13803    -3.25301    -2.76415     0.03762     0.45477     3.25430
  largest force 72.0 meV/Å
point 18
DAV:  12    -0.274856894644E+03    0.33539E-06   -0.21016E-06  3045   0.203E-02
   1 F= -.27485689E+03 E0= -.27485689E+03  d E =-.768841E-57  mag=     0.0000
  in kB      -3.41651    -0.55577    -2.30283    -0.25993     0.25498     1.95556
  largest force 85.1 meV/Å
```

The last point's cell, positions and forces are:

```
  volume of cell :      535.65
      direct lattice vectors                 reciprocal lattice vectors
     6.198161870  0.381195276 -0.006700161     0.160274633  0.018675830  0.078693051
    -0.653715727  6.489928875 -0.208795536    -0.009447829  0.154205937  0.033342466
    -6.166485133 -3.260708165 13.333166688    -0.000067411  0.002424228  0.075562620

 POSITION                                       TOTAL-FORCE (eV/Angst)
 -----------------------------------------------------------------------------------
      2.55759      5.14216      2.58235         0.011985      0.009702     -0.023910
     -3.17962     -1.53174     10.53532        -0.011985     -0.009702      0.023910
      2.84616      1.93900      4.60900         0.005846     -0.005426      0.017081
     -3.46819      1.67142      8.50867        -0.005846      0.005426     -0.017081
     -0.44056      1.94581     12.07946        -0.006748      0.073027      0.001353
     -0.18148      1.66460      1.03821         0.006748     -0.073027     -0.001353
     -5.22983      2.64388     10.38449        -0.012928      0.031817     -0.034207
     -1.43991     -2.58177     12.48355         0.080403     -0.007918      0.026696
      4.60779      0.96653      2.73318         0.012928     -0.031817      0.034207
      0.81787      6.19219      0.63413        -0.080403      0.007918     -0.026696
      4.40384      3.98028      0.70115        -0.027795      0.059841     -0.008525
     -5.02588     -0.36987     12.41652         0.027795     -0.059841      0.008525
     -2.11041      3.86689      4.63775         0.000558      0.004270     -0.007865
     -1.77125      0.62312      6.61911         0.009042      0.004837     -0.002185
      1.14921      2.98730      6.49856        -0.009042     -0.004837      0.002185
     -2.21433      3.96940      8.40825         0.026486     -0.015159     -0.004504
      1.59229     -0.35898      4.70942        -0.026486      0.015159      0.004504
      1.20385      2.85220      2.68408        -0.017481     -0.015854     -0.019263
      1.48837     -0.25648      8.47992        -0.000558     -0.004270      0.007865
     -1.82589      0.75822     10.43359         0.017481      0.015854      0.019263
     -3.08324     -1.63035      6.66658         0.000000     -0.000000     -0.000000
 -----------------------------------------------------------------------------------
    total drift:                                0.000000      0.000000     -0.000000
```

The levels, in eV, are:

```
on the mesh  k = 0.0000 0.0000 0.0000  spin 1  highest filled 0.2742  lowest empty 1.9694
on the mesh  k = 0.0000 0.0000 0.5000  spin 1  highest filled 0.2125  lowest empty 1.9682
```

The gap is 1.9682 − 0.2742 = 1.6940 eV.

The table follows the longest of each kind of bond that the unstrained crystal has, which are the contacts within 1.2 times an atom's nearest distance and under 1 Å longer than the sum of the covalent radii, or else under 1.1 times that sum, counting only a cation's distances to anions. Together, the steps are:

| strain (%) | stress (GPa) | energy (meV/atom) | volume (Å³/atom) | space group | gap on the mesh (eV) | cell's moment (μB) | largest atom's moment (μB) | longest Fe–Br (Å) | longest Li–Br (Å) | longest Sn–Br (Å) |
| --- | --- | --- | --- | --- | --- | --- | --- | --- | --- | --- |
| 0.00 | 0.002 | 0.00 | 27.119 | P-1 | 2.198 | 0.00 | 3.92 | 2.389 | 2.859 | 2.630 |
| 3.99 | 0.362 | 1.25 | 27.214 | P-1 | 2.210 | 0.00 | 3.92 | 2.389 | 2.871 | 2.638 |
| 7.98 | 0.634 | 4.67 | 27.364 | P-1 | 2.211 | 0.00 | 3.92 | 2.388 | 2.884 | 2.648 |
| 11.96 | 0.785 | 9.57 | 27.542 | P-1 | 2.203 | 0.00 | 3.92 | 2.389 | 2.903 | 2.653 |
| 15.92 | 0.809 | 15.07 | 27.690 | P-1 | 2.184 | 0.00 | 3.93 | 2.391 | 2.909 | 2.657 |
| 19.87 | 0.813 | 20.64 | 27.727 | P-1 | 2.144 | 0.00 | 3.93 | 2.392 | 2.972 | 2.658 |
| 23.87 | 0.822 | 26.30 | 27.759 | P-1 | 2.111 | 0.00 | 3.93 | 2.396 | 3.048 | 2.659 |
| 27.80 | 0.830 | 31.97 | 27.661 | P-1 | 2.058 | 0.00 | 3.93 | 2.398 | 3.160 | 2.658 |
| 30.89 | 0.196 | 12.56 | 25.507 | P-1 | 1.694 | 0.00 | 4.03 | 2.660 | 2.881 | 2.635 |

At step 8 the atoms were still moving when the relaxation stopped, with a force of 85 meV/Å, so that row is no relaxed state. In the relaxed steps the other five stresses stay within 0.010 GPa of the unstrained cell's. The first step's rise in stress over its strain is 9.0 GPa, where the elastic tensor, calculated separately, gives 9.4 for a very small one. The work of a step is the mean of stress times volume at its two ends, times its logarithmic strain, summed over the components. Up to step 7 that comes to 31.7 meV per atom, against a rise in energy of 32.0.

The stress was at its highest in the last relaxed step, and the next step did not settle, so that stress, 0.83 GPa at a strain of 27.8%, is only a lower bound on this path's strength.

### All the loads

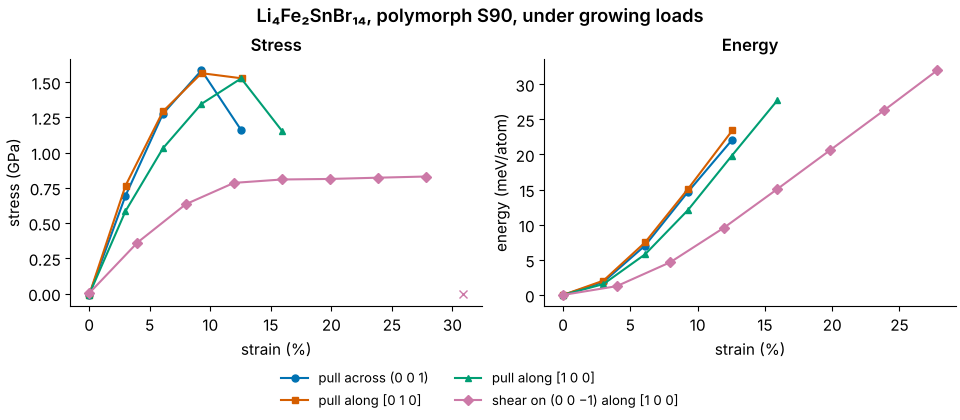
The stress (left) and the energy (right) of polymorph S90 along each load, with the other strains and the atoms relaxed at every step. A curve's peak, which lies near its highest point, is its ideal strength. A curve that ends without a peak gives only a lower bound on its strength. A cross at zero stress marks the strain of a further step, which isn't drawn since its atoms didn't settle.

In the shear on (0 0 −1) along [1 0 0], the atoms were still moving when the last step stopped, with a force of 85 meV/Å. By then the volume had changed by -7.8% in that step and one Fe–Br contact had come from 4.60 Å at rest to a bond's 2.54, so the structure may have been changing into another. These strengths are for a perfect crystal at 0 K, with its symmetry kept, and along these loads alone. The weakest direction may be another, and vibrations and flaws would lower them all. Their ranges come from the steps' size alone, and leave out the k-mesh and the functional's error.

## The polymorphs of Li4Fe2SnBr14 under pressure

Pressure favours the denser polymorph, since its free energy rises at a rate equal to its volume. All are counted from S90, which has the lowest free energy at 300 K among those calculated in DFT, though it need not have the lowest static energy. To first order, one that lies ΔF above it and differs in volume by ΔV overtakes it at P = −ΔF/ΔV, where one GPa times one Å³ is 6.2415 meV. The static energy ΔE gives a second estimate, without vibrations or the orderings' entropy.

No new runs are needed for this. A static energy is that of the polymorph's lowest state, as it was relaxed for the ranking in r²SCAN+rVV10 without a U and with spins started parallel, with no spin–orbit coupling, and a volume is the mean over its states by their shares at 300 K. The free energies are those of the polymorphs' ranking, which adds the learned potential's harmonic vibrations and the orderings' entropy to DFT's energies. A relaxation settles a volume only roughly, so a ΔV within a chosen 0.5%, here 0.135 Å³/atom, is taken to leave the crossing unresolved.

| polymorph | volume (Å³/atom) | ΔV (Å³/atom) | ΔF at 300 K (meV/atom) | static ΔE (meV/atom) | crossing at 300 K (GPa) | static crossing (GPa) |
| --- | --- | --- | --- | --- | --- | --- |
| S90 | 27.042 | 0.000 | 0.00 | 0.00 | — | — |
| S212 | 27.806 | +0.764 | +5.97 | +6.14 | none | none |
| S271 | 28.186 | +1.144 | +6.19 | +9.31 | none | none |
| F1 | 25.703 | -1.339 | +7.24 | -0.61 | 0.87 | already lower |
| F2 | 25.790 | -1.252 | +7.78 | -0.20 | 1.00 | already lower |
| F3 | 25.952 | -1.090 | +7.98 | +0.20 | 1.17 | 0.03 |
| S270 | 27.305 | +0.263 | +8.03 | +8.24 | none | none |
| S20 | 25.884 | -1.158 | +8.04 | +0.19 | 1.11 | 0.03 |
| S327 | 28.351 | +1.309 | +8.22 | +10.15 | none | none |
| S27 | 25.772 | -1.270 | +8.26 | +0.30 | 1.04 | 0.04 |
| S481 | 27.797 | +0.755 | +12.38 | +13.24 | none | none |
| S72 | 26.270 | -0.772 | +12.74 | +4.87 | 2.64 | 1.01 |
| S184 | 27.715 | +0.673 | +13.33 | +10.09 | none | none |
| S111 | 25.763 | -1.279 | +14.09 | +6.97 | 1.77 | 0.87 |
| S439 | 25.929 | -1.113 | +14.67 | +8.48 | 2.11 | 1.22 |
| S100 | 25.921 | -1.121 | +14.77 | +7.51 | 2.11 | 1.07 |
| S1226 | 30.545 | +3.503 | +34.09 | +44.08 | none | none |
| S1497 | 30.828 | +3.786 | +37.29 | +48.92 | none | none |
| S1407 | 31.224 | +4.182 | +37.74 | +47.70 | none | none |

First order neglects that two polymorphs may compress differently, so it holds only at a pressure that is small beside the bulk modulus. That of S90 is 17.3 GPa, and the order is followed to a fifth of it, 3.5 GPa. At 300 K, F1 takes over from S90 at 7.24/(1.339 × 6.2415) = 0.87 GPa. Moving their difference in volume by 0.135 either way makes that 0.79 to 0.96 GPa, and each meV per atom of error in their free energies moves it by 0.12 GPa. Allowing for a volume that is up to 0.135 Å³/atom smaller than calculated, F2 and S27 might overtake F1 below 3.5 GPa.

### Beyond first order

S90 and F1 have equations of state, so each one's static enthalpy is its energy at rest plus the integral of V over P along its fitted Birch–Murnaghan curve. Their energies were calculated again for those runs, for their main orderings, with their own k-meshes and spin orders and in r²SCAN+rVV10 with a Hubbard U of 2.2 eV on Fe's d shell (fitted to HSE06's moment), so the differences need not be those of the first table. VASP's energies of the unstrained cells, in eV, are:

```
S90, 21 atoms, spins in the lowest collinear order that fits the cell, 0 μB in the cell
   1 F= -.27512068E+03 E0= -.27512068E+03  d E =-.442178E-46  mag=    -0.0000
F1, 21 atoms, spins in the lowest collinear order that fits the cell, 10 μB in the cell
   1 F= -.27537969E+03 E0= -.27537969E+03  d E =-.451272E-85  mag=    10.0000
```

With the fits, they give:

| polymorph | energy relative to S90 (meV/atom) | volume (Å³/atom) | K (GPa) | K′ | fitted up to (GPa) |
| --- | --- | --- | --- | --- | --- |
| S90 | 0.00 | 27.119 | 17.3 ± 0.1 | 6.26 | 4.00 |
| F1 | -12.33 | 25.794 | 17.0 ± 0.3 | 7.76 | 3.99 |

In meV per atom, the integrals and the enthalpies are:

|  | 0 GPa | 0.25 GPa | 0.5 GPa | 1 GPa | 2 GPa | 3 GPa |
| --- | --- | --- | --- | --- | --- | --- |
| integral for S90 | 0.0 | 42.0 | 83.5 | 164.9 | 322.9 | 475.4 |
| integral for F1 | 0.0 | 40.0 | 79.4 | 156.9 | 307.3 | 453.0 |
| enthalpy of F1 relative to S90 | -12.3 | -14.4 | -16.4 | -20.4 | -27.9 | -34.8 |

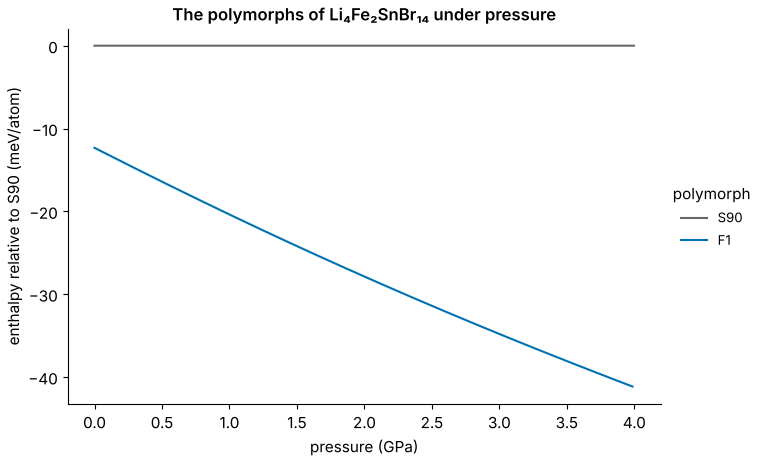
The static enthalpy of each polymorph that has an equation of state, relative to that of S90, up to the highest pressure that was fitted for both.

Without vibrations, F1 is below S90 at every pressure from 0 to 3.99 GPa. Its thermal term is its ΔF less the static difference between the two main orderings in the polymorphs' ranking, 7.24 − (-0.61) = +7.85 meV per atom, which puts it at -4.48 at 300 K and no pressure. With that term held fixed, F1 is below S90 at every pressure from 0 to 3.99 GPa. That overturns the first table's order at rest, and with it any takeover between these two that first order gave.

### How far to trust it

The thermal terms are the learned potential's and harmonic, which is poor for a polymorph with soft modes, and nothing here measures their error. The volumes are static ones at rest, so thermal expansion is left out. Only polymorphs that were calculated in DFT are compared, so a denser one that is high at rest would be missed, and so would decomposition into other compounds. A U can change the order of a magnet's polymorphs by more than these differences, and the first-order comparison has none. The spin order of S90 also differs between the first-order comparison and the runs with a U, so they don't show whether the U or the spins change which polymorph is lower.

## Vibrations at the zone centre, in DFT: polymorph S90 of Li4Fe2SnBr14

### The relaxed cell

A calculation with spin can converge on a state that isn't the lowest. With a U, here 4.03 eV on Fe, several fillings of a partly filled shell can each be self-consistent too. So a single point in r²SCAN+rVV10+U came before the relaxation, on a coarse k-mesh and with scf.lower_state_search set to standard. At that setting our DFT code can try other magnetic orders of the same cell and keep a lower one. It doesn't always try any, and no setting proves that a state is the lowest.

That run ended at an energy of -54927.4976 eV, with a net moment of 0.00 μB in its cell. It left the order that it started from, going from parallel moments on 2 Fe to opposed moments (1 Fe up, 1 Fe down). The relaxed cell has a net moment of 0.00 μB, with opposed moments (1 Fe up, 1 Fe down). The table has each atom that was given a starting moment or ended either run with at least 0.3 μB. These moments needn't add up to the cell's.

| Atom | Start (μB) | After the single point (μB) | Relaxed (μB) |
|---|---:|---:|---:|
| Fe1 | 3.81 | -3.94 | -3.96 |
| Fe2 | 3.81 | 3.94 | 3.96 |

Frequencies are curvatures of the energy at its minimum, and a low one moves a lot with a small error in the structure. So the cell and the atoms were relaxed again with the settings that give the forces: r²SCAN+rVV10 with a Hubbard U of 4.03 eV on Fe in our DFT code, with projector-augmented waves up to 500 eV and a mesh of 4×4×2 k-points through Γ. All the runs here are without spin–orbit coupling. Our DFT code's steps follow, between which the energy can also shift slightly as the basis follows the cell. The aim was forces under 0.004 eV/Å and stresses under 0.01 GPa.

| Step | Energy above the lowest (meV/atom) | Largest force component (eV/Å) | Pressure (GPa) |
| --- | --- | --- | --- |
| 1 | 0.812 | 0.2280 | 0.343 |
| 2 | 0.073 | 0.0247 | 0.040 |
| 3 | 0.014 | 0.0073 | -0.003 |
| 4 | 0.011 | 0.0078 | -0.001 |
| 5 | 0.009 | 0.0003 | 0.000 |
| 6 | 0.000 | 0.0003 | 0.000 |

The volume went from 27.042 to 27.086 Å³ per atom. The total energy at rest is -2615.5960 eV per atom, which compares only with runs of the same build and settings and the same U. The space group is P-1 and the point group -1. The gap on this mesh is 2.11 eV. The primitive cell that it returned, averaged over that symmetry, has these vectors, as rows in Å. They fix the Cartesian axes x, y and z of every tensor below:

```
 6.6725   0.0015   0.0044
-1.1207   6.6253   0.0021
-2.1910  -2.5778  12.8636
```

| Atom | Fractional coordinates in the primitive cell | Moment (μB) |
| --- | --- | --- |
| Li1 | 0.72190 0.87195 0.20694 | 0.00 |
| Li2 | 0.27810 0.12805 0.79306 | 0.00 |
| Li3 | 0.86974 0.43176 0.35928 | 0.00 |
| Li4 | 0.13026 0.56824 0.64072 | 0.00 |
| Fe1 | 0.73964 0.74735 0.87438 | -3.96 |
| Fe2 | 0.26036 0.25265 0.12562 | 3.96 |
| Br1 | 0.07046 0.77034 0.82426 | -0.10 |
| Br2 | 0.64456 0.06899 0.88742 | -0.13 |
| Br3 | 0.92954 0.22966 0.17574 | 0.10 |
| Br4 | 0.35544 0.93101 0.11258 | 0.13 |
| Br5 | 0.78136 0.64246 0.03495 | -0.13 |
| Br6 | 0.21864 0.35754 0.96505 | 0.13 |
| Br7 | 0.06587 0.79274 0.32727 | 0.00 |
| Br8 | 0.21110 0.34259 0.46758 | 0.00 |
| Br9 | 0.78890 0.65741 0.53242 | 0.00 |
| Br10 | 0.33667 0.92350 0.60615 | -0.01 |
| Br11 | 0.66333 0.07650 0.39385 | 0.01 |
| Br12 | 0.50147 0.50761 0.25405 | 0.11 |
| Br13 | 0.93413 0.20726 0.67273 | 0.00 |
| Br14 | 0.49853 0.49239 0.74595 | -0.11 |
| Sn1 | 0.00000 0.00000 0.50000 | 0.00 |

The spins are collinear and not all parallel, with 0.0 μB in the cell: opposed moments (1 Fe up, 1 Fe down), reached from a parallel start; the lowest order of the magnetic calculations needs a larger cell.

The U is the same as in the magnetic calculations, where it is calculated by linear response. A U belongs to its program's projectors, so this one is our DFT code's alone.

The tensors are averaged over the crystal's symmetry without its spins, which this order may break slightly.

### Displaced cells and force constants

Each atom that symmetry doesn't relate to an earlier one was moved by 0.015 Å, in as many directions as its site's symmetry needs, and in both senses unless symmetry turns one into the other. That takes 63 cells, where there would be 126 without symmetry. Our DFT code returned these energies in eV (at zero smearing) and forces along x, y and z in eV/Å, with the shifts in Å:

```
at rest; energy -54927.515167
Li1 0.00004 0.00033 0.00017
Li2 -0.00004 -0.00033 -0.00017
Li3 0.00002 0.00004 -0.00010
Li4 -0.00002 -0.00004 0.00010
Fe1 -0.00001 -0.00025 0.00001
Fe2 0.00001 0.00025 -0.00001
Br1 0.00010 0.00001 -0.00015
Br2 -0.00008 0.00026 0.00006
Br3 -0.00010 -0.00001 0.00015
Br4 0.00008 -0.00026 -0.00006
Br5 0.00000 -0.00014 -0.00017
Br6 0.00000 0.00014 0.00017
Br7 0.00003 0.00007 -0.00010
Br8 0.00007 -0.00001 0.00002
Br9 -0.00007 0.00001 -0.00002
Br10 0.00011 0.00001 -0.00001
Br11 -0.00011 -0.00001 0.00001
Br12 -0.00015 0.00002 0.00000
Br13 -0.00003 -0.00007 0.00010
Br14 0.00015 -0.00002 0.00000
Sn1 0.00000 0.00000 0.00000

Li1 moved by 0.01500 0.00000 0.00001; energy -54927.515044
Li1 -0.01637 0.00294 -0.00082
Li2 -0.00066 -0.00011 0.00047
Li3 -0.00192 -0.00159 -0.00010
Li4 -0.00038 -0.00030 0.00023
Fe1 0.00050 0.00186 -0.00210
Fe2 0.00827 -0.00444 0.00014
Br1 -0.00068 -0.00020 -0.00008
Br2 0.00028 -0.00040 -0.00005
Br3 -0.00298 0.00164 0.00074
Br4 0.00446 0.00317 0.00458
Br5 0.00163 -0.00369 -0.00163
Br6 -0.00007 0.00091 -0.00149
Br7 0.00689 -0.00202 -0.00115
Br8 0.00083 -0.00020 -0.00032
Br9 0.00087 0.00021 -0.00032
Br10 0.00002 0.00003 -0.00120
Br11 0.00483 -0.00169 -0.00105
Br12 0.00017 0.00052 -0.00092
Br13 0.00046 0.00000 0.00083
Br14 0.00051 0.00025 0.00039
Sn1 -0.00668 0.00310 0.00386

Li1 moved by -0.01500 0.00000 -0.00001; energy -54927.515042
Li1 0.01671 -0.00235 0.00130
Li2 0.00057 -0.00054 -0.00081
Li3 0.00195 0.00165 -0.00010
Li4 0.00034 0.00022 -0.00003
Fe1 -0.00052 -0.00235 0.00212
Fe2 -0.00830 0.00497 -0.00012
Br1 0.00088 0.00023 -0.00022
Br2 -0.00043 0.00091 0.00016
Br3 0.00284 -0.00160 -0.00046
Br4 -0.00481 -0.00354 -0.00502
Br5 -0.00166 0.00338 0.00120
Br6 0.00007 -0.00063 0.00184
Br7 -0.00651 0.00201 0.00117
Br8 -0.00069 0.00018 0.00035
Br9 -0.00100 -0.00019 0.00028
Br10 0.00020 0.00000 0.00118
Br11 -0.00505 0.00169 0.00112
Br12 -0.00049 -0.00052 0.00090
Br13 -0.00052 -0.00014 -0.00062
Br14 -0.00021 -0.00030 -0.00038
Sn1 0.00664 -0.00309 -0.00385

Li1 moved by -0.00250 0.01479 0.00000; energy -54927.515045
Li1 0.00531 -0.01600 -0.00140
Li2 0.00028 -0.00047 -0.00043
Li3 -0.00067 0.00257 0.00060
Li4 0.00011 0.00017 0.00023
Fe1 0.00039 -0.00268 0.00203
Fe2 0.00633 0.00659 0.00243
Br1 0.00085 0.00027 -0.00043
Br2 -0.00045 0.00116 0.00020
Br3 -0.00253 0.00692 -0.00011
Br4 -0.00109 -0.00195 -0.00140
Br5 -0.00285 0.00442 0.00235
Br6 -0.00039 -0.00048 0.00132
Br7 -0.00319 0.00239 0.00060
Br8 -0.00041 0.00005 -0.00022
Br9 -0.00042 0.00019 0.00013
Br10 0.00025 0.00006 0.00057
Br11 -0.00311 0.00219 0.00048
Br12 -0.00204 -0.00216 -0.00493
Br13 -0.00039 -0.00014 -0.00055
Br14 -0.00023 -0.00036 -0.00046
Sn1 0.00426 -0.00275 -0.00100

Li1 moved by 0.00250 -0.01479 0.00000; energy -54927.515037
Li1 -0.00542 0.01637 0.00184
Li2 -0.00036 -0.00019 0.00008
Li3 0.00072 -0.00249 -0.00076
Li4 -0.00015 -0.00025 -0.00003
Fe1 -0.00041 0.00220 -0.00202
Fe2 -0.00629 -0.00618 -0.00249
Br1 -0.00066 -0.00025 0.00013
Br2 0.00030 -0.00065 -0.00008
Br3 0.00256 -0.00644 0.00034
Br4 0.00118 0.00149 0.00127
Br5 0.00291 -0.00471 -0.00285
Br6 0.00038 0.00077 -0.00096
Br7 0.00333 -0.00227 -0.00075
Br8 0.00055 -0.00006 0.00026
Br9 0.00027 -0.00017 -0.00017
Br10 -0.00004 -0.00003 -0.00058
Br11 0.00288 -0.00221 -0.00041
Br12 0.00164 0.00200 0.00499
Br13 0.00033 0.00000 0.00076
Br14 0.00054 0.00032 0.00048
Sn1 -0.00427 0.00275 0.00097

Li1 moved by -0.00247 -0.00291 0.01451; energy -54927.515025
Li1 0.00118 0.00128 -0.01922
Li2 0.00063 -0.00049 0.00148
Li3 0.00082 0.00039 -0.00179
Li4 0.00051 0.00006 0.00212
Fe1 -0.00023 -0.00318 0.00799
Fe2 -0.00333 -0.00424 -0.00455
Br1 0.00191 0.00035 -0.00153
Br2 -0.00066 0.00121 -0.00052
Br3 -0.00023 -0.00237 0.00147
Br4 0.00267 0.00173 0.00244
Br5 -0.00327 0.00575 0.00108
Br6 0.00002 -0.00021 0.00084
Br7 0.00103 0.00009 0.00097
Br8 -0.00059 -0.00057 -0.00080
Br9 -0.00043 0.00045 -0.00088
Br10 -0.00022 0.00015 -0.00136
Br11 -0.00496 0.00120 0.00231
Br12 0.00161 0.00088 0.00528
Br13 -0.00044 -0.00060 -0.00242
Br14 -0.00119 -0.00109 -0.00215
Sn1 0.00515 -0.00079 0.00925

Li1 moved by 0.00247 0.00291 -0.01451; energy -54927.515023
Li1 -0.00124 -0.00051 0.01947
Li2 -0.00072 -0.00017 -0.00182
Li3 -0.00078 -0.00031 0.00158
Li4 -0.00054 -0.00014 -0.00192
Fe1 0.00022 0.00269 -0.00802
Fe2 0.00335 0.00471 0.00456
Br1 -0.00172 -0.00032 0.00123
Br2 0.00050 -0.00070 0.00063
Br3 0.00007 0.00240 -0.00115
Br4 -0.00257 -0.00222 -0.00252
Br5 0.00349 -0.00629 -0.00185
Br6 -0.00002 0.00051 -0.00052
Br7 -0.00091 0.00003 -0.00111
Br8 0.00073 0.00055 0.00084
Br9 0.00028 -0.00044 0.00085
Br10 0.00044 -0.00012 0.00136
Br11 0.00455 -0.00107 -0.00190
Br12 -0.00193 -0.00089 -0.00528
Br13 0.00037 0.00046 0.00262
Br14 0.00149 0.00105 0.00216
Sn1 -0.00509 0.00079 -0.00920

Li3 moved by 0.01500 0.00000 0.00001; energy -54927.515048
Li1 -0.00189 -0.00070 0.00047
Li2 -0.00040 -0.00026 0.00032
Li3 -0.01585 -0.00053 -0.00058
Li4 -0.00164 0.00050 0.00131
Fe1 0.00061 -0.00013 0.00019
Fe2 0.00626 0.00436 0.00268
Br1 -0.00004 0.00001 0.00005
Br2 -0.00007 0.00031 0.00006
Br3 -0.00253 -0.00082 -0.00037
Br4 0.00000 -0.00057 -0.00016
Br5 -0.00001 0.00007 -0.00035
Br6 -0.00018 0.00019 -0.00078
Br7 0.00443 0.00316 -0.00197
Br8 0.00907 0.00114 0.00199
Br9 0.00439 0.00019 -0.00279
Br10 0.00051 0.00111 -0.00101
Br11 0.00589 0.00326 0.00043
Br12 0.00091 -0.00404 -0.00182
Br13 0.00096 0.00085 -0.00002
Br14 -0.00018 -0.00025 -0.00046
Sn1 -0.01024 -0.00785 0.00280

Li3 moved by -0.01500 0.00000 -0.00001; energy -54927.515048
Li1 0.00198 0.00137 -0.00011
Li2 0.00031 -0.00040 -0.00067
Li3 0.01581 0.00068 0.00023
Li4 0.00159 -0.00058 -0.00112
Fe1 -0.00063 -0.00035 -0.00019
Fe2 -0.00629 -0.00392 -0.00272
Br1 0.00023 0.00001 -0.00035
Br2 -0.00008 0.00020 0.00006
Br3 0.00239 0.00079 0.00063
Br4 0.00016 0.00006 0.00005
Br5 0.00001 -0.00036 0.00001
Br6 0.00018 0.00010 0.00112
Br7 -0.00438 -0.00294 0.00177
Br8 -0.00848 -0.00131 -0.00165
Br9 -0.00455 -0.00012 0.00285
Br10 -0.00029 -0.00107 0.00100
Br11 -0.00611 -0.00338 -0.00040
Br12 -0.00150 0.00421 0.00164
Br13 -0.00101 -0.00099 0.00022
Br14 0.00048 0.00020 0.00046
Sn1 0.01020 0.00779 -0.00283

Li3 moved by -0.00250 0.01479 0.00000; energy -54927.514989
Li1 -0.00124 0.00276 0.00064
Li2 -0.00024 -0.00017 -0.00016
Li3 0.00205 -0.02377 -0.00015
Li4 0.00078 -0.00102 -0.00013
Fe1 -0.00026 -0.00013 -0.00006
Fe2 -0.00338 -0.00202 -0.00157
Br1 0.00012 0.00000 -0.00037
Br2 -0.00012 0.00013 -0.00007
Br3 0.00215 0.00137 0.00237
Br4 -0.00015 -0.00025 -0.00016
Br5 0.00001 -0.00031 0.00010
Br6 0.00025 0.00025 0.00024
Br7 0.00504 0.00392 -0.00443
Br8 -0.00215 -0.00009 -0.00081
Br9 -0.00126 -0.00004 0.00128
Br10 -0.00051 -0.00042 -0.00080
Br11 0.00592 0.00305 0.00048
Br12 -0.00131 0.00338 0.00079
Br13 0.00003 -0.00040 0.00119
Br14 0.00038 0.00024 0.00017
Sn1 -0.00612 0.01352 0.00144

Li3 moved by 0.00250 -0.01479 0.00000; energy -54927.514988
Li1 0.00131 -0.00211 -0.00033
Li2 0.00015 -0.00048 -0.00018
Li3 -0.00203 0.02378 -0.00017
Li4 -0.00082 0.00094 0.00032
Fe1 0.00024 -0.00036 0.00008
Fe2 0.00339 0.00252 0.00157
Br1 0.00007 0.00003 0.00006
Br2 -0.00003 0.00038 0.00018
Br3 -0.00232 -0.00138 -0.00211
Br4 0.00030 -0.00027 0.00005
Br5 0.00000 0.00002 -0.00043
Br6 -0.00026 0.00004 0.00009
Br7 -0.00473 -0.00324 0.00412
Br8 0.00236 0.00004 0.00090
Br9 0.00108 0.00010 -0.00125
Br10 0.00073 0.00044 0.00077
Br11 -0.00638 -0.00357 -0.00038
Br12 0.00096 -0.00333 -0.00083
Br13 -0.00009 0.00027 -0.00100
Br14 -0.00008 -0.00029 -0.00017
Sn1 0.00616 -0.01352 -0.00130

Li3 moved by -0.00247 -0.00291 0.01451; energy -54927.515011
Li1 0.00067 0.00072 -0.00152
Li2 0.00020 -0.00022 0.00180
Li3 0.00234 0.00480 -0.02004
Li4 0.00132 0.00002 0.00289
Fe1 -0.00030 -0.00016 0.00363
Fe2 -0.00527 -0.00009 0.00329
Br1 0.00088 0.00000 -0.00135
Br2 -0.00014 0.00011 -0.00048
Br3 0.00172 0.00228 0.00544
Br4 0.00093 -0.00169 0.00016
Br5 0.00015 0.00015 -0.00218
Br6 0.00040 0.00088 -0.00235
Br7 -0.00365 -0.00205 0.00651
Br8 0.00219 0.00162 0.00229
Br9 -0.00488 -0.00237 0.00613
Br10 -0.00060 -0.00018 -0.00004
Br11 -0.00264 -0.00202 0.00283
Br12 0.00146 -0.00058 0.00070
Br13 -0.00018 -0.00114 -0.00171
Br14 -0.00052 -0.00059 -0.00142
Sn1 0.00593 0.00051 -0.00458

Li3 moved by 0.00247 0.00291 -0.01451; energy -54927.515014
Li1 -0.00060 -0.00007 0.00188
Li2 -0.00028 -0.00043 -0.00215
Li3 -0.00236 -0.00468 0.01988
Li4 -0.00134 -0.00010 -0.00268
Fe1 0.00028 -0.00031 -0.00363
Fe2 0.00533 0.00059 -0.00330
Br1 -0.00069 0.00002 0.00105
Br2 -0.00001 0.00039 0.00060
Br3 -0.00172 -0.00250 -0.00558
Br4 -0.00079 0.00119 -0.00028
Br5 -0.00015 -0.00044 0.00185
Br6 -0.00040 -0.00059 0.00268
Br7 0.00374 0.00227 -0.00670
Br8 -0.00198 -0.00168 -0.00221
Br9 0.00451 0.00255 -0.00578
Br10 0.00082 0.00020 0.00004
Br11 0.00240 0.00192 -0.00281
Br12 -0.00181 0.00062 -0.00072
Br13 0.00011 0.00099 0.00192
Br14 0.00083 0.00054 0.00143
Sn1 -0.00590 -0.00050 0.00452

Fe1 moved by 0.01500 0.00000 0.00001; energy -54927.514000
Li1 0.00057 0.00081 0.00010
Li2 0.00829 0.00753 -0.00067
Li3 0.00064 -0.00011 -0.00033
Li4 0.00631 -0.00242 -0.00482
Fe1 -0.15678 0.01095 -0.00349
Fe2 -0.00119 0.00047 0.00129
Br1 0.09232 0.00907 -0.02114
Br2 0.02556 -0.04746 -0.00456
Br3 0.00078 -0.00002 0.00024
Br4 0.00001 -0.00018 -0.00054
Br5 0.00374 -0.00158 0.00135
Br6 0.00112 -0.00057 -0.00061
Br7 -0.00028 -0.00008 -0.00027
Br8 -0.00071 -0.00010 -0.00034
Br9 -0.00037 -0.00014 0.00184
Br10 -0.00246 -0.00149 0.00101
Br11 -0.00035 -0.00021 0.00030
Br12 0.00015 0.00030 -0.00024
Br13 -0.00098 -0.00098 0.00162
Br14 0.02062 0.02493 0.03089
Sn1 0.00302 0.00130 -0.00164

Fe1 moved by -0.01500 0.00000 -0.00001; energy -54927.514034
Li1 -0.00045 -0.00018 0.00019
Li2 -0.00827 -0.00808 0.00030
Li3 -0.00059 0.00019 0.00012
Li4 -0.00626 0.00231 0.00493
Fe1 0.15001 -0.01338 0.00723
Fe2 0.00119 0.00000 -0.00122
Br1 -0.08566 -0.00813 0.01875
Br2 -0.02562 0.04926 0.00475
Br3 -0.00094 0.00001 0.00005
Br4 0.00014 -0.00032 0.00041
Br5 -0.00374 0.00170 -0.00239
Br6 -0.00113 0.00085 0.00088
Br7 0.00034 0.00022 0.00009
Br8 0.00085 0.00008 0.00037
Br9 0.00021 0.00015 -0.00183
Br10 0.00266 0.00151 -0.00101
Br11 0.00013 0.00018 -0.00027
Br12 -0.00046 -0.00027 0.00023
Br13 0.00090 0.00084 -0.00137
Br14 -0.02031 -0.02567 -0.03178
Sn1 -0.00297 -0.00128 0.00157

Fe1 moved by -0.00250 0.01479 0.00000; energy -54927.513744
Li1 0.00204 -0.00186 -0.00287
Li2 -0.00611 0.00398 -0.00435
Li3 0.00003 0.00020 0.00007
Li4 0.00300 -0.00122 0.00097
Fe1 0.04053 -0.18681 0.00445
Fe2 0.00045 0.00074 0.00288
Br1 -0.00409 0.00577 0.00175
Br2 -0.04960 0.11373 0.01251
Br3 -0.00020 0.00070 -0.00040
Br4 0.00030 0.00074 -0.00068
Br5 -0.00327 0.03257 -0.04723
Br6 0.00023 -0.00069 -0.00157
Br7 0.00002 0.00030 0.00115
Br8 -0.00074 -0.00089 -0.00049
Br9 0.00008 0.00066 0.00020
Br10 0.00144 -0.00020 0.00073
Br11 -0.00024 0.00011 0.00022
Br12 -0.00096 -0.00101 -0.00033
Br13 -0.00106 0.00002 0.00056
Br14 0.01845 0.03289 0.03443
Sn1 -0.00029 0.00024 -0.00200

Fe1 moved by 0.00250 -0.01479 0.00000; energy -54927.513790
Li1 -0.00195 0.00248 0.00322
Li2 0.00592 -0.00462 0.00395
Li3 0.00001 -0.00012 -0.00026
Li4 -0.00306 0.00115 -0.00072
Fe1 -0.03479 0.17924 -0.00569
Fe2 -0.00040 -0.00028 -0.00284
Br1 0.00376 -0.00570 -0.00191
Br2 0.04536 -0.10575 -0.01165
Br3 0.00000 -0.00072 0.00067
Br4 -0.00014 -0.00123 0.00054
Br5 0.00314 -0.03292 0.04846
Br6 -0.00025 0.00098 0.00190
Br7 0.00004 -0.00016 -0.00135
Br8 0.00088 0.00087 0.00052
Br9 -0.00023 -0.00064 -0.00025
Br10 -0.00118 0.00023 -0.00072
Br11 0.00002 -0.00013 -0.00021
Br12 0.00064 0.00104 0.00031
Br13 0.00097 -0.00017 -0.00035
Br14 -0.01904 -0.03328 -0.03559
Sn1 0.00028 -0.00026 0.00198

Fe1 moved by -0.00247 -0.00291 0.01451; energy -54927.513799
Li1 -0.00252 0.00230 0.00882
Li2 -0.00034 -0.00029 -0.00330
Li3 0.00008 0.00000 0.00358
Li4 0.00077 -0.00044 0.00444
Fe1 0.01729 0.04060 -0.17897
Fe2 0.00138 0.00311 -0.00106
Br1 -0.04104 -0.00441 0.01499
Br2 0.00259 -0.00369 0.00457
Br3 -0.00089 -0.00121 -0.00090
Br4 0.00052 -0.00254 0.00005
Br5 0.00315 -0.05980 0.10867
Br6 -0.00061 0.00101 0.00495
Br7 0.00072 -0.00078 -0.00475
Br8 0.00004 -0.00015 -0.00192
Br9 0.00027 0.00090 -0.00238
Br10 -0.00054 -0.00012 -0.00246
Br11 -0.00063 0.00026 -0.00270
Br12 -0.00027 0.00038 -0.00174
Br13 -0.00079 -0.00071 -0.00299
Br14 0.02095 0.02618 0.04139
Sn1 -0.00012 -0.00059 0.01169

Fe1 moved by 0.00247 0.00291 -0.01451; energy -54927.513836
Li1 0.00257 -0.00163 -0.00837
Li2 0.00032 -0.00039 0.00297
Li3 -0.00004 0.00008 -0.00375
Li4 -0.00078 0.00036 -0.00420
Fe1 -0.01831 -0.03493 0.17211
Fe2 -0.00134 -0.00262 0.00102
Br1 0.04228 0.00443 -0.01502
Br2 -0.00241 0.00347 -0.00444
Br3 0.00068 0.00118 0.00119
Br4 -0.00036 0.00200 -0.00017
Br5 -0.00270 0.05524 -0.10206
Br6 0.00060 -0.00068 -0.00457
Br7 -0.00066 0.00091 0.00449
Br8 0.00011 0.00014 0.00194
Br9 -0.00043 -0.00089 0.00233
Br10 0.00075 0.00014 0.00242
Br11 0.00041 -0.00029 0.00270
Br12 -0.00002 -0.00031 0.00173
Br13 0.00071 0.00055 0.00315
Br14 -0.02150 -0.02739 -0.04186
Sn1 0.00013 0.00062 -0.01160

Br1 moved by 0.01500 0.00000 0.00001; energy -54927.514300
Li1 -0.00073 0.00095 0.00203
Li2 -0.00288 -0.00334 -0.00144
Li3 -0.00011 0.00004 0.00068
Li4 -0.00243 0.00180 0.00179
Fe1 0.08585 0.01038 -0.02467
Fe2 0.00087 0.00027 -0.00065
Br1 -0.11474 -0.01265 0.02755
Br2 0.01276 -0.00570 0.00002
Br3 -0.00067 -0.00017 -0.00011
Br4 0.00040 -0.00019 0.00116
Br5 0.00316 0.00291 -0.00834
Br6 0.00031 -0.00054 0.00220
Br7 0.00014 -0.00014 -0.00117
Br8 0.00033 0.00009 -0.00019
Br9 -0.00015 0.00012 -0.00014
Br10 0.00257 0.00315 -0.00503
Br11 0.00000 0.00011 -0.00060
Br12 0.00003 0.00033 -0.00037
Br13 0.00071 -0.00054 -0.00055
Br14 0.01429 0.00410 0.00466
Sn1 0.00028 -0.00100 0.00316

Br1 moved by -0.01500 0.00000 -0.00001; energy -54927.514267
Li1 0.00083 -0.00031 -0.00171
Li2 0.00292 0.00280 0.00109
Li3 0.00016 0.00003 -0.00090
Li4 0.00250 -0.00190 -0.00168
Fe1 -0.09213 -0.01178 0.02678
Fe2 -0.00086 0.00019 0.00066
Br1 0.12099 0.01355 -0.02987
Br2 -0.01293 0.00640 0.00016
Br3 0.00048 0.00015 0.00040
Br4 -0.00027 -0.00031 -0.00128
Br5 -0.00317 -0.00325 0.00813
Br6 -0.00033 0.00080 -0.00190
Br7 -0.00008 0.00027 0.00098
Br8 -0.00020 -0.00011 0.00023
Br9 0.00000 -0.00012 0.00017
Br10 -0.00236 -0.00307 0.00493
Br11 -0.00022 -0.00014 0.00063
Br12 -0.00033 -0.00028 0.00036
Br13 -0.00080 0.00039 0.00082
Br14 -0.01400 -0.00433 -0.00478
Sn1 -0.00020 0.00102 -0.00322

Br1 moved by -0.00250 0.01479 0.00000; energy -54927.514942
Li1 -0.00004 0.00045 0.00022
Li2 0.00217 0.00737 -0.00078
Li3 0.00004 0.00002 -0.00025
Li4 -0.00040 0.00091 0.00233
Fe1 -0.00608 0.00509 0.00259
Fe2 -0.00014 0.00095 -0.00097
Br1 0.00641 -0.02947 -0.00368
Br2 -0.00409 0.00153 0.00125
Br3 -0.00016 -0.00009 0.00024
Br4 0.00022 -0.00025 0.00022
Br5 0.00186 -0.00006 -0.00245
Br6 -0.00088 0.00573 0.00059
Br7 -0.00002 0.00006 -0.00004
Br8 0.00007 0.00009 0.00009
Br9 -0.00007 0.00006 0.00016
Br10 0.00080 0.00034 -0.00134
Br11 0.00001 -0.00013 0.00017
Br12 -0.00003 0.00003 0.00019
Br13 -0.00164 0.00578 0.00059
Br14 0.00142 0.00123 0.00107
Sn1 0.00057 0.00034 -0.00021

Br1 moved by 0.00250 -0.01479 0.00000; energy -54927.514944
Li1 0.00012 0.00021 0.00014
Li2 -0.00200 -0.00755 0.00033
Li3 0.00000 0.00005 0.00005
Li4 0.00037 -0.00095 -0.00218
Fe1 0.00665 -0.00555 -0.00274
Fe2 0.00017 -0.00046 0.00096
Br1 -0.00712 0.02892 0.00367
Br2 0.00388 -0.00101 -0.00111
Br3 -0.00004 0.00007 0.00006
Br4 -0.00007 -0.00027 -0.00035
Br5 -0.00184 -0.00021 0.00207
Br6 0.00093 -0.00546 -0.00009
Br7 0.00009 0.00008 -0.00016
Br8 0.00008 -0.00010 -0.00005
Br9 -0.00007 -0.00006 -0.00018
Br10 -0.00057 -0.00031 0.00133
Br11 -0.00023 0.00010 -0.00017
Br12 -0.00027 0.00002 -0.00020
Br13 0.00157 -0.00590 -0.00055
Br14 -0.00106 -0.00125 -0.00107
Sn1 -0.00059 -0.00033 0.00022

Br1 moved by -0.00247 -0.00291 0.01451; energy -54927.514801
Li1 0.00029 -0.00008 -0.00162
Li2 0.00072 -0.00129 0.00157
Li3 0.00024 -0.00014 -0.00142
Li4 0.00015 0.00143 0.00496
Fe1 -0.03608 -0.00497 0.01589
Fe2 -0.00003 -0.00041 -0.00079
Br1 0.05015 0.00957 -0.03973
Br2 -0.00475 0.00389 -0.00091
Br3 -0.00021 0.00009 0.00053
Br4 0.00092 0.00035 0.00309
Br5 -0.00596 -0.00376 0.00794
Br6 0.00059 -0.00107 0.00179
Br7 -0.00017 0.00023 0.00110
Br8 -0.00023 0.00011 0.00038
Br9 0.00075 -0.00044 0.00554
Br10 -0.00317 -0.00275 0.00436
Br11 -0.00002 -0.00025 0.00087
Br12 0.00012 0.00022 0.00085
Br13 -0.00013 -0.00131 0.00279
Br14 -0.00380 -0.00104 -0.00336
Sn1 0.00061 0.00164 -0.00383

Br1 moved by 0.00247 0.00291 -0.01451; energy -54927.514804
Li1 -0.00020 0.00073 0.00197
Li2 -0.00076 0.00068 -0.00192
Li3 -0.00020 0.00022 0.00123
Li4 0.00001 -0.00171 -0.00518
Fe1 0.03510 0.00443 -0.01607
Fe2 0.00006 0.00089 0.00083
Br1 -0.04927 -0.00928 0.04001
Br2 0.00462 -0.00339 0.00102
Br3 0.00003 -0.00010 -0.00024
Br4 -0.00073 -0.00084 -0.00310
Br5 0.00580 0.00337 -0.00811
Br6 -0.00058 0.00131 -0.00146
Br7 0.00024 -0.00009 -0.00131
Br8 0.00038 -0.00013 -0.00035
Br9 -0.00095 0.00045 -0.00574
Br10 0.00349 0.00286 -0.00450
Br11 -0.00020 0.00022 -0.00086
Br12 -0.00044 -0.00018 -0.00087
Br13 0.00004 0.00122 -0.00259
Br14 0.00418 0.00100 0.00339
Sn1 -0.00060 -0.00165 0.00384

Br2 moved by 0.01500 0.00000 0.00001; energy -54927.514789
Li1 0.00040 0.00001 -0.00043
Li2 0.00436 -0.00062 0.00309
Li3 0.00003 -0.00001 -0.00017
Li4 -0.00010 -0.00028 0.00093
Fe1 0.02557 -0.04461 -0.00188
Fe2 -0.00004 0.00045 0.00049
Br1 0.01295 -0.00193 -0.00321
Br2 -0.05030 0.05284 -0.00126
Br3 0.00024 0.00019 0.00110
Br4 0.00126 0.00015 -0.00151
Br5 -0.00012 -0.00365 0.00353
Br6 0.00553 0.00005 -0.00036
Br7 0.00015 0.00018 0.00053
Br8 0.00012 -0.00019 -0.00020
Br9 0.00010 0.00026 -0.00008
Br10 0.00201 -0.00034 0.00227
Br11 -0.00018 0.00000 -0.00001
Br12 -0.00036 -0.00018 0.00001
Br13 0.00128 0.00012 -0.00145
Br14 -0.00163 -0.00309 -0.00104
Sn1 -0.00125 0.00064 -0.00035

Br2 moved by -0.01500 0.00000 -0.00001; energy -54927.514788
Li1 -0.00031 0.00064 0.00078
Li2 -0.00491 0.00012 -0.00377
Li3 0.00001 0.00008 -0.00002
Li4 0.00006 0.00021 -0.00073
Fe1 -0.02561 0.04288 0.00176
Fe2 0.00008 0.00003 -0.00048
Br1 -0.01274 0.00179 0.00285
Br2 0.05064 -0.05128 0.00183
Br3 -0.00044 -0.00021 -0.00081
Br4 -0.00113 -0.00067 0.00143
Br5 0.00011 0.00338 -0.00387
Br6 -0.00554 0.00036 0.00078
Br7 -0.00009 -0.00004 -0.00074
Br8 0.00003 0.00017 0.00024
Br9 -0.00025 -0.00024 0.00004
Br10 -0.00179 0.00037 -0.00230
Br11 -0.00004 -0.00003 0.00002
Br12 0.00006 0.00022 -0.00002
Br13 -0.00133 -0.00024 0.00161
Br14 0.00193 0.00310 0.00105
Sn1 0.00126 -0.00064 0.00034

Br2 moved by -0.00250 0.01479 0.00000; energy -54927.514121
Li1 -0.00066 0.00116 0.00129
Li2 0.00244 -0.00139 0.00157
Li3 0.00007 -0.00007 -0.00024
Li4 -0.00031 -0.00004 -0.00157
Fe1 -0.05001 0.10509 0.00856
Fe2 0.00009 0.00122 -0.00220
Br1 -0.00794 0.00061 0.00308
Br2 0.05775 -0.13074 -0.00972
Br3 -0.00010 -0.00002 0.00059
Br4 0.00029 -0.00091 -0.00027
Br5 -0.00187 0.00916 -0.00749
Br6 -0.00176 0.00161 0.00331
Br7 -0.00001 -0.00006 -0.00065
Br8 0.00050 0.00052 0.00010
Br9 -0.00023 -0.00042 0.00018
Br10 -0.00093 0.00022 -0.00063
Br11 -0.00012 -0.00008 -0.00007
Br12 0.00035 0.00052 0.00020
Br13 0.00064 -0.00020 -0.00089
Br14 0.00132 0.01343 0.00411
Sn1 0.00048 0.00041 0.00072

Br2 moved by 0.00250 -0.01479 0.00000; energy -54927.514074
Li1 0.00075 -0.00053 -0.00095
Li2 -0.00263 0.00081 -0.00197
Li3 -0.00003 0.00015 0.00005
Li4 0.00028 -0.00004 0.00177
Fe1 0.05404 -0.11286 -0.00923
Fe2 -0.00007 -0.00070 0.00218
Br1 0.00829 -0.00053 -0.00342
Br2 -0.06190 0.13841 0.01056
Br3 -0.00010 0.00000 -0.00033
Br4 -0.00011 0.00040 0.00013
Br5 0.00190 -0.00946 0.00736
Br6 0.00167 -0.00131 -0.00292
Br7 0.00008 0.00020 0.00046
Br8 -0.00036 -0.00054 -0.00007
Br9 0.00009 0.00044 -0.00022
Br10 0.00120 -0.00020 0.00066
Br11 -0.00010 0.00005 0.00009
Br12 -0.00066 -0.00048 -0.00021
Br13 -0.00072 0.00004 0.00109
Br14 -0.00110 -0.01345 -0.00428
Sn1 -0.00050 -0.00040 -0.00072

Br2 moved by -0.00247 -0.00291 0.01451; energy -54927.515025
Li1 0.00001 0.00034 -0.00049
Li2 0.00317 -0.00056 0.00199
Li3 0.00001 -0.00005 -0.00062
Li4 -0.00005 -0.00011 0.00044
Fe1 0.00046 -0.00153 0.00462
Fe2 -0.00045 -0.00068 0.00024
Br1 -0.00092 0.00142 -0.00093
Br2 -0.00312 0.00582 -0.01901
Br3 0.00105 0.00044 0.00332
Br4 -0.00166 -0.00066 0.00199
Br5 0.00194 -0.00453 0.00224
Br6 -0.00051 0.00077 -0.00001
Br7 0.00015 0.00026 0.00085
Br8 -0.00010 -0.00047 0.00039
Br9 0.00020 0.00020 0.00004
Br10 0.00261 -0.00049 0.00322
Br11 0.00000 -0.00005 0.00029
Br12 0.00006 0.00018 0.00024
Br13 -0.00178 -0.00096 0.00244
Br14 0.00023 0.00040 0.00019
Sn1 -0.00129 0.00026 -0.00144

Br2 moved by 0.00247 0.00291 -0.01451; energy -54927.515025
Li1 0.00007 0.00031 0.00085
Li2 -0.00328 -0.00008 -0.00229
Li3 0.00003 0.00013 0.00042
Li4 0.00001 0.00003 -0.00025
Fe1 -0.00084 0.00183 -0.00453
Fe2 0.00047 0.00114 -0.00022
Br1 0.00110 -0.00138 0.00065
Br2 0.00338 -0.00612 0.01896
Br3 -0.00118 -0.00044 -0.00290
Br4 0.00174 0.00012 -0.00203
Br5 -0.00191 0.00418 -0.00258
Br6 0.00049 -0.00048 0.00035
Br7 -0.00009 -0.00012 -0.00107
Br8 0.00026 0.00047 -0.00035
Br9 -0.00035 -0.00019 -0.00007
Br10 -0.00246 0.00052 -0.00334
Br11 -0.00022 0.00002 -0.00028
Br12 -0.00037 -0.00014 -0.00025
Br13 0.00180 0.00087 -0.00232
Br14 0.00006 -0.00040 -0.00017
Sn1 0.00130 -0.00026 0.00143

Br5 moved by 0.01500 0.00000 0.00001; energy -54927.515004
Li1 0.00172 -0.00230 -0.00353
Li2 -0.00012 -0.00073 -0.00025
Li3 0.00001 0.00004 0.00005
Li4 -0.00020 0.00019 0.00052
Fe1 0.00377 -0.00309 0.00356
Fe2 0.00113 0.00065 -0.00034
Br1 0.00328 0.00244 -0.00524
Br2 -0.00018 -0.00168 0.00165
Br3 0.00023 -0.00088 0.00063
Br4 0.00561 -0.00098 0.00024
Br5 -0.02181 0.00434 0.00146
Br6 0.00588 0.00124 0.00064
Br7 0.00011 0.00014 0.00022
Br8 0.00009 0.00001 -0.00009
Br9 -0.00011 0.00002 -0.00024
Br10 0.00017 0.00013 -0.00029
Br11 -0.00011 -0.00002 -0.00021
Br12 0.00057 0.00091 -0.00133
Br13 -0.00007 -0.00002 -0.00008
Br14 -0.00006 -0.00027 0.00193
Sn1 0.00010 -0.00013 0.00070

Br5 moved by -0.01500 0.00000 -0.00001; energy -54927.515004
Li1 -0.00158 0.00298 0.00394
Li2 0.00003 0.00007 -0.00010
Li3 0.00003 0.00004 -0.00025
Li4 0.00016 -0.00026 -0.00033
Fe1 -0.00371 0.00220 -0.00280
Fe2 -0.00112 -0.00020 0.00034
Br1 -0.00305 -0.00238 0.00487
Br2 0.00005 0.00219 -0.00152
Br3 -0.00042 0.00084 -0.00034
Br4 -0.00545 0.00062 -0.00029
Br5 0.02165 -0.00420 -0.00260
Br6 -0.00591 -0.00111 -0.00038
Br7 -0.00005 0.00000 -0.00041
Br8 0.00006 -0.00003 0.00013
Br9 -0.00004 0.00000 0.00021
Br10 0.00005 -0.00010 0.00029
Br11 -0.00010 -0.00001 0.00023
Br12 -0.00089 -0.00088 0.00135
Br13 0.00001 -0.00011 0.00029
Br14 0.00038 0.00022 -0.00190
Sn1 -0.00010 0.00013 -0.00073

Br5 moved by -0.00250 0.01479 0.00000; energy -54927.514756
Li1 -0.00376 0.00472 0.00724
Li2 0.00073 -0.00075 -0.00049
Li3 0.00023 -0.00009 0.00019
Li4 0.00005 0.00004 0.00081
Fe1 -0.00218 0.03270 -0.05362
Fe2 -0.00087 -0.00077 0.00060
Br1 0.00260 0.00019 -0.00229
Br2 -0.00354 0.00931 -0.00356
Br3 -0.00079 0.00560 -0.00009
Br4 -0.00102 0.00131 0.00080
Br5 0.00781 -0.05418 0.05188
Br6 0.00018 0.00236 0.00100
Br7 0.00024 -0.00022 -0.00126
Br8 0.00003 -0.00006 -0.00034
Br9 -0.00008 0.00012 -0.00041
Br10 -0.00019 0.00009 -0.00078
Br11 -0.00015 -0.00004 -0.00029
Br12 0.00101 0.00103 -0.00121
Br13 -0.00011 -0.00023 -0.00041
Br14 -0.00016 -0.00137 0.00021
Sn1 -0.00004 0.00024 0.00203

Br5 moved by 0.00250 -0.01479 0.00000; energy -54927.514760
Li1 0.00377 -0.00411 -0.00669
Li2 -0.00081 0.00010 0.00015
Li3 -0.00019 0.00017 -0.00038
Li4 -0.00009 -0.00012 -0.00061
Fe1 0.00225 -0.03313 0.05208
Fe2 0.00091 0.00129 -0.00062
Br1 -0.00242 -0.00019 0.00202
Br2 0.00335 -0.00877 0.00353
Br3 0.00064 -0.00566 0.00052
Br4 0.00114 -0.00183 -0.00091
Br5 -0.00782 0.05390 -0.05093
Br6 -0.00016 -0.00210 -0.00066
Br7 -0.00018 0.00036 0.00104
Br8 0.00011 0.00005 0.00038
Br9 -0.00007 -0.00010 0.00037
Br10 0.00041 -0.00006 0.00077
Br11 -0.00007 0.00001 0.00030
Br12 -0.00133 -0.00098 0.00121
Br13 0.00005 0.00009 0.00061
Br14 0.00047 0.00131 -0.00016
Sn1 0.00004 -0.00024 -0.00202

Br5 moved by -0.00247 -0.00291 0.01451; energy -54927.514121
Li1 -0.00102 0.00243 0.00148
Li2 -0.00179 0.00068 0.00046
Li3 -0.00019 0.00030 -0.00217
Li4 -0.00091 -0.00018 -0.00281
Fe1 0.00126 -0.05085 0.10267
Fe2 -0.00076 -0.00146 0.00427
Br1 -0.00891 -0.00403 0.00716
Br2 0.00418 -0.00777 0.00215
Br3 0.00199 -0.00032 0.00220
Br4 -0.00137 0.00254 0.00003
Br5 0.00509 0.05831 -0.13042
Br6 -0.00070 0.00041 -0.00439
Br7 -0.00029 0.00113 0.00585
Br8 0.00035 0.00020 0.00175
Br9 -0.00010 -0.00045 0.00156
Br10 0.00094 -0.00035 0.00279
Br11 0.00015 0.00003 0.00192
Br12 -0.00297 -0.00299 0.00305
Br13 0.00036 0.00037 0.00210
Br14 0.00487 0.00259 0.00875
Sn1 -0.00017 -0.00058 -0.00838

Br5 moved by 0.00247 0.00291 -0.01451; energy -54927.514090
Li1 0.00089 -0.00152 -0.00065
Li2 0.00171 -0.00134 -0.00084
Li3 0.00023 -0.00022 0.00200
Li4 0.00088 0.00011 0.00301
Fe1 -0.00166 0.05447 -0.10952
Fe2 0.00078 0.00196 -0.00418
Br1 0.00927 0.00414 -0.00758
Br2 -0.00439 0.00838 -0.00199
Br3 -0.00213 0.00021 -0.00191
Br4 0.00150 -0.00308 -0.00017
Br5 -0.00449 -0.06295 0.13646
Br6 0.00071 -0.00005 0.00472
Br7 0.00036 -0.00097 -0.00596
Br8 -0.00020 -0.00021 -0.00172
Br9 -0.00006 0.00047 -0.00160
Br10 -0.00071 0.00038 -0.00279
Br11 -0.00038 -0.00006 -0.00191
Br12 0.00255 0.00295 -0.00297
Br13 -0.00043 -0.00051 -0.00190
Br14 -0.00464 -0.00270 -0.00889
Sn1 0.00019 0.00057 0.00840

Br7 moved by 0.01500 0.00000 0.00001; energy -54927.514763
Li1 0.00657 -0.00176 0.00174
Li2 0.00045 -0.00061 -0.00056
Li3 0.00443 0.00567 -0.00202
Li4 0.00097 0.00018 0.00016
Fe1 -0.00032 -0.00029 0.00065
Fe2 -0.00092 -0.00096 -0.00118
Br1 0.00020 -0.00003 -0.00035
Br2 0.00004 0.00022 0.00020
Br3 0.00066 -0.00152 -0.00010
Br4 0.00139 0.00068 -0.00153
Br5 0.00009 0.00008 -0.00044
Br6 -0.00004 0.00006 0.00055
Br7 -0.05387 0.01028 0.03153
Br8 -0.00114 0.00032 0.00116
Br9 0.00263 0.00305 -0.00679
Br10 0.00018 -0.00004 0.00571
Br11 0.01112 -0.00696 -0.00299
Br12 0.00610 0.00212 0.00211
Br13 -0.00035 -0.00038 -0.00077
Br14 0.00021 -0.00006 -0.00028
Sn1 0.02163 -0.01006 -0.02683

Br7 moved by -0.01500 0.00000 -0.00001; energy -54927.514759
Li1 -0.00682 0.00259 -0.00167
Li2 -0.00053 -0.00004 0.00023
Li3 -0.00437 -0.00572 0.00183
Li4 -0.00101 -0.00027 0.00005
Fe1 0.00030 -0.00019 -0.00063
Fe2 0.00095 0.00142 0.00118
Br1 -0.00001 0.00005 0.00005
Br2 -0.00020 0.00028 -0.00009
Br3 -0.00086 0.00148 0.00042
Br4 -0.00121 -0.00115 0.00137
Br5 -0.00008 -0.00037 0.00012
Br6 0.00004 0.00023 -0.00022
Br7 0.05446 -0.01055 -0.03226
Br8 0.00129 -0.00036 -0.00115
Br9 -0.00280 -0.00310 0.00685
Br10 0.00002 0.00007 -0.00574
Br11 -0.01154 0.00716 0.00311
Br12 -0.00643 -0.00220 -0.00220
Br13 0.00030 0.00023 0.00096
Br14 0.00010 0.00002 0.00028
Sn1 -0.02159 0.01041 0.02754

Br7 moved by -0.00250 0.01479 0.00000; energy -54927.514807
Li1 -0.00312 0.00268 -0.00005
Li2 -0.00006 -0.00033 -0.00065
Li3 0.00217 0.00292 -0.00059
Li4 0.00073 -0.00026 -0.00088
Fe1 -0.00011 -0.00003 -0.00095
Fe2 -0.00074 0.00040 -0.00062
Br1 -0.00012 -0.00002 0.00000
Br2 0.00001 0.00015 0.00022
Br3 -0.00069 0.00600 -0.00008
Br4 0.00003 -0.00051 -0.00073
Br5 0.00005 -0.00046 0.00091
Br6 0.00005 0.00001 0.00053
Br7 0.01974 -0.04544 -0.02418
Br8 -0.00084 0.01318 0.00524
Br9 0.00314 0.00046 -0.00443
Br10 -0.00021 -0.00022 -0.00042
Br11 -0.00852 0.00470 0.00254
Br12 0.00059 0.00221 0.00174
Br13 -0.00028 -0.00001 0.00117
Br14 0.00052 0.00021 0.00048
Sn1 -0.01237 0.01435 0.02074

Br7 moved by 0.00250 -0.01479 0.00000; energy -54927.514804
Li1 0.00308 -0.00203 0.00032
Li2 -0.00003 -0.00032 0.00031
Li3 -0.00238 -0.00336 0.00050
Li4 -0.00076 0.00018 0.00107
Fe1 0.00009 -0.00047 0.00097
Fe2 0.00075 0.00012 0.00061
Br1 0.00032 0.00005 -0.00031
Br2 -0.00017 0.00036 -0.00011
Br3 0.00048 -0.00602 0.00025
Br4 0.00011 -0.00002 0.00063
Br5 -0.00005 0.00018 -0.00124
Br6 -0.00005 0.00028 -0.00020
Br7 -0.01893 0.04589 0.02320
Br8 0.00100 -0.01303 -0.00499
Br9 -0.00328 -0.00041 0.00436
Br10 0.00042 0.00024 0.00036
Br11 0.00814 -0.00471 -0.00250
Br12 -0.00085 -0.00218 -0.00176
Br13 0.00022 -0.00014 -0.00099
Br14 -0.00022 -0.00025 -0.00049
Sn1 0.01210 -0.01436 -0.02000

Br7 moved by -0.00247 -0.00291 0.01451; energy -54927.514501
Li1 -0.00184 0.00078 0.00077
Li2 0.00057 -0.00079 -0.00250
Li3 -0.00315 -0.00628 0.00577
Li4 -0.00048 0.00102 -0.00133
Fe1 -0.00010 0.00091 -0.00434
Fe2 0.00178 0.00113 -0.00235
Br1 -0.00092 -0.00009 0.00085
Br2 0.00049 -0.00015 0.00098
Br3 -0.00080 -0.00044 0.00290
Br4 -0.00162 -0.00158 0.00220
Br5 0.00027 -0.00120 0.00537
Br6 -0.00018 -0.00035 0.00188
Br7 0.03875 -0.01170 -0.08792
Br8 -0.00029 0.00081 0.00085
Br9 -0.00774 -0.00505 0.00876
Br10 0.00218 0.00088 0.01069
Br11 -0.00328 0.00249 -0.00228
Br12 -0.00061 0.00168 0.00028
Br13 -0.00075 0.00089 0.00165
Br14 0.00083 0.00040 0.00190
Sn1 -0.02312 0.01664 0.05588

Br7 moved by 0.00247 0.00291 -0.01451; energy -54927.514520
Li1 0.00184 -0.00009 -0.00051
Li2 -0.00064 0.00014 0.00216
Li3 0.00311 0.00620 -0.00600
Li4 0.00043 -0.00109 0.00155
Fe1 0.00008 -0.00141 0.00436
Fe2 -0.00177 -0.00066 0.00231
Br1 0.00112 0.00012 -0.00117
Br2 -0.00065 0.00067 -0.00086
Br3 0.00059 0.00045 -0.00261
Br4 0.00184 0.00113 -0.00240
Br5 -0.00029 0.00091 -0.00581
Br6 0.00018 0.00064 -0.00155
Br7 -0.03690 0.01046 0.08459
Br8 0.00046 -0.00084 -0.00085
Br9 0.00734 0.00486 -0.00855
Br10 -0.00184 -0.00083 -0.01040
Br11 0.00307 -0.00253 0.00223
Br12 0.00037 -0.00161 -0.00022
Br13 0.00070 -0.00104 -0.00150
Br14 -0.00054 -0.00045 -0.00191
Sn1 0.02150 -0.01502 -0.05287

Br8 moved by 0.01500 0.00000 0.00001; energy -54927.514738
Li1 0.00079 -0.00003 -0.00045
Li2 0.00089 -0.00052 -0.00041
Li3 0.00857 -0.00068 0.00322
Li4 0.00445 -0.00044 -0.00400
Fe1 -0.00080 -0.00119 -0.00036
Fe2 -0.00026 0.00035 0.00035
Br1 0.00036 0.00005 -0.00041
Br2 -0.00003 0.00070 -0.00003
Br3 -0.00017 -0.00002 0.00103
Br4 0.00024 -0.00038 0.00023
Br5 0.00001 -0.00018 0.00011
Br6 -0.00003 0.00014 0.00014
Br7 -0.00117 -0.00106 -0.00091
Br8 -0.05722 -0.03056 0.00611
Br9 0.00396 -0.00214 -0.00103
Br10 -0.00034 -0.00373 0.00317
Br11 0.01234 0.00535 0.00430
Br12 0.00107 0.00093 -0.00100
Br13 0.00267 0.00363 -0.00643
Br14 0.00121 0.00066 0.00250
Sn1 0.02346 0.02913 -0.00610

Br8 moved by -0.01500 0.00000 -0.00001; energy -54927.514732
Li1 -0.00073 0.00068 0.00080
Li2 -0.00098 -0.00013 0.00007
Li3 -0.00898 0.00093 -0.00377
Li4 -0.00449 0.00042 0.00435
Fe1 0.00077 0.00072 0.00037
Fe2 0.00031 0.00013 -0.00032
Br1 -0.00017 -0.00003 0.00011
Br2 -0.00012 -0.00019 0.00014
Br3 -0.00002 0.00000 -0.00071
Br4 -0.00010 -0.00012 -0.00034
Br5 -0.00001 -0.00011 -0.00045
Br6 0.00003 0.00015 0.00019
Br7 0.00126 0.00121 0.00073
Br8 0.05810 0.03125 -0.00602
Br9 -0.00416 0.00229 0.00103
Br10 0.00052 0.00377 -0.00319
Br11 -0.01274 -0.00560 -0.00441
Br12 -0.00135 -0.00087 0.00094
Br13 -0.00276 -0.00380 0.00674
Br14 -0.00092 -0.00070 -0.00248
Sn1 -0.02348 -0.03002 0.00622

Br8 moved by -0.00250 0.01479 0.00000; energy -54927.514597
Li1 -0.00027 0.00040 -0.00032
Li2 0.00000 -0.00009 0.00039
Li3 -0.00029 0.00034 0.00119
Li4 -0.00063 0.00002 -0.00164
Fe1 0.00004 -0.00097 -0.00028
Fe2 -0.00008 0.00086 0.00095
Br1 0.00015 0.00012 0.00005
Br2 -0.00026 0.00068 -0.00034
Br3 0.00004 0.00007 -0.00039
Br4 0.00030 -0.00062 0.00006
Br5 0.00002 -0.00019 -0.00001
Br6 0.00001 0.00026 -0.00027
Br7 0.00053 0.01334 0.00345
Br8 -0.01983 -0.07999 0.01018
Br9 -0.00297 0.00650 0.00067
Br10 -0.00173 0.01369 -0.00403
Br11 0.00273 0.00108 0.00164
Br12 0.00040 0.00048 -0.00157
Br13 0.00255 0.00029 -0.00315
Br14 0.00059 0.00046 0.00054
Sn1 0.01869 0.04326 -0.00712

Br8 moved by 0.00250 -0.01479 0.00000; energy -54927.514583
Li1 0.00036 0.00024 0.00067
Li2 -0.00007 -0.00057 -0.00074
Li3 0.00022 -0.00020 -0.00148
Li4 0.00055 -0.00003 0.00195
Fe1 -0.00006 0.00050 0.00029
Fe2 0.00011 -0.00037 -0.00096
Br1 0.00004 -0.00010 -0.00035
Br2 0.00011 -0.00017 0.00046
Br3 -0.00023 -0.00010 0.00072
Br4 -0.00015 0.00011 -0.00017
Br5 -0.00002 -0.00010 -0.00033
Br6 -0.00002 0.00003 0.00061
Br7 -0.00053 -0.01336 -0.00390
Br8 0.02189 0.08312 -0.01080
Br9 0.00276 -0.00641 -0.00069
Br10 0.00204 -0.01380 0.00427
Br11 -0.00292 -0.00106 -0.00163
Br12 -0.00070 -0.00045 0.00155
Br13 -0.00261 -0.00037 0.00334
Br14 -0.00030 -0.00053 -0.00057
Sn1 -0.02049 -0.04641 0.00778

Br8 moved by -0.00247 -0.00291 0.01451; energy -54927.514778
Li1 -0.00037 0.00009 -0.00055
Li2 -0.00053 -0.00023 -0.00113
Li3 0.00005 -0.00037 0.00137
Li4 -0.00365 0.00092 0.00712
Fe1 -0.00021 -0.00045 -0.00196
Fe2 0.00185 0.00062 -0.00221
Br1 -0.00017 0.00001 0.00020
Br2 -0.00026 0.00013 0.00049
Br3 -0.00028 0.00012 0.00565
Br4 -0.00006 0.00003 -0.00005
Br5 -0.00011 -0.00050 0.00139
Br6 -0.00022 -0.00030 0.00172
Br7 0.00127 0.00291 0.00143
Br8 0.02179 0.03366 -0.04322
Br9 -0.00129 -0.00033 -0.00100
Br10 0.00168 -0.00657 0.00176
Br11 0.00062 0.00148 -0.00205
Br12 -0.00109 -0.00108 0.00197
Br13 -0.00780 -0.00637 0.00861
Br14 0.00239 0.00132 0.00524
Sn1 -0.01361 -0.02507 0.01522

Br8 moved by 0.00247 0.00291 -0.01451; energy -54927.514781
Li1 0.00045 0.00056 0.00088
Li2 0.00044 -0.00042 0.00079
Li3 -0.00010 0.00049 -0.00161
Li4 0.00335 -0.00079 -0.00653
Fe1 0.00019 -0.00003 0.00198
Fe2 -0.00185 -0.00013 0.00219
Br1 0.00037 0.00001 -0.00050
Br2 0.00011 0.00038 -0.00038
Br3 0.00005 -0.00014 -0.00552
Br4 0.00022 -0.00055 -0.00005
Br5 0.00011 0.00021 -0.00172
Br6 0.00021 0.00059 -0.00138
Br7 -0.00123 -0.00271 -0.00162
Br8 -0.02097 -0.03318 0.04288
Br9 0.00118 0.00034 0.00095
Br10 -0.00140 0.00647 -0.00175
Br11 -0.00078 -0.00146 0.00210
Br12 0.00084 0.00119 -0.00203
Br13 0.00749 0.00609 -0.00815
Br14 -0.00202 -0.00134 -0.00510
Sn1 0.01333 0.02443 -0.01542

Br10 moved by 0.01500 0.00000 0.00001; energy -54927.514471
Li1 -0.00005 0.00046 -0.00016
Li2 0.00490 -0.00248 -0.00461
Li3 0.00041 -0.00052 -0.00088
Li4 0.00597 0.00712 -0.00003
Fe1 -0.00259 0.00065 -0.00092
Fe2 -0.00023 0.00007 -0.00062
Br1 0.00258 0.00112 -0.00294
Br2 0.00182 -0.00051 0.00287
Br3 0.00001 0.00013 0.00029
Br4 0.00000 -0.00028 0.00004
Br5 0.00006 -0.00044 0.00064
Br6 -0.00001 0.00010 0.00044
Br7 0.00013 -0.00024 0.00195
Br8 -0.00034 -0.00198 0.00116
Br9 0.01238 0.00486 0.00377
Br10 -0.09241 0.01462 -0.02850
Br11 0.00212 0.00022 0.00006
Br12 -0.00004 0.00022 0.00045
Br13 0.01120 -0.00647 -0.00248
Br14 0.00185 -0.00160 0.00191
Sn1 0.05222 -0.01506 0.02756

Br10 moved by -0.01500 0.00000 -0.00001; energy -54927.514452
Li1 0.00013 0.00020 0.00050
Li2 -0.00499 0.00191 0.00441
Li3 -0.00039 0.00060 0.00069
Li4 -0.00603 -0.00739 0.00023
Fe1 0.00253 -0.00113 0.00092
Fe2 0.00025 0.00042 0.00061
Br1 -0.00235 -0.00110 0.00266
Br2 -0.00198 0.00101 -0.00273
Br3 -0.00020 -0.00015 0.00001
Br4 0.00015 -0.00023 -0.00015
Br5 -0.00006 0.00015 -0.00097
Br6 0.00001 0.00018 -0.00011
Br7 -0.00003 0.00037 -0.00213
Br8 0.00052 0.00198 -0.00109
Br9 -0.01270 -0.00511 -0.00394
Br10 0.09569 -0.01571 0.03047
Br11 -0.00227 -0.00025 -0.00007
Br12 -0.00026 -0.00018 -0.00045
Br13 -0.01146 0.00659 0.00284
Br14 -0.00156 0.00151 -0.00190
Sn1 -0.05498 0.01634 -0.02980

Br10 moved by -0.00250 0.01479 0.00000; energy -54927.514809
Li1 0.00007 0.00035 0.00038
Li2 -0.00256 0.00195 0.00189
Li3 0.00103 -0.00012 -0.00002
Li4 0.00213 0.00238 -0.00052
Fe1 -0.00107 -0.00085 -0.00033
Fe2 -0.00014 0.00036 0.00036
Br1 0.00275 0.00068 -0.00186
Br2 -0.00075 0.00054 -0.00096
Br3 0.00001 -0.00013 -0.00011
Br4 0.00010 -0.00032 -0.00012
Br5 0.00011 0.00000 -0.00063
Br6 -0.00001 0.00012 0.00016
Br7 -0.00002 -0.00012 0.00041
Br8 -0.00361 0.01351 -0.00492
Br9 0.00327 0.00117 0.00215
Br10 0.03127 -0.04315 0.01502
Br11 -0.00024 0.00011 -0.00095
Br12 -0.00007 0.00001 -0.00016
Br13 -0.00897 0.00456 0.00265
Br14 -0.00062 0.00585 0.00077
Sn1 -0.02270 0.01309 -0.01321

Br10 moved by 0.00250 -0.01479 0.00000; energy -54927.514808
Li1 0.00001 0.00030 -0.00003
Li2 0.00243 -0.00262 -0.00213
Li3 -0.00098 0.00019 -0.00017
Li4 -0.00242 -0.00293 0.00080
Fe1 0.00104 0.00037 0.00033
Fe2 0.00016 0.00013 -0.00037
Br1 -0.00255 -0.00064 0.00154
Br2 0.00058 -0.00001 0.00106
Br3 -0.00020 0.00010 0.00041
Br4 0.00005 -0.00019 0.00001
Br5 -0.00011 -0.00029 0.00030
Br6 0.00001 0.00017 0.00017
Br7 0.00011 0.00026 -0.00056
Br8 0.00364 -0.01338 0.00476
Br9 -0.00334 -0.00113 -0.00219
Br10 -0.02996 0.04348 -0.01475
Br11 0.00003 -0.00016 0.00098
Br12 -0.00023 0.00004 0.00017
Br13 0.00874 -0.00468 -0.00239
Br14 0.00098 -0.00587 -0.00064
Sn1 0.02201 -0.01314 0.01270

Br10 moved by -0.00247 -0.00291 0.01451; energy -54927.514825
Li1 -0.00109 0.00066 -0.00129
Li2 -0.00167 0.00001 0.00249
Li3 -0.00123 -0.00075 -0.00036
Li4 -0.00126 -0.00155 0.00324
Fe1 0.00169 0.00058 -0.00184
Fe2 0.00036 0.00050 -0.00256
Br1 -0.00580 -0.00250 0.00398
Br2 0.00191 0.00009 0.00336
Br3 -0.00073 0.00005 0.00095
Br4 0.00007 -0.00031 0.00021
Br5 -0.00032 -0.00093 0.00234
Br6 -0.00021 -0.00017 0.00194
Br7 0.00550 0.00070 0.01084
Br8 0.00393 -0.00574 0.00230
Br9 0.00104 0.00113 -0.00208
Br10 -0.01532 0.01518 -0.04669
Br11 -0.00042 -0.00101 0.00122
Br12 0.00028 0.00047 0.00076
Br13 -0.00346 0.00227 -0.00225
Br14 0.00144 -0.00066 0.00193
Sn1 0.01528 -0.00802 0.02151

Br10 moved by 0.00247 0.00291 -0.01451; energy -54927.514827
Li1 0.00119 -0.00001 0.00163
Li2 0.00141 -0.00049 -0.00245
Li3 0.00127 0.00083 0.00014
Li4 0.00121 0.00138 -0.00304
Fe1 -0.00169 -0.00107 0.00186
Fe2 -0.00035 -0.00002 0.00254
Br1 0.00585 0.00245 -0.00417
Br2 -0.00201 0.00043 -0.00314
Br3 0.00054 -0.00007 -0.00065
Br4 0.00008 -0.00019 -0.00032
Br5 0.00032 0.00064 -0.00268
Br6 0.00021 0.00046 -0.00159
Br7 -0.00556 -0.00059 -0.01136
Br8 -0.00382 0.00587 -0.00229
Br9 -0.00114 -0.00109 0.00209
Br10 0.01652 -0.01546 0.04659
Br11 0.00027 0.00101 -0.00124
Br12 -0.00058 -0.00042 -0.00076
Br13 0.00343 -0.00243 0.00242
Br14 -0.00112 0.00055 -0.00191
Sn1 -0.01603 0.00825 -0.02168

Br12 moved by 0.01500 0.00000 0.00001; energy -54927.514830
Li1 0.00038 -0.00147 0.00170
Li2 0.00032 -0.00066 -0.00157
Li3 0.00136 -0.00097 0.00171
Li4 -0.00035 0.00014 -0.00062
Fe1 0.00029 -0.00099 -0.00023
Fe2 0.02046 0.02238 0.02958
Br1 0.00028 0.00016 0.00021
Br2 -0.00029 0.00073 0.00034
Br3 0.01405 0.00356 -0.00090
Br4 -0.00169 0.00069 -0.00007
Br5 0.00074 0.00117 -0.00266
Br6 -0.00022 -0.00021 0.00499
Br7 0.00633 0.00193 0.00086
Br8 0.00128 0.00075 -0.00061
Br9 0.00099 0.00065 0.00258
Br10 0.00022 0.00012 0.00047
Br11 0.00159 -0.00054 0.00152
Br12 -0.04485 -0.02637 -0.03679
Br13 0.00002 0.00031 0.00090
Br14 0.00015 -0.00009 0.00043
Sn1 -0.00105 -0.00128 -0.00186

Br12 moved by -0.01500 0.00000 -0.00001; energy -54927.514836
Li1 -0.00028 0.00216 -0.00135
Li2 -0.00040 0.00000 0.00122
Li3 -0.00105 0.00093 -0.00170
Li4 0.00030 -0.00022 0.00081
Fe1 -0.00032 0.00052 0.00023
Fe2 -0.02048 -0.02261 -0.03038
Br1 -0.00008 -0.00014 -0.00050
Br2 0.00013 -0.00022 -0.00022
Br3 -0.01424 -0.00374 0.00108
Br4 0.00187 -0.00118 -0.00002
Br5 -0.00072 -0.00145 0.00228
Br6 0.00023 0.00051 -0.00464
Br7 -0.00620 -0.00166 -0.00098
Br8 -0.00114 -0.00078 0.00067
Br9 -0.00114 -0.00063 -0.00260
Br10 0.00000 -0.00008 -0.00049
Br11 -0.00182 0.00050 -0.00150
Br12 0.04422 0.02722 0.03734
Br13 -0.00008 -0.00045 -0.00069
Br14 0.00015 0.00004 -0.00042
Sn1 0.00104 0.00127 0.00186

Br12 moved by -0.00250 0.01479 0.00000; energy -54927.514779
Li1 0.00056 -0.00128 0.00048
Li2 0.00017 -0.00056 -0.00105
Li3 -0.00419 0.00288 -0.00111
Li4 -0.00019 0.00016 -0.00035
Fe1 0.00022 -0.00109 0.00025
Fe2 0.02111 0.03362 0.03345
Br1 0.00036 0.00004 0.00006
Br2 -0.00024 0.00064 0.00024
Br3 0.00172 0.00134 0.00037
Br4 -0.00272 0.01252 0.00235
Br5 0.00077 0.00079 -0.00240
Br6 -0.00020 -0.00116 0.00176
Br7 0.00111 0.00233 0.00231
Br8 0.00076 0.00048 -0.00075
Br9 0.00041 0.00050 0.00114
Br10 0.00029 0.00002 0.00041
Br11 -0.00190 0.00570 0.00007
Br12 -0.01883 -0.05565 -0.03606
Br13 -0.00008 0.00009 0.00044
Br14 0.00008 -0.00013 0.00024
Sn1 0.00077 -0.00123 -0.00183

Br12 moved by 0.00250 -0.01479 0.00000; energy -54927.514778
Li1 -0.00036 0.00210 -0.00020
Li2 -0.00026 -0.00009 0.00070
Li3 0.00434 -0.00277 0.00099
Li4 0.00015 -0.00023 0.00055
Fe1 -0.00024 0.00062 -0.00024
Fe2 -0.02192 -0.03350 -0.03465
Br1 -0.00017 -0.00002 -0.00036
Br2 0.00009 -0.00014 -0.00012
Br3 -0.00188 -0.00134 -0.00007
Br4 0.00280 -0.01302 -0.00263
Br5 -0.00076 -0.00108 0.00206
Br6 0.00021 0.00148 -0.00140
Br7 -0.00106 -0.00218 -0.00248
Br8 -0.00062 -0.00048 0.00080
Br9 -0.00057 -0.00051 -0.00119
Br10 -0.00007 0.00001 -0.00042
Br11 0.00173 -0.00567 0.00008
Br12 0.01911 0.05576 0.03723
Br13 0.00002 -0.00023 -0.00024
Br14 0.00022 0.00009 -0.00023
Sn1 -0.00078 0.00120 0.00181

Br12 moved by -0.00247 -0.00291 0.01451; energy -54927.514786
Li1 -0.00098 -0.00394 0.00395
Li2 0.00021 -0.00061 -0.00190
Li3 -0.00105 0.00018 0.00031
Li4 -0.00037 -0.00002 -0.00116
Fe1 -0.00034 -0.00026 -0.00186
Fe2 0.02158 0.02814 0.04185
Br1 -0.00035 0.00010 0.00057
Br2 0.00001 0.00029 0.00026
Br3 0.00133 0.00084 -0.00191
Br4 -0.00004 0.00102 0.00026
Br5 -0.00155 -0.00198 0.00323
Br6 0.00189 0.00096 0.00806
Br7 0.00067 0.00134 0.00025
Br8 -0.00127 -0.00199 0.00183
Br9 0.00206 0.00075 0.00509
Br10 0.00049 -0.00009 0.00064
Br11 0.00176 -0.00004 0.00215
Br12 -0.02303 -0.02528 -0.06154
Br13 -0.00031 0.00025 0.00183
Br14 0.00058 0.00031 0.00081
Sn1 -0.00132 0.00003 -0.00273

Br12 moved by 0.00247 0.00291 -0.01451; energy -54927.514785
Li1 0.00110 0.00471 -0.00356
Li2 -0.00030 -0.00004 0.00155
Li3 0.00111 -0.00010 -0.00048
Li4 0.00032 -0.00006 0.00135
Fe1 0.00032 -0.00020 0.00183
Fe2 -0.02241 -0.02870 -0.04232
Br1 0.00053 -0.00009 -0.00086
Br2 -0.00016 0.00021 -0.00014
Br3 -0.00151 -0.00084 0.00224
Br4 0.00019 -0.00148 -0.00037
Br5 0.00162 0.00172 -0.00364
Br6 -0.00196 -0.00069 -0.00789
Br7 -0.00061 -0.00120 -0.00049
Br8 0.00135 0.00190 -0.00173
Br9 -0.00214 -0.00071 -0.00497
Br10 -0.00027 0.00012 -0.00065
Br11 -0.00195 -0.00001 -0.00212
Br12 0.02350 0.02621 0.06193
Br13 0.00024 -0.00039 -0.00161
Br14 -0.00027 -0.00035 -0.00080
Sn1 0.00130 -0.00001 0.00273

Sn1 moved by 0.01500 0.00000 0.00001; energy -54927.513924
Li1 -0.00661 0.00352 0.00496
Li2 -0.00671 0.00288 0.00465
Li3 -0.01019 -0.00789 0.00268
Li4 -0.01025 -0.00802 0.00287
Fe1 0.00299 -0.00003 0.00044
Fe2 0.00301 0.00046 0.00042
Br1 0.00035 0.00065 0.00063
Br2 -0.00133 0.00054 -0.00144
Br3 0.00014 0.00061 0.00095
Br4 -0.00117 0.00003 -0.00155
Br5 0.00010 -0.00017 -0.00035
Br6 0.00010 0.00012 -0.00001
Br7 0.02161 -0.00877 -0.02143
Br8 0.02354 0.02412 -0.00518
Br9 0.02340 0.02353 -0.00511
Br10 0.05511 -0.01420 0.02365
Br11 0.05210 -0.01306 0.02159
Br12 -0.00119 0.00064 -0.00140
Br13 0.02160 -0.00869 -0.02073
Br14 -0.00091 0.00058 -0.00142
Sn1 -0.16570 0.00315 -0.00422

Sn1 moved by -0.00250 0.01479 0.00000; energy -54927.513900
Li1 0.00421 -0.00244 -0.00136
Li2 0.00412 -0.00309 -0.00171
Li3 -0.00601 0.01358 0.00102
Li4 -0.00601 0.01351 0.00134
Fe1 0.00076 0.00020 -0.00037
Fe2 0.00079 0.00066 -0.00038
Br1 -0.00094 0.00008 0.00125
Br2 0.00076 0.00071 0.00078
Br3 -0.00113 0.00005 0.00157
Br4 0.00091 0.00021 0.00067
Br5 -0.00015 0.00008 -0.00071
Br6 -0.00015 0.00037 -0.00037
Br7 -0.01358 0.01418 0.02010
Br8 0.02621 0.04741 -0.00973
Br9 0.02430 0.04418 -0.00915
Br10 -0.02401 0.01282 -0.01240
Br11 -0.02477 0.01272 -0.01276
Br12 -0.00123 -0.00150 -0.00025
Br13 -0.01387 0.01403 0.02085
Br14 -0.00094 -0.00155 -0.00025
Sn1 0.03072 -0.16619 0.00185

Sn1 moved by -0.00247 -0.00291 0.01451; energy -54927.513767
Li1 0.00424 -0.00010 0.00928
Li2 0.00421 -0.00075 0.00900
Li3 0.00593 0.00075 -0.00458
Li4 0.00592 0.00069 -0.00442
Fe1 -0.00233 -0.00258 0.01093
Fe2 -0.00228 -0.00211 0.01093
Br1 0.00335 0.00019 -0.00384
Br2 -0.00032 0.00076 -0.00114
Br3 0.00314 0.00016 -0.00352
Br4 -0.00017 0.00025 -0.00127
Br5 0.00071 0.00192 -0.00787
Br6 0.00070 0.00221 -0.00755
Br7 -0.02710 0.01377 0.05153
Br8 -0.01539 -0.02177 0.01563
Br9 -0.01573 -0.02225 0.01540
Br10 0.02235 -0.00793 0.02276
Br11 0.02148 -0.00777 0.02267
Br12 -0.00153 -0.00187 -0.00313
Br13 -0.02874 0.01519 0.05477
Br14 -0.00123 -0.00194 -0.00313
Sn1 0.02277 0.03319 -0.18245
```

The force constants are Φ(iα, jβ) = −ΔF(jβ)/Δu(iα), with the forces at rest taken off. In the first cell the force on Li1 changes by -0.01641 eV/Å along its shift, so its spring that way is 0.01641/0.015 = 1.094 eV/Å² from this one sense. The two senses are averaged, and symmetry supplies the other atoms.

An exact Φ is symmetric, and each row sums to zero over the atoms, since moving the whole crystal costs nothing. The raw one is asymmetric by 0.00036 eV/Å² in root mean square and 0.004 at most, and its sums miss zero by up to 0.00024. Both faults were taken out. That repair, weighted by the masses and applied to a mode's eigenvector, measures the mode's noise, which is taken as no less than the root-mean-square asymmetry divided by the mode's mean mass, weighted by the squared displacements. For the lowest mode its size is 1.17e-05 eV/Å²/amu, which is worth 521.47 × √1.17e-05 = 1.8 cm⁻¹. A mode whose frequency is under its own noise can't be told from zero.

Each site's own block of Φ gives the springs that hold it when all other atoms stand still, and the frequencies at which it would rattle alone:

| Site | Atoms | Principal springs (eV/Å²) | Lone frequencies (cm⁻¹) |
| --- | --- | --- | --- |
| Li1 | 2 | 0.87 1.26 1.41 | 185 222 235 |
| Li3 | 2 | 1.05 1.38 1.62 | 203 233 252 |
| Fe1 | 2 | 9.91 11.89 12.76 | 220 241 249 |
| Br1 | 2 | 1.69 2.12 8.58 | 76 85 171 |
| Br2 | 2 | 1.11 1.94 10.30 | 61 81 187 |
| Br5 | 2 | 1.26 1.97 10.31 | 65 82 187 |
| Br7 | 2 | 2.31 2.54 7.56 | 89 93 160 |
| Br8 | 2 | 2.50 2.63 7.32 | 92 95 158 |
| Br10 | 2 | 2.29 2.58 7.57 | 88 94 161 |
| Br12 | 2 | 1.39 1.79 9.12 | 69 78 176 |
| Sn1 | 1 | 10.88 11.31 12.66 | 158 161 170 |

### The modes

Dividing Φ by the square roots of the two masses gives the dynamical matrix, whose eigenvalues are the squared frequencies. Three are the crystal's rigid translations, which leaves 60 optical modes. The matrix was first split by the point group's representations, so that each mode has a label however close two frequencies lie. By symmetry the optical modes are 30Ag, allowed in Raman spectra alone; 30Au, allowed in infrared spectra alone.

For the highest mode the eigenvalue is 0.3434 eV/Å²/amu, and 521.47 × √0.3434 = 305.6 cm⁻¹. These are transverse frequencies, without the field of a long polar wave. The number of atoms that take part is the inverse of the sum of the squares of their shares of the kinetic energy.

| Mode | cm⁻¹ | THz | Symmetry | Allowed in | Atoms taking part | Kinetic energy and motion |
| --- | --- | --- | --- | --- | --- | --- |
| 1 | 35.4 | 1.06 | Ag | Raman | 12.2 | Br 89% |
| 2 | 38.0 | 1.14 | Au | infrared | 12.1 | Br 78% |
| 3 | 41.8 | 1.25 | Au | infrared | 12.3 | Br 81% |
| 4 | 42.7 | 1.28 | Ag | Raman | 10.0 | Br 83%, Fe 16%; shifts FeBr₄ groups |
| 5 | 51.0 | 1.53 | Ag | Raman | 10.9 | Br 95%; turns FeBr₄ groups |
| 6 | 52.9 | 1.59 | Au | infrared | 9.1 | Br 91%; turns FeBr₄ groups |
| 7 | 55.4 | 1.66 | Au | infrared | 4.5 | Br 97%; turns FeBr₄ groups |
| 8 | 56.3 | 1.69 | Ag | Raman | 10.6 | Br 85%; shifts FeBr₄ groups |
| 9 | 60.0 | 1.80 | Ag | Raman | 9.7 | Br 94% |
| 10 | 61.7 | 1.85 | Au | infrared | 12.4 | Br 89%; turns FeBr₄ groups |
| 11 | 62.5 | 1.87 | Ag | Raman | 10.7 | Br 97%; turns FeBr₄ groups |
| 12 | 65.4 | 1.96 | Ag | Raman | 9.2 | Br 86% |
| 13 | 65.6 | 1.97 | Au | infrared | 11.4 | Br 87% |
| 14 | 68.1 | 2.04 | Ag | Raman | 8.3 | Br 98% |
| 15 | 69.2 | 2.07 | Ag | Raman | 10.2 | Br 95% |
| 16 | 74.1 | 2.22 | Ag | Raman | 12.3 | Br 98%; bends FeBr₄ groups |
| 17 | 77.1 | 2.31 | Au | infrared | 12.0 | Br 87%; bends FeBr₄ groups |
| 18 | 77.9 | 2.33 | Au | infrared | 9.3 | Br 95% |
| 19 | 78.8 | 2.36 | Au | infrared | 10.7 | Br 96% |
| 20 | 80.8 | 2.42 | Ag | Raman | 9.2 | Br 93%; bends FeBr₄ groups |
| 21 | 83.9 | 2.52 | Au | infrared | 10.9 | Br 93% |
| 22 | 85.0 | 2.55 | Ag | Raman | 6.5 | Br 91%; bends FeBr₄ groups |
| 23 | 88.2 | 2.65 | Au | infrared | 12.6 | Br 82%; bends FeBr₄ groups |
| 24 | 92.3 | 2.77 | Au | infrared | 15.7 | Br 83%; bends FeBr₄ groups |
| 25 | 92.3 | 2.77 | Ag | Raman | 11.1 | Br 87%; bends FeBr₄ groups |
| 26 | 93.1 | 2.79 | Au | infrared | 13.9 | Br 89%; bends FeBr₄ groups |
| 27 | 95.8 | 2.87 | Ag | Raman | 11.2 | Br 88%; bends FeBr₄ groups |
| 28 | 98.8 | 2.96 | Au | infrared | 11.9 | Br 78% |
| 29 | 99.9 | 3.00 | Au | infrared | 12.3 | Br 95% |
| 30 | 106.8 | 3.20 | Ag | Raman | 6.7 | Br 97% |
| 31 | 111.2 | 3.34 | Ag | Raman | 8.0 | Br 97% |
| 32 | 111.4 | 3.34 | Au | infrared | 6.2 | Br 68%, Sn 30% |
| 33 | 116.3 | 3.49 | Au | infrared | 7.7 | Br 76%, Sn 22% |
| 34 | 117.2 | 3.51 | Ag | Raman | 5.2 | Br 99% |
| 35 | 143.4 | 4.30 | Ag | Raman | 4.9 | Br 93%; stretches Sn–Br |
| 36 | 145.0 | 4.35 | Ag | Raman | 4.3 | Br 95%; stretches Sn–Br |
| 37 | 175.5 | 5.26 | Ag | Raman | 3.9 | Li 89% |
| 38 | 175.8 | 5.27 | Au | infrared | 5.1 | Li 74%, Br 20% |
| 39 | 180.2 | 5.40 | Ag | Raman | 6.1 | Br 100%; stretches Sn–Br |
| 40 | 182.4 | 5.47 | Au | infrared | 9.6 | Br 41%, Li 37%, Sn 20%; stretches Sn–Br |
| 41 | 191.2 | 5.73 | Au | infrared | 9.7 | Br 50%, Li 27%, Sn 21%; stretches Sn–Br |
| 42 | 193.9 | 5.81 | Ag | Raman | 4.8 | Li 78%, Br 18% |
| 43 | 196.9 | 5.90 | Au | infrared | 13.7 | Br 67%, Li 19% |
| 44 | 198.3 | 5.95 | Ag | Raman | 9.6 | Br 88%; stretches Fe–Br symmetrically |
| 45 | 199.0 | 5.97 | Au | infrared | 11.2 | Br 56%, Li 25%, Sn 18%; stretches Sn–Br |
| 46 | 208.1 | 6.24 | Au | infrared | 3.6 | Li 85% |
| 47 | 213.9 | 6.41 | Ag | Raman | 3.4 | Li 90% |
| 48 | 222.5 | 6.67 | Au | infrared | 6.1 | Li 78%, Br 16% |
| 49 | 226.7 | 6.80 | Ag | Raman | 5.4 | Li 81% |
| 50 | 239.7 | 7.18 | Au | infrared | 7.8 | Li 44%, Br 23%, Sn 20% |
| 51 | 243.9 | 7.31 | Au | infrared | 5.4 | Li 59%, Sn 22%, Br 17% |
| 52 | 256.0 | 7.68 | Ag | Raman | 3.3 | Li 86% |
| 53 | 266.3 | 7.98 | Ag | Raman | 4.8 | Li 82% |
| 54 | 274.4 | 8.23 | Ag | Raman | 5.9 | Fe 53%, Br 26%, Li 21%; stretches Fe–Br out of phase |
| 55 | 277.7 | 8.33 | Au | infrared | 6.0 | Li 68% |
| 56 | 282.7 | 8.48 | Au | infrared | 7.3 | Fe 44%, Li 32%, Br 21%; stretches Fe–Br out of phase |
| 57 | 294.5 | 8.83 | Au | infrared | 5.6 | Fe 57%, Br 28%; stretches Fe–Br out of phase |
| 58 | 299.6 | 8.98 | Ag | Raman | 5.1 | Fe 59%, Br 27%; stretches Fe–Br out of phase |
| 59 | 302.9 | 9.08 | Ag | Raman | 5.0 | Fe 60%, Br 27%; stretches Fe–Br out of phase |
| 60 | 305.6 | 9.16 | Au | infrared | 4.2 | Fe 65%, Br 32%; stretches Fe–Br out of phase |

The eigenvectors of the lowest and highest modes follow, weighted by mass and of unit length, with one partner of any degenerate set:

| Atom | 35 cm⁻¹ (Ag) | 38 cm⁻¹ (Au) | 42 cm⁻¹ (Au) | 303 cm⁻¹ (Ag) | 306 cm⁻¹ (Au) |
| --- | --- | --- | --- | --- | --- |
| Li1 | 0.065 -0.012 -0.006 | 0.040 -0.004 -0.019 | 0.005 0.013 0.009 | 0.095 -0.051 -0.205 | 0.028 0.034 0.099 |
| Li2 | -0.065 0.012 0.006 | 0.040 -0.004 -0.019 | 0.005 0.013 0.009 | -0.095 0.051 0.205 | 0.028 0.034 0.099 |
| Li3 | 0.058 0.003 -0.003 | -0.050 0.018 -0.005 | -0.015 -0.058 -0.003 | 0.015 0.031 -0.108 | 0.012 -0.030 0.061 |
| Li4 | -0.058 -0.003 0.003 | -0.050 0.018 -0.005 | -0.015 -0.058 -0.003 | -0.015 -0.031 0.108 | 0.012 -0.030 0.061 |
| Fe1 | -0.208 0.045 0.065 | 0.149 -0.094 -0.021 | 0.011 0.170 -0.007 | 0.168 -0.318 0.410 | -0.146 0.393 -0.385 |
| Fe2 | 0.208 -0.045 -0.065 | 0.149 -0.094 -0.021 | 0.011 0.170 -0.007 | -0.168 0.318 -0.410 | -0.146 0.393 -0.385 |
| Br1 | -0.309 0.080 -0.088 | 0.182 -0.050 -0.003 | 0.013 0.092 -0.052 | 0.005 0.001 -0.018 | -0.010 -0.008 0.001 |
| Br2 | -0.239 0.047 0.151 | 0.208 -0.099 -0.044 | 0.113 0.257 -0.053 | -0.086 0.167 0.010 | 0.089 -0.206 -0.019 |
| Br3 | 0.309 -0.080 0.088 | 0.182 -0.050 -0.003 | 0.013 0.092 -0.052 | -0.005 -0.001 0.018 | -0.010 -0.008 0.001 |
| Br4 | 0.239 -0.047 -0.151 | 0.208 -0.099 -0.044 | 0.113 0.257 -0.053 | 0.086 -0.167 -0.010 | 0.089 -0.206 -0.019 |
| Br5 | 0.090 -0.042 0.024 | 0.321 -0.078 -0.005 | 0.169 0.300 0.038 | -0.020 0.165 -0.245 | 0.009 -0.152 0.282 |
| Br6 | -0.090 0.042 -0.024 | 0.321 -0.078 -0.005 | 0.169 0.300 0.038 | 0.020 -0.165 0.245 | 0.009 -0.152 0.282 |
| Br7 | 0.239 0.003 0.102 | -0.163 0.072 0.075 | -0.058 -0.202 0.002 | -0.012 0.004 0.030 | 0.006 -0.007 -0.031 |
| Br8 | 0.048 0.005 0.120 | -0.283 0.103 0.039 | -0.077 -0.269 0.003 | 0.008 0.004 -0.002 | 0.000 0.002 -0.011 |
| Br9 | -0.048 -0.005 -0.120 | -0.283 0.103 0.039 | -0.077 -0.269 0.003 | -0.008 -0.004 0.002 | 0.000 0.002 -0.011 |
| Br10 | -0.118 0.017 0.170 | -0.216 0.082 -0.047 | -0.074 -0.219 -0.008 | 0.023 -0.001 -0.007 | -0.004 0.000 -0.016 |
| Br11 | 0.118 -0.017 -0.170 | -0.216 0.082 -0.047 | -0.074 -0.219 -0.008 | -0.023 0.001 0.007 | -0.004 0.000 -0.016 |
| Br12 | 0.311 -0.063 -0.114 | 0.054 -0.021 -0.020 | -0.025 0.111 0.070 | 0.043 0.046 0.084 | 0.026 0.035 0.037 |
| Br13 | -0.239 -0.003 -0.102 | -0.163 0.072 0.075 | -0.058 -0.202 0.002 | 0.012 -0.004 -0.030 | 0.006 -0.007 -0.031 |
| Br14 | -0.311 0.063 0.114 | 0.054 -0.021 -0.020 | -0.025 0.111 0.070 | -0.043 -0.046 -0.084 | 0.026 0.035 0.037 |
| Sn1 | 0.000 0.000 0.000 | -0.368 0.108 0.048 | -0.111 -0.329 0.008 | 0.000 0.000 0.000 | -0.010 0.010 0.051 |

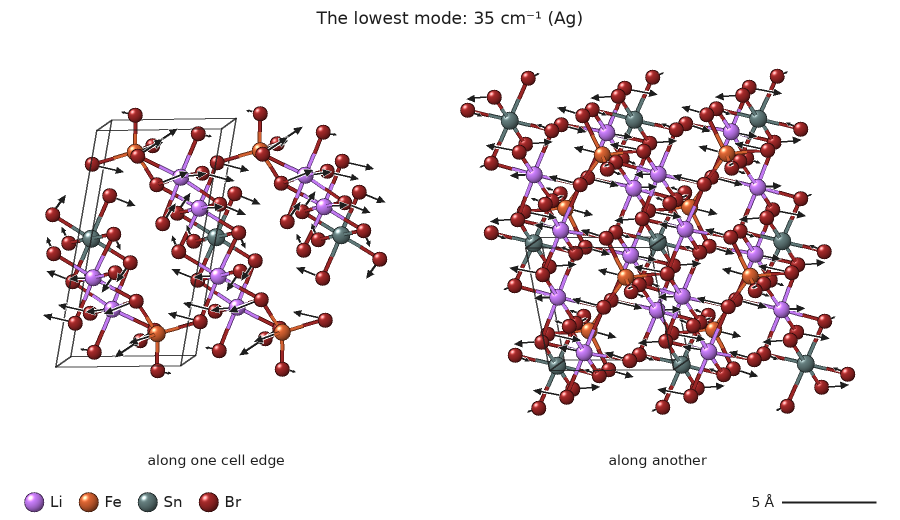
The lowest mode of polymorph S90 of Li4Fe2SnBr14, at 35 cm⁻¹ (Ag). Its kinetic energy and motion: Br 89%. The arrows give the atoms' displacements, much enlarged and seen along two edges of the cell. Those under 15% of the largest are left out.

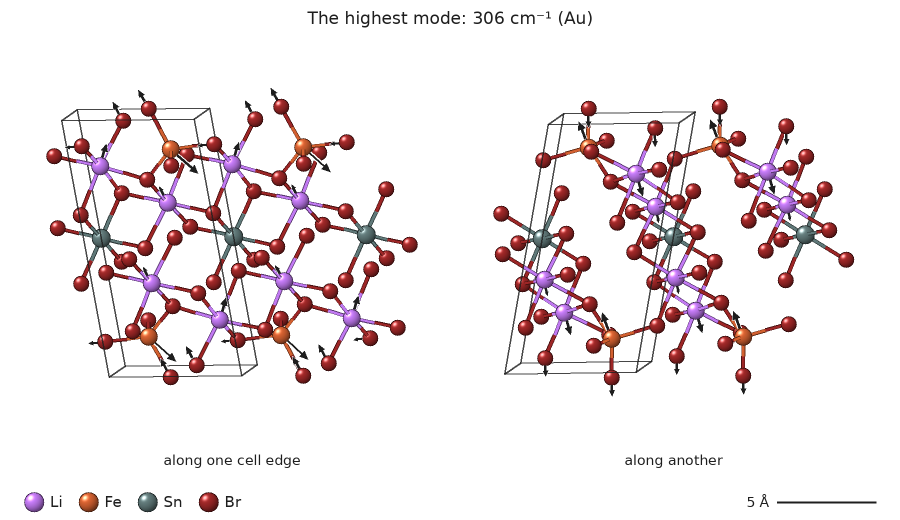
The highest mode of polymorph S90 of Li4Fe2SnBr14, at 306 cm⁻¹ (Au). Its kinetic energy and motion: Fe 65%, Br 32%; stretches Fe–Br out of phase. The arrows give the atoms' displacements, much enlarged and seen along two edges of the cell. Those under 15% of the largest are left out.

### Convergence and error bars

To test the settings, a mode was frozen in, by 0.03 Å for the atom that moves most, in both senses. The table has its normal coordinate Q in Å √amu, and the returned forces projected on it, in eV/(Å √amu). The frequency is 521.47 times the root of (F₋ − F₊)/2Q.

| Mode | k-mesh | Cutoff (eV) | Q | F₊ | F₋ | cm⁻¹ |
| --- | --- | --- | --- | --- | --- | --- |
| 208 cm⁻¹ (Au) | 4×4×2 | 500 | 0.13013 | -0.020720 | 0.020721 | 208.08 |
| 208 cm⁻¹ (Au) | 6×5×3 | 500 | 0.13013 | -0.020721 | 0.020721 | 208.08 |
| 208 cm⁻¹ (Au) | 4×4×2 | 650 | 0.13013 | -0.020697 | 0.020697 | 207.96 |
| 306 cm⁻¹ (Au) | 4×4×2 | 500 | 0.39414 | -0.135718 | 0.135718 | 306.00 |
| 306 cm⁻¹ (Au) | 6×5×3 | 500 | 0.39414 | -0.135718 | 0.135718 | 306.00 |
| 306 cm⁻¹ (Au) | 4×4×2 | 650 | 0.39414 | -0.135764 | 0.135764 | 306.05 |

So the mode at 208 cm⁻¹ (Au) moves by 0.00 for the finer mesh, 0.12 for the higher cutoff, 0.03 for freezing the mode in place of single atoms and 0.03 for the noise in the force constants, which add in quadrature to ±0.2 cm⁻¹.

So the mode at 306 cm⁻¹ (Au) moves by 0.00 for the finer mesh, 0.05 for the higher cutoff, 0.40 for freezing the mode in place of single atoms and 0.02 for the noise in the force constants, which add in quadrature to ±0.5 cm⁻¹.

The error bars are numerical, and rounded up. They leave out the functional's own error, which is usually the larger, and all effects of temperature.

### Against the learned potential

The search for structures calculated the same modes in its learned interatomic potential, which is neither PET-MAD nor PET-OMat, and returned the frequencies in the last column.

| Place | DFT (cm⁻¹) | Potential (cm⁻¹) |
| --- | --- | --- |
| 1 | 35 | 35 |
| 2 | 38 | 38 |
| 3 | 42 | 42 |
| 4 | 43 | 42 |
| 5 | 51 | 50 |
| 6 | 53 | 52 |
| 7 | 55 | 55 |
| 8 | 56 | 56 |
| 9 | 60 | 59 |
| 10 | 62 | 61 |
| 11 | 62 | 62 |
| 12 | 65 | 66 |
| 13 | 66 | 66 |
| 14 | 68 | 68 |
| 15 | 69 | 69 |
| 16 | 74 | 75 |
| 17 | 77 | 78 |
| 18 | 78 | 79 |
| 19 | 79 | 80 |
| 20 | 81 | 82 |
| 21 | 84 | 85 |
| 22 | 85 | 86 |
| 23 | 88 | 90 |
| 24 | 92 | 93 |
| 25 | 92 | 94 |
| 26 | 93 | 95 |
| 27 | 96 | 97 |
| 28 | 99 | 101 |
| 29 | 100 | 101 |
| 30 | 107 | 109 |
| 31 | 111 | 113 |
| 32 | 111 | 114 |
| 33 | 116 | 119 |
| 34 | 117 | 119 |
| 35 | 143 | 146 |
| 36 | 145 | 148 |
| 37 | 176 | 175 |
| 38 | 176 | 177 |
| 39 | 180 | 186 |
| 40 | 182 | 190 |
| 41 | 191 | 191 |
| 42 | 194 | 195 |
| 43 | 197 | 199 |
| 44 | 198 | 200 |
| 45 | 199 | 203 |
| 46 | 208 | 209 |
| 47 | 214 | 211 |
| 48 | 223 | 222 |
| 49 | 227 | 226 |
| 50 | 240 | 244 |
| 51 | 244 | 248 |
| 52 | 256 | 259 |
| 53 | 266 | 270 |
| 54 | 274 | 278 |
| 55 | 278 | 282 |
| 56 | 283 | 287 |
| 57 | 295 | 301 |
| 58 | 300 | 307 |
| 59 | 303 | 310 |
| 60 | 306 | 312 |

Paired in order of frequency, the learned potential's 60 optical modes differ from DFT's by 3 cm⁻¹ in root mean square, and by 7 at most. Above 100 cm⁻¹ the potential is 1.6% higher at the median. Its lowest is 35 cm⁻¹ and its highest 312. Each method is on its own relaxed cell.

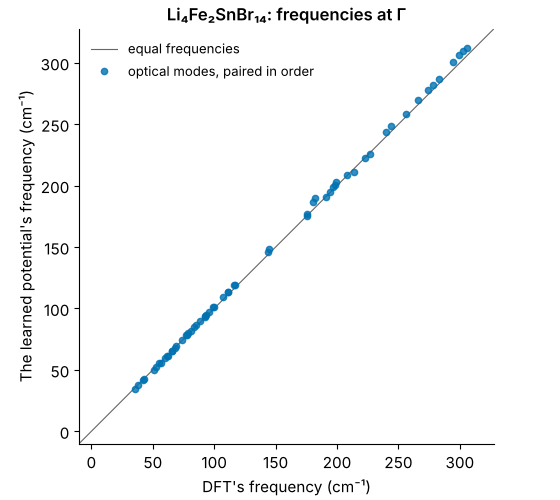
The optical frequencies at Γ of polymorph S90 of Li4Fe2SnBr14, in the learned potential against DFT, paired in order of frequency and not by symmetry. An imaginary frequency is drawn as negative.


```
Our DFT code, r²SCAN+rVV10+U with spin, the search for a lower electronic state: 21 atoms (P-1 at rest), 3×3×2 k-points, 500 eV, 146 s on 16 CPU threads
Our DFT code, r²SCAN+rVV10+U with spin, a relaxation of the cell and the atoms: 21 atoms (P-1 at rest), 4×4×2 k-points, 500 eV, 9.6 min on 16 CPU threads
Our DFT code, r²SCAN+rVV10+U with spin, the forces and stress at rest: 21 atoms (P-1 at rest), 4×4×2 k-points, 500 eV, 100 s on 16 CPU threads
Our DFT code, r²SCAN+rVV10+U with spin, the forces of a displaced cell: 21 atoms (P-1 at rest), 4×4×2 k-points, 500 eV, 98 s (median of 63 runs) on 16 CPU threads
Our DFT code, r²SCAN+rVV10+U with spin, the forces of a frozen mode: 21 atoms (P-1 at rest), 4×4×2 k-points, 500 eV, 104 s (median of 4 runs) on 16 CPU threads
Our DFT code, r²SCAN+rVV10+U with spin, the forces of a frozen mode: 21 atoms (P-1 at rest), 6×5×3 k-points, 500 eV, 3.3 min (median of 4 runs) on 16 CPU threads
Our DFT code, r²SCAN+rVV10+U with spin, the forces of a frozen mode: 21 atoms (P-1 at rest), 4×4×2 k-points, 650 eV, 129 s (median of 4 runs) on 16 CPU threads
```

### Limits

Only Γ was calculated, so these modes say nothing of distortions that enlarge the cell. They are harmonic, at 0 K.

## Permittivity and Born charges: polymorph S90 of Li4Fe2SnBr14

### The electrons' response

A steady field polarises the electrons while the nuclei stay where they are. Density-functional perturbation theory gives that response, local fields included, here in HSE06 in our DFT code, starting from a mesh of 3×3×2 k-points. The cell is the one that was relaxed for the vibrations, in r²SCAN+rVV10 with a Hubbard U of 4.03 eV on Fe, and the axes are its Cartesian ones. The gap in this run is 2.90 eV. Our DFT code warns that this mesh is coarse for a field, which can put ε∞ off by several percent.

It printed the following, with the sites numbered from 0 in the order Li1, Li2, Li3, Li4, Fe1, Fe2, Br1, Br2, Br3, Br4, Br5, Br6, Br7, Br8, Br9, Br10, Br11, Br12, Br13, Br14, Sn1.

```
  ε∞ (high-frequency dielectric tensor):
        3.588772    -0.034783     0.049063
       -0.034784     3.706390    -0.016674
        0.049064    -0.016674     3.753615
  Born effective charges Z* (e; rows j = field, columns β = displacement):
    site 0:
         1.23794    0.26424    0.10011
        -0.05040    1.27757   -0.20846
         0.01602    0.12375    1.46822
    site 1:
         1.23794    0.26424    0.10011
        -0.05040    1.27757   -0.20846
         0.01602    0.12375    1.46822
    site 2:
         1.10735   -0.25179   -0.08050
        -0.05962    1.34655    0.03355
         0.15602    0.01226    1.29205
    site 3:
         1.10735   -0.25179   -0.08050
        -0.05962    1.34655    0.03355
         0.15602    0.01226    1.29205
    site 4:
         2.45011   -0.05747    0.10535
        -0.02333    2.41192    0.15858
        -0.00999   -0.11595    2.45037
    site 5:
         2.45011   -0.05747    0.10535
        -0.02333    2.41192    0.15858
        -0.00999   -0.11595    2.45037
    site 6:
        -1.69107   -0.28251    0.61304
        -0.22981   -0.61164    0.02195
         0.53761    0.00507   -0.72286
    site 7:
        -0.93080    0.62293   -0.16118
         0.71565   -1.38330    0.02747
        -0.08859    0.00792   -0.37777
    site 8:
        -1.69107   -0.28251    0.61304
        -0.22981   -0.61164    0.02195
         0.53761    0.00507   -0.72286
    site 9:
        -0.93080    0.62293   -0.16118
         0.71565   -1.38330    0.02747
        -0.08859    0.00792   -0.37777
    site 10:
        -0.33644    0.02768    0.05723
         0.02593   -0.60426    0.40205
         0.13496    0.45052   -1.72321
    site 11:
        -0.33644    0.02768    0.05723
         0.02593   -0.60426    0.40205
         0.13496    0.45052   -1.72321
    site 12:
        -0.74087    0.08174    0.18790
         0.07269   -0.94744   -0.18512
         0.05157   -0.29243   -1.42398
    site 13:
        -0.75863   -0.20661    0.02692
        -0.11141   -1.44921    0.05707
        -0.05188    0.08578   -0.85087
    site 14:
        -0.75863   -0.20661    0.02692
        -0.11141   -1.44921    0.05707
        -0.05188    0.08578   -0.85087
    site 15:
        -1.05493    0.15221   -0.32180
         0.18921   -0.94534    0.14945
        -0.31325    0.12527   -1.08457
    site 16:
        -1.05494    0.15221   -0.32180
         0.18921   -0.94534    0.14945
        -0.31325    0.12527   -1.08457
    site 17:
        -0.98412   -0.36649   -0.55922
        -0.46932   -1.10138   -0.43047
        -0.55076   -0.44784   -1.07433
    site 18:
        -0.74087    0.08174    0.18790
         0.07269   -0.94744   -0.18512
         0.05157   -0.29243   -1.42398
    site 19:
        -0.98412   -0.36649   -0.55922
        -0.46932   -1.10138   -0.43047
        -0.55076   -0.44784   -1.07433
    site 20:
         3.40293    0.03216    0.06433
        -0.11917    4.01306   -0.05214
         0.23660    0.09132    4.09391
  Z* charge neutrality: 2.576e-4 e pre-enforcement
```

The principal values of the electronic permittivity ε∞ are 3.569, 3.703 and 3.777, with a mean of 3.683. Their square roots, 1.889, 1.924 and 1.943, are the refractive indices well below the gap and above the vibrations.

The log of the vibrations tells of the spins and the U.

With spin, this code has no perturbation theory for an electric field in r²SCAN, so that is in the hybrid HSE06, without a U, on the same structure and in the same spin order.

### Born charges

A Born charge Z*(αβ) is the dipole along α that appears for each Å that the atom moves along β, which is also the force along β in a field along α. The charges have to sum to zero over the cell. Our DFT code's raw ones missed that by 0.00026 e, which it took off itself. The printed tensors come to the following in e, for one atom of each site:

| Site | Atoms | Mean | Principal values of the symmetric part |
| --- | --- | --- | --- |
| Li1 | 2 | 1.328 | 1.13 1.37 1.48 |
| Li3 | 2 | 1.249 | 1.02 1.30 1.42 |
| Fe1 | 2 | 2.437 | 2.36 2.45 2.50 |
| Br1 | 2 | -1.009 | -2.00 -0.62 -0.40 |
| Br2 | 2 | -0.897 | -1.87 -0.51 -0.31 |
| Br5 | 2 | -0.888 | -1.87 -0.48 -0.31 |
| Br7 | 2 | -1.037 | -1.55 -0.85 -0.71 |
| Br8 | 2 | -1.020 | -1.49 -0.85 -0.72 |
| Br10 | 2 | -1.028 | -1.48 -0.86 -0.75 |
| Br12 | 2 | -1.053 | -2.00 -0.69 -0.47 |
| Sn1 | 1 | 3.837 | 3.37 4.02 4.13 |

The mean Born charges are +1.29 on Li (nominally +1), +2.44 on Fe (nominally +3), -0.99 on Br (nominally -1) and +3.84 on Sn (nominally +4). A Born charge differs from the ion's own charge because electrons shift along the bonds as their lengths change. The nominal charges are only those assumed for the formula, and needn't be the ions' own.

### The lattice's part

In a slow field the ions move too, along the modes that were calculated for the vibrations at Γ. A mode with the mass-weighted eigenvector e has the dipole p(α) = Σ Z*(αβ) e(β)/√m, summed over the atoms, and adds 4π(e²/4πε₀) p(α) p(β)/(V ω²) to the permittivity, where e²/4πε₀ = 14.400 eV Å.

For the mode that adds most, at 208 cm⁻¹ (Au), |p|² is 1.01673 e²/amu, ω² is 0.15919 eV/Å²/amu and V is 568.80 Å³. So it adds 4π × 14.400 × 1.01673/(568.80 × 0.15919) = 2.032 to the trace, or 0.677 to the mean. All the real modes that carry a dipole follow.

| cm⁻¹ | Symmetry | Dipole p (e/√amu) | Δε xx | yy | zz | yz | xz | xy | Mean |
| --- | --- | --- | --- | --- | --- | --- | --- | --- | --- |
| 38.0 | Au | -0.0478 -0.0015 -0.0098 | 0.137 | 0.000 | 0.006 | 0.001 | 0.028 | 0.004 | 0.048 |
| 41.8 | Au | -0.0085 -0.0275 0.0100 | 0.004 | 0.038 | 0.005 | -0.014 | -0.004 | 0.012 | 0.015 |
| 52.9 | Au | -0.0082 0.0079 -0.0084 | 0.002 | 0.002 | 0.002 | -0.002 | 0.002 | -0.002 | 0.002 |
| 55.4 | Au | 0.0182 0.0172 -0.0470 | 0.009 | 0.008 | 0.062 | -0.023 | -0.024 | 0.009 | 0.027 |
| 61.7 | Au | 0.0222 0.0174 -0.0368 | 0.011 | 0.007 | 0.031 | -0.015 | -0.019 | 0.009 | 0.016 |
| 65.6 | Au | -0.0133 0.0330 -0.0194 | 0.004 | 0.022 | 0.008 | -0.013 | 0.005 | -0.009 | 0.011 |
| 77.1 | Au | 0.0743 0.0449 0.0394 | 0.080 | 0.029 | 0.023 | 0.026 | 0.043 | 0.049 | 0.044 |
| 77.9 | Au | 0.0345 0.0367 -0.0133 | 0.017 | 0.019 | 0.003 | -0.007 | -0.007 | 0.018 | 0.013 |
| 78.8 | Au | 0.0142 0.0201 -0.0093 | 0.003 | 0.006 | 0.001 | -0.003 | -0.002 | 0.004 | 0.003 |
| 83.9 | Au | -0.0010 -0.0253 -0.0015 | 0.000 | 0.008 | 0.000 | 0.000 | 0.000 | 0.000 | 0.003 |
| 88.2 | Au | -0.0082 -0.0844 -0.0241 | 0.001 | 0.079 | 0.006 | 0.023 | 0.002 | 0.008 | 0.029 |
| 92.3 | Au | -0.0872 -0.0191 -0.0435 | 0.077 | 0.004 | 0.019 | 0.008 | 0.039 | 0.017 | 0.033 |
| 93.1 | Au | -0.0479 -0.0264 0.1203 | 0.023 | 0.007 | 0.144 | -0.032 | -0.057 | 0.013 | 0.058 |
| 98.8 | Au | -0.0400 -0.0303 -0.0042 | 0.014 | 0.008 | 0.000 | 0.001 | 0.001 | 0.011 | 0.007 |
| 99.9 | Au | 0.0244 -0.0253 0.0674 | 0.005 | 0.006 | 0.039 | -0.015 | 0.014 | -0.005 | 0.017 |
| 111.4 | Au | 0.0162 -0.2364 -0.0389 | 0.002 | 0.389 | 0.011 | 0.064 | -0.004 | -0.027 | 0.134 |
| 116.3 | Au | -0.0268 0.0620 -0.2031 | 0.005 | 0.025 | 0.264 | -0.080 | 0.035 | -0.011 | 0.098 |
| 175.8 | Au | -0.2240 -0.6423 0.2687 | 0.140 | 1.154 | 0.202 | -0.483 | -0.168 | 0.403 | 0.499 |
| 182.4 | Au | -0.3926 -0.1338 0.1338 | 0.401 | 0.047 | 0.047 | -0.047 | -0.137 | 0.136 | 0.165 |
| 191.2 | Au | 0.1157 -0.0412 -0.1669 | 0.032 | 0.004 | 0.066 | 0.016 | -0.046 | -0.011 | 0.034 |
| 196.9 | Au | 0.1909 0.1276 0.5333 | 0.081 | 0.036 | 0.635 | 0.152 | 0.227 | 0.054 | 0.251 |
| 199.0 | Au | 0.4537 -0.2984 0.4070 | 0.450 | 0.194 | 0.362 | -0.265 | 0.403 | -0.296 | 0.335 |
| 208.1 | Au | -0.0734 -0.4240 -0.9119 | 0.011 | 0.359 | 1.662 | 0.773 | 0.134 | 0.062 | 0.677 |
| 222.5 | Au | -0.1216 0.6679 -0.2637 | 0.026 | 0.779 | 0.122 | -0.308 | 0.056 | -0.142 | 0.309 |
| 239.7 | Au | 0.8651 -0.1247 -0.1284 | 1.127 | 0.023 | 0.025 | 0.024 | -0.167 | -0.162 | 0.392 |
| 243.9 | Au | -0.0650 -0.1077 -0.1070 | 0.006 | 0.017 | 0.017 | 0.017 | 0.010 | 0.010 | 0.013 |
| 277.7 | Au | -0.3017 -0.1707 0.2508 | 0.102 | 0.033 | 0.071 | -0.048 | -0.085 | 0.058 | 0.068 |
| 282.7 | Au | -0.0663 -0.1409 -0.0690 | 0.005 | 0.021 | 0.005 | 0.011 | 0.005 | 0.010 | 0.010 |
| 294.5 | Au | -0.0220 0.3823 0.2174 | 0.000 | 0.146 | 0.047 | 0.083 | -0.005 | -0.008 | 0.064 |
| 305.6 | Au | -0.1173 0.3407 -0.1947 | 0.013 | 0.108 | 0.035 | -0.061 | 0.021 | -0.037 | 0.052 |

With ε∞, the static permittivity is:

```
 6.376   0.141   0.350
 0.141   7.285  -0.232
 0.350  -0.232   7.671
```

Its principal values are 6.25, 7.25 and 7.83, with a mean of 7.11, of which the lattice gives 48%. It is the value at fixed cell shape, harmonic and at 0 K.

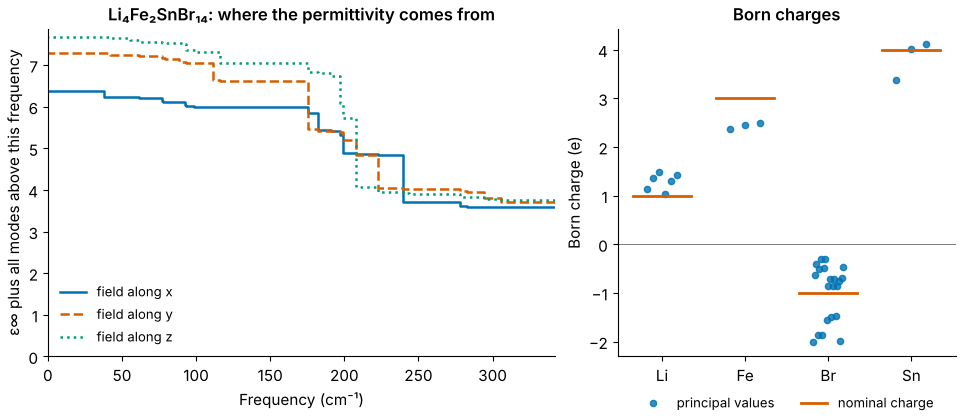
Left: the diagonal entries of the permittivity of polymorph S90 of Li4Fe2SnBr14, as ε∞ plus what each real polar mode adds, summed from the highest mode down, so that they reach the static values at zero frequency. Right: the three principal values of the Born charge of each site, by element.

### Longitudinal modes

A long longitudinal wave of polarisation carries its own field, which stiffens it. For a wave along the unit vector q, the dynamical matrix gains 4π(e²/4πε₀) (q·p)(q·p)′/(V q·ε∞·q) between any two polar modes. The table has the polar modes' frequencies in cm⁻¹, in order, without that field and for waves along each axis. A row needn't be one mode throughout, since the field mixes them.

| No field | q along x | q along y | q along z |
| --- | --- | --- | --- |
| 38.0 | 38.4 | 38.0 | 38.0 |
| 41.8 | 41.8 | 41.9 | 41.8 |
| 52.9 | 52.9 | 52.9 | 52.9 |
| 55.4 | 55.4 | 55.4 | 55.6 |
| 61.7 | 61.7 | 61.7 | 61.8 |
| 65.6 | 65.6 | 65.6 | 65.6 |
| 77.1 | 77.4 | 77.2 | 77.2 |
| 77.9 | 78.0 | 78.0 | 77.9 |
| 78.8 | 78.8 | 78.8 | 78.8 |
| 83.9 | 83.9 | 84.0 | 83.9 |
| 88.2 | 88.3 | 88.7 | 88.3 |
| 92.3 | 92.7 | 92.3 | 92.3 |
| 93.1 | 93.4 | 93.2 | 93.9 |
| 98.8 | 98.9 | 98.9 | 98.8 |
| 99.9 | 100.0 | 100.0 | 100.2 |
| 111.4 | 111.4 | 114.0 | 111.5 |
| 116.3 | 116.4 | 116.7 | 118.2 |
| 175.8 | 176.6 | 181.9 | 176.9 |
| 182.4 | 185.9 | 186.3 | 182.7 |
| 191.2 | 191.5 | 191.3 | 191.5 |
| 196.9 | 197.2 | 197.1 | 198.0 |
| 199.0 | 206.2 | 201.1 | 201.3 |
| 208.1 | 208.7 | 212.3 | 221.4 |
| 222.5 | 222.8 | 238.8 | 238.9 |
| 239.7 | 243.9 | 243.2 | 243.4 |
| 243.9 | 269.6 | 256.0 | 263.9 |
| 277.7 | 282.5 | 279.0 | 282.1 |
| 282.7 | 294.2 | 283.7 | 285.7 |
| 294.5 | 296.4 | 299.9 | 299.5 |
| 305.6 | 308.5 | 321.4 | 313.0 |

The Lyddane–Sachs–Teller relation checks the bookkeeping: the product of the squared frequencies with the field, over that without it, has to equal ε(0)/ε∞ along q. Along x the product is 1.777, and 6.376/3.589 = 1.777. Along y the product is 1.965, and 7.285/3.706 = 1.965. Along z the product is 2.044, and 7.671/3.754 = 2.044.

Over all directions the highest polar vibration reaches 323 cm⁻¹, against 306 without the field.

### Error bars

The response was calculated again on the same structure on a mesh of 3×3×1, to see how much rests on the k-points. That run printed:

```
  ε∞ (high-frequency dielectric tensor):
        3.578389    -0.037744     0.057260
       -0.037746     3.693386     0.007527
        0.057260     0.007528     3.663293
  Born effective charges Z* (e; rows j = field, columns β = displacement):
    site 0:
         1.23736    0.26410    0.10008
        -0.05076    1.27715   -0.20834
         0.01667    0.12413    1.46946
    site 1:
         1.23736    0.26410    0.10008
        -0.05076    1.27715   -0.20834
         0.01667    0.12413    1.46946
    site 2:
         1.10774   -0.25172   -0.08088
        -0.05936    1.34667    0.03374
         0.15483    0.01211    1.29127
    site 3:
         1.10774   -0.25172   -0.08088
        -0.05936    1.34667    0.03374
         0.15483    0.01211    1.29127
    site 4:
         2.45340   -0.05722    0.10234
        -0.02022    2.41270    0.15529
        -0.01552   -0.10744    2.46214
    site 5:
         2.45340   -0.05722    0.10234
        -0.02022    2.41270    0.15529
        -0.01552   -0.10744    2.46214
    site 6:
        -1.69303   -0.28362    0.61498
        -0.23119   -0.61079    0.02210
         0.53781    0.00388   -0.72590
    site 7:
        -0.92854    0.62494   -0.16118
         0.71528   -1.38143    0.02800
        -0.08490   -0.00211   -0.37623
    site 8:
        -1.69303   -0.28362    0.61497
        -0.23119   -0.61079    0.02210
         0.53781    0.00388   -0.72590
    site 9:
        -0.92854    0.62494   -0.16118
         0.71528   -1.38143    0.02800
        -0.08490   -0.00211   -0.37623
    site 10:
        -0.33841    0.02798    0.05946
         0.02495   -0.60706    0.40458
         0.13820    0.45081   -1.72820
    site 11:
        -0.33841    0.02798    0.05946
         0.02495   -0.60706    0.40457
         0.13820    0.45081   -1.72820
    site 12:
        -0.74409    0.07867    0.18943
         0.07175   -0.94831   -0.18643
         0.05425   -0.28569   -1.42625
    site 13:
        -0.75933   -0.20594    0.02799
        -0.11412   -1.44954    0.05790
        -0.05027    0.08457   -0.85035
    site 14:
        -0.75933   -0.20594    0.02799
        -0.11412   -1.44954    0.05790
        -0.05027    0.08457   -0.85035
    site 15:
        -1.05597    0.15170   -0.32431
         0.19011   -0.94569    0.15062
        -0.31474    0.12443   -1.08723
    site 16:
        -1.05597    0.15170   -0.32431
         0.19011   -0.94569    0.15062
        -0.31474    0.12443   -1.08723
    site 17:
        -0.98198   -0.36517   -0.56001
        -0.46700   -1.10081   -0.43170
        -0.55301   -0.44864   -1.07541
    site 18:
        -0.74410    0.07867    0.18944
         0.07175   -0.94831   -0.18643
         0.05425   -0.28569   -1.42625
    site 19:
        -0.98198   -0.36516   -0.56001
        -0.46700   -1.10081   -0.43170
        -0.55301   -0.44864   -1.07541
    site 20:
         3.40573    0.03254    0.06419
        -0.11884    4.01422   -0.05149
         0.23336    0.08789    4.09339
  Z* charge neutrality: 2.347e-4 e pre-enforcement
```

Its mean ε∞ is 3.6450, and its Born charges differ from the first run's by at most 0.012 e. Our DFT code warns that this run's mesh is coarse for a field.

The mean of ε∞ is 3.68 ± 0.04. Worked out again, it changes by 0.038 with the field's response from the other k-mesh.

The mean static permittivity is 7.11 ± 0.04. Worked out again, it changes by 0.005 with every frequency raised by 0.06%, as the tests moved the first frozen mode, with its noise added in quadrature; by 0.037 with the field's response from the other k-mesh. In quadrature those give 0.038.

By our DFT code's own warning the response is unsettled on its k-mesh, so the true error from the mesh may be several times these bars.

The error bars are numerical, and rounded up. They leave out the functional's own error, which is usually the larger, and all effects of temperature.


```
Our DFT code, HSE06 with spin, ε∞ and the Born charges: 21 atoms (P-1 at rest), 3×3×1 k-points, 500 eV, 29.3 min on 16 CPU threads
Our DFT code, HSE06 with spin, ε∞ and the Born charges on the finer mesh: 21 atoms (P-1 at rest), 3×3×2 k-points, 500 eV, 75.8 min on 16 CPU threads (Intel(R) Xeon(R) Processor @ 2.30GHz)
```

### Limits

The static value is harmonic, at 0 K and fixed cell shape, and leaves out any conduction by ions or electrons.

## Infrared spectrum and reflectivity: polymorph S90 of Li4Fe2SnBr14

### The lines

A vibration absorbs infrared light if it moves charge. Its dipole p is the sum over the atoms of the Born charge times the mass-weighted eigenvector over the root of the mass. The modes are from r²SCAN+rVV10 with a Hubbard U of 4.03 eV on Fe and the Born charges from HSE06, both in our DFT code. A line's strength, averaged over directions, is 974.88 |p|² in km/mol of cells, with p in e/√amu. For the strongest, at 208 cm⁻¹ (Au), that is 974.88 × 1.01673 = 991.2 km/mol, and the cell holds one formula unit.

The log of the vibrations tells of the spins and the U.

| cm⁻¹ | µm | Symmetry | Strength (km/mol per formula unit) | Share of all (%) | Share along x, y, z (%) | Kinetic energy and motion |
| --- | --- | --- | --- | --- | --- | --- |
| 38.0 | 263.1 | Au | 2.32 | 0.1 | 96 0 4 | Br 78% |
| 41.8 | 239.2 | Au | 0.906 | 0.0 | 8 82 11 | Br 81% |
| 52.9 | 188.9 | Au | 0.196 | 0.0 | 34 31 35 | Br 91%; turns FeBr₄ groups |
| 55.4 | 180.6 | Au | 2.77 | 0.1 | 12 10 78 | Br 97%; turns FeBr₄ groups |
| 61.7 | 162.1 | Au | 2.09 | 0.0 | 23 14 63 | Br 89%; turns FeBr₄ groups |
| 65.6 | 152.5 | Au | 1.60 | 0.0 | 11 66 23 | Br 87% |
| 77.1 | 129.8 | Au | 8.86 | 0.2 | 61 22 17 | Br 87%; bends FeBr₄ groups |
| 77.9 | 128.4 | Au | 2.65 | 0.1 | 44 50 7 | Br 95% |
| 78.8 | 127.0 | Au | 0.674 | 0.0 | 29 59 12 | Br 96% |
| 83.9 | 119.1 | Au | 0.627 | 0.0 | 0 99 0 | Br 93% |
| 88.2 | 113.3 | Au | 7.57 | 0.2 | 1 92 7 | Br 82%; bends FeBr₄ groups |
| 92.3 | 108.4 | Au | 9.62 | 0.2 | 77 4 19 | Br 83%; bends FeBr₄ groups |
| 93.1 | 107.4 | Au | 17.0 | 0.4 | 13 4 83 | Br 89%; bends FeBr₄ groups |
| 98.8 | 101.2 | Au | 2.47 | 0.1 | 63 36 1 | Br 78% |
| 99.9 | 100.1 | Au | 5.63 | 0.1 | 10 11 79 | Br 95% |
| 111.4 | 89.8 | Au | 56.2 | 1.2 | 0 97 3 | Br 68%, Sn 30% |
| 116.3 | 86.0 | Au | 44.7 | 1.0 | 2 8 90 | Br 76%, Sn 22% |
| 175.8 | 56.9 | Au | 521 | 11.5 | 9 77 13 | Li 74%, Br 20% |
| 182.4 | 54.8 | Au | 185 | 4.1 | 81 9 9 | Br 41%, Li 37%, Sn 20%; stretches Sn–Br |
| 191.2 | 52.3 | Au | 41.9 | 0.9 | 31 4 65 | Br 50%, Li 27%, Sn 21%; stretches Sn–Br |
| 196.9 | 50.8 | Au | 329 | 7.2 | 11 5 84 | Br 67%, Li 19% |
| 199.0 | 50.2 | Au | 449 | 9.9 | 45 19 36 | Br 56%, Li 25%, Sn 18%; stretches Sn–Br |
| 208.1 | 48.1 | Au | 991 | 21.8 | 1 18 82 | Li 85% |
| 222.5 | 44.9 | Au | 517 | 11.4 | 3 84 13 | Li 78%, Br 16% |
| 239.7 | 41.7 | Au | 761 | 16.7 | 96 2 2 | Li 44%, Br 23%, Sn 20% |
| 243.9 | 41.0 | Au | 26.6 | 0.6 | 15 43 42 | Li 59%, Sn 22%, Br 17% |
| 277.7 | 36.0 | Au | 178 | 3.9 | 50 16 34 | Li 68% |
| 282.7 | 35.4 | Au | 28.3 | 0.6 | 15 68 16 | Fe 44%, Li 32%, Br 21%; stretches Fe–Br out of phase |
| 294.5 | 34.0 | Au | 189 | 4.2 | 0 75 24 | Fe 57%, Br 28%; stretches Fe–Br out of phase |
| 305.6 | 32.7 | Au | 164 | 3.6 | 8 69 23 | Fe 65%, Br 32%; stretches Fe–Br out of phase |

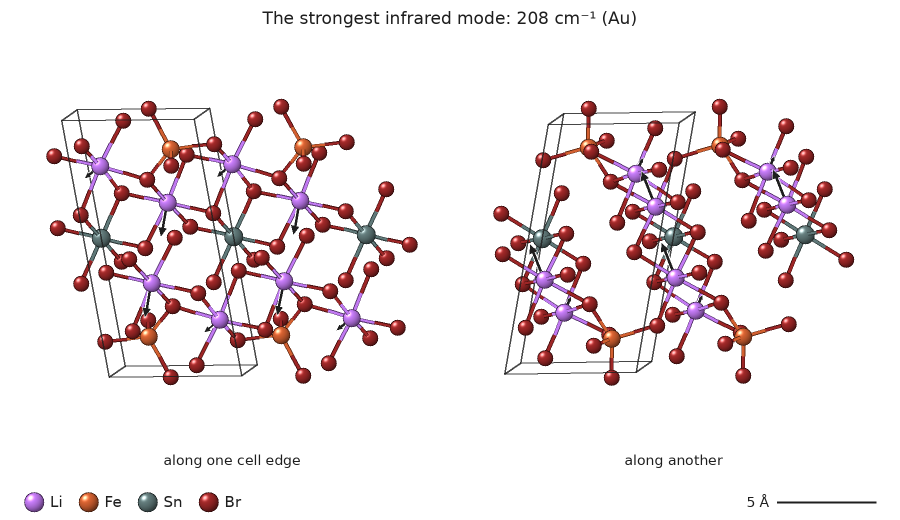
The strongest infrared mode of polymorph S90 of Li4Fe2SnBr14, at 208 cm⁻¹ (Au). Its kinetic energy and motion: Li 85%. The arrows give the atoms' displacements, much enlarged and seen along two edges of the cell. Those under 15% of the largest are left out.

### The spectrum

A line's oscillator tensor is S(αβ) = 4π(e²/4πε₀) p(α) p(β)/V, with e²/4πε₀ = 14.400 eV Å and V = 568.80 Å³, times 521.47² to put it in cm⁻². With ε∞, from the permittivity's run, in the last row:

| cm⁻¹ | S xx | yy | zz | yz | xz | xy |
| --- | --- | --- | --- | --- | --- | --- |
| 38.0 | 198 | 0 | 8 | 1 | 40 | 6 |
| 41.8 | 6 | 66 | 9 | -24 | -7 | 20 |
| 52.9 | 6 | 5 | 6 | -6 | 6 | -6 |
| 55.4 | 29 | 26 | 191 | -70 | -74 | 27 |
| 61.7 | 42 | 26 | 117 | -55 | -70 | 33 |
| 65.6 | 15 | 94 | 32 | -55 | 22 | -38 |
| 77.1 | 478 | 175 | 134 | 153 | 253 | 289 |
| 77.9 | 103 | 117 | 15 | -42 | -40 | 110 |
| 78.8 | 17 | 35 | 7 | -16 | -11 | 25 |
| 83.9 | 0 | 55 | 0 | 3 | 0 | 2 |
| 88.2 | 6 | 616 | 50 | 176 | 17 | 60 |
| 92.3 | 658 | 32 | 164 | 72 | 328 | 144 |
| 93.1 | 198 | 60 | 1251 | -275 | -498 | 110 |
| 98.8 | 138 | 79 | 2 | 11 | 14 | 105 |
| 99.9 | 52 | 55 | 393 | -147 | 142 | -53 |
| 111.4 | 23 | 4833 | 131 | 796 | -55 | -331 |
| 116.3 | 62 | 332 | 3570 | -1089 | 472 | -144 |
| 175.8 | 4342 | 35684 | 6245 | -14928 | -5207 | 12447 |
| 182.4 | 13335 | 1548 | 1549 | -1549 | -4545 | 4544 |
| 191.2 | 1159 | 147 | 2409 | 594 | -1671 | -412 |
| 196.9 | 3153 | 1409 | 24606 | 5888 | 8808 | 2108 |
| 199.0 | 17806 | 7701 | 14332 | -10506 | 15975 | -11710 |
| 208.1 | 466 | 15556 | 71935 | 33451 | 5791 | 2693 |
| 222.5 | 1279 | 38585 | 6017 | -15237 | 2774 | -7025 |
| 239.7 | 64743 | 1344 | 1427 | 1385 | -9612 | -9329 |
| 243.9 | 366 | 1004 | 990 | 997 | 602 | 606 |
| 277.7 | 7877 | 2520 | 5440 | -3703 | -6546 | 4455 |
| 282.7 | 381 | 1718 | 412 | 841 | 396 | 809 |
| 294.5 | 42 | 12643 | 4089 | 7190 | -413 | -727 |
| 305.6 | 1189 | 10043 | 3281 | -5740 | 1975 | -3456 |
| ε∞ | 3.589 | 3.706 | 3.754 | -0.017 | 0.049 | -0.035 |

Each line is a damped oscillator, which adds S/(ω₀² − ω² − iγω) to ε∞. A harmonic calculation gives no γ, so for drawing and tabulating the curves it is set to 3 cm⁻¹ plus 2% of ω₀, which is a setting and not a result. The peaks' heights rest on that, and their areas don't. With the complex index N = √ε, the reflectivity at normal incidence is |(N − 1)/(N + 1)|² and the absorption coefficient is 4πω Im N, with ω in cm⁻¹. Where a line is strong enough for its longitudinal frequency to lie well above it compared with the damping, the real part of the permittivity along its polarisation is negative over much of the range between the two, so light of that polarisation is strongly reflected there (a reststrahlen band), with a peak reflectivity that depends on the assumed damping. The permittivity has off-diagonal entries, which mix the polarisations, so these curves from its diagonal are approximate.

| cm⁻¹ | ε xx (real, imaginary) | ε yy (real, imaginary) | ε zz (real, imaginary) | Reflectivity along x, y, z (%) | Mean absorption (cm⁻¹) |
| --- | --- | --- | --- | --- | --- |
| 4 | 6.38, 0.00 | 7.29, 0.00 | 7.67, 0.00 | 18.7 21.1 22.0 | 0.0354 |
| 8 | 6.39, 0.01 | 7.29, 0.01 | 7.68, 0.01 | 18.8 21.1 22.1 | 0.144 |
| 12 | 6.40, 0.01 | 7.31, 0.01 | 7.70, 0.01 | 18.8 21.2 22.1 | 0.334 |
| 16 | 6.43, 0.02 | 7.33, 0.02 | 7.71, 0.02 | 18.9 21.2 22.1 | 0.624 |
| 20 | 6.47, 0.03 | 7.35, 0.02 | 7.74, 0.02 | 19.0 21.3 22.2 | 1.05 |
| 24 | 6.52, 0.04 | 7.39, 0.03 | 7.77, 0.03 | 19.1 21.3 22.3 | 1.72 |
| 28 | 6.61, 0.07 | 7.43, 0.03 | 7.82, 0.03 | 19.4 21.5 22.4 | 2.91 |
| 32 | 6.78, 0.15 | 7.49, 0.05 | 7.87, 0.04 | 19.8 21.6 22.5 | 5.98 |
| 36 | 7.11, 0.69 | 7.58, 0.08 | 7.95, 0.08 | 20.8 21.8 22.7 | 23.8 |
| 40 | 5.77, 0.69 | 7.72, 0.27 | 7.98, 0.11 | 17.2 22.2 22.8 | 35.3 |
| 44 | 6.08, 0.18 | 7.38, 0.23 | 8.04, 0.11 | 17.9 21.4 22.9 | 17.8 |
| 48 | 6.30, 0.10 | 7.56, 0.11 | 8.21, 0.13 | 18.5 21.8 23.3 | 12.7 |
| 52 | 6.46, 0.13 | 7.71, 0.14 | 8.48, 0.34 | 18.9 22.1 23.9 | 23.8 |
| 56 | 6.47, 0.21 | 7.75, 0.22 | 7.98, 0.90 | 19.0 22.2 23.0 | 56.4 |
| 60 | 6.61, 0.21 | 7.92, 0.22 | 8.10, 0.51 | 19.4 22.6 23.1 | 42.5 |
| 64 | 6.61, 0.22 | 8.03, 0.39 | 7.93, 0.42 | 19.4 22.9 22.7 | 49.6 |
| 68 | 6.79, 0.20 | 7.93, 0.31 | 8.11, 0.24 | 19.8 22.7 23.1 | 38.7 |
| 72 | 7.14, 0.36 | 8.29, 0.31 | 8.43, 0.24 | 20.8 23.5 23.8 | 48.5 |
| 76 | 7.32, 1.42 | 8.61, 0.84 | 8.68, 0.53 | 21.7 24.3 24.4 | 158 |
| 80 | 5.96, 0.82 | 8.08, 0.72 | 8.59, 0.41 | 17.8 23.1 24.2 | 122 |
| 84 | 6.50, 0.39 | 8.62, 0.77 | 9.08, 0.42 | 19.1 24.3 25.2 | 97.3 |
| 88 | 7.05, 0.61 | 8.43, 1.77 | 9.73, 0.91 | 20.6 24.4 26.6 | 207 |
| 92 | 6.72, 1.97 | 8.00, 0.89 | 9.79, 2.93 | 20.9 23.0 27.9 | 384 |
| 96 | 5.73, 0.86 | 8.56, 0.65 | 7.58, 1.69 | 17.2 24.2 22.6 | 239 |
| 100 | 5.88, 0.60 | 9.11, 0.86 | 8.06, 1.40 | 17.4 25.4 23.4 | 214 |
| 104 | 6.12, 0.26 | 10.12, 1.17 | 8.48, 0.76 | 18.0 27.4 24.0 | 159 |
| 108 | 6.39, 0.19 | 11.81, 3.32 | 9.44, 0.89 | 18.8 31.3 26.0 | 299 |
| 112 | 6.57, 0.20 | 6.23, 8.17 | 10.50, 2.03 | 19.3 32.5 28.5 | 832 |
| 116 | 6.70, 0.24 | 4.55, 2.72 | 8.78, 5.95 | 19.6 17.3 30.2 | 784 |
| 120 | 6.82, 0.17 | 5.71, 1.07 | 5.69, 2.19 | 19.9 17.3 18.7 | 355 |
| 124 | 7.00, 0.15 | 6.69, 0.60 | 6.90, 0.83 | 20.4 19.7 20.3 | 158 |
| 128 | 7.19, 0.16 | 7.37, 0.46 | 7.71, 0.51 | 20.9 21.4 22.2 | 111 |
| 132 | 7.38, 0.17 | 7.93, 0.41 | 8.29, 0.41 | 21.3 22.7 23.5 | 97.4 |
| 136 | 7.59, 0.19 | 8.45, 0.41 | 8.78, 0.38 | 21.9 23.9 24.6 | 96.9 |
| 140 | 7.83, 0.22 | 8.98, 0.45 | 9.25, 0.39 | 22.4 25.0 25.5 | 104 |
| 144 | 8.10, 0.25 | 9.56, 0.51 | 9.73, 0.41 | 23.1 26.2 26.5 | 117 |
| 148 | 8.42, 0.30 | 10.24, 0.61 | 10.24, 0.46 | 23.8 27.5 27.5 | 136 |
| 152 | 8.80, 0.37 | 11.05, 0.78 | 10.83, 0.54 | 24.6 29.0 28.5 | 166 |
| 156 | 9.27, 0.46 | 12.11, 1.05 | 11.51, 0.65 | 25.6 30.8 29.7 | 210 |
| 160 | 9.87, 0.61 | 13.55, 1.53 | 12.34, 0.82 | 26.8 33.0 31.1 | 282 |
| 164 | 10.69, 0.88 | 15.70, 2.51 | 13.40, 1.11 | 28.4 36.0 32.7 | 413 |
| 168 | 11.87, 1.44 | 19.16, 5.00 | 14.85, 1.72 | 30.5 40.4 34.8 | 702 |
| 172 | 13.56, 3.03 | 23.94, 13.67 | 16.76, 3.51 | 33.6 47.6 37.5 | 1572 |
| 176 | 13.27, 6.64 | 7.27, 31.77 | 15.26, 7.15 | 35.7 58.0 38.0 | 3933 |
| 180 | 13.08, 9.37 | -5.28, 13.15 | 14.89, 4.93 | 38.2 56.5 36.2 | 3752 |
| 184 | 5.07, 10.65 | -1.23, 6.14 | 17.21, 4.98 | 37.6 39.2 38.6 | 3362 |
| 188 | 6.24, 5.31 | 2.68, 3.74 | 21.54, 6.58 | 26.2 18.9 42.9 | 2101 |
| 192 | 9.23, 5.78 | 6.03, 3.78 | 26.22, 12.64 | 30.4 22.6 48.2 | 2293 |
| 196 | 10.94, 10.94 | 8.57, 6.42 | 25.66, 27.83 | 38.8 30.7 55.0 | 4112 |
| 200 | 0.57, 14.05 | 6.05, 8.68 | 9.98, 27.89 | 47.1 33.5 55.0 | 6061 |
| 204 | -0.79, 5.57 | 7.77, 8.01 | 16.28, 28.51 | 36.1 32.8 54.7 | 5100 |
| 208 | 1.86, 3.02 | 5.12, 13.09 | -3.61, 51.63 | 16.1 41.7 68.6 | 7225 |
| 212 | 3.88, 2.08 | 2.54, 8.04 | -25.44, 23.78 | 14.1 33.6 78.4 | 6852 |
| 216 | 5.78, 1.92 | 7.23, 8.08 | -17.58, 10.13 | 18.5 32.7 80.3 | 5509 |
| 220 | 7.58, 2.41 | 9.46, 17.45 | -11.67, 7.28 | 23.3 46.3 75.7 | 5784 |
| 224 | 9.00, 3.11 | -8.35, 20.80 | -10.89, 6.04 | 26.7 63.1 76.8 | 7366 |
| 228 | 11.63, 4.07 | -10.16, 7.96 | -8.76, 3.18 | 31.6 71.1 81.4 | 6677 |
| 232 | 15.67, 7.56 | -6.59, 3.75 | -6.42, 2.10 | 38.7 71.8 80.9 | 5984 |
| 236 | 19.28, 18.87 | -4.07, 2.51 | -4.66, 1.85 | 48.8 65.8 75.5 | 6194 |
| 240 | -0.96, 34.69 | -2.84, 2.31 | -3.82, 2.04 | 62.6 56.8 68.2 | 8086 |
| 244 | -14.80, 15.76 | -2.24, 1.81 | -3.42, 1.67 | 71.9 54.8 69.1 | 7940 |
| 248 | -10.71, 6.47 | -1.51, 1.14 | -2.76, 1.07 | 75.4 53.6 72.6 | 6654 |
| 252 | -7.15, 3.37 | -0.66, 0.80 | -1.95, 0.76 | 75.7 40.2 70.4 | 5371 |
| 256 | -4.79, 2.10 | 0.05, 0.66 | -1.24, 0.64 | 73.8 16.3 62.4 | 4222 |
| 260 | -3.13, 1.51 | 0.68, 0.60 | -0.62, 0.59 | 68.7 3.4 45.9 | 3278 |
| 264 | -1.84, 1.25 | 1.26, 0.60 | -0.03, 0.61 | 57.3 1.9 19.6 | 2489 |
| 268 | -0.73, 1.27 | 1.85, 0.69 | 0.58, 0.75 | 34.1 3.6 5.4 | 1935 |
| 272 | 0.29, 1.78 | 2.48, 0.96 | 1.22, 1.19 | 15.6 6.6 5.6 | 1893 |
| 276 | 0.37, 3.36 | 2.90, 1.67 | 1.28, 2.37 | 23.1 10.3 13.4 | 2937 |
| 280 | -1.72, 3.07 | 2.63, 2.04 | -0.11, 2.28 | 40.9 11.3 22.3 | 3875 |
| 284 | -1.64, 1.52 | 2.74, 2.02 | 0.03, 1.35 | 49.5 11.4 17.2 | 3309 |
| 288 | -0.99, 0.85 | 3.54, 2.34 | 0.65, 1.14 | 48.9 14.1 7.7 | 2702 |
| 292 | -0.43, 0.58 | 3.86, 4.38 | 1.04, 1.67 | 38.5 21.6 9.5 | 2980 |
| 296 | 0.00, 0.48 | 0.90, 5.23 | 0.29, 1.89 | 20.2 28.3 16.2 | 3560 |
| 300 | 0.37, 0.48 | 0.58, 3.53 | 0.36, 1.30 | 7.0 22.7 11.9 | 2854 |
| 304 | 0.56, 0.63 | 0.59, 4.24 | 0.51, 1.51 | 4.8 25.7 11.7 | 3147 |
| 308 | 0.48, 0.54 | -1.46, 3.41 | -0.03, 1.22 | 5.3 37.9 18.0 | 3545 |
| 312 | 0.64, 0.32 | -1.25, 1.61 | 0.15, 0.62 | 2.0 41.6 13.3 | 2580 |
| 316 | 0.86, 0.22 | -0.57, 0.87 | 0.47, 0.37 | 0.5 35.5 4.5 | 1685 |
| 320 | 1.04, 0.18 | -0.04, 0.56 | 0.73, 0.26 | 0.2 21.1 1.1 | 1052 |
| 324 | 1.20, 0.15 | 0.35, 0.39 | 0.94, 0.20 | 0.3 7.2 0.3 | 635 |
| 328 | 1.33, 0.13 | 0.65, 0.30 | 1.11, 0.16 | 0.6 1.9 0.2 | 430 |
| 332 | 1.45, 0.11 | 0.89, 0.24 | 1.26, 0.14 | 0.9 0.5 0.4 | 323 |
| 336 | 1.56, 0.10 | 1.09, 0.19 | 1.39, 0.12 | 1.3 0.3 0.7 | 259 |
| 340 | 1.66, 0.09 | 1.25, 0.16 | 1.50, 0.11 | 1.6 0.4 1.1 | 216 |
| 344 | 1.74, 0.08 | 1.40, 0.14 | 1.60, 0.09 | 1.9 0.8 1.4 | 184 |
| 348 | 1.82, 0.08 | 1.52, 0.12 | 1.69, 0.09 | 2.2 1.2 1.7 | 161 |
| 352 | 1.90, 0.07 | 1.64, 0.11 | 1.78, 0.08 | 2.5 1.5 2.1 | 143 |
| 356 | 1.97, 0.06 | 1.74, 0.10 | 1.86, 0.07 | 2.8 1.9 2.4 | 128 |
| 360 | 2.03, 0.06 | 1.83, 0.09 | 1.93, 0.07 | 3.1 2.3 2.7 | 116 |
| 364 | 2.09, 0.06 | 1.91, 0.08 | 2.00, 0.06 | 3.3 2.6 2.9 | 106 |
| 368 | 2.15, 0.05 | 1.98, 0.07 | 2.06, 0.06 | 3.6 2.9 3.2 | 97.3 |
| 372 | 2.20, 0.05 | 2.05, 0.07 | 2.12, 0.05 | 3.8 3.2 3.4 | 89.9 |

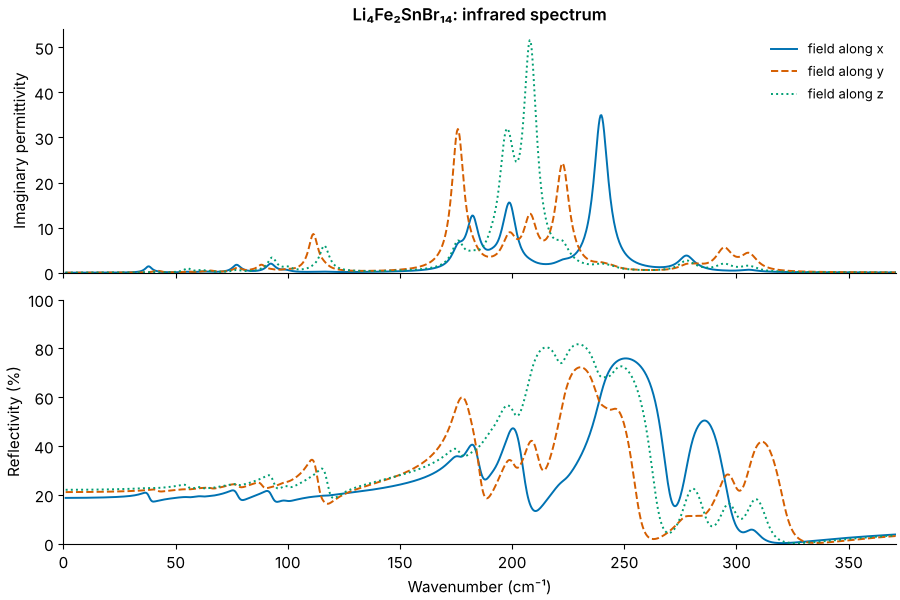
The imaginary permittivity (top) and the reflectivity at normal incidence (bottom) of polymorph S90 of Li4Fe2SnBr14, for light polarised along each Cartesian axis. Each line has an assumed width of 3 cm⁻¹ plus 2% of its frequency.

Without damping, the widest bands of negative permittivity are 240–269 cm⁻¹ along x; 223–239 cm⁻¹ along y; 244–264 cm⁻¹ along z.

### Error bars

The whole strength is 4547 ± 5 km/mol per formula unit. Worked out again, it changes by 4.0 with the field's response from the other k-mesh.

The error bars are numerical, and rounded up. They leave out the functional's own error, which is usually the larger, and all effects of temperature.

### Limits

Widths are assumed. Overtones, combinations, free carriers and the shifts that a powder's grains cause are left out.

## Phonon polaritons: polymorph S90 of Li4Fe2SnBr14

The modes are from r²SCAN+rVV10 with a Hubbard U of 4.03 eV on Fe, and the response to a field from HSE06, in our DFT code. The log of the vibrations tells of the spins and the U.

Light and a polar vibration of the same frequency mix into a phonon polariton. Its wave vector is k = 2πν√ε(ν), where ε(ν) is ε∞ plus each mode's S/(ν₀² − ν²). The strengths S follow from the Born charges and the modes, and are printed in the log of the infrared spectrum.

With ε∞ of 3.589, 3.706 and 3.754 along x, y and z, and without damping, these give the following. A dash marks a negative permittivity, at which no wave travels. Only the diagonal is used, which is approximate in a crystal of this low symmetry.

| cm⁻¹ | ε xx | ε yy | ε zz | k/2π along x, y, z's fields (cm⁻¹) |
| --- | --- | --- | --- | --- |
| 5.4 | 6.38 | 7.29 | 7.68 | 14 15 15 |
| 10.4 | 6.40 | 7.30 | 7.69 | 26 28 29 |
| 15.4 | 6.43 | 7.32 | 7.71 | 39 42 43 |
| 20.4 | 6.47 | 7.36 | 7.74 | 52 55 57 |
| 25.4 | 6.55 | 7.40 | 7.79 | 65 69 71 |
| 30.4 | 6.72 | 7.47 | 7.85 | 79 83 85 |
| 35.4 | 7.41 | 7.58 | 7.96 | 96 97 100 |
| 40.4 | 5.42 | 8.08 | 8.02 | 94 115 114 |
| 45.4 | 6.14 | 7.40 | 8.09 | 113 123 129 |
| 50.4 | 6.41 | 7.66 | 8.42 | 128 140 146 |
| 55.4 | -12.36 | -9.05 | -117.20 | – – – |
| 60.4 | 6.81 | 8.08 | 8.61 | 158 172 177 |
| 65.4 | 7.38 | 12.46 | 9.46 | 178 231 201 |
| 70.4 | 7.03 | 8.14 | 8.30 | 187 201 203 |
| 75.4 | 8.78 | 9.23 | 9.05 | 223 229 227 |
| 80.4 | 5.56 | 7.87 | 8.53 | 190 226 235 |
| 85.4 | 6.72 | 9.12 | 9.42 | 221 258 262 |
| 90.4 | 8.66 | 7.04 | 11.46 | 266 240 306 |
| 95.4 | 5.07 | 8.39 | 5.90 | 215 276 232 |
| 100.4 | 4.97 | 8.50 | 3.88 | 224 293 198 |
| 105.4 | 6.19 | 11.20 | 8.81 | 262 353 313 |
| 110.4 | 6.60 | 29.40 | 11.00 | 284 599 366 |
| 115.4 | 6.95 | 4.12 | 24.53 | 304 234 572 |
| 120.4 | 6.81 | 5.53 | 4.67 | 314 283 260 |
| 125.4 | 7.07 | 6.89 | 7.09 | 333 329 334 |
| 130.4 | 7.31 | 7.70 | 8.04 | 352 362 370 |
| 135.4 | 7.57 | 8.38 | 8.70 | 372 392 399 |
| 140.4 | 7.87 | 9.06 | 9.30 | 394 423 428 |
| 145.4 | 8.22 | 9.82 | 9.92 | 417 456 458 |
| 150.4 | 8.66 | 10.77 | 10.61 | 443 494 490 |
| 155.4 | 9.23 | 12.06 | 11.44 | 472 540 526 |
| 160.4 | 10.02 | 14.01 | 12.52 | 508 600 568 |
| 165.4 | 11.25 | 17.58 | 14.07 | 555 694 620 |
| 170.4 | 13.68 | 27.07 | 16.96 | 630 887 702 |
| 175.4 | 42.69 | 243.55 | 56.63 | 1146 2737 1320 |
| 180.4 | 25.05 | -10.80 | 15.70 | 903 – 715 |
| 185.4 | -2.20 | -1.57 | 18.53 | – – 798 |
| 190.4 | 11.84 | 5.30 | 34.47 | 655 438 1118 |
| 195.4 | 21.25 | 13.10 | 68.40 | 901 707 1616 |
| 200.4 | -29.18 | -5.70 | -17.30 | – – – |
| 205.4 | -1.24 | 16.91 | 56.46 | – 845 1543 |
| 210.4 | 2.44 | -8.94 | -76.60 | 328 – – |
| 215.4 | 5.53 | 8.02 | -23.15 | 507 610 – |
| 220.4 | 8.96 | 39.80 | -7.68 | 660 1390 – |
| 225.4 | 9.73 | -29.91 | -13.76 | 703 – – |
| 230.4 | 15.96 | -9.94 | -7.78 | 920 – – |
| 235.4 | 33.60 | -4.60 | -4.74 | 1365 – – |
| 240.4 | -180.96 | -6.34 | -7.47 | – – – |
| 245.4 | -21.54 | -3.51 | -4.67 | – – – |
| 250.4 | -9.92 | -1.16 | -2.42 | – – – |
| 255.4 | -5.59 | -0.10 | -1.39 | – – – |
| 260.4 | -3.18 | 0.73 | -0.56 | – 222 – |
| 265.4 | -1.45 | 1.51 | 0.25 | – 326 133 |
| 270.4 | 0.31 | 2.43 | 1.30 | 151 421 309 |
| 275.4 | 5.18 | 4.54 | 4.65 | 627 587 594 |
| 280.4 | -5.45 | 2.57 | -2.53 | – 450 – |
| 285.4 | -2.06 | 2.46 | -0.12 | – 448 – |
| 290.4 | -0.77 | 6.74 | 1.80 | – 754 390 |
| 295.4 | -0.17 | -22.02 | -7.18 | – – – |
| 300.4 | 0.52 | 0.67 | 0.40 | 217 246 190 |
| 305.4 | 10.13 | 80.79 | 26.75 | 972 2745 1580 |
| 310.4 | 0.35 | -3.23 | -0.55 | 184 – – |
| 315.4 | 0.78 | -1.02 | 0.30 | 279 – 174 |
| 320.4 | 1.04 | -0.13 | 0.71 | 326 – 269 |
| 325.4 | 1.23 | 0.40 | 0.98 | 361 206 322 |
| 330.4 | 1.40 | 0.76 | 1.19 | 391 288 360 |
| 335.4 | 1.54 | 1.04 | 1.36 | 416 341 391 |
| 340.4 | 1.66 | 1.25 | 1.50 | 439 381 417 |
| 345.4 | 1.77 | 1.43 | 1.63 | 459 413 441 |
| 350.4 | 1.87 | 1.58 | 1.74 | 479 441 463 |
| 355.4 | 1.96 | 1.71 | 1.84 | 497 465 482 |
| 360.4 | 2.04 | 1.83 | 1.93 | 514 487 501 |
| 365.4 | 2.11 | 1.93 | 2.02 | 531 508 519 |
| 370.4 | 2.18 | 2.02 | 2.09 | 546 527 536 |
| 375.4 | 2.24 | 2.10 | 2.16 | 562 544 552 |
| 380.4 | 2.30 | 2.18 | 2.23 | 576 561 568 |
| 385.4 | 2.35 | 2.25 | 2.29 | 591 578 583 |
| 390.4 | 2.40 | 2.31 | 2.34 | 605 593 598 |
| 395.4 | 2.44 | 2.37 | 2.39 | 618 608 612 |
| 400.4 | 2.49 | 2.42 | 2.44 | 632 623 626 |

Where some of the whole tensor's principal values are negative and others positive the crystal is hyperbolic, and guides light on cones. These are the ranges over which the number of negative values stays the same, leaving out those narrower than 3 cm⁻¹:

| From (cm⁻¹) | To (cm⁻¹) | Signs |
| --- | --- | --- |
| 176 | 191 | one principal value negative |
| 191 | 197 | one principal value negative |
| 199 | 208 | one principal value negative |
| 208 | 222 | one principal value negative |
| 223 | 240 | two negative |
| 244 | 253 | all three negative |
| 253 | 264 | two negative |
| 264 | 278 | one principal value negative |
| 278 | 283 | one principal value negative |
| 284 | 294 | one principal value negative |
| 295 | 300 | two negative |
| 300 | 306 | one principal value negative |
| 306 | 311 | two negative |
| 311 | 323 | one principal value negative |

A flat face binds a surface polariton near where ε rises through −1, and a small sphere resonates where it rises through −2. Taking each axis as if it were isotropic, and leaving out crossings that lie within 1 cm⁻¹ of a mode with strength along that axis:

| Axis | ε = −1 (cm⁻¹) | ε = −2 (cm⁻¹) |
| --- | --- | --- |
| x | 186, 206, 267, 289, 307 | 185, 205, 264, 286 |
| y | 114, 186, 201, 212, 239, 251, 279, 299, 315 | 113, 185, 201, 212, 238, 242, 248, 299, 312 |
| z | 118, 177, 198, 201, 221, 258, 282, 284, 298, 309 | 118, 198, 201, 221, 238, 252, 281, 297, 308 |

With a break of under 0.5 cm⁻¹ taken as none, the widest band in which ε is under −1 is 239.7–266.8 cm⁻¹ along x, 222.5–238.5 cm⁻¹ along y and 222.5–238.7 cm⁻¹ along z. Such a band can end within 1 cm⁻¹ of a mode, and so at a crossing that the table leaves out.

Along y the end at 238.5 cm⁻¹ is only a weak mode's break. With breaks of under 2 cm⁻¹ passed over, as a little damping would close them, the band goes on to 251.1 cm⁻¹.

Along z the end at 238.7 cm⁻¹ is only a weak mode's break. With breaks of under 2 cm⁻¹ passed over, as a little damping would close them, the band goes on to 257.7 cm⁻¹.

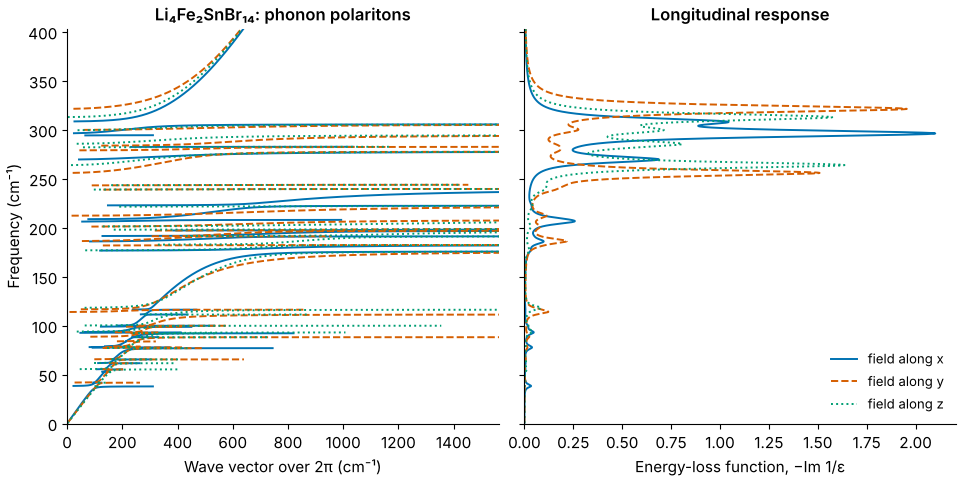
Left: the dispersion of light in polymorph S90 of Li4Fe2SnBr14, without damping, for a field along each Cartesian axis. No wave travels where a curve is missing. Right: the energy-loss function with the assumed widths, which peaks at the longitudinal frequencies.

The widest ranges over which it is hyperbolic without a break, on a grid with steps of 0.07 cm⁻¹, are 253–323, 208–240 and 191–208 cm⁻¹.

## The vibrations under pressure: polymorph S90 of Li4Fe2SnBr14

The modes are from r²SCAN+rVV10 with a Hubbard U of 4.03 eV on Fe, in our DFT code. The log of the vibrations tells of the spins and the U.

Pressure shortens bonds and usually raises their frequencies, and a mode that falls instead may point to a coming distortion. The elastic constants and the atoms' shifts under strain, from strained cells, gave the cell and the atoms for a small pressure of each sign. Each of those cells then had its force constants calculated as the relaxed one had, by displacements of 0.015 Å in r²SCAN+rVV10 with a Hubbard U of 4.03 eV on Fe, in our DFT code.

### The squeezed cell

Its vectors, as rows in Å, are:

```
 6.6397  -0.0010   0.0078
-1.1177   6.6011   0.0017
-2.1728  -2.5671  12.8192
```

It returned this stress in GPa, positive in tension:

```
-0.2157  -0.0004   0.0000
-0.0004  -0.2147   0.0002
 0.0000   0.0002  -0.2132
```

So its pressure is +0.2143 GPa from the relaxed cell's 0.0002, at a volume -1.20% from it. The largest force left on an atom is 0.7 meV/Å. Its displaced cells returned these forces in eV/Å, with the shifts in Å:

```
at rest
Li1 0.00013 0.00055 0.00015
Li2 -0.00013 -0.00055 -0.00015
Li3 0.00009 0.00005 0.00005
Li4 -0.00009 -0.00005 -0.00005
Fe1 -0.00022 -0.00033 -0.00008
Fe2 0.00022 0.00033 0.00008
Br1 -0.00052 0.00014 -0.00028
Br2 0.00001 -0.00024 -0.00015
Br3 0.00052 -0.00014 0.00028
Br4 -0.00001 0.00024 0.00015
Br5 -0.00018 0.00041 -0.00053
Br6 0.00018 -0.00041 0.00053
Br7 -0.00043 0.00023 0.00023
Br8 -0.00057 -0.00042 0.00018
Br9 0.00057 0.00042 -0.00018
Br10 -0.00053 -0.00005 0.00005
Br11 0.00053 0.00005 -0.00005
Br12 -0.00025 -0.00042 -0.00055
Br13 0.00043 -0.00023 -0.00023
Br14 0.00025 0.00042 0.00055
Sn1 0.00000 0.00000 0.00000

Li1 moved by 0.01500 0.00000 0.00002
Li1 -0.01709 0.00315 -0.00093
Li2 -0.00075 -0.00033 0.00049
Li3 -0.00185 -0.00158 0.00006
Li4 -0.00045 -0.00031 0.00009
Fe1 0.00030 0.00179 -0.00218
Fe2 0.00845 -0.00432 0.00023
Br1 -0.00130 -0.00007 -0.00021
Br2 0.00036 -0.00089 -0.00025
Br3 -0.00232 0.00164 0.00082
Br4 0.00471 0.00354 0.00503
Br5 0.00150 -0.00324 -0.00216
Br6 0.00012 0.00036 -0.00113
Br7 0.00674 -0.00195 -0.00063
Br8 0.00019 -0.00062 -0.00016
Br9 0.00150 0.00062 -0.00048
Br10 -0.00062 -0.00004 -0.00114
Br11 0.00552 -0.00166 -0.00124
Br12 0.00015 0.00029 -0.00154
Br13 0.00092 -0.00016 0.00050
Br14 0.00061 0.00070 0.00094
Sn1 -0.00668 0.00309 0.00392

Li1 moved by -0.01500 0.00000 -0.00002
Li1 0.01761 -0.00210 0.00136
Li2 0.00049 -0.00076 -0.00078
Li3 0.00203 0.00167 0.00003
Li4 0.00026 0.00020 -0.00018
Fe1 -0.00074 -0.00245 0.00204
Fe2 -0.00806 0.00502 -0.00005
Br1 0.00027 0.00036 -0.00035
Br2 -0.00035 0.00042 -0.00004
Br3 0.00340 -0.00187 -0.00029
Br4 -0.00524 -0.00292 -0.00507
Br5 -0.00188 0.00402 0.00100
Br6 0.00024 -0.00118 0.00220
Br7 -0.00725 0.00226 0.00132
Br8 -0.00133 -0.00023 0.00052
Br9 -0.00036 0.00023 0.00011
Br10 -0.00044 -0.00007 0.00125
Br11 -0.00446 0.00180 0.00120
Br12 -0.00068 -0.00118 0.00042
Br13 -0.00007 -0.00030 -0.00095
Br14 -0.00010 0.00014 0.00018
Sn1 0.00664 -0.00308 -0.00391

Li1 moved by -0.00250 0.01479 0.00000
Li1 0.00551 -0.01668 -0.00134
Li2 0.00019 -0.00068 -0.00040
Li3 -0.00061 0.00261 0.00073
Li4 0.00004 0.00015 0.00008
Fe1 0.00018 -0.00278 0.00194
Fe2 0.00653 0.00672 0.00256
Br1 0.00023 0.00040 -0.00055
Br2 -0.00036 0.00066 -0.00001
Br3 -0.00177 0.00717 -0.00009
Br4 -0.00134 -0.00146 -0.00130
Br5 -0.00313 0.00504 0.00217
Br6 -0.00020 -0.00103 0.00168
Br7 -0.00379 0.00257 0.00082
Br8 -0.00105 -0.00038 -0.00006
Br9 0.00023 0.00061 -0.00003
Br10 -0.00037 -0.00001 0.00063
Br11 -0.00254 0.00227 0.00056
Br12 -0.00193 -0.00222 -0.00563
Br13 0.00006 -0.00030 -0.00088
Br14 -0.00013 0.00008 0.00009
Sn1 0.00425 -0.00273 -0.00099

Li1 moved by 0.00250 -0.01479 0.00000
Li1 -0.00544 0.01750 0.00172
Li2 -0.00044 -0.00041 0.00010
Li3 0.00081 -0.00249 -0.00060
Li4 -0.00022 -0.00026 -0.00017
Fe1 -0.00062 0.00212 -0.00208
Fe2 -0.00608 -0.00614 -0.00246
Br1 -0.00127 -0.00012 0.00000
Br2 0.00038 -0.00114 -0.00029
Br3 0.00303 -0.00692 0.00056
Br4 0.00126 0.00198 0.00158
Br5 0.00283 -0.00422 -0.00341
Br6 0.00056 0.00021 -0.00059
Br7 0.00301 -0.00213 -0.00032
Br8 -0.00008 -0.00046 0.00042
Br9 0.00091 0.00024 -0.00034
Br10 -0.00069 -0.00010 -0.00051
Br11 0.00358 -0.00215 -0.00061
Br12 0.00131 0.00116 0.00459
Br13 0.00079 -0.00016 0.00042
Br14 0.00064 0.00076 0.00103
Sn1 -0.00426 0.00273 0.00096

Li1 moved by -0.00246 -0.00291 0.01451
Li1 0.00132 0.00177 -0.02006
Li2 0.00054 -0.00070 0.00150
Li3 0.00091 0.00040 -0.00164
Li4 0.00043 0.00005 0.00197
Fe1 -0.00045 -0.00326 0.00791
Fe2 -0.00312 -0.00420 -0.00455
Br1 0.00128 0.00047 -0.00165
Br2 -0.00056 0.00071 -0.00071
Br3 0.00033 -0.00268 0.00160
Br4 0.00280 0.00221 0.00275
Br5 -0.00361 0.00646 0.00099
Br6 0.00020 -0.00076 0.00120
Br7 0.00070 0.00021 0.00138
Br8 -0.00122 -0.00098 -0.00064
Br9 0.00021 0.00086 -0.00103
Br10 -0.00085 0.00008 -0.00128
Br11 -0.00444 0.00138 0.00250
Br12 0.00138 0.00021 0.00482
Br13 0.00002 -0.00077 -0.00274
Br14 -0.00107 -0.00065 -0.00159
Sn1 0.00518 -0.00078 0.00928

Li1 moved by 0.00246 0.00291 -0.01451
Li1 -0.00120 -0.00055 0.02026
Li2 -0.00080 -0.00039 -0.00179
Li3 -0.00071 -0.00029 0.00172
Li4 -0.00062 -0.00015 -0.00206
Fe1 0.00003 0.00261 -0.00810
Fe2 0.00355 0.00484 0.00472
Br1 -0.00232 -0.00019 0.00108
Br2 0.00058 -0.00118 0.00041
Br3 0.00074 0.00245 -0.00102
Br4 -0.00286 -0.00172 -0.00242
Br5 0.00347 -0.00590 -0.00250
Br6 0.00016 -0.00005 -0.00015
Br7 -0.00149 0.00023 -0.00087
Br8 0.00008 0.00013 0.00100
Br9 0.00092 -0.00001 0.00067
Br10 -0.00021 -0.00018 0.00141
Br11 0.00530 -0.00111 -0.00220
Br12 -0.00191 -0.00111 -0.00593
Br13 0.00083 0.00030 0.00228
Br14 0.00158 0.00149 0.00271
Sn1 -0.00512 0.00078 -0.00923

Li3 moved by 0.01500 0.00000 0.00002
Li1 -0.00181 -0.00050 0.00045
Li2 -0.00049 -0.00048 0.00035
Li3 -0.01655 -0.00043 -0.00045
Li4 -0.00171 0.00049 0.00118
Fe1 0.00040 -0.00022 0.00012
Fe2 0.00644 0.00443 0.00277
Br1 -0.00065 0.00014 -0.00008
Br2 0.00001 -0.00018 -0.00015
Br3 -0.00187 -0.00101 -0.00040
Br4 -0.00008 -0.00007 0.00005
Br5 -0.00019 0.00062 -0.00072
Br6 0.00001 -0.00036 -0.00042
Br7 0.00400 0.00345 -0.00166
Br8 0.00870 0.00061 0.00230
Br9 0.00506 0.00053 -0.00308
Br10 -0.00014 0.00103 -0.00096
Br11 0.00658 0.00350 0.00031
Br12 0.00117 -0.00460 -0.00220
Br13 0.00141 0.00068 -0.00035
Br14 -0.00007 0.00019 0.00009
Sn1 -0.01022 -0.00784 0.00284

Li3 moved by -0.01500 0.00000 -0.00002
Li1 0.00208 0.00160 -0.00014
Li2 0.00023 -0.00062 -0.00065
Li3 0.01666 0.00061 0.00040
Li4 0.00151 -0.00060 -0.00127
Fe1 -0.00084 -0.00043 -0.00028
Fe2 -0.00606 -0.00382 -0.00266
Br1 -0.00039 0.00014 -0.00048
Br2 0.00000 -0.00029 -0.00015
Br3 0.00295 0.00072 0.00092
Br4 0.00007 0.00055 0.00025
Br5 -0.00016 0.00019 -0.00035
Br6 0.00035 -0.00046 0.00149
Br7 -0.00486 -0.00291 0.00211
Br8 -0.00938 -0.00162 -0.00162
Br9 -0.00394 0.00037 0.00283
Br10 -0.00092 -0.00113 0.00107
Br11 -0.00552 -0.00349 -0.00042
Br12 -0.00198 0.00389 0.00091
Br13 -0.00055 -0.00114 -0.00011
Br14 0.00058 0.00065 0.00102
Sn1 0.01018 0.00779 -0.00287

Li3 moved by -0.00250 0.01479 0.00000
Li1 -0.00115 0.00300 0.00061
Li2 -0.00032 -0.00040 -0.00014
Li3 0.00233 -0.02452 -0.00003
Li4 0.00071 -0.00102 -0.00028
Fe1 -0.00047 -0.00020 -0.00015
Fe2 -0.00317 -0.00195 -0.00151
Br1 -0.00049 0.00013 -0.00050
Br2 -0.00004 -0.00037 -0.00028
Br3 0.00270 0.00128 0.00271
Br4 -0.00023 0.00024 0.00005
Br5 -0.00017 0.00024 -0.00027
Br6 0.00043 -0.00030 0.00060
Br7 0.00469 0.00433 -0.00415
Br8 -0.00291 -0.00047 -0.00071
Br9 -0.00067 0.00042 0.00124
Br10 -0.00116 -0.00048 -0.00072
Br11 0.00669 0.00341 0.00033
Br12 -0.00161 0.00298 0.00016
Br13 0.00048 -0.00055 0.00086
Br14 0.00049 0.00068 0.00072
Sn1 -0.00612 0.01356 0.00144

Li3 moved by 0.00250 -0.01479 0.00000
Li1 0.00140 -0.00191 -0.00035
Li2 0.00006 -0.00069 -0.00015
Li3 -0.00216 0.02456 0.00001
Li4 -0.00090 0.00091 0.00018
Fe1 0.00004 -0.00046 -0.00001
Fe2 0.00360 0.00261 0.00167
Br1 -0.00054 0.00016 -0.00007
Br2 0.00005 -0.00011 -0.00003
Br3 -0.00165 -0.00155 -0.00218
Br4 0.00022 0.00023 0.00025
Br5 -0.00018 0.00057 -0.00080
Br6 -0.00007 -0.00052 0.00046
Br7 -0.00528 -0.00331 0.00449
Br8 0.00184 -0.00041 0.00113
Br9 0.00178 0.00047 -0.00153
Br10 0.00010 0.00036 0.00082
Br11 -0.00589 -0.00380 -0.00036
Br12 0.00105 -0.00382 -0.00130
Br13 0.00037 0.00009 -0.00132
Br14 0.00002 0.00015 0.00038
Sn1 0.00616 -0.01355 -0.00130

Li3 moved by -0.00246 -0.00291 0.01451
Li1 0.00078 0.00092 -0.00154
Li2 0.00011 -0.00044 0.00182
Li3 0.00251 0.00492 -0.02069
Li4 0.00126 0.00000 0.00274
Fe1 -0.00051 -0.00024 0.00356
Fe2 -0.00507 -0.00003 0.00338
Br1 0.00026 0.00013 -0.00148
Br2 -0.00006 -0.00038 -0.00069
Br3 0.00219 0.00233 0.00597
Br4 0.00084 -0.00120 0.00037
Br5 -0.00003 0.00070 -0.00253
Br6 0.00058 0.00033 -0.00197
Br7 -0.00416 -0.00202 0.00684
Br8 0.00167 0.00116 0.00249
Br9 -0.00437 -0.00183 0.00622
Br10 -0.00123 -0.00025 0.00003
Br11 -0.00207 -0.00210 0.00276
Br12 0.00151 -0.00105 0.00019
Br13 0.00028 -0.00131 -0.00204
Br14 -0.00041 -0.00015 -0.00087
Sn1 0.00595 0.00051 -0.00457

Li3 moved by 0.00246 0.00291 -0.01451
Li1 -0.00052 0.00017 0.00185
Li2 -0.00037 -0.00065 -0.00211
Li3 -0.00238 -0.00476 0.02083
Li4 -0.00143 -0.00011 -0.00282
Fe1 0.00007 -0.00040 -0.00373
Fe2 0.00555 0.00069 -0.00323
Br1 -0.00130 0.00015 0.00092
Br2 0.00007 -0.00010 0.00040
Br3 -0.00095 -0.00282 -0.00587
Br4 -0.00085 0.00168 -0.00007
Br5 -0.00033 0.00012 0.00147
Br6 -0.00022 -0.00115 0.00304
Br7 0.00334 0.00256 -0.00638
Br8 -0.00274 -0.00204 -0.00209
Br9 0.00527 0.00285 -0.00618
Br10 0.00017 0.00014 0.00008
Br11 0.00311 0.00213 -0.00287
Br12 -0.00207 0.00021 -0.00133
Br13 0.00057 0.00084 0.00159
Br14 0.00093 0.00098 0.00199
Sn1 -0.00592 -0.00050 0.00451

Fe1 moved by 0.01500 0.00000 0.00002
Li1 0.00067 0.00103 0.00008
Li2 0.00818 0.00730 -0.00065
Li3 0.00072 -0.00009 -0.00018
Li4 0.00621 -0.00244 -0.00499
Fe1 -0.15757 0.01107 -0.00350
Fe2 -0.00101 0.00059 0.00138
Br1 0.09282 0.00939 -0.02141
Br2 0.02552 -0.04830 -0.00489
Br3 0.00140 -0.00015 0.00039
Br4 -0.00003 0.00031 -0.00035
Br5 0.00338 -0.00105 0.00104
Br6 0.00140 -0.00112 -0.00023
Br7 -0.00074 0.00008 0.00005
Br8 -0.00135 -0.00050 -0.00018
Br9 0.00029 0.00030 0.00168
Br10 -0.00310 -0.00160 0.00110
Br11 0.00028 -0.00014 0.00023
Br12 0.00005 -0.00014 -0.00080
Br13 -0.00051 -0.00117 0.00127
Br14 0.02039 0.02534 0.03160
Sn1 0.00301 0.00129 -0.00165

Fe1 moved by -0.01500 0.00000 -0.00002
Li1 -0.00037 0.00004 0.00016
Li2 -0.00834 -0.00829 0.00033
Li3 -0.00052 0.00020 0.00026
Li4 -0.00631 0.00231 0.00481
Fe1 0.15032 -0.01371 0.00708
Fe2 0.00141 0.00006 -0.00116
Br1 -0.08732 -0.00818 0.01874
Br2 -0.02542 0.04912 0.00466
Br3 -0.00034 -0.00012 0.00016
Br4 0.00002 0.00016 0.00064
Br5 -0.00374 0.00229 -0.00280
Br6 -0.00104 0.00030 0.00124
Br7 -0.00012 0.00038 0.00042
Br8 0.00020 -0.00035 0.00054
Br9 0.00084 0.00053 -0.00199
Br10 0.00202 0.00148 -0.00098
Br11 0.00077 0.00024 -0.00033
Br12 -0.00057 -0.00071 -0.00031
Br13 0.00133 0.00070 -0.00167
Br14 -0.01987 -0.02519 -0.03138
Sn1 -0.00296 -0.00127 0.00158

Fe1 moved by -0.00250 0.01479 0.00000
Li1 0.00214 -0.00164 -0.00290
Li2 -0.00616 0.00381 -0.00435
Li3 0.00010 0.00023 0.00022
Li4 0.00292 -0.00124 0.00080
Fe1 0.04059 -0.18813 0.00434
Fe2 0.00069 0.00085 0.00298
Br1 -0.00471 0.00574 0.00159
Br2 -0.04981 0.11415 0.01262
Br3 0.00039 0.00059 -0.00028
Br4 0.00023 0.00126 -0.00047
Br5 -0.00344 0.03348 -0.04822
Br6 0.00039 -0.00124 -0.00122
Br7 -0.00044 0.00047 0.00148
Br8 -0.00140 -0.00130 -0.00034
Br9 0.00072 0.00109 0.00004
Br10 0.00080 -0.00025 0.00078
Br11 0.00040 0.00018 0.00016
Br12 -0.00107 -0.00146 -0.00087
Br13 -0.00063 -0.00009 0.00025
Br14 0.01854 0.03330 0.03539
Sn1 -0.00027 0.00020 -0.00202

Fe1 moved by 0.00250 -0.01479 0.00000
Li1 -0.00187 0.00271 0.00319
Li2 0.00580 -0.00489 0.00400
Li3 0.00008 -0.00011 -0.00012
Li4 -0.00312 0.00114 -0.00084
Fe1 -0.03525 0.18035 -0.00579
Fe2 -0.00024 -0.00020 -0.00279
Br1 0.00315 -0.00541 -0.00202
Br2 0.04571 -0.10709 -0.01216
Br3 0.00063 -0.00087 0.00081
Br4 -0.00023 -0.00077 0.00075
Br5 0.00295 -0.03274 0.04875
Br6 -0.00005 0.00042 0.00227
Br7 -0.00041 -0.00001 -0.00102
Br8 0.00026 0.00045 0.00069
Br9 0.00041 -0.00023 -0.00041
Br10 -0.00182 0.00014 -0.00065
Br11 0.00066 -0.00007 -0.00027
Br12 0.00055 0.00061 -0.00025
Br13 0.00145 -0.00038 -0.00070
Br14 -0.01893 -0.03281 -0.03546
Sn1 0.00027 -0.00022 0.00201

Fe1 moved by -0.00246 -0.00291 0.01451
Li1 -0.00244 0.00251 0.00879
Li2 -0.00041 -0.00046 -0.00333
Li3 0.00016 0.00001 0.00374
Li4 0.00072 -0.00047 0.00430
Fe1 0.01719 0.04076 -0.18003
Fe2 0.00160 0.00321 -0.00091
Br1 -0.04198 -0.00433 0.01475
Br2 0.00267 -0.00404 0.00422
Br3 -0.00026 -0.00132 -0.00075
Br4 0.00041 -0.00208 0.00028
Br5 0.00300 -0.05995 0.10885
Br6 -0.00044 0.00048 0.00532
Br7 0.00027 -0.00063 -0.00443
Br8 -0.00060 -0.00057 -0.00176
Br9 0.00090 0.00132 -0.00252
Br10 -0.00118 -0.00022 -0.00240
Br11 0.00001 0.00032 -0.00277
Br12 -0.00037 -0.00007 -0.00234
Br13 -0.00038 -0.00088 -0.00330
Br14 0.02124 0.02703 0.04252
Sn1 -0.00012 -0.00061 0.01177

Fe1 moved by 0.00246 0.00291 -0.01451
Li1 0.00266 -0.00139 -0.00839
Li2 0.00020 -0.00067 0.00305
Li3 0.00003 0.00009 -0.00363
Li4 -0.00088 0.00036 -0.00435
Fe1 -0.01860 -0.03519 0.17303
Fe2 -0.00115 -0.00255 0.00102
Br1 0.04199 0.00461 -0.01502
Br2 -0.00232 0.00284 -0.00451
Br3 0.00128 0.00104 0.00130
Br4 -0.00042 0.00251 0.00001
Br5 -0.00292 0.05646 -0.10295
Br6 0.00078 -0.00125 -0.00420
Br7 -0.00113 0.00108 0.00483
Br8 -0.00053 -0.00027 0.00210
Br9 0.00022 -0.00048 0.00215
Br10 0.00011 0.00010 0.00248
Br11 0.00104 -0.00021 0.00264
Br12 -0.00013 -0.00075 0.00121
Br13 0.00121 0.00040 0.00281
Br14 -0.02160 -0.02737 -0.04191
Sn1 0.00013 0.00064 -0.01168

Br1 moved by 0.01500 0.00000 0.00002
Li1 -0.00065 0.00117 0.00199
Li2 -0.00293 -0.00341 -0.00143
Li3 -0.00004 0.00005 0.00082
Li4 -0.00245 0.00174 0.00150
Fe1 0.08670 0.01049 -0.02491
Fe2 0.00108 0.00034 -0.00056
Br1 -0.11712 -0.01275 0.02763
Br2 0.01309 -0.00607 -0.00013
Br3 -0.00006 -0.00029 0.00002
Br4 0.00032 0.00031 0.00148
Br5 0.00300 0.00348 -0.00870
Br6 0.00051 -0.00121 0.00262
Br7 -0.00032 0.00002 -0.00084
Br8 -0.00031 -0.00033 -0.00003
Br9 0.00050 0.00053 -0.00024
Br10 0.00200 0.00315 -0.00509
Br11 0.00065 0.00017 -0.00066
Br12 -0.00007 -0.00011 -0.00092
Br13 0.00118 -0.00074 -0.00083
Br14 0.01460 0.00443 0.00515
Sn1 0.00030 -0.00099 0.00314

Br1 moved by -0.01500 0.00000 -0.00002
Li1 0.00092 -0.00008 -0.00172
Li2 0.00279 0.00244 0.00113
Li3 0.00023 0.00005 -0.00075
Li4 0.00238 -0.00187 -0.00167
Fe1 -0.09345 -0.01206 0.02687
Fe2 -0.00066 0.00029 0.00074
Br1 0.12219 0.01392 -0.03021
Br2 -0.01309 0.00579 -0.00010
Br3 0.00111 0.00001 0.00053
Br4 -0.00035 0.00017 -0.00119
Br5 -0.00337 -0.00273 0.00776
Br6 -0.00016 0.00037 -0.00159
Br7 -0.00054 0.00044 0.00130
Br8 -0.00084 -0.00052 0.00039
Br9 0.00063 0.00030 -0.00006
Br10 -0.00306 -0.00320 0.00511
Br11 0.00041 -0.00007 0.00057
Br12 -0.00044 -0.00073 -0.00019
Br13 -0.00036 0.00026 0.00045
Br14 -0.01410 -0.00379 -0.00417
Sn1 -0.00022 0.00101 -0.00321

Br1 moved by -0.00250 0.01479 0.00000
Li1 0.00005 0.00067 0.00019
Li2 0.00221 0.00753 -0.00084
Li3 0.00011 0.00004 -0.00010
Li4 -0.00054 0.00093 0.00240
Fe1 -0.00630 0.00484 0.00249
Fe2 0.00005 0.00105 -0.00087
Br1 0.00585 -0.03035 -0.00384
Br2 -0.00395 0.00109 0.00106
Br3 0.00046 -0.00022 0.00037
Br4 0.00014 0.00024 0.00044
Br5 0.00169 0.00052 -0.00282
Br6 -0.00079 0.00555 0.00080
Br7 -0.00048 0.00022 0.00028
Br8 -0.00058 -0.00032 0.00025
Br9 0.00057 0.00049 0.00000
Br10 0.00020 0.00029 -0.00132
Br11 0.00065 -0.00006 0.00011
Br12 -0.00013 -0.00042 -0.00036
Br13 -0.00124 0.00583 0.00029
Br14 0.00143 0.00173 0.00169
Sn1 0.00057 0.00034 -0.00020

Br1 moved by 0.00250 -0.01479 0.00000
Li1 0.00021 0.00043 0.00012
Li2 -0.00221 -0.00812 0.00044
Li3 0.00007 0.00007 0.00019
Li4 0.00036 -0.00101 -0.00254
Fe1 0.00647 -0.00548 -0.00279
Fe2 0.00039 -0.00039 0.00103
Br1 -0.00781 0.03004 0.00357
Br2 0.00390 -0.00155 -0.00134
Br3 0.00056 -0.00006 0.00019
Br4 -0.00016 0.00022 -0.00015
Br5 -0.00203 0.00032 0.00171
Br6 0.00120 -0.00640 0.00044
Br7 -0.00037 0.00024 0.00017
Br8 -0.00055 -0.00052 0.00011
Br9 0.00056 0.00034 -0.00034
Br10 -0.00125 -0.00040 0.00144
Br11 0.00041 0.00017 -0.00023
Br12 -0.00037 -0.00042 -0.00074
Br13 0.00208 -0.00628 -0.00092
Br14 -0.00086 -0.00088 -0.00059
Sn1 -0.00060 -0.00033 0.00022

Br1 moved by -0.00246 -0.00291 0.01451
Li1 0.00037 0.00014 -0.00163
Li2 0.00056 -0.00171 0.00159
Li3 0.00031 -0.00012 -0.00127
Li4 -0.00007 0.00158 0.00521
Fe1 -0.03656 -0.00510 0.01569
Fe2 0.00019 -0.00034 -0.00069
Br1 0.05001 0.00995 -0.04089
Br2 -0.00469 0.00339 -0.00113
Br3 0.00040 -0.00005 0.00066
Br4 0.00093 0.00086 0.00361
Br5 -0.00614 -0.00324 0.00756
Br6 0.00082 -0.00178 0.00228
Br7 -0.00063 0.00040 0.00142
Br8 -0.00087 -0.00030 0.00054
Br9 0.00144 0.00001 0.00546
Br10 -0.00392 -0.00291 0.00457
Br11 0.00062 -0.00018 0.00081
Br12 0.00002 -0.00021 0.00031
Br13 0.00036 -0.00150 0.00251
Br14 -0.00374 -0.00053 -0.00276
Sn1 0.00060 0.00163 -0.00384

Br1 moved by 0.00246 0.00291 -0.01451
Li1 -0.00011 0.00095 0.00193
Li2 -0.00077 0.00067 -0.00188
Li3 -0.00013 0.00023 0.00138
Li4 0.00010 -0.00191 -0.00574
Fe1 0.03518 0.00439 -0.01604
Fe2 0.00025 0.00099 0.00090
Br1 -0.05038 -0.00939 0.04094
Br2 0.00472 -0.00387 0.00082
Br3 0.00064 -0.00023 -0.00011
Br4 -0.00090 -0.00037 -0.00319
Br5 0.00563 0.00395 -0.00846
Br6 -0.00044 0.00091 -0.00122
Br7 -0.00022 0.00007 -0.00097
Br8 -0.00026 -0.00055 -0.00018
Br9 -0.00036 0.00084 -0.00599
Br10 0.00297 0.00288 -0.00459
Br11 0.00044 0.00029 -0.00092
Br12 -0.00054 -0.00063 -0.00143
Br13 0.00046 0.00109 -0.00297
Br14 0.00431 0.00137 0.00389
Sn1 -0.00060 -0.00165 0.00385

Br2 moved by 0.01500 0.00000 0.00002
Li1 0.00048 0.00023 -0.00045
Li2 0.00460 -0.00095 0.00336
Li3 0.00010 0.00001 -0.00003
Li4 -0.00017 -0.00029 0.00077
Fe1 0.02523 -0.04503 -0.00207
Fe2 0.00020 0.00055 0.00056
Br1 0.01259 -0.00171 -0.00331
Br2 -0.05129 0.05260 -0.00158
Br3 0.00085 0.00007 0.00132
Br4 0.00125 0.00068 -0.00139
Br5 -0.00031 -0.00313 0.00314
Br6 0.00606 -0.00045 0.00007
Br7 -0.00031 0.00035 0.00085
Br8 -0.00052 -0.00060 -0.00005
Br9 0.00073 0.00068 -0.00024
Br10 0.00137 -0.00041 0.00233
Br11 0.00045 0.00007 -0.00007
Br12 -0.00047 -0.00062 -0.00054
Br13 0.00182 0.00001 -0.00189
Br14 -0.00146 -0.00270 -0.00044
Sn1 -0.00123 0.00064 -0.00035

Br2 moved by -0.01500 0.00000 -0.00002
Li1 -0.00022 0.00086 0.00074
Li2 -0.00534 0.00002 -0.00399
Li3 0.00008 0.00010 0.00012
Li4 -0.00002 0.00019 -0.00086
Fe1 -0.02569 0.04314 0.00178
Fe2 0.00025 0.00009 -0.00039
Br1 -0.01361 0.00182 0.00269
Br2 0.05182 -0.05203 0.00175
Br3 0.00018 -0.00035 -0.00077
Br4 -0.00129 -0.00022 0.00173
Br5 -0.00007 0.00396 -0.00421
Br6 -0.00571 -0.00024 0.00109
Br7 -0.00054 0.00012 -0.00040
Br8 -0.00062 -0.00025 0.00041
Br9 0.00040 0.00017 -0.00012
Br10 -0.00243 0.00030 -0.00224
Br11 0.00060 0.00004 -0.00004
Br12 -0.00005 -0.00022 -0.00057
Br13 -0.00096 -0.00046 0.00140
Br14 0.00197 0.00360 0.00155
Sn1 0.00124 -0.00065 0.00034

Br2 moved by -0.00250 0.01479 0.00000
Li1 -0.00057 0.00138 0.00126
Li2 0.00218 -0.00161 0.00152
Li3 0.00015 -0.00006 -0.00010
Li4 -0.00038 -0.00006 -0.00171
Fe1 -0.05050 0.10586 0.00877
Fe2 0.00030 0.00133 -0.00213
Br1 -0.00847 0.00079 0.00297
Br2 0.05822 -0.13258 -0.01013
Br3 0.00053 -0.00015 0.00074
Br4 0.00024 -0.00043 -0.00010
Br5 -0.00205 0.00997 -0.00772
Br6 -0.00159 0.00113 0.00375
Br7 -0.00047 0.00010 -0.00031
Br8 -0.00012 0.00011 0.00026
Br9 0.00041 0.00000 0.00002
Br10 -0.00155 0.00015 -0.00054
Br11 0.00051 -0.00002 -0.00014
Br12 0.00025 0.00008 -0.00035
Br13 0.00115 -0.00039 -0.00130
Br14 0.00132 0.01397 0.00452
Sn1 0.00045 0.00045 0.00073

Br2 moved by 0.00250 -0.01479 0.00000
Li1 0.00084 -0.00031 -0.00097
Li2 -0.00254 0.00059 -0.00186
Li3 0.00004 0.00017 0.00019
Li4 0.00020 -0.00005 0.00163
Fe1 0.05413 -0.11385 -0.00962
Fe2 0.00014 -0.00064 0.00227
Br1 0.00760 -0.00046 -0.00358
Br2 -0.06221 0.13931 0.01058
Br3 0.00050 -0.00013 -0.00021
Br4 -0.00023 0.00090 0.00038
Br5 0.00171 -0.00916 0.00686
Br6 0.00186 -0.00194 -0.00262
Br7 -0.00038 0.00037 0.00078
Br8 -0.00101 -0.00096 0.00010
Br9 0.00072 0.00085 -0.00038
Br10 0.00054 -0.00027 0.00069
Br11 0.00054 0.00012 0.00003
Br12 -0.00077 -0.00092 -0.00076
Br13 -0.00031 -0.00010 0.00085
Br14 -0.00090 -0.01310 -0.00359
Sn1 -0.00048 -0.00043 -0.00073

Br2 moved by -0.00246 -0.00291 0.01451
Li1 0.00010 0.00056 -0.00050
Li2 0.00329 -0.00082 0.00212
Li3 0.00009 -0.00004 -0.00048
Li4 -0.00012 -0.00013 0.00030
Fe1 0.00023 -0.00146 0.00440
Fe2 -0.00027 -0.00060 0.00035
Br1 -0.00153 0.00154 -0.00107
Br2 -0.00305 0.00534 -0.02002
Br3 0.00176 0.00034 0.00377
Br4 -0.00185 -0.00023 0.00232
Br5 0.00174 -0.00388 0.00191
Br6 -0.00036 0.00025 0.00035
Br7 -0.00030 0.00042 0.00118
Br8 -0.00076 -0.00090 0.00056
Br9 0.00083 0.00061 -0.00013
Br10 0.00201 -0.00055 0.00335
Br11 0.00064 0.00002 0.00023
Br12 -0.00004 -0.00026 -0.00032
Br13 -0.00148 -0.00120 0.00232
Br14 0.00037 0.00074 0.00081
Sn1 -0.00129 0.00024 -0.00145

Br2 moved by 0.00246 0.00291 -0.01451
Li1 0.00016 0.00053 0.00081
Li2 -0.00359 -0.00027 -0.00236
Li3 0.00010 0.00015 0.00057
Li4 -0.00006 0.00001 -0.00040
Fe1 -0.00103 0.00160 -0.00447
Fe2 0.00070 0.00123 -0.00017
Br1 0.00049 -0.00125 0.00053
Br2 0.00348 -0.00664 0.01955
Br3 -0.00067 -0.00060 -0.00308
Br4 0.00176 0.00067 -0.00194
Br5 -0.00207 0.00464 -0.00298
Br6 0.00071 -0.00107 0.00073
Br7 -0.00055 0.00004 -0.00074
Br8 -0.00037 0.00007 -0.00020
Br9 0.00029 0.00023 -0.00023
Br10 -0.00314 0.00044 -0.00334
Br11 0.00042 0.00009 -0.00035
Br12 -0.00047 -0.00058 -0.00081
Br13 0.00242 0.00078 -0.00286
Br14 0.00012 0.00015 0.00031
Sn1 0.00131 -0.00024 0.00144

Br5 moved by 0.01500 0.00000 0.00002
Li1 0.00185 -0.00217 -0.00373
Li2 -0.00020 -0.00094 -0.00022
Li3 0.00008 0.00006 0.00020
Li4 -0.00027 0.00017 0.00037
Fe1 0.00338 -0.00323 0.00355
Fe2 0.00144 0.00073 -0.00025
Br1 0.00268 0.00258 -0.00536
Br2 -0.00010 -0.00217 0.00142
Br3 0.00086 -0.00110 0.00080
Br4 0.00588 -0.00043 0.00048
Br5 -0.02291 0.00500 0.00117
Br6 0.00657 0.00072 0.00100
Br7 -0.00034 0.00031 0.00061
Br8 -0.00055 -0.00040 0.00007
Br9 0.00053 0.00043 -0.00040
Br10 -0.00047 0.00006 -0.00024
Br11 0.00053 0.00004 -0.00027
Br12 0.00051 0.00050 -0.00195
Br13 0.00038 -0.00019 -0.00041
Br14 0.00004 0.00017 0.00245
Sn1 0.00011 -0.00014 0.00071

Br5 moved by -0.01500 0.00000 -0.00002
Li1 -0.00154 0.00329 0.00410
Li2 -0.00007 -0.00015 -0.00008
Li3 0.00011 0.00005 -0.00011
Li4 0.00008 -0.00028 -0.00047
Fe1 -0.00373 0.00217 -0.00295
Fe2 -0.00101 -0.00011 0.00041
Br1 -0.00368 -0.00227 0.00473
Br2 0.00013 0.00170 -0.00171
Br3 0.00018 0.00080 -0.00024
Br4 -0.00588 0.00106 -0.00011
Br5 0.02238 -0.00375 -0.00305
Br6 -0.00624 -0.00171 -0.00002
Br7 -0.00051 0.00016 -0.00014
Br8 -0.00058 -0.00045 0.00030
Br9 0.00060 0.00042 0.00004
Br10 -0.00059 -0.00017 0.00035
Br11 0.00053 0.00006 0.00017
Br12 -0.00104 -0.00135 0.00087
Br13 0.00047 -0.00028 -0.00004
Br14 0.00049 0.00067 -0.00132
Sn1 -0.00011 0.00013 -0.00073

Br5 moved by -0.00250 0.01479 0.00000
Li1 -0.00378 0.00501 0.00740
Li2 0.00065 -0.00097 -0.00047
Li3 0.00030 -0.00007 0.00033
Li4 -0.00002 0.00002 0.00067
Fe1 -0.00234 0.03299 -0.05434
Fe2 -0.00068 -0.00067 0.00070
Br1 0.00201 0.00034 -0.00244
Br2 -0.00348 0.00907 -0.00363
Br3 -0.00029 0.00584 -0.00007
Br4 -0.00111 0.00187 0.00106
Br5 0.00783 -0.05491 0.05190
Br6 0.00032 0.00191 0.00143
Br7 -0.00021 -0.00007 -0.00094
Br8 -0.00061 -0.00048 -0.00018
Br9 0.00057 0.00054 -0.00058
Br10 -0.00083 0.00002 -0.00073
Br11 0.00049 0.00002 -0.00035
Br12 0.00094 0.00060 -0.00182
Br13 0.00034 -0.00039 -0.00075
Br14 -0.00007 -0.00091 0.00074
Sn1 -0.00005 0.00024 0.00205

Br5 moved by 0.00250 -0.01479 0.00000
Li1 0.00396 -0.00395 -0.00690
Li2 -0.00090 -0.00012 0.00018
Li3 -0.00012 0.00019 -0.00023
Li4 -0.00017 -0.00013 -0.00076
Fe1 0.00199 -0.03358 0.05261
Fe2 0.00113 0.00137 -0.00056
Br1 -0.00305 -0.00008 0.00191
Br2 0.00345 -0.00952 0.00317
Br3 0.00137 -0.00617 0.00076
Br4 0.00107 -0.00141 -0.00076
Br5 -0.00821 0.05574 -0.05165
Br6 0.00007 -0.00275 -0.00036
Br7 -0.00065 0.00054 0.00137
Br8 -0.00053 -0.00037 0.00054
Br9 0.00057 0.00031 0.00021
Br10 -0.00023 -0.00013 0.00084
Br11 0.00057 0.00008 0.00024
Br12 -0.00147 -0.00143 0.00071
Br13 0.00051 -0.00007 0.00029
Br14 0.00058 0.00173 0.00042
Sn1 0.00005 -0.00024 -0.00204

Br5 moved by -0.00246 -0.00291 0.01451
Li1 -0.00109 0.00282 0.00175
Li2 -0.00188 0.00045 0.00048
Li3 -0.00012 0.00031 -0.00201
Li4 -0.00099 -0.00020 -0.00294
Fe1 0.00106 -0.05162 0.10311
Fe2 -0.00056 -0.00139 0.00434
Br1 -0.00952 -0.00391 0.00703
Br2 0.00423 -0.00818 0.00197
Br3 0.00267 -0.00066 0.00245
Br4 -0.00145 0.00309 0.00023
Br5 0.00519 0.05947 -0.13204
Br6 -0.00060 -0.00010 -0.00405
Br7 -0.00073 0.00132 0.00634
Br8 -0.00029 -0.00021 0.00192
Br9 0.00054 -0.00004 0.00138
Br10 0.00030 -0.00041 0.00286
Br11 0.00078 0.00011 0.00185
Br12 -0.00318 -0.00348 0.00263
Br13 0.00083 0.00021 0.00176
Br14 0.00495 0.00301 0.00932
Sn1 -0.00015 -0.00058 -0.00838

Br5 moved by 0.00246 0.00291 -0.01451
Li1 0.00112 -0.00146 -0.00096
Li2 0.00163 -0.00155 -0.00081
Li3 0.00031 -0.00020 0.00213
Li4 0.00081 0.00009 0.00286
Fe1 -0.00188 0.05511 -0.11013
Fe2 0.00100 0.00205 -0.00409
Br1 0.00866 0.00428 -0.00771
Br2 -0.00428 0.00781 -0.00222
Br3 -0.00159 0.00029 -0.00190
Br4 0.00142 -0.00265 0.00003
Br5 -0.00494 -0.06306 0.13734
Br6 0.00097 -0.00064 0.00510
Br7 -0.00011 -0.00084 -0.00580
Br8 -0.00084 -0.00063 -0.00156
Br9 0.00058 0.00089 -0.00175
Br10 -0.00135 0.00030 -0.00274
Br11 0.00026 0.00000 -0.00197
Br12 0.00255 0.00255 -0.00366
Br13 0.00002 -0.00067 -0.00222
Br14 -0.00451 -0.00223 -0.00835
Sn1 0.00017 0.00057 0.00840

Br7 moved by 0.01500 0.00000 0.00002
Li1 0.00695 -0.00162 0.00187
Li2 0.00036 -0.00083 -0.00054
Li3 0.00454 0.00579 -0.00190
Li4 0.00089 0.00017 0.00001
Fe1 -0.00053 -0.00038 0.00058
Fe2 -0.00069 -0.00090 -0.00114
Br1 -0.00041 0.00010 -0.00047
Br2 0.00012 -0.00027 -0.00001
Br3 0.00128 -0.00170 0.00006
Br4 0.00140 0.00123 -0.00146
Br5 -0.00009 0.00064 -0.00078
Br6 0.00014 -0.00050 0.00093
Br7 -0.05539 0.01050 0.03196
Br8 -0.00175 -0.00015 0.00135
Br9 0.00324 0.00343 -0.00690
Br10 -0.00043 -0.00010 0.00583
Br11 0.01194 -0.00677 -0.00297
Br12 0.00641 0.00164 0.00154
Br13 0.00011 -0.00054 -0.00109
Br14 0.00031 0.00039 0.00026
Sn1 0.02161 -0.01014 -0.02714

Br7 moved by -0.01500 0.00000 -0.00002
Li1 -0.00704 0.00291 -0.00187
Li2 -0.00062 -0.00026 0.00025
Li3 -0.00433 -0.00581 0.00201
Li4 -0.00107 -0.00028 -0.00010
Fe1 0.00010 -0.00027 -0.00072
Fe2 0.00113 0.00153 0.00131
Br1 -0.00062 0.00018 -0.00009
Br2 -0.00011 -0.00021 -0.00030
Br3 -0.00026 0.00140 0.00052
Br4 -0.00138 -0.00072 0.00171
Br5 -0.00027 0.00017 -0.00027
Br6 0.00022 -0.00032 0.00013
Br7 0.05507 -0.01044 -0.03202
Br8 0.00062 -0.00073 -0.00102
Br9 -0.00213 -0.00266 0.00663
Br10 -0.00065 -0.00001 -0.00573
Br11 -0.01109 0.00711 0.00297
Br12 -0.00694 -0.00261 -0.00275
Br13 0.00075 0.00007 0.00063
Br14 0.00019 0.00045 0.00085
Sn1 -0.02157 0.01050 0.02785

Br7 moved by -0.00250 0.01479 0.00000
Li1 -0.00317 0.00292 -0.00016
Li2 -0.00014 -0.00055 -0.00062
Li3 0.00237 0.00317 -0.00051
Li4 0.00065 -0.00027 -0.00104
Fe1 -0.00031 -0.00010 -0.00104
Fe2 -0.00056 0.00054 -0.00053
Br1 -0.00074 0.00011 -0.00012
Br2 0.00010 -0.00034 0.00001
Br3 -0.00011 0.00609 0.00004
Br4 -0.00001 -0.00005 -0.00057
Br5 -0.00012 0.00008 0.00057
Br6 0.00023 -0.00055 0.00089
Br7 0.01952 -0.04610 -0.02411
Br8 -0.00151 0.01302 0.00541
Br9 0.00375 0.00089 -0.00456
Br10 -0.00084 -0.00026 -0.00035
Br11 -0.00776 0.00475 0.00248
Br12 0.00036 0.00187 0.00125
Br13 0.00018 -0.00017 0.00084
Br14 0.00062 0.00065 0.00104
Sn1 -0.01251 0.01431 0.02107

Br7 moved by 0.00250 -0.01479 0.00000
Li1 0.00331 -0.00183 0.00038
Li2 -0.00012 -0.00054 0.00034
Li3 -0.00244 -0.00359 0.00071
Li4 -0.00083 0.00015 0.00094
Fe1 -0.00012 -0.00056 0.00089
Fe2 0.00098 0.00015 0.00068
Br1 -0.00029 0.00018 -0.00044
Br2 -0.00009 -0.00013 -0.00032
Br3 0.00113 -0.00637 0.00038
Br4 -0.00001 0.00050 0.00089
Br5 -0.00023 0.00074 -0.00163
Br6 0.00013 -0.00027 0.00017
Br7 -0.01961 0.04690 0.02378
Br8 0.00038 -0.01370 -0.00483
Br9 -0.00261 -0.00001 0.00417
Br10 -0.00022 0.00015 0.00042
Br11 0.00866 -0.00462 -0.00257
Br12 -0.00082 -0.00272 -0.00238
Br13 0.00067 -0.00030 -0.00131
Br14 -0.00011 0.00019 0.00007
Sn1 0.01224 -0.01432 -0.02033

Br7 moved by -0.00246 -0.00291 0.01451
Li1 -0.00160 0.00094 0.00083
Li2 0.00049 -0.00101 -0.00247
Li3 -0.00313 -0.00638 0.00592
Li4 -0.00055 0.00100 -0.00148
Fe1 -0.00031 0.00084 -0.00444
Fe2 0.00197 0.00121 -0.00225
Br1 -0.00153 0.00003 0.00072
Br2 0.00057 -0.00064 0.00077
Br3 -0.00014 -0.00055 0.00309
Br4 -0.00184 -0.00119 0.00261
Br5 0.00014 -0.00065 0.00516
Br6 0.00000 -0.00090 0.00224
Br7 0.03856 -0.01162 -0.08884
Br8 -0.00092 0.00033 0.00108
Br9 -0.00704 -0.00461 0.00854
Br10 0.00159 0.00082 0.01083
Br11 -0.00265 0.00256 -0.00232
Br12 -0.00083 0.00130 -0.00029
Br13 -0.00029 0.00072 0.00133
Br14 0.00092 0.00083 0.00250
Sn1 -0.02342 0.01696 0.05647

Br7 moved by 0.00246 0.00291 -0.01451
Li1 0.00177 0.00019 -0.00063
Li2 -0.00073 -0.00009 0.00218
Li3 0.00323 0.00633 -0.00586
Li4 0.00035 -0.00110 0.00141
Fe1 -0.00013 -0.00150 0.00429
Fe2 -0.00154 -0.00059 0.00238
Br1 0.00050 0.00025 -0.00129
Br2 -0.00056 0.00018 -0.00107
Br3 0.00116 0.00031 -0.00254
Br4 0.00191 0.00174 -0.00241
Br5 -0.00052 0.00147 -0.00634
Br6 0.00036 0.00009 -0.00117
Br7 -0.03761 0.01069 0.08616
Br8 -0.00019 -0.00119 -0.00076
Br9 0.00792 0.00524 -0.00867
Br10 -0.00253 -0.00091 -0.01041
Br11 0.00371 -0.00246 0.00214
Br12 0.00038 -0.00211 -0.00077
Br13 0.00116 -0.00120 -0.00183
Br14 -0.00042 0.00000 -0.00139
Sn1 0.02178 -0.01532 -0.05343

Br8 moved by 0.01500 0.00000 0.00002
Li1 0.00088 0.00018 -0.00047
Li2 0.00080 -0.00073 -0.00039
Li3 0.00890 -0.00074 0.00350
Li4 0.00441 -0.00050 -0.00427
Fe1 -0.00099 -0.00130 -0.00044
Fe2 -0.00005 0.00045 0.00041
Br1 -0.00025 0.00018 -0.00055
Br2 0.00006 0.00022 -0.00025
Br3 0.00045 -0.00015 0.00122
Br4 0.00016 0.00011 0.00043
Br5 -0.00017 0.00037 -0.00025
Br6 0.00014 -0.00042 0.00051
Br7 -0.00160 -0.00092 -0.00057
Br8 -0.05882 -0.03098 0.00638
Br9 0.00489 -0.00171 -0.00122
Br10 -0.00094 -0.00382 0.00327
Br11 0.01320 0.00525 0.00417
Br12 0.00108 0.00061 -0.00170
Br13 0.00309 0.00342 -0.00670
Br14 0.00133 0.00111 0.00314
Sn1 0.02342 0.02936 -0.00622

Br8 moved by -0.01500 0.00000 -0.00002
Li1 -0.00064 0.00091 0.00077
Li2 -0.00106 -0.00036 0.00010
Li3 -0.00918 0.00102 -0.00378
Li4 -0.00460 0.00046 0.00433
Fe1 0.00056 0.00064 0.00029
Fe2 0.00050 0.00022 -0.00024
Br1 -0.00078 0.00011 -0.00002
Br2 -0.00004 -0.00069 -0.00006
Br3 0.00058 -0.00013 -0.00063
Br4 -0.00017 0.00036 -0.00013
Br5 -0.00019 0.00045 -0.00082
Br6 0.00021 -0.00040 0.00056
Br7 0.00077 0.00139 0.00105
Br8 0.05842 0.03084 -0.00596
Br9 -0.00380 0.00269 0.00089
Br10 -0.00014 0.00372 -0.00317
Br11 -0.01232 -0.00536 -0.00440
Br12 -0.00157 -0.00142 0.00054
Br13 -0.00227 -0.00393 0.00635
Br14 -0.00083 -0.00027 -0.00203
Sn1 -0.02344 -0.03025 0.00634

Br8 moved by -0.00250 0.01479 0.00000
Li1 -0.00019 0.00061 -0.00035
Li2 -0.00009 -0.00031 0.00041
Li3 -0.00037 0.00038 0.00124
Li4 -0.00079 0.00005 -0.00164
Fe1 -0.00016 -0.00105 -0.00036
Fe2 0.00015 0.00095 0.00105
Br1 -0.00047 0.00025 -0.00007
Br2 -0.00017 0.00019 -0.00055
Br3 0.00064 -0.00005 -0.00024
Br4 0.00021 -0.00013 0.00026
Br5 -0.00016 0.00037 -0.00038
Br6 0.00019 -0.00029 0.00009
Br7 0.00003 0.01376 0.00374
Br8 -0.02034 -0.08168 0.01049
Br9 -0.00236 0.00698 0.00056
Br10 -0.00241 0.01383 -0.00391
Br11 0.00318 0.00124 0.00159
Br12 0.00039 0.00008 -0.00228
Br13 0.00298 0.00014 -0.00346
Br14 0.00069 0.00090 0.00107
Sn1 0.01902 0.04377 -0.00727

Br8 moved by 0.00250 -0.01479 0.00000
Li1 0.00046 0.00047 0.00064
Li2 -0.00016 -0.00080 -0.00071
Li3 0.00045 -0.00022 -0.00124
Li4 0.00056 -0.00009 0.00166
Fe1 -0.00027 0.00040 0.00021
Fe2 0.00029 -0.00028 -0.00089
Br1 -0.00057 0.00004 -0.00049
Br2 0.00019 -0.00066 0.00026
Br3 0.00039 -0.00024 0.00083
Br4 -0.00022 0.00060 0.00004
Br5 -0.00020 0.00046 -0.00070
Br6 0.00017 -0.00053 0.00097
Br7 -0.00094 -0.01345 -0.00355
Br8 0.02112 0.08400 -0.01081
Br9 0.00343 -0.00606 -0.00090
Br10 0.00145 -0.01406 0.00428
Br11 -0.00209 -0.00108 -0.00171
Br12 -0.00089 -0.00094 0.00115
Br13 -0.00213 -0.00054 0.00299
Br14 -0.00020 -0.00008 0.00000
Sn1 -0.02083 -0.04693 0.00794

Br8 moved by -0.00246 -0.00291 0.01451
Li1 -0.00029 0.00032 -0.00058
Li2 -0.00061 -0.00046 -0.00109
Li3 0.00024 -0.00039 0.00157
Li4 -0.00385 0.00101 0.00722
Fe1 -0.00042 -0.00054 -0.00205
Fe2 0.00205 0.00070 -0.00211
Br1 -0.00078 0.00014 0.00007
Br2 -0.00019 -0.00037 0.00030
Br3 0.00039 -0.00001 0.00586
Br4 -0.00014 0.00052 0.00015
Br5 -0.00030 0.00005 0.00102
Br6 -0.00003 -0.00085 0.00207
Br7 0.00085 0.00303 0.00184
Br8 0.02140 0.03365 -0.04396
Br9 -0.00072 0.00011 -0.00115
Br10 0.00107 -0.00667 0.00186
Br11 0.00116 0.00156 -0.00212
Br12 -0.00137 -0.00169 0.00163
Br13 -0.00728 -0.00649 0.00823
Br14 0.00256 0.00180 0.00602
Sn1 -0.01375 -0.02541 0.01521

Br8 moved by 0.00246 0.00291 -0.01451
Li1 0.00055 0.00078 0.00086
Li2 0.00035 -0.00064 0.00080
Li3 -0.00015 0.00055 -0.00151
Li4 0.00340 -0.00091 -0.00691
Fe1 -0.00001 -0.00010 0.00190
Fe2 -0.00164 -0.00005 0.00226
Br1 -0.00025 0.00014 -0.00063
Br2 0.00020 -0.00010 -0.00060
Br3 0.00060 -0.00027 -0.00547
Br4 0.00013 -0.00005 0.00015
Br5 -0.00006 0.00076 -0.00209
Br6 0.00039 0.00004 -0.00101
Br7 -0.00171 -0.00250 -0.00136
Br8 -0.02185 -0.03401 0.04394
Br9 0.00189 0.00073 0.00077
Br10 -0.00207 0.00642 -0.00173
Br11 -0.00004 -0.00141 0.00204
Br12 0.00092 0.00091 -0.00281
Br13 0.00789 0.00588 -0.00844
Br14 -0.00199 -0.00093 -0.00476
Sn1 0.01347 0.02476 -0.01541

Br10 moved by 0.01500 0.00000 0.00002
Li1 0.00003 0.00069 -0.00017
Li2 0.00486 -0.00276 -0.00471
Li3 0.00047 -0.00052 -0.00073
Li4 0.00595 0.00725 -0.00021
Fe1 -0.00279 0.00057 -0.00101
Fe2 -0.00003 0.00015 -0.00054
Br1 0.00203 0.00130 -0.00316
Br2 0.00190 -0.00098 0.00270
Br3 0.00064 0.00000 0.00042
Br4 -0.00008 0.00021 0.00025
Br5 -0.00012 0.00011 0.00027
Br6 0.00018 -0.00045 0.00079
Br7 -0.00029 -0.00007 0.00234
Br8 -0.00094 -0.00245 0.00135
Br9 0.01325 0.00513 0.00350
Br10 -0.09427 0.01452 -0.02835
Br11 0.00290 0.00040 -0.00017
Br12 -0.00016 -0.00022 -0.00010
Br13 0.01185 -0.00648 -0.00276
Br14 0.00198 -0.00124 0.00250
Sn1 0.05265 -0.01517 0.02778

Br10 moved by -0.01500 0.00000 -0.00002
Li1 0.00022 0.00041 0.00047
Li2 -0.00513 0.00175 0.00456
Li3 -0.00030 0.00063 0.00082
Li4 -0.00615 -0.00755 0.00013
Fe1 0.00232 -0.00123 0.00085
Fe2 0.00046 0.00051 0.00069
Br1 -0.00302 -0.00102 0.00262
Br2 -0.00190 0.00051 -0.00298
Br3 0.00040 -0.00029 0.00014
Br4 0.00007 0.00026 0.00005
Br5 -0.00024 0.00070 -0.00134
Br6 0.00018 -0.00037 0.00027
Br7 -0.00052 0.00053 -0.00187
Br8 -0.00015 0.00162 -0.00096
Br9 -0.01228 -0.00455 -0.00400
Br10 0.09630 -0.01575 0.03046
Br11 -0.00178 -0.00028 0.00003
Br12 -0.00035 -0.00062 -0.00101
Br13 -0.01118 0.00628 0.00247
Br14 -0.00149 0.00203 -0.00138
Sn1 -0.05545 0.01645 -0.03003

Br10 moved by -0.00250 0.01479 0.00000
Li1 0.00016 0.00057 0.00034
Li2 -0.00270 0.00175 0.00204
Li3 0.00110 -0.00009 0.00011
Li4 0.00222 0.00266 -0.00070
Fe1 -0.00131 -0.00092 -0.00044
Fe2 0.00007 0.00045 0.00044
Br1 0.00220 0.00083 -0.00204
Br2 -0.00067 0.00005 -0.00116
Br3 0.00062 -0.00026 0.00002
Br4 0.00002 0.00017 0.00009
Br5 -0.00007 0.00055 -0.00098
Br6 0.00017 -0.00043 0.00053
Br7 -0.00047 0.00007 0.00074
Br8 -0.00427 0.01330 -0.00475
Br9 0.00371 0.00168 0.00200
Br10 0.03081 -0.04410 0.01513
Br11 0.00047 0.00021 -0.00109
Br12 -0.00017 -0.00043 -0.00072
Br13 -0.00843 0.00436 0.00234
Br14 -0.00055 0.00663 0.00141
Sn1 -0.02291 0.01296 -0.01331

Br10 moved by 0.00250 -0.01479 0.00000
Li1 0.00010 0.00053 -0.00005
Li2 0.00239 -0.00285 -0.00223
Li3 -0.00090 0.00020 -0.00001
Li4 -0.00266 -0.00325 0.00070
Fe1 0.00087 0.00028 0.00028
Fe2 0.00036 0.00020 -0.00028
Br1 -0.00322 -0.00053 0.00147
Br2 0.00066 -0.00051 0.00085
Br3 0.00041 -0.00002 0.00054
Br4 -0.00003 0.00030 0.00021
Br5 -0.00029 0.00027 -0.00008
Br6 0.00019 -0.00038 0.00053
Br7 -0.00035 0.00039 -0.00024
Br8 0.00302 -0.01401 0.00491
Br9 -0.00249 -0.00080 -0.00236
Br10 -0.03076 0.04432 -0.01474
Br11 0.00059 -0.00012 0.00099
Br12 -0.00034 -0.00040 -0.00038
Br13 0.00911 -0.00481 -0.00274
Br14 0.00112 -0.00576 -0.00017
Sn1 0.02222 -0.01302 0.01280

Br10 moved by -0.00246 -0.00291 0.01451
Li1 -0.00101 0.00088 -0.00130
Li2 -0.00189 -0.00009 0.00277
Li3 -0.00115 -0.00073 -0.00020
Li4 -0.00142 -0.00174 0.00308
Fe1 0.00152 0.00049 -0.00191
Fe2 0.00057 0.00059 -0.00248
Br1 -0.00655 -0.00245 0.00400
Br2 0.00200 -0.00037 0.00322
Br3 -0.00012 -0.00008 0.00108
Br4 -0.00001 0.00017 0.00041
Br5 -0.00050 -0.00039 0.00199
Br6 -0.00003 -0.00072 0.00230
Br7 0.00508 0.00087 0.01123
Br8 0.00332 -0.00612 0.00251
Br9 0.00162 0.00156 -0.00223
Br10 -0.01572 0.01536 -0.04753
Br11 0.00002 -0.00106 0.00137
Br12 0.00017 0.00003 0.00021
Br13 -0.00297 0.00210 -0.00255
Br14 0.00158 -0.00022 0.00255
Sn1 0.01548 -0.00806 0.02149

Br10 moved by 0.00246 0.00291 -0.01451
Li1 0.00128 0.00021 0.00159
Li2 0.00145 -0.00083 -0.00266
Li3 0.00135 0.00084 0.00027
Li4 0.00122 0.00153 -0.00317
Fe1 -0.00193 -0.00115 0.00177
Fe2 -0.00015 0.00006 0.00262
Br1 0.00538 0.00266 -0.00444
Br2 -0.00194 -0.00009 -0.00342
Br3 0.00115 -0.00020 -0.00052
Br4 0.00000 0.00030 -0.00011
Br5 0.00014 0.00120 -0.00305
Br6 0.00039 -0.00010 -0.00122
Br7 -0.00606 -0.00044 -0.01110
Br8 -0.00449 0.00543 -0.00217
Br9 -0.00044 -0.00069 0.00192
Br10 0.01564 -0.01579 0.04755
Br11 0.00112 0.00121 -0.00153
Br12 -0.00068 -0.00086 -0.00131
Br13 0.00385 -0.00259 0.00205
Br14 -0.00106 0.00100 -0.00142
Sn1 -0.01623 0.00828 -0.02165

Br12 moved by 0.01500 0.00000 0.00002
Li1 0.00055 -0.00101 0.00161
Li2 0.00023 -0.00087 -0.00153
Li3 0.00181 -0.00109 0.00206
Li4 -0.00042 0.00013 -0.00076
Fe1 0.00009 -0.00108 -0.00031
Fe2 0.02033 0.02242 0.02979
Br1 -0.00033 0.00029 0.00008
Br2 -0.00020 0.00024 0.00013
Br3 0.01487 0.00337 -0.00079
Br4 -0.00170 0.00108 0.00017
Br5 0.00060 0.00177 -0.00311
Br6 -0.00004 -0.00077 0.00533
Br7 0.00628 0.00204 0.00113
Br8 0.00075 0.00044 -0.00058
Br9 0.00165 0.00106 0.00250
Br10 -0.00043 0.00005 0.00053
Br11 0.00226 -0.00050 0.00149
Br12 -0.04600 -0.02678 -0.03743
Br13 0.00048 0.00015 0.00056
Br14 0.00026 0.00035 0.00099
Sn1 -0.00104 -0.00128 -0.00185

Br12 moved by -0.01500 0.00000 -0.00002
Li1 -0.00028 0.00215 -0.00131
Li2 -0.00049 -0.00022 0.00123
Li3 -0.00134 0.00107 -0.00175
Li4 0.00023 -0.00024 0.00067
Fe1 -0.00053 0.00045 0.00015
Fe2 -0.01993 -0.02246 -0.03041
Br1 -0.00070 -0.00001 -0.00063
Br2 0.00022 -0.00071 -0.00043
Br3 -0.01384 -0.00382 0.00123
Br4 0.00172 -0.00060 0.00015
Br5 -0.00094 -0.00094 0.00200
Br6 0.00041 -0.00003 -0.00424
Br7 -0.00707 -0.00143 -0.00058
Br8 -0.00190 -0.00130 0.00098
Br9 -0.00051 -0.00021 -0.00284
Br10 -0.00063 -0.00016 -0.00042
Br11 -0.00121 0.00060 -0.00160
Br12 0.04514 0.02672 0.03684
Br13 0.00037 -0.00062 -0.00101
Br14 0.00026 0.00049 0.00013
Sn1 0.00102 0.00127 0.00185

Br12 moved by -0.00250 0.01479 0.00000
Li1 0.00085 -0.00067 0.00035
Li2 0.00009 -0.00078 -0.00102
Li3 -0.00430 0.00294 -0.00105
Li4 -0.00026 0.00014 -0.00050
Fe1 0.00001 -0.00118 0.00016
Fe2 0.02133 0.03367 0.03388
Br1 -0.00025 0.00016 -0.00006
Br2 -0.00016 0.00015 0.00003
Br3 0.00219 0.00126 0.00057
Br4 -0.00287 0.01311 0.00244
Br5 0.00061 0.00135 -0.00279
Br6 -0.00002 -0.00170 0.00211
Br7 0.00055 0.00260 0.00272
Br8 0.00021 0.00012 -0.00070
Br9 0.00106 0.00091 0.00099
Br10 -0.00035 -0.00005 0.00047
Br11 -0.00135 0.00610 0.00005
Br12 -0.01871 -0.05716 -0.03668
Br13 0.00038 -0.00007 0.00010
Br14 0.00019 0.00031 0.00079
Sn1 0.00078 -0.00123 -0.00186

Br12 moved by 0.00250 -0.01479 0.00000
Li1 -0.00046 0.00195 -0.00012
Li2 -0.00034 -0.00031 0.00072
Li3 0.00460 -0.00280 0.00122
Li4 0.00007 -0.00025 0.00040
Fe1 -0.00044 0.00054 -0.00031
Fe2 -0.02172 -0.03338 -0.03492
Br1 -0.00079 0.00011 -0.00049
Br2 0.00017 -0.00062 -0.00033
Br3 -0.00112 -0.00152 0.00000
Br4 0.00277 -0.01262 -0.00231
Br5 -0.00096 -0.00054 0.00172
Br6 0.00040 0.00091 -0.00101
Br7 -0.00141 -0.00212 -0.00224
Br8 -0.00135 -0.00095 0.00107
Br9 0.00006 -0.00009 -0.00137
Br10 -0.00071 -0.00005 -0.00036
Br11 0.00245 -0.00593 -0.00002
Br12 0.01878 0.05635 0.03675
Br13 0.00047 -0.00039 -0.00056
Br14 0.00032 0.00053 0.00032
Sn1 -0.00078 0.00120 0.00184

Br12 moved by -0.00246 -0.00291 0.01451
Li1 -0.00101 -0.00400 0.00402
Li2 0.00012 -0.00083 -0.00188
Li3 -0.00084 0.00017 0.00050
Li4 -0.00044 -0.00004 -0.00131
Fe1 -0.00055 -0.00034 -0.00198
Fe2 0.02200 0.02869 0.04253
Br1 -0.00097 0.00023 0.00045
Br2 0.00009 -0.00020 0.00005
Br3 0.00188 0.00077 -0.00175
Br4 -0.00008 0.00138 0.00054
Br5 -0.00182 -0.00150 0.00300
Br6 0.00205 0.00038 0.00844
Br7 0.00014 0.00156 0.00057
Br8 -0.00210 -0.00261 0.00221
Br9 0.00278 0.00116 0.00514
Br10 -0.00014 -0.00017 0.00070
Br11 0.00245 0.00006 0.00216
Br12 -0.02306 -0.02563 -0.06357
Br13 0.00013 0.00009 0.00154
Br14 0.00069 0.00076 0.00138
Sn1 -0.00133 0.00007 -0.00274

Br12 moved by 0.00246 0.00291 -0.01451
Li1 0.00132 0.00521 -0.00367
Li2 -0.00039 -0.00026 0.00158
Li3 0.00105 -0.00006 -0.00039
Li4 0.00026 -0.00007 0.00121
Fe1 0.00012 -0.00029 0.00179
Fe2 -0.02244 -0.02910 -0.04286
Br1 -0.00007 0.00005 -0.00100
Br2 -0.00008 -0.00027 -0.00035
Br3 -0.00083 -0.00103 0.00234
Br4 0.00007 -0.00087 -0.00023
Br5 0.00153 0.00235 -0.00414
Br6 -0.00175 -0.00121 -0.00754
Br7 -0.00100 -0.00110 -0.00016
Br8 0.00090 0.00168 -0.00178
Br9 -0.00158 -0.00029 -0.00534
Br10 -0.00091 0.00006 -0.00059
Br11 -0.00136 0.00003 -0.00225
Br12 0.02333 0.02570 0.06286
Br13 0.00071 -0.00055 -0.00197
Br14 -0.00017 0.00008 -0.00025
Sn1 0.00131 -0.00005 0.00274

Sn1 moved by 0.01500 0.00000 0.00002
Li1 -0.00652 0.00373 0.00497
Li2 -0.00680 0.00265 0.00471
Li3 -0.01010 -0.00787 0.00285
Li4 -0.01030 -0.00804 0.00276
Fe1 0.00276 -0.00010 0.00036
Fe2 0.00319 0.00056 0.00051
Br1 -0.00024 0.00078 0.00050
Br2 -0.00123 0.00003 -0.00165
Br3 0.00077 0.00049 0.00108
Br4 -0.00123 0.00050 -0.00135
Br5 -0.00007 0.00038 -0.00070
Br6 0.00029 -0.00044 0.00037
Br7 0.02113 -0.00874 -0.02143
Br8 0.02285 0.02403 -0.00512
Br9 0.02400 0.02426 -0.00537
Br10 0.05495 -0.01441 0.02395
Br11 0.05317 -0.01313 0.02174
Br12 -0.00128 0.00020 -0.00197
Br13 0.02203 -0.00899 -0.02138
Br14 -0.00079 0.00103 -0.00087
Sn1 -0.16659 0.00308 -0.00398

Sn1 moved by -0.00250 0.01479 0.00000
Li1 0.00429 -0.00220 -0.00138
Li2 0.00403 -0.00330 -0.00168
Li3 -0.00593 0.01363 0.00117
Li4 -0.00607 0.01352 0.00121
Fe1 0.00054 0.00007 -0.00048
Fe2 0.00099 0.00070 -0.00033
Br1 -0.00155 0.00021 0.00112
Br2 0.00085 0.00026 0.00056
Br3 -0.00051 -0.00008 0.00170
Br4 0.00083 0.00074 0.00086
Br5 -0.00033 0.00064 -0.00108
Br6 0.00003 -0.00018 0.00000
Br7 -0.01412 0.01432 0.02078
Br8 0.02583 0.04751 -0.00977
Br9 0.02519 0.04508 -0.00951
Br10 -0.02484 0.01264 -0.01245
Br11 -0.02431 0.01267 -0.01294
Br12 -0.00134 -0.00195 -0.00075
Br13 -0.01349 0.01383 0.02087
Br14 -0.00084 -0.00111 0.00035
Sn1 0.03076 -0.16700 0.00174

Sn1 moved by -0.00246 -0.00291 0.01451
Li1 0.00437 0.00014 0.00929
Li2 0.00417 -0.00096 0.00906
Li3 0.00603 0.00076 -0.00443
Li4 0.00587 0.00066 -0.00456
Fe1 -0.00254 -0.00269 0.01093
Fe2 -0.00208 -0.00204 0.01108
Br1 0.00272 0.00032 -0.00398
Br2 -0.00025 0.00027 -0.00136
Br3 0.00373 0.00003 -0.00340
Br4 -0.00026 0.00075 -0.00106
Br5 0.00054 0.00249 -0.00823
Br6 0.00089 0.00168 -0.00718
Br7 -0.02784 0.01423 0.05242
Br8 -0.01617 -0.02251 0.01578
Br9 -0.01524 -0.02216 0.01522
Br10 0.02191 -0.00802 0.02279
Br11 0.02232 -0.00772 0.02259
Br12 -0.00163 -0.00235 -0.00371
Br13 -0.02858 0.01533 0.05504
Br14 -0.00112 -0.00153 -0.00259
Sn1 0.02315 0.03331 -0.18369
```

### The stretched cell

Its vectors, as rows in Å, are:

```
 6.7053   0.0040   0.0011
-1.1237   6.6496   0.0026
-2.2093  -2.5886  12.9079
```

It returned this stress in GPa, positive in tension:

```
 0.1995  -0.0004   0.0000
-0.0004   0.2005   0.0002
 0.0000   0.0002   0.2021
```

So its pressure is -0.2009 GPa from the relaxed cell's 0.0002, at a volume +1.20% from it. The largest force left on an atom is 0.7 meV/Å. Its displaced cells returned these forces in eV/Å, with the shifts in Å:

```
at rest
Li1 0.00013 0.00053 0.00016
Li2 -0.00013 -0.00053 -0.00016
Li3 0.00010 0.00005 0.00005
Li4 -0.00010 -0.00005 -0.00005
Fe1 -0.00028 -0.00028 -0.00003
Fe2 0.00028 0.00028 0.00003
Br1 -0.00041 0.00014 -0.00031
Br2 -0.00002 -0.00023 -0.00013
Br3 0.00041 -0.00014 0.00031
Br4 0.00002 0.00023 0.00013
Br5 -0.00017 0.00032 -0.00052
Br6 0.00017 -0.00032 0.00052
Br7 -0.00037 0.00021 0.00018
Br8 -0.00047 -0.00034 0.00014
Br9 0.00047 0.00034 -0.00014
Br10 -0.00046 -0.00005 0.00005
Br11 0.00046 0.00005 -0.00005
Br12 -0.00029 -0.00041 -0.00053
Br13 0.00037 -0.00021 -0.00018
Br14 0.00029 0.00041 0.00053
Sn1 0.00000 0.00000 0.00000

Li1 moved by 0.01500 0.00001 0.00000
Li1 -0.01549 0.00315 -0.00075
Li2 -0.00074 -0.00031 0.00049
Li3 -0.00183 -0.00156 0.00004
Li4 -0.00045 -0.00032 0.00008
Fe1 0.00023 0.00181 -0.00212
Fe2 0.00856 -0.00442 0.00014
Br1 -0.00118 -0.00007 -0.00023
Br2 0.00034 -0.00088 -0.00024
Br3 -0.00252 0.00138 0.00094
Br4 0.00407 0.00376 0.00453
Br5 0.00142 -0.00313 -0.00182
Br6 0.00009 0.00044 -0.00114
Br7 0.00620 -0.00178 -0.00105
Br8 0.00029 -0.00052 -0.00019
Br9 0.00141 0.00054 -0.00045
Br10 -0.00055 -0.00003 -0.00114
Br11 0.00536 -0.00159 -0.00097
Br12 -0.00004 -0.00012 -0.00138
Br13 0.00086 -0.00014 0.00054
Br14 0.00064 0.00069 0.00091
Sn1 -0.00667 0.00311 0.00381

Li1 moved by -0.01500 -0.00001 0.00000
Li1 0.01601 -0.00216 0.00118
Li2 0.00049 -0.00075 -0.00080
Li3 0.00202 0.00166 0.00006
Li4 0.00025 0.00021 -0.00018
Fe1 -0.00078 -0.00237 0.00209
Fe2 -0.00806 0.00504 -0.00007
Br1 0.00036 0.00035 -0.00038
Br2 -0.00038 0.00043 -0.00003
Br3 0.00339 -0.00160 -0.00035
Br4 -0.00453 -0.00318 -0.00458
Br5 -0.00178 0.00374 0.00069
Br6 0.00025 -0.00108 0.00219
Br7 -0.00663 0.00206 0.00162
Br8 -0.00123 -0.00016 0.00047
Br9 -0.00046 0.00015 0.00016
Br10 -0.00038 -0.00006 0.00124
Br11 -0.00443 0.00171 0.00092
Br12 -0.00055 -0.00076 0.00032
Br13 -0.00012 -0.00028 -0.00090
Br14 -0.00007 0.00014 0.00015
Sn1 0.00663 -0.00310 -0.00379

Li1 moved by -0.00250 0.01479 0.00001
Li1 0.00527 -0.01494 -0.00151
Li2 0.00020 -0.00067 -0.00042
Li3 -0.00058 0.00257 0.00077
Li4 0.00003 0.00016 0.00008
Fe1 0.00013 -0.00271 0.00201
Fe2 0.00659 0.00658 0.00240
Br1 0.00034 0.00040 -0.00059
Br2 -0.00040 0.00068 0.00001
Br3 -0.00216 0.00643 0.00014
Br4 -0.00098 -0.00146 -0.00111
Br5 -0.00293 0.00482 0.00181
Br6 -0.00022 -0.00094 0.00169
Br7 -0.00346 0.00251 0.00099
Br8 -0.00095 -0.00028 -0.00010
Br9 0.00012 0.00052 0.00001
Br10 -0.00033 0.00000 0.00064
Br11 -0.00248 0.00224 0.00028
Br12 -0.00237 -0.00294 -0.00533
Br13 0.00001 -0.00028 -0.00084
Br14 -0.00010 0.00007 0.00006
Sn1 0.00427 -0.00276 -0.00101

Li1 moved by 0.00250 -0.01479 -0.00001
Li1 -0.00521 0.01571 0.00190
Li2 -0.00045 -0.00038 0.00010
Li3 0.00079 -0.00246 -0.00063
Li4 -0.00023 -0.00027 -0.00019
Fe1 -0.00068 0.00215 -0.00206
Fe2 -0.00602 -0.00610 -0.00240
Br1 -0.00117 -0.00012 -0.00002
Br2 0.00036 -0.00114 -0.00027
Br3 0.00320 -0.00622 0.00040
Br4 0.00095 0.00197 0.00136
Br5 0.00265 -0.00419 -0.00302
Br6 0.00055 0.00031 -0.00062
Br7 0.00279 -0.00211 -0.00058
Br8 0.00001 -0.00040 0.00039
Br9 0.00082 0.00016 -0.00030
Br10 -0.00060 -0.00009 -0.00052
Br11 0.00339 -0.00214 -0.00034
Br12 0.00171 0.00193 0.00433
Br13 0.00073 -0.00014 0.00048
Br14 0.00067 0.00076 0.00101
Sn1 -0.00428 0.00276 0.00098

Li1 moved by -0.00248 -0.00291 0.01450
Li1 0.00123 0.00125 -0.01845
Li2 0.00055 -0.00069 0.00150
Li3 0.00089 0.00041 -0.00164
Li4 0.00043 0.00005 0.00198
Fe1 -0.00049 -0.00321 0.00797
Fe2 -0.00308 -0.00415 -0.00445
Br1 0.00142 0.00048 -0.00170
Br2 -0.00061 0.00073 -0.00072
Br3 0.00033 -0.00232 0.00163
Br4 0.00242 0.00221 0.00253
Br5 -0.00328 0.00606 0.00045
Br6 0.00018 -0.00067 0.00119
Br7 0.00050 0.00027 0.00117
Br8 -0.00115 -0.00091 -0.00068
Br9 0.00012 0.00079 -0.00102
Br10 -0.00080 0.00010 -0.00131
Br11 -0.00427 0.00116 0.00200
Br12 0.00159 0.00066 0.00467
Br13 -0.00004 -0.00074 -0.00271
Br14 -0.00107 -0.00066 -0.00163
Sn1 0.00512 -0.00081 0.00922

Li1 moved by 0.00248 0.00291 -0.01450
Li1 -0.00111 -0.00007 0.01865
Li2 -0.00081 -0.00036 -0.00181
Li3 -0.00069 -0.00030 0.00173
Li4 -0.00062 -0.00016 -0.00208
Fe1 -0.00005 0.00266 -0.00806
Fe2 0.00362 0.00469 0.00452
Br1 -0.00225 -0.00020 0.00109
Br2 0.00057 -0.00119 0.00046
Br3 0.00053 0.00209 -0.00100
Br4 -0.00242 -0.00174 -0.00223
Br5 0.00315 -0.00567 -0.00192
Br6 0.00016 0.00004 -0.00017
Br7 -0.00118 0.00012 -0.00074
Br8 0.00019 0.00023 0.00097
Br9 0.00082 -0.00011 0.00073
Br10 -0.00012 -0.00019 0.00143
Br11 0.00501 -0.00091 -0.00172
Br12 -0.00218 -0.00154 -0.00572
Br13 0.00077 0.00032 0.00235
Br14 0.00164 0.00149 0.00269
Sn1 -0.00507 0.00080 -0.00917

Li3 moved by 0.01500 0.00001 0.00000
Li1 -0.00179 -0.00049 0.00044
Li2 -0.00048 -0.00046 0.00034
Li3 -0.01503 -0.00060 -0.00041
Li4 -0.00172 0.00049 0.00115
Fe1 0.00034 -0.00016 0.00016
Fe2 0.00656 0.00440 0.00269
Br1 -0.00055 0.00014 -0.00010
Br2 -0.00001 -0.00018 -0.00014
Br3 -0.00207 -0.00089 -0.00006
Br4 -0.00007 -0.00008 0.00003
Br5 -0.00018 0.00052 -0.00070
Br6 -0.00002 -0.00028 -0.00042
Br7 0.00400 0.00317 -0.00167
Br8 0.00825 0.00092 0.00197
Br9 0.00490 0.00060 -0.00278
Br10 -0.00005 0.00105 -0.00095
Br11 0.00642 0.00315 0.00041
Br12 0.00044 -0.00437 -0.00250
Br13 0.00137 0.00072 -0.00030
Br14 -0.00004 0.00019 0.00008
Sn1 -0.01026 -0.00785 0.00277

Li3 moved by -0.01500 -0.00001 0.00000
Li1 0.00205 0.00155 -0.00012
Li2 0.00023 -0.00060 -0.00065
Li3 0.01513 0.00078 0.00036
Li4 0.00151 -0.00059 -0.00125
Fe1 -0.00089 -0.00040 -0.00021
Fe2 -0.00606 -0.00388 -0.00268
Br1 -0.00028 0.00014 -0.00051
Br2 -0.00002 -0.00028 -0.00013
Br3 0.00295 0.00061 0.00063
Br4 0.00010 0.00054 0.00024
Br5 -0.00016 0.00011 -0.00034
Br6 0.00036 -0.00035 0.00147
Br7 -0.00475 -0.00267 0.00203
Br8 -0.00877 -0.00175 -0.00139
Br9 -0.00398 0.00013 0.00260
Br10 -0.00088 -0.00114 0.00105
Br11 -0.00550 -0.00315 -0.00051
Br12 -0.00128 0.00365 0.00130
Br13 -0.00062 -0.00113 -0.00007
Br14 0.00061 0.00064 0.00098
Sn1 0.01022 0.00780 -0.00280

Li3 moved by -0.00250 0.01479 0.00001
Li1 -0.00115 0.00294 0.00063
Li2 -0.00033 -0.00037 -0.00014
Li3 0.00192 -0.02300 0.00003
Li4 0.00070 -0.00104 -0.00028
Fe1 -0.00053 -0.00017 -0.00010
Fe2 -0.00311 -0.00199 -0.00152
Br1 -0.00038 0.00013 -0.00052
Br2 -0.00006 -0.00035 -0.00025
Br3 0.00271 0.00121 0.00233
Br4 -0.00021 0.00024 0.00002
Br5 -0.00016 0.00016 -0.00026
Br6 0.00042 -0.00021 0.00059
Br7 0.00454 0.00382 -0.00410
Br8 -0.00258 -0.00046 -0.00061
Br9 -0.00065 0.00024 0.00103
Br10 -0.00107 -0.00049 -0.00075
Br11 0.00637 0.00282 0.00049
Br12 -0.00127 0.00290 0.00034
Br13 0.00043 -0.00055 0.00091
Br14 0.00052 0.00067 0.00070
Sn1 -0.00612 0.01349 0.00144

Li3 moved by 0.00250 -0.01479 -0.00001
Li1 0.00139 -0.00189 -0.00035
Li2 0.00007 -0.00068 -0.00017
Li3 -0.00176 0.02303 -0.00005
Li4 -0.00090 0.00093 0.00017
Fe1 -0.00002 -0.00039 0.00005
Fe2 0.00365 0.00255 0.00158
Br1 -0.00044 0.00015 -0.00009
Br2 0.00003 -0.00011 -0.00001
Br3 -0.00187 -0.00147 -0.00175
Br4 0.00025 0.00021 0.00024
Br5 -0.00017 0.00048 -0.00079
Br6 -0.00009 -0.00043 0.00045
Br7 -0.00504 -0.00287 0.00436
Br8 0.00170 -0.00026 0.00095
Br9 0.00157 0.00048 -0.00126
Br10 0.00015 0.00039 0.00085
Br11 -0.00568 -0.00320 -0.00052
Br12 0.00064 -0.00373 -0.00143
Br13 0.00031 0.00014 -0.00129
Br14 0.00006 0.00015 0.00035
Sn1 0.00616 -0.01348 -0.00131

Li3 moved by -0.00248 -0.00291 0.01450
Li1 0.00075 0.00094 -0.00154
Li2 0.00011 -0.00042 0.00183
Li3 0.00233 0.00471 -0.01912
Li4 0.00123 0.00001 0.00275
Fe1 -0.00056 -0.00019 0.00358
Fe2 -0.00499 -0.00004 0.00332
Br1 0.00038 0.00012 -0.00150
Br2 -0.00008 -0.00037 -0.00067
Br3 0.00237 0.00198 0.00521
Br4 0.00089 -0.00121 0.00035
Br5 -0.00002 0.00062 -0.00255
Br6 0.00057 0.00042 -0.00201
Br7 -0.00400 -0.00178 0.00679
Br8 0.00152 0.00134 0.00237
Br9 -0.00421 -0.00216 0.00576
Br10 -0.00119 -0.00023 0.00001
Br11 -0.00200 -0.00183 0.00277
Br12 0.00117 -0.00098 0.00012
Br13 0.00022 -0.00127 -0.00199
Br14 -0.00039 -0.00015 -0.00089
Sn1 0.00590 0.00050 -0.00458

Li3 moved by 0.00248 0.00291 -0.01450
Li1 -0.00050 0.00011 0.00187
Li2 -0.00036 -0.00063 -0.00214
Li3 -0.00220 -0.00456 0.01925
Li4 -0.00141 -0.00011 -0.00283
Fe1 0.00001 -0.00034 -0.00365
Fe2 0.00558 0.00060 -0.00326
Br1 -0.00121 0.00015 0.00089
Br2 0.00005 -0.00009 0.00041
Br3 -0.00136 -0.00244 -0.00502
Br4 -0.00086 0.00168 -0.00009
Br5 -0.00032 0.00001 0.00151
Br6 -0.00023 -0.00105 0.00305
Br7 0.00329 0.00228 -0.00642
Br8 -0.00240 -0.00206 -0.00204
Br9 0.00494 0.00300 -0.00567
Br10 0.00026 0.00013 0.00011
Br11 0.00291 0.00185 -0.00288
Br12 -0.00179 0.00015 -0.00120
Br13 0.00052 0.00084 0.00164
Br14 0.00097 0.00098 0.00196
Sn1 -0.00588 -0.00049 0.00453

Fe1 moved by 0.01500 0.00001 0.00000
Li1 0.00065 0.00101 0.00009
Li2 0.00822 0.00733 -0.00065
Li3 0.00072 -0.00010 -0.00018
Li4 0.00626 -0.00242 -0.00494
Fe1 -0.15646 0.01071 -0.00356
Fe2 -0.00091 0.00049 0.00130
Br1 0.09070 0.00901 -0.02115
Br2 0.02573 -0.04759 -0.00463
Br3 0.00128 -0.00014 0.00039
Br4 -0.00008 0.00029 -0.00033
Br5 0.00374 -0.00110 0.00095
Br6 0.00120 -0.00104 -0.00027
Br7 -0.00069 0.00005 0.00001
Br8 -0.00126 -0.00044 -0.00021
Br9 0.00017 0.00016 0.00171
Br10 -0.00303 -0.00152 0.00104
Br11 0.00023 -0.00015 0.00024
Br12 0.00001 -0.00014 -0.00075
Br13 -0.00060 -0.00110 0.00136
Br14 0.02107 0.02538 0.03123
Sn1 0.00304 0.00130 -0.00163

Fe1 moved by -0.01500 -0.00001 0.00000
Li1 -0.00036 0.00002 0.00017
Li2 -0.00838 -0.00828 0.00031
Li3 -0.00051 0.00021 0.00026
Li4 -0.00637 0.00229 0.00476
Fe1 0.14924 -0.01320 0.00726
Fe2 0.00143 0.00007 -0.00118
Br1 -0.08511 -0.00783 0.01845
Br2 -0.02569 0.04843 0.00444
Br3 -0.00043 -0.00012 0.00022
Br4 0.00012 0.00016 0.00058
Br5 -0.00408 0.00214 -0.00268
Br6 -0.00086 0.00039 0.00125
Br7 -0.00006 0.00037 0.00037
Br8 0.00031 -0.00024 0.00050
Br9 0.00077 0.00051 -0.00195
Br10 0.00208 0.00141 -0.00092
Br11 0.00069 0.00024 -0.00033
Br12 -0.00059 -0.00070 -0.00030
Br13 0.00132 0.00068 -0.00167
Br14 -0.02051 -0.02527 -0.03110
Sn1 -0.00299 -0.00129 0.00156

Fe1 moved by -0.00250 0.01479 0.00001
Li1 0.00211 -0.00165 -0.00288
Li2 -0.00624 0.00373 -0.00430
Li3 0.00011 0.00021 0.00022
Li4 0.00293 -0.00123 0.00084
Fe1 0.04000 -0.18559 0.00445
Fe2 0.00068 0.00075 0.00288
Br1 -0.00460 0.00605 0.00161
Br2 -0.04925 0.11234 0.01201
Br3 0.00033 0.00056 -0.00023
Br4 0.00023 0.00119 -0.00049
Br5 -0.00346 0.03267 -0.04696
Br6 0.00042 -0.00116 -0.00121
Br7 -0.00037 0.00044 0.00143
Br8 -0.00127 -0.00122 -0.00035
Br9 0.00063 0.00099 0.00008
Br10 0.00086 -0.00027 0.00080
Br11 0.00033 0.00017 0.00015
Br12 -0.00108 -0.00144 -0.00086
Br13 -0.00063 -0.00017 0.00025
Br14 0.01858 0.03335 0.03454
Sn1 -0.00031 0.00028 -0.00197

Fe1 moved by 0.00250 -0.01479 -0.00001
Li1 -0.00185 0.00267 0.00319
Li2 0.00588 -0.00477 0.00394
Li3 0.00008 -0.00010 -0.00010
Li4 -0.00314 0.00113 -0.00089
Fe1 -0.03480 0.17800 -0.00570
Fe2 -0.00011 -0.00020 -0.00279
Br1 0.00326 -0.00573 -0.00209
Br2 0.04513 -0.10538 -0.01155
Br3 0.00048 -0.00084 0.00081
Br4 -0.00019 -0.00072 0.00073
Br5 0.00299 -0.03209 0.04745
Br6 -0.00009 0.00052 0.00224
Br7 -0.00036 -0.00002 -0.00106
Br8 0.00032 0.00054 0.00063
Br9 0.00031 -0.00030 -0.00037
Br10 -0.00175 0.00018 -0.00067
Br11 0.00060 -0.00007 -0.00026
Br12 0.00049 0.00060 -0.00020
Br13 0.00135 -0.00026 -0.00061
Br14 -0.01891 -0.03288 -0.03465
Sn1 0.00030 -0.00030 0.00196

Fe1 moved by -0.00248 -0.00291 0.01450
Li1 -0.00242 0.00251 0.00881
Li2 -0.00045 -0.00055 -0.00323
Li3 0.00016 0.00001 0.00371
Li4 0.00066 -0.00044 0.00428
Fe1 0.01693 0.04032 -0.17799
Fe2 0.00163 0.00312 -0.00110
Br1 -0.04121 -0.00422 0.01495
Br2 0.00264 -0.00431 0.00453
Br3 -0.00039 -0.00135 -0.00076
Br4 0.00048 -0.00204 0.00021
Br5 0.00294 -0.05862 0.10776
Br6 -0.00044 0.00053 0.00531
Br7 0.00031 -0.00064 -0.00445
Br8 -0.00051 -0.00048 -0.00179
Br9 0.00083 0.00123 -0.00251
Br10 -0.00111 -0.00015 -0.00240
Br11 -0.00006 0.00033 -0.00276
Br12 -0.00041 -0.00005 -0.00223
Br13 -0.00035 -0.00084 -0.00328
Br14 0.02089 0.02621 0.04134
Sn1 -0.00013 -0.00058 0.01162

Fe1 moved by 0.00248 0.00291 -0.01450
Li1 0.00264 -0.00144 -0.00839
Li2 0.00025 -0.00053 0.00293
Li3 0.00004 0.00009 -0.00359
Li4 -0.00084 0.00033 -0.00434
Fe1 -0.01849 -0.03480 0.17106
Fe2 -0.00106 -0.00256 0.00113
Br1 0.04145 0.00450 -0.01529
Br2 -0.00235 0.00313 -0.00476
Br3 0.00120 0.00106 0.00136
Br4 -0.00044 0.00246 0.00005
Br5 -0.00284 0.05503 -0.10187
Br6 0.00077 -0.00112 -0.00422
Br7 -0.00105 0.00105 0.00476
Br8 -0.00043 -0.00019 0.00206
Br9 0.00010 -0.00056 0.00221
Br10 0.00016 0.00005 0.00248
Br11 0.00098 -0.00023 0.00263
Br12 -0.00015 -0.00076 0.00116
Br13 0.00107 0.00040 0.00288
Br14 -0.02116 -0.02651 -0.04073
Sn1 0.00014 0.00060 -0.01152

Br1 moved by 0.01500 0.00001 0.00000
Li1 -0.00064 0.00115 0.00203
Li2 -0.00301 -0.00368 -0.00141
Li3 -0.00003 0.00006 0.00084
Li4 -0.00255 0.00183 0.00179
Fe1 0.08453 0.01016 -0.02453
Fe2 0.00112 0.00033 -0.00062
Br1 -0.11351 -0.01228 0.02718
Br2 0.01258 -0.00631 -0.00022
Br3 -0.00015 -0.00030 0.00005
Br4 0.00035 0.00028 0.00125
Br5 0.00297 0.00335 -0.00871
Br6 0.00047 -0.00089 0.00250
Br7 -0.00027 0.00001 -0.00089
Br8 -0.00021 -0.00024 -0.00007
Br9 0.00038 0.00047 -0.00033
Br10 0.00194 0.00302 -0.00485
Br11 0.00056 0.00017 -0.00066
Br12 -0.00011 -0.00012 -0.00089
Br13 0.00110 -0.00065 -0.00087
Br14 0.01422 0.00464 0.00525
Sn1 0.00027 -0.00100 0.00318

Br1 moved by -0.01500 -0.00001 0.00000
Li1 0.00091 -0.00011 -0.00174
Li2 0.00288 0.00275 0.00109
Li3 0.00024 0.00004 -0.00076
Li4 0.00247 -0.00196 -0.00197
Fe1 -0.09129 -0.01161 0.02657
Fe2 -0.00058 0.00020 0.00070
Br1 0.11870 0.01343 -0.02981
Br2 -0.01265 0.00602 0.00002
Br3 0.00098 0.00003 0.00056
Br4 -0.00033 0.00019 -0.00099
Br5 -0.00332 -0.00277 0.00779
Br6 -0.00014 0.00023 -0.00149
Br7 -0.00048 0.00041 0.00127
Br8 -0.00074 -0.00044 0.00036
Br9 0.00056 0.00020 0.00010
Br10 -0.00288 -0.00307 0.00487
Br11 0.00037 -0.00008 0.00057
Br12 -0.00046 -0.00071 -0.00017
Br13 -0.00039 0.00021 0.00058
Br14 -0.01366 -0.00400 -0.00432
Sn1 -0.00019 0.00103 -0.00324

Br1 moved by -0.00250 0.01479 0.00001
Li1 0.00004 0.00065 0.00020
Li2 0.00196 0.00681 -0.00068
Li3 0.00012 0.00004 -0.00010
Li4 -0.00042 0.00086 0.00198
Fe1 -0.00634 0.00522 0.00259
Fe2 0.00013 0.00097 -0.00095
Br1 0.00584 -0.02838 -0.00381
Br2 -0.00407 0.00100 0.00104
Br3 0.00034 -0.00021 0.00040
Br4 0.00016 0.00024 0.00039
Br5 0.00168 0.00038 -0.00280
Br6 -0.00063 0.00492 0.00109
Br7 -0.00042 0.00020 0.00024
Br8 -0.00048 -0.00024 0.00021
Br9 0.00048 0.00038 0.00004
Br10 0.00018 0.00027 -0.00123
Br11 0.00058 -0.00007 0.00011
Br12 -0.00016 -0.00039 -0.00033
Br13 -0.00119 0.00543 0.00026
Br14 0.00164 0.00161 0.00154
Sn1 0.00056 0.00034 -0.00021

Br1 moved by 0.00250 -0.01479 -0.00001
Li1 0.00021 0.00041 0.00012
Li2 -0.00196 -0.00740 0.00027
Li3 0.00008 0.00007 0.00020
Li4 0.00023 -0.00093 -0.00213
Fe1 0.00637 -0.00575 -0.00279
Fe2 0.00043 -0.00041 0.00100
Br1 -0.00755 0.02809 0.00348
Br2 0.00398 -0.00144 -0.00129
Br3 0.00047 -0.00006 0.00021
Br4 -0.00012 0.00021 -0.00014
Br5 -0.00200 0.00027 0.00172
Br6 0.00101 -0.00557 0.00012
Br7 -0.00031 0.00022 0.00013
Br8 -0.00047 -0.00043 0.00008
Br9 0.00047 0.00028 -0.00031
Br10 -0.00110 -0.00036 0.00134
Br11 0.00034 0.00016 -0.00023
Br12 -0.00041 -0.00043 -0.00073
Br13 0.00193 -0.00584 -0.00079
Br14 -0.00102 -0.00076 -0.00048
Sn1 -0.00059 -0.00033 0.00023

Br1 moved by -0.00248 -0.00291 0.01450
Li1 0.00038 0.00011 -0.00166
Li2 0.00072 -0.00129 0.00160
Li3 0.00032 -0.00012 -0.00127
Li4 0.00022 0.00124 0.00442
Fe1 -0.03606 -0.00496 0.01597
Fe2 0.00022 -0.00037 -0.00077
Br1 0.04917 0.00945 -0.03890
Br2 -0.00468 0.00341 -0.00109
Br3 0.00030 -0.00004 0.00069
Br4 0.00078 0.00080 0.00299
Br5 -0.00612 -0.00327 0.00759
Br6 0.00072 -0.00139 0.00203
Br7 -0.00057 0.00037 0.00139
Br8 -0.00077 -0.00023 0.00051
Br9 0.00125 -0.00013 0.00533
Br10 -0.00363 -0.00274 0.00428
Br11 0.00056 -0.00019 0.00081
Br12 -0.00001 -0.00022 0.00032
Br13 0.00024 -0.00142 0.00246
Br14 -0.00364 -0.00068 -0.00288
Sn1 0.00062 0.00164 -0.00382

Br1 moved by 0.00248 0.00291 -0.01450
Li1 -0.00012 0.00094 0.00198
Li2 -0.00092 0.00027 -0.00191
Li3 -0.00012 0.00023 0.00138
Li4 -0.00022 -0.00154 -0.00492
Fe1 0.03454 0.00435 -0.01621
Fe2 0.00033 0.00092 0.00088
Br1 -0.04928 -0.00892 0.03886
Br2 0.00466 -0.00388 0.00082
Br3 0.00054 -0.00023 -0.00010
Br4 -0.00071 -0.00033 -0.00263
Br5 0.00563 0.00380 -0.00847
Br6 -0.00036 0.00071 -0.00099
Br7 -0.00016 0.00005 -0.00103
Br8 -0.00017 -0.00046 -0.00022
Br9 -0.00036 0.00082 -0.00578
Br10 0.00280 0.00271 -0.00429
Br11 0.00037 0.00029 -0.00092
Br12 -0.00058 -0.00061 -0.00139
Br13 0.00047 0.00104 -0.00283
Br14 0.00428 0.00151 0.00396
Sn1 -0.00061 -0.00166 0.00383

Br2 moved by 0.01500 0.00001 0.00000
Li1 0.00049 0.00020 -0.00045
Li2 0.00394 -0.00071 0.00288
Li3 0.00010 0.00001 -0.00002
Li4 -0.00018 -0.00030 0.00079
Fe1 0.02543 -0.04430 -0.00181
Fe2 0.00019 0.00047 0.00053
Br1 0.01221 -0.00190 -0.00339
Br2 -0.04920 0.05209 -0.00133
Br3 0.00074 0.00006 0.00116
Br4 0.00113 0.00059 -0.00124
Br5 -0.00029 -0.00317 0.00320
Br6 0.00537 -0.00046 -0.00007
Br7 -0.00025 0.00032 0.00082
Br8 -0.00043 -0.00053 -0.00007
Br9 0.00065 0.00060 -0.00021
Br10 0.00144 -0.00040 0.00232
Br11 0.00039 0.00006 -0.00007
Br12 -0.00050 -0.00062 -0.00052
Br13 0.00159 -0.00007 -0.00162
Br14 -0.00156 -0.00260 -0.00056
Sn1 -0.00126 0.00063 -0.00034

Br2 moved by -0.01500 -0.00001 0.00000
Li1 -0.00023 0.00085 0.00077
Li2 -0.00465 -0.00020 -0.00350
Li3 0.00009 0.00010 0.00013
Li4 -0.00001 0.00019 -0.00089
Fe1 -0.02599 0.04250 0.00162
Fe2 0.00038 0.00007 -0.00047
Br1 -0.01301 0.00201 0.00273
Br2 0.04964 -0.05148 0.00151
Br3 0.00007 -0.00034 -0.00057
Br4 -0.00113 -0.00014 0.00153
Br5 -0.00006 0.00382 -0.00426
Br6 -0.00504 -0.00006 0.00119
Br7 -0.00049 0.00010 -0.00046
Br8 -0.00052 -0.00015 0.00036
Br9 0.00030 0.00009 -0.00008
Br10 -0.00237 0.00031 -0.00223
Br11 0.00054 0.00003 -0.00004
Br12 -0.00008 -0.00021 -0.00054
Br13 -0.00085 -0.00033 0.00122
Br14 0.00213 0.00349 0.00162
Sn1 0.00128 -0.00064 0.00034

Br2 moved by -0.00250 0.01479 0.00001
Li1 -0.00057 0.00137 0.00128
Li2 0.00254 -0.00158 0.00167
Li3 0.00015 -0.00005 -0.00009
Li4 -0.00039 -0.00005 -0.00172
Fe1 -0.04999 0.10420 0.00824
Fe2 0.00036 0.00123 -0.00215
Br1 -0.00851 0.00068 0.00290
Br2 0.05741 -0.12989 -0.00971
Br3 0.00039 -0.00015 0.00074
Br4 0.00020 -0.00042 -0.00004
Br5 -0.00204 0.00938 -0.00797
Br6 -0.00158 0.00107 0.00359
Br7 -0.00042 0.00008 -0.00037
Br8 -0.00006 0.00018 0.00023
Br9 0.00030 -0.00009 0.00006
Br10 -0.00152 0.00016 -0.00060
Br11 0.00046 -0.00002 -0.00013
Br12 0.00021 0.00009 -0.00032
Br13 0.00100 -0.00032 -0.00109
Br14 0.00155 0.01378 0.00477
Sn1 0.00050 0.00037 0.00071

Br2 moved by 0.00250 -0.01479 -0.00001
Li1 0.00084 -0.00033 -0.00098
Li2 -0.00289 0.00060 -0.00203
Li3 0.00005 0.00016 0.00020
Li4 0.00020 -0.00006 0.00163
Fe1 0.05348 -0.11199 -0.00896
Fe2 0.00019 -0.00064 0.00220
Br1 0.00785 -0.00035 -0.00355
Br2 -0.06143 0.13655 0.01015
Br3 0.00042 -0.00013 -0.00016
Br4 -0.00014 0.00087 0.00028
Br5 0.00173 -0.00876 0.00712
Br6 0.00184 -0.00170 -0.00249
Br7 -0.00032 0.00034 0.00074
Br8 -0.00089 -0.00086 0.00005
Br9 0.00064 0.00077 -0.00035
Br10 0.00064 -0.00026 0.00074
Br11 0.00046 0.00012 0.00002
Br12 -0.00079 -0.00092 -0.00075
Br13 -0.00028 -0.00012 0.00073
Br14 -0.00107 -0.01293 -0.00388
Sn1 -0.00053 -0.00036 -0.00072

Br2 moved by -0.00248 -0.00291 0.01450
Li1 0.00009 0.00054 -0.00052
Li2 0.00288 -0.00072 0.00192
Li3 0.00008 -0.00004 -0.00047
Li4 -0.00013 -0.00013 0.00028
Fe1 0.00021 -0.00172 0.00472
Fe2 -0.00017 -0.00063 0.00024
Br1 -0.00142 0.00155 -0.00107
Br2 -0.00305 0.00533 -0.01846
Br3 0.00146 0.00028 0.00319
Br4 -0.00161 -0.00011 0.00207
Br5 0.00179 -0.00415 0.00186
Br6 -0.00031 0.00028 0.00036
Br7 -0.00025 0.00039 0.00113
Br8 -0.00064 -0.00080 0.00050
Br9 0.00075 0.00053 -0.00009
Br10 0.00200 -0.00056 0.00322
Br11 0.00057 0.00001 0.00023
Br12 -0.00007 -0.00025 -0.00029
Br13 -0.00124 -0.00103 0.00196
Br14 0.00032 0.00094 0.00065
Sn1 -0.00128 0.00029 -0.00143

Br2 moved by 0.00248 0.00291 -0.01450
Li1 0.00016 0.00051 0.00084
Li2 -0.00316 -0.00032 -0.00218
Li3 0.00011 0.00014 0.00057
Li4 -0.00007 0.00002 -0.00040
Fe1 -0.00112 0.00192 -0.00470
Fe2 0.00071 0.00117 -0.00017
Br1 0.00059 -0.00126 0.00048
Br2 0.00342 -0.00657 0.01804
Br3 -0.00059 -0.00054 -0.00247
Br4 0.00158 0.00054 -0.00173
Br5 -0.00210 0.00473 -0.00290
Br6 0.00063 -0.00091 0.00069
Br7 -0.00049 0.00002 -0.00078
Br8 -0.00030 0.00013 -0.00021
Br9 0.00019 0.00014 -0.00020
Br10 -0.00300 0.00047 -0.00321
Br11 0.00035 0.00009 -0.00034
Br12 -0.00050 -0.00057 -0.00077
Br13 0.00205 0.00065 -0.00240
Br14 0.00023 -0.00007 0.00041
Sn1 0.00130 -0.00029 0.00142

Br5 moved by 0.01500 0.00001 0.00000
Li1 0.00175 -0.00202 -0.00337
Li2 -0.00021 -0.00093 -0.00024
Li3 0.00009 0.00006 0.00020
Li4 -0.00029 0.00017 0.00037
Fe1 0.00368 -0.00306 0.00345
Fe2 0.00131 0.00068 -0.00033
Br1 0.00275 0.00255 -0.00540
Br2 -0.00012 -0.00216 0.00148
Br3 0.00072 -0.00092 0.00075
Br4 0.00523 -0.00055 0.00040
Br5 -0.02112 0.00471 0.00103
Br6 0.00558 0.00074 0.00099
Br7 -0.00029 0.00027 0.00045
Br8 -0.00046 -0.00032 0.00004
Br9 0.00044 0.00035 -0.00037
Br10 -0.00040 0.00007 -0.00023
Br11 0.00046 0.00004 -0.00027
Br12 0.00039 0.00045 -0.00178
Br13 0.00033 -0.00016 -0.00036
Br14 0.00008 0.00018 0.00248
Sn1 0.00009 -0.00013 0.00070

Br5 moved by -0.01500 -0.00001 0.00000
Li1 -0.00145 0.00309 0.00375
Li2 -0.00005 -0.00012 -0.00008
Li3 0.00011 0.00005 -0.00010
Li4 0.00009 -0.00028 -0.00048
Fe1 -0.00415 0.00212 -0.00277
Fe2 -0.00076 -0.00017 0.00039
Br1 -0.00354 -0.00224 0.00472
Br2 0.00011 0.00170 -0.00173
Br3 0.00011 0.00063 -0.00015
Br4 -0.00518 0.00115 -0.00007
Br5 0.02062 -0.00365 -0.00287
Br6 -0.00527 -0.00152 -0.00002
Br7 -0.00045 0.00015 -0.00007
Br8 -0.00049 -0.00036 0.00025
Br9 0.00050 0.00033 0.00008
Br10 -0.00052 -0.00016 0.00035
Br11 0.00047 0.00005 0.00016
Br12 -0.00098 -0.00129 0.00075
Br13 0.00040 -0.00025 0.00000
Br14 0.00052 0.00065 -0.00140
Sn1 -0.00009 0.00013 -0.00072

Br5 moved by -0.00250 0.01479 0.00001
Li1 -0.00357 0.00486 0.00703
Li2 0.00064 -0.00095 -0.00048
Li3 0.00030 -0.00007 0.00035
Li4 -0.00003 0.00002 0.00065
Fe1 -0.00249 0.03228 -0.05301
Fe2 -0.00059 -0.00074 0.00061
Br1 0.00207 0.00029 -0.00241
Br2 -0.00347 0.00860 -0.00388
Br3 -0.00017 0.00513 0.00016
Br4 -0.00106 0.00172 0.00094
Br5 0.00745 -0.05248 0.05112
Br6 0.00039 0.00180 0.00129
Br7 -0.00017 -0.00007 -0.00096
Br8 -0.00051 -0.00039 -0.00021
Br9 0.00047 0.00045 -0.00054
Br10 -0.00076 0.00003 -0.00071
Br11 0.00042 0.00002 -0.00035
Br12 0.00083 0.00058 -0.00169
Br13 0.00029 -0.00037 -0.00069
Br14 -0.00002 -0.00095 0.00077
Sn1 -0.00003 0.00023 0.00201

Br5 moved by 0.00250 -0.01479 -0.00001
Li1 0.00375 -0.00384 -0.00652
Li2 -0.00089 -0.00010 0.00016
Li3 -0.00011 0.00018 -0.00024
Li4 -0.00016 -0.00013 -0.00075
Fe1 0.00202 -0.03280 0.05144
Fe2 0.00116 0.00133 -0.00057
Br1 -0.00290 -0.00004 0.00184
Br2 0.00339 -0.00902 0.00348
Br3 0.00104 -0.00544 0.00057
Br4 0.00107 -0.00128 -0.00067
Br5 -0.00780 0.05313 -0.05091
Br6 -0.00003 -0.00246 -0.00024
Br7 -0.00057 0.00049 0.00131
Br8 -0.00043 -0.00029 0.00050
Br9 0.00047 0.00023 0.00025
Br10 -0.00017 -0.00013 0.00082
Br11 0.00050 0.00007 0.00024
Br12 -0.00143 -0.00141 0.00063
Br13 0.00045 -0.00006 0.00032
Br14 0.00060 0.00176 0.00033
Sn1 0.00004 -0.00023 -0.00200

Br5 moved by -0.00248 -0.00291 0.01450
Li1 -0.00079 0.00247 0.00118
Li2 -0.00187 0.00049 0.00048
Li3 -0.00011 0.00031 -0.00204
Li4 -0.00098 -0.00020 -0.00297
Fe1 0.00098 -0.05020 0.10209
Fe2 -0.00049 -0.00142 0.00431
Br1 -0.00942 -0.00389 0.00701
Br2 0.00426 -0.00832 0.00194
Br3 0.00243 -0.00026 0.00225
Br4 -0.00142 0.00297 0.00021
Br5 0.00464 0.05815 -0.12953
Br6 -0.00046 -0.00009 -0.00403
Br7 -0.00071 0.00124 0.00598
Br8 -0.00020 -0.00013 0.00187
Br9 0.00045 -0.00012 0.00144
Br10 0.00036 -0.00042 0.00283
Br11 0.00074 0.00009 0.00187
Br12 -0.00301 -0.00338 0.00238
Br13 0.00075 0.00023 0.00183
Br14 0.00504 0.00306 0.00927
Sn1 -0.00019 -0.00058 -0.00838

Br5 moved by 0.00248 0.00291 -0.01450
Li1 0.00084 -0.00116 -0.00039
Li2 0.00162 -0.00155 -0.00083
Li3 0.00031 -0.00020 0.00216
Li4 0.00079 0.00009 0.00288
Fe1 -0.00191 0.05371 -0.10900
Fe2 0.00104 0.00198 -0.00416
Br1 0.00876 0.00425 -0.00774
Br2 -0.00435 0.00796 -0.00215
Br3 -0.00156 -0.00010 -0.00165
Br4 0.00144 -0.00253 0.00002
Br5 -0.00438 -0.06183 0.13487
Br6 0.00081 -0.00048 0.00506
Br7 -0.00002 -0.00081 -0.00553
Br8 -0.00075 -0.00055 -0.00159
Br9 0.00049 0.00080 -0.00174
Br10 -0.00128 0.00032 -0.00272
Br11 0.00018 0.00001 -0.00198
Br12 0.00232 0.00246 -0.00337
Br13 -0.00002 -0.00066 -0.00220
Br14 -0.00454 -0.00229 -0.00835
Sn1 0.00021 0.00056 0.00840

Br7 moved by 0.01500 0.00001 0.00000
Li1 0.00638 -0.00147 0.00157
Li2 0.00036 -0.00081 -0.00055
Li3 0.00448 0.00559 -0.00184
Li4 0.00089 0.00017 0.00001
Fe1 -0.00059 -0.00033 0.00061
Fe2 -0.00068 -0.00090 -0.00110
Br1 -0.00030 0.00010 -0.00051
Br2 0.00010 -0.00026 0.00001
Br3 0.00115 -0.00160 0.00003
Br4 0.00125 0.00110 -0.00121
Br5 -0.00009 0.00053 -0.00081
Br6 0.00013 -0.00040 0.00089
Br7 -0.05327 0.01037 0.03172
Br8 -0.00172 0.00003 0.00125
Br9 0.00320 0.00341 -0.00697
Br10 -0.00043 -0.00011 0.00572
Br11 0.01152 -0.00701 -0.00312
Br12 0.00558 0.00171 0.00161
Br13 0.00004 -0.00052 -0.00106
Br14 0.00034 0.00037 0.00026
Sn1 0.02164 -0.00998 -0.02652

Br7 moved by -0.01500 -0.00001 0.00000
Li1 -0.00644 0.00270 -0.00152
Li2 -0.00062 -0.00024 0.00024
Li3 -0.00426 -0.00561 0.00195
Li4 -0.00109 -0.00028 -0.00011
Fe1 0.00004 -0.00022 -0.00065
Fe2 0.00124 0.00143 0.00116
Br1 -0.00052 0.00018 -0.00011
Br2 -0.00014 -0.00020 -0.00028
Br3 -0.00035 0.00130 0.00060
Br4 -0.00119 -0.00061 0.00143
Br5 -0.00025 0.00010 -0.00022
Br6 0.00020 -0.00023 0.00014
Br7 0.05305 -0.01035 -0.03189
Br8 0.00077 -0.00074 -0.00100
Br9 -0.00228 -0.00280 0.00678
Br10 -0.00052 0.00002 -0.00563
Br11 -0.01080 0.00733 0.00312
Br12 -0.00618 -0.00265 -0.00274
Br13 0.00070 0.00009 0.00069
Br14 0.00023 0.00046 0.00079
Sn1 -0.02160 0.01033 0.02723

Br7 moved by -0.00250 0.01479 0.00001
Li1 -0.00289 0.00287 0.00001
Li2 -0.00014 -0.00053 -0.00063
Li3 0.00213 0.00269 -0.00039
Li4 0.00066 -0.00028 -0.00102
Fe1 -0.00038 -0.00007 -0.00097
Fe2 -0.00044 0.00038 -0.00059
Br1 -0.00063 0.00010 -0.00015
Br2 0.00007 -0.00033 0.00003
Br3 -0.00015 0.00567 0.00008
Br4 -0.00006 0.00000 -0.00049
Br5 -0.00012 0.00001 0.00054
Br6 0.00022 -0.00045 0.00089
Br7 0.01912 -0.04449 -0.02364
Br8 -0.00137 0.01260 0.00536
Br9 0.00372 0.00078 -0.00458
Br10 -0.00078 -0.00030 -0.00037
Br11 -0.00805 0.00479 0.00248
Br12 0.00057 0.00168 0.00115
Br13 0.00012 -0.00015 0.00089
Br14 0.00065 0.00064 0.00101
Sn1 -0.01224 0.01439 0.02041

Br7 moved by 0.00250 -0.01479 -0.00001
Li1 0.00303 -0.00181 0.00023
Li2 -0.00011 -0.00052 0.00032
Li3 -0.00217 -0.00310 0.00060
Li4 -0.00084 0.00017 0.00091
Fe1 -0.00017 -0.00049 0.00093
Fe2 0.00099 0.00020 0.00064
Br1 -0.00019 0.00017 -0.00046
Br2 -0.00011 -0.00012 -0.00030
Br3 0.00096 -0.00594 0.00040
Br4 0.00008 0.00044 0.00077
Br5 -0.00021 0.00063 -0.00157
Br6 0.00012 -0.00018 0.00015
Br7 -0.01911 0.04521 0.02323
Br8 0.00043 -0.01311 -0.00487
Br9 -0.00277 -0.00006 0.00426
Br10 -0.00015 0.00021 0.00043
Br11 0.00882 -0.00468 -0.00256
Br12 -0.00110 -0.00252 -0.00222
Br13 0.00062 -0.00027 -0.00127
Br14 -0.00008 0.00019 0.00004
Sn1 0.01197 -0.01439 -0.01967

Br7 moved by -0.00248 -0.00291 0.01450
Li1 -0.00190 0.00105 0.00067
Li2 0.00049 -0.00100 -0.00250
Li3 -0.00302 -0.00616 0.00592
Li4 -0.00056 0.00101 -0.00149
Fe1 -0.00037 0.00088 -0.00435
Fe2 0.00207 0.00115 -0.00234
Br1 -0.00143 0.00003 0.00071
Br2 0.00056 -0.00064 0.00079
Br3 -0.00034 -0.00058 0.00299
Br4 -0.00155 -0.00099 0.00219
Br5 0.00005 -0.00074 0.00486
Br6 -0.00001 -0.00080 0.00225
Br7 0.03810 -0.01147 -0.08641
Br8 -0.00085 0.00054 0.00091
Br9 -0.00725 -0.00475 0.00868
Br10 0.00156 0.00081 0.01067
Br11 -0.00270 0.00255 -0.00237
Br12 -0.00065 0.00119 -0.00024
Br13 -0.00036 0.00075 0.00137
Br14 0.00098 0.00084 0.00240
Sn1 -0.02282 0.01633 0.05530

Br7 moved by 0.00248 0.00291 -0.01450
Li1 0.00207 0.00004 -0.00044
Li2 -0.00073 -0.00006 0.00219
Li3 0.00314 0.00611 -0.00584
Li4 0.00036 -0.00111 0.00140
Fe1 -0.00019 -0.00144 0.00431
Fe2 -0.00152 -0.00062 0.00236
Br1 0.00062 0.00024 -0.00133
Br2 -0.00059 0.00019 -0.00105
Br3 0.00115 0.00034 -0.00239
Br4 0.00165 0.00151 -0.00201
Br5 -0.00041 0.00138 -0.00601
Br6 0.00035 0.00017 -0.00120
Br7 -0.03706 0.01053 0.08367
Br8 -0.00007 -0.00123 -0.00066
Br9 0.00795 0.00522 -0.00873
Br10 -0.00236 -0.00088 -0.01026
Br11 0.00363 -0.00247 0.00220
Br12 0.00013 -0.00199 -0.00076
Br13 0.00111 -0.00119 -0.00178
Br14 -0.00042 -0.00002 -0.00135
Sn1 0.02121 -0.01472 -0.05231

Br8 moved by 0.01500 0.00001 0.00000
Li1 0.00088 0.00017 -0.00048
Li2 0.00081 -0.00072 -0.00039
Li3 0.00839 -0.00059 0.00322
Li4 0.00434 -0.00040 -0.00402
Fe1 -0.00106 -0.00122 -0.00039
Fe2 -0.00002 0.00039 0.00038
Br1 -0.00014 0.00018 -0.00057
Br2 0.00003 0.00020 -0.00021
Br3 0.00032 -0.00015 0.00113
Br4 0.00019 0.00009 0.00042
Br5 -0.00015 0.00028 -0.00024
Br6 0.00014 -0.00032 0.00049
Br7 -0.00160 -0.00089 -0.00064
Br8 -0.05686 -0.03089 0.00614
Br9 0.00424 -0.00182 -0.00113
Br10 -0.00094 -0.00377 0.00319
Br11 0.01270 0.00557 0.00431
Br12 0.00082 0.00040 -0.00138
Br13 0.00309 0.00353 -0.00677
Br14 0.00133 0.00108 0.00292
Sn1 0.02350 0.02890 -0.00598

Br8 moved by -0.01500 -0.00001 0.00000
Li1 -0.00064 0.00088 0.00079
Li2 -0.00106 -0.00033 0.00009
Li3 -0.00863 0.00087 -0.00347
Li4 -0.00454 0.00035 0.00407
Fe1 0.00051 0.00066 0.00034
Fe2 0.00059 0.00017 -0.00031
Br1 -0.00067 0.00010 -0.00005
Br2 -0.00006 -0.00066 -0.00005
Br3 0.00049 -0.00012 -0.00050
Br4 -0.00016 0.00037 -0.00016
Br5 -0.00018 0.00036 -0.00080
Br6 0.00020 -0.00031 0.00055
Br7 0.00088 0.00133 0.00104
Br8 0.05665 0.03093 -0.00581
Br9 -0.00334 0.00262 0.00088
Br10 -0.00002 0.00369 -0.00309
Br11 -0.01197 -0.00568 -0.00454
Br12 -0.00138 -0.00120 0.00028
Br13 -0.00238 -0.00399 0.00651
Br14 -0.00077 -0.00025 -0.00187
Sn1 -0.02352 -0.02978 0.00610

Br8 moved by -0.00250 0.01479 0.00001
Li1 -0.00017 0.00061 -0.00034
Li2 -0.00008 -0.00029 0.00041
Li3 -0.00006 0.00033 0.00144
Li4 -0.00063 -0.00004 -0.00193
Fe1 -0.00024 -0.00101 -0.00031
Fe2 0.00016 0.00088 0.00097
Br1 -0.00036 0.00024 -0.00011
Br2 -0.00021 0.00019 -0.00052
Br3 0.00056 -0.00007 -0.00026
Br4 0.00024 -0.00014 0.00025
Br5 -0.00015 0.00028 -0.00037
Br6 0.00018 -0.00020 0.00009
Br7 0.00018 0.01323 0.00376
Br8 -0.02051 -0.07907 0.01015
Br9 -0.00238 0.00677 0.00050
Br10 -0.00226 0.01343 -0.00402
Br11 0.00347 0.00106 0.00157
Br12 0.00019 0.00000 -0.00197
Br13 0.00297 0.00014 -0.00345
Br14 0.00074 0.00091 0.00109
Sn1 0.01835 0.04276 -0.00696

Br8 moved by 0.00250 -0.01479 -0.00001
Li1 0.00044 0.00043 0.00065
Li2 -0.00016 -0.00077 -0.00074
Li3 0.00015 -0.00016 -0.00142
Li4 0.00039 0.00000 0.00194
Fe1 -0.00031 0.00047 0.00026
Fe2 0.00040 -0.00031 -0.00092
Br1 -0.00047 0.00003 -0.00050
Br2 0.00018 -0.00065 0.00026
Br3 0.00027 -0.00021 0.00090
Br4 -0.00021 0.00059 0.00002
Br5 -0.00019 0.00036 -0.00069
Br6 0.00015 -0.00043 0.00096
Br7 -0.00098 -0.01298 -0.00364
Br8 0.02146 0.08153 -0.01052
Br9 0.00327 -0.00601 -0.00077
Br10 0.00142 -0.01366 0.00438
Br11 -0.00252 -0.00091 -0.00168
Br12 -0.00076 -0.00084 0.00090
Br13 -0.00224 -0.00050 0.00307
Br14 -0.00018 -0.00010 -0.00007
Sn1 -0.02014 -0.04588 0.00761

Br8 moved by -0.00248 -0.00291 0.01450
Li1 -0.00028 0.00029 -0.00056
Li2 -0.00061 -0.00044 -0.00112
Li3 0.00001 -0.00032 0.00148
Li4 -0.00361 0.00081 0.00673
Fe1 -0.00047 -0.00047 -0.00199
Fe2 0.00212 0.00065 -0.00219
Br1 -0.00069 0.00014 0.00004
Br2 -0.00020 -0.00035 0.00029
Br3 0.00017 -0.00001 0.00572
Br4 -0.00013 0.00052 0.00013
Br5 -0.00028 -0.00003 0.00103
Br6 -0.00005 -0.00076 0.00208
Br7 0.00084 0.00308 0.00164
Br8 0.02102 0.03294 -0.04223
Br9 -0.00068 -0.00002 -0.00114
Br10 0.00108 -0.00661 0.00179
Br11 0.00129 0.00153 -0.00211
Br12 -0.00107 -0.00138 0.00125
Br13 -0.00746 -0.00656 0.00837
Br14 0.00245 0.00173 0.00556
Sn1 -0.01346 -0.02473 0.01523

Br8 moved by 0.00248 0.00291 -0.01450
Li1 0.00054 0.00077 0.00086
Li2 0.00036 -0.00062 0.00082
Li3 0.00010 0.00047 -0.00141
Li4 0.00316 -0.00072 -0.00645
Fe1 -0.00008 -0.00006 0.00194
Fe2 -0.00159 -0.00011 0.00224
Br1 -0.00014 0.00014 -0.00065
Br2 0.00016 -0.00012 -0.00055
Br3 0.00062 -0.00026 -0.00528
Br4 0.00016 -0.00006 0.00013
Br5 -0.00006 0.00066 -0.00208
Br6 0.00039 0.00013 -0.00104
Br7 -0.00159 -0.00260 -0.00126
Br8 -0.02129 -0.03312 0.04215
Br9 0.00166 0.00070 0.00084
Br10 -0.00195 0.00639 -0.00166
Br11 -0.00030 -0.00140 0.00204
Br12 0.00055 0.00060 -0.00236
Br13 0.00795 0.00599 -0.00848
Br14 -0.00182 -0.00087 -0.00436
Sn1 0.01319 0.02410 -0.01543

Br10 moved by 0.01500 0.00001 0.00000
Li1 0.00004 0.00065 -0.00018
Li2 0.00476 -0.00263 -0.00448
Li3 0.00051 -0.00050 -0.00073
Li4 0.00585 0.00696 -0.00013
Fe1 -0.00286 0.00061 -0.00095
Fe2 0.00004 0.00010 -0.00059
Br1 0.00202 0.00119 -0.00300
Br2 0.00188 -0.00100 0.00264
Br3 0.00051 0.00000 0.00045
Br4 -0.00006 0.00021 0.00023
Br5 -0.00011 0.00003 0.00028
Br6 0.00016 -0.00036 0.00080
Br7 -0.00030 -0.00011 0.00216
Br8 -0.00091 -0.00227 0.00126
Br9 0.01271 0.00533 0.00375
Br10 -0.09181 0.01458 -0.02850
Br11 0.00255 0.00019 0.00015
Br12 -0.00017 -0.00021 -0.00008
Br13 0.01143 -0.00675 -0.00280
Br14 0.00195 -0.00108 0.00239
Sn1 0.05179 -0.01495 0.02734

Br10 moved by -0.01500 -0.00001 0.00000
Li1 0.00021 0.00041 0.00050
Li2 -0.00503 0.00166 0.00430
Li3 -0.00033 0.00060 0.00084
Li4 -0.00607 -0.00726 0.00004
Fe1 0.00226 -0.00117 0.00089
Fe2 0.00051 0.00046 0.00064
Br1 -0.00280 -0.00092 0.00241
Br2 -0.00192 0.00054 -0.00287
Br3 0.00032 -0.00028 0.00016
Br4 0.00009 0.00024 0.00004
Br5 -0.00023 0.00061 -0.00132
Br6 0.00018 -0.00028 0.00024
Br7 -0.00040 0.00052 -0.00178
Br8 0.00001 0.00160 -0.00094
Br9 -0.01195 -0.00491 -0.00417
Br10 0.09393 -0.01579 0.03058
Br11 -0.00157 -0.00009 -0.00028
Br12 -0.00041 -0.00062 -0.00097
Br13 -0.01089 0.00658 0.00259
Br14 -0.00139 0.00187 -0.00134
Sn1 -0.05451 0.01622 -0.02956

Br10 moved by -0.00250 0.01479 0.00001
Li1 0.00015 0.00056 0.00037
Li2 -0.00259 0.00174 0.00178
Li3 0.00112 -0.00011 0.00014
Li4 0.00189 0.00207 -0.00063
Fe1 -0.00130 -0.00089 -0.00033
Fe2 0.00012 0.00039 0.00039
Br1 0.00219 0.00079 -0.00196
Br2 -0.00069 0.00006 -0.00115
Br3 0.00052 -0.00026 0.00004
Br4 0.00004 0.00016 0.00007
Br5 -0.00006 0.00046 -0.00099
Br6 0.00016 -0.00034 0.00051
Br7 -0.00043 0.00000 0.00068
Br8 -0.00413 0.01298 -0.00480
Br9 0.00400 0.00142 0.00203
Br10 0.03053 -0.04237 0.01503
Br11 0.00027 0.00015 -0.00095
Br12 -0.00021 -0.00043 -0.00069
Br13 -0.00865 0.00445 0.00235
Br14 -0.00045 0.00596 0.00121
Sn1 -0.02248 0.01320 -0.01311

Br10 moved by 0.00250 -0.01479 -0.00001
Li1 0.00010 0.00050 -0.00006
Li2 0.00230 -0.00280 -0.00200
Li3 -0.00091 0.00021 -0.00003
Li4 -0.00233 -0.00264 0.00061
Fe1 0.00074 0.00035 0.00027
Fe2 0.00043 0.00016 -0.00034
Br1 -0.00301 -0.00050 0.00134
Br2 0.00064 -0.00050 0.00088
Br3 0.00030 -0.00002 0.00057
Br4 -0.00001 0.00029 0.00020
Br5 -0.00027 0.00017 -0.00005
Br6 0.00017 -0.00030 0.00054
Br7 -0.00029 0.00042 -0.00026
Br8 0.00308 -0.01352 0.00489
Br9 -0.00298 -0.00071 -0.00231
Br10 -0.03036 0.04255 -0.01463
Br11 0.00067 -0.00007 0.00085
Br12 -0.00036 -0.00040 -0.00037
Br13 0.00922 -0.00485 -0.00266
Br14 0.00108 -0.00511 -0.00004
Sn1 0.02179 -0.01326 0.01260

Br10 moved by -0.00248 -0.00291 0.01450
Li1 -0.00100 0.00087 -0.00132
Li2 -0.00162 -0.00032 0.00227
Li3 -0.00115 -0.00075 -0.00023
Li4 -0.00126 -0.00140 0.00311
Fe1 0.00139 0.00056 -0.00189
Fe2 0.00063 0.00053 -0.00252
Br1 -0.00617 -0.00229 0.00368
Br2 0.00196 -0.00042 0.00310
Br3 -0.00023 -0.00007 0.00110
Br4 0.00001 0.00017 0.00039
Br5 -0.00048 -0.00046 0.00198
Br6 -0.00004 -0.00063 0.00230
Br7 0.00506 0.00083 0.01105
Br8 0.00335 -0.00609 0.00239
Br9 0.00164 0.00145 -0.00221
Br10 -0.01610 0.01487 -0.04576
Br11 0.00034 -0.00084 0.00096
Br12 0.00015 0.00004 0.00024
Br13 -0.00309 0.00214 -0.00257
Br14 0.00154 -0.00021 0.00240
Sn1 0.01507 -0.00798 0.02153

Br10 moved by 0.00248 0.00291 -0.01450
Li1 0.00127 0.00018 0.00162
Li2 0.00120 -0.00057 -0.00219
Li3 0.00135 0.00086 0.00031
Li4 0.00105 0.00120 -0.00320
Fe1 -0.00192 -0.00111 0.00184
Fe2 -0.00008 0.00002 0.00257
Br1 0.00522 0.00250 -0.00418
Br2 -0.00195 -0.00003 -0.00327
Br3 0.00105 -0.00020 -0.00049
Br4 0.00002 0.00029 -0.00013
Br5 0.00014 0.00109 -0.00302
Br6 0.00037 0.00000 -0.00125
Br7 -0.00592 -0.00044 -0.01100
Br8 -0.00433 0.00556 -0.00213
Br9 -0.00065 -0.00074 0.00197
Br10 0.01615 -0.01528 0.04580
Br11 0.00066 0.00096 -0.00110
Br12 -0.00072 -0.00087 -0.00129
Br13 0.00386 -0.00259 0.00217
Br14 -0.00095 0.00098 -0.00133
Sn1 -0.01583 0.00821 -0.02170

Br12 moved by 0.01500 0.00001 0.00000
Li1 0.00039 -0.00149 0.00174
Li2 0.00023 -0.00086 -0.00157
Li3 0.00108 -0.00082 0.00166
Li4 -0.00043 0.00012 -0.00077
Fe1 0.00003 -0.00101 -0.00026
Fe2 0.02104 0.02245 0.02947
Br1 -0.00024 0.00029 0.00006
Br2 -0.00023 0.00024 0.00015
Br3 0.01435 0.00349 -0.00072
Br4 -0.00181 0.00126 0.00008
Br5 0.00053 0.00159 -0.00293
Br6 -0.00005 -0.00066 0.00538
Br7 0.00554 0.00212 0.00120
Br8 0.00062 0.00032 -0.00036
Br9 0.00153 0.00098 0.00238
Br10 -0.00034 0.00005 0.00054
Br11 0.00213 -0.00045 0.00142
Br12 -0.04400 -0.02684 -0.03719
Br13 0.00042 0.00017 0.00063
Br14 0.00029 0.00034 0.00096
Sn1 -0.00107 -0.00129 -0.00187

Br12 moved by -0.01500 -0.00001 0.00000
Li1 -0.00012 0.00258 -0.00142
Li2 -0.00048 -0.00020 0.00125
Li3 -0.00063 0.00082 -0.00137
Li4 0.00023 -0.00023 0.00067
Fe1 -0.00058 0.00048 0.00019
Fe2 -0.02055 -0.02262 -0.03022
Br1 -0.00059 -0.00002 -0.00066
Br2 0.00019 -0.00070 -0.00041
Br3 -0.01353 -0.00392 0.00121
Br4 0.00188 -0.00079 0.00021
Br5 -0.00085 -0.00094 0.00185
Br6 0.00040 0.00004 -0.00431
Br7 -0.00622 -0.00157 -0.00075
Br8 -0.00158 -0.00102 0.00067
Br9 -0.00058 -0.00029 -0.00265
Br10 -0.00058 -0.00014 -0.00044
Br11 -0.00122 0.00054 -0.00153
Br12 0.04314 0.02682 0.03671
Br13 0.00032 -0.00059 -0.00099
Br14 0.00029 0.00048 0.00011
Sn1 0.00105 0.00127 0.00187

Br12 moved by -0.00250 0.01479 0.00001
Li1 0.00045 -0.00144 0.00056
Li2 0.00009 -0.00077 -0.00104
Li3 -0.00395 0.00285 -0.00088
Li4 -0.00026 0.00014 -0.00050
Fe1 -0.00005 -0.00112 0.00022
Fe2 0.02136 0.03367 0.03312
Br1 -0.00015 0.00018 -0.00010
Br2 -0.00018 0.00016 0.00005
Br3 0.00237 0.00116 0.00046
Br4 -0.00272 0.01291 0.00264
Br5 0.00058 0.00124 -0.00273
Br6 -0.00002 -0.00164 0.00214
Br7 0.00080 0.00238 0.00252
Br8 0.00013 0.00010 -0.00053
Br9 0.00095 0.00084 0.00099
Br10 -0.00029 -0.00004 0.00047
Br11 -0.00125 0.00545 -0.00004
Br12 -0.01916 -0.05509 -0.03649
Br13 0.00032 -0.00005 0.00016
Br14 0.00022 0.00030 0.00076
Sn1 0.00077 -0.00122 -0.00179

Br12 moved by 0.00250 -0.01479 -0.00001
Li1 -0.00010 0.00265 -0.00030
Li2 -0.00034 -0.00029 0.00072
Li3 0.00425 -0.00271 0.00106
Li4 0.00006 -0.00025 0.00040
Fe1 -0.00050 0.00058 -0.00028
Fe2 -0.02164 -0.03349 -0.03426
Br1 -0.00068 0.00010 -0.00051
Br2 0.00015 -0.00062 -0.00031
Br3 -0.00151 -0.00141 0.00015
Br4 0.00268 -0.01244 -0.00254
Br5 -0.00091 -0.00061 0.00168
Br6 0.00038 0.00103 -0.00106
Br7 -0.00154 -0.00194 -0.00212
Br8 -0.00108 -0.00077 0.00082
Br9 -0.00001 -0.00018 -0.00129
Br10 -0.00064 -0.00005 -0.00036
Br11 0.00222 -0.00530 0.00005
Br12 0.01920 0.05436 0.03661
Br13 0.00042 -0.00037 -0.00052
Br14 0.00036 0.00053 0.00031
Sn1 -0.00077 0.00120 0.00178

Br12 moved by -0.00248 -0.00291 0.01450
Li1 -0.00078 -0.00349 0.00385
Li2 0.00013 -0.00081 -0.00189
Li3 -0.00109 0.00023 0.00041
Li4 -0.00044 -0.00003 -0.00130
Fe1 -0.00059 -0.00031 -0.00186
Fe2 0.02162 0.02770 0.04129
Br1 -0.00085 0.00023 0.00041
Br2 0.00007 -0.00019 0.00007
Br3 0.00190 0.00066 -0.00179
Br4 -0.00014 0.00162 0.00039
Br5 -0.00164 -0.00144 0.00275
Br6 0.00209 0.00053 0.00840
Br7 0.00033 0.00142 0.00053
Br8 -0.00164 -0.00213 0.00176
Br9 0.00252 0.00108 0.00475
Br10 -0.00009 -0.00015 0.00070
Br11 0.00229 0.00000 0.00202
Br12 -0.02320 -0.02576 -0.06063
Br13 0.00011 0.00012 0.00152
Br14 0.00071 0.00074 0.00133
Sn1 -0.00130 -0.00002 -0.00272

Br12 moved by 0.00248 0.00291 -0.01450
Li1 0.00107 0.00465 -0.00349
Li2 -0.00039 -0.00024 0.00156
Li3 0.00131 -0.00012 -0.00028
Li4 0.00024 -0.00008 0.00119
Fe1 0.00005 -0.00022 0.00176
Fe2 -0.02191 -0.02817 -0.04167
Br1 0.00002 0.00004 -0.00101
Br2 -0.00010 -0.00027 -0.00033
Br3 -0.00106 -0.00091 0.00243
Br4 0.00018 -0.00112 -0.00012
Br5 0.00137 0.00211 -0.00386
Br6 -0.00182 -0.00118 -0.00752
Br7 -0.00108 -0.00100 -0.00020
Br8 0.00064 0.00139 -0.00142
Br9 -0.00151 -0.00038 -0.00489
Br10 -0.00084 0.00005 -0.00059
Br11 -0.00133 0.00008 -0.00211
Br12 0.02338 0.02579 0.05995
Br13 0.00062 -0.00054 -0.00186
Br14 -0.00013 0.00009 -0.00026
Sn1 0.00128 0.00003 0.00272

Sn1 moved by 0.01500 0.00001 0.00000
Li1 -0.00651 0.00373 0.00491
Li2 -0.00679 0.00269 0.00464
Li3 -0.01013 -0.00787 0.00279
Li4 -0.01035 -0.00803 0.00269
Fe1 0.00274 -0.00008 0.00040
Fe2 0.00329 0.00048 0.00044
Br1 -0.00017 0.00076 0.00049
Br2 -0.00129 0.00008 -0.00162
Br3 0.00063 0.00048 0.00111
Br4 -0.00125 0.00054 -0.00135
Br5 -0.00007 0.00030 -0.00071
Br6 0.00026 -0.00034 0.00033
Br7 0.02123 -0.00850 -0.02083
Br8 0.02304 0.02347 -0.00497
Br9 0.02399 0.02354 -0.00514
Br10 0.05406 -0.01411 0.02347
Br11 0.05224 -0.01285 0.02130
Br12 -0.00134 0.00019 -0.00192
Br13 0.02201 -0.00870 -0.02069
Br14 -0.00078 0.00101 -0.00088
Sn1 -0.16480 0.00322 -0.00445

Sn1 moved by -0.00250 0.01479 0.00001
Li1 0.00430 -0.00225 -0.00138
Li2 0.00405 -0.00331 -0.00170
Li3 -0.00594 0.01356 0.00115
Li4 -0.00610 0.01346 0.00118
Fe1 0.00050 0.00020 -0.00037
Fe2 0.00106 0.00075 -0.00033
Br1 -0.00145 0.00020 0.00109
Br2 0.00082 0.00019 0.00061
Br3 -0.00063 -0.00008 0.00173
Br4 0.00085 0.00065 0.00088
Br5 -0.00031 0.00053 -0.00106
Br6 0.00002 -0.00010 -0.00001
Br7 -0.01390 0.01435 0.02004
Br8 0.02541 0.04657 -0.00940
Br9 0.02460 0.04402 -0.00909
Br10 -0.02440 0.01287 -0.01222
Br11 -0.02401 0.01290 -0.01271
Br12 -0.00136 -0.00193 -0.00081
Br13 -0.01338 0.01392 0.02022
Br14 -0.00080 -0.00111 0.00022
Sn1 0.03067 -0.16536 0.00195

Sn1 moved by -0.00248 -0.00291 0.01450
Li1 0.00427 0.00008 0.00924
Li2 0.00407 -0.00097 0.00899
Li3 0.00599 0.00077 -0.00444
Li4 0.00582 0.00068 -0.00458
Fe1 -0.00259 -0.00260 0.01082
Fe2 -0.00200 -0.00206 0.01088
Br1 0.00286 0.00032 -0.00398
Br2 -0.00026 0.00027 -0.00133
Br3 0.00366 0.00003 -0.00335
Br4 -0.00023 0.00073 -0.00107
Br5 0.00053 0.00236 -0.00822
Br6 0.00086 0.00173 -0.00720
Br7 -0.02722 0.01362 0.05125
Br8 -0.01579 -0.02179 0.01576
Br9 -0.01503 -0.02159 0.01528
Br10 0.02158 -0.00798 0.02285
Br11 0.02186 -0.00768 0.02263
Br12 -0.00166 -0.00228 -0.00364
Br13 -0.02804 0.01474 0.05390
Br14 -0.00110 -0.00147 -0.00258
Sn1 0.02241 0.03308 -0.18120
```

### The modes' shifts

Each relaxed mode's eigenvector was applied to the two cells' dynamical matrices, which gives its frequency in each to first order and keeps the modes paired. The bulk modulus from the two cells is 0.4152/0.02400 = 17.3 GPa. For the highest mode the slope is (306.65 − 304.55)/0.4152 = 5.06 cm⁻¹ per GPa, and its Grüneisen parameter, the modulus times the slope over the frequency, is 17.3 × 5.06/305.6 = 0.29. An error bar is half the difference between the slopes from squeezing and from stretching, so it holds both the noise and the curvature.

| cm⁻¹ | Symmetry | Squeezed | Stretched | Slope (cm⁻¹ per GPa) | Grüneisen parameter | Kinetic energy and motion |
| --- | --- | --- | --- | --- | --- | --- |
| 35.37 | Ag | 36.28 | 34.52 | 4.25 ± 0.02 | 2.08 | Br 89% |
| 38.00 | Au | 38.97 | 37.07 | 4.56 ± 0.07 | 2.07 | Br 78% |
| 41.81 | Au | 42.57 | 41.09 | 3.56 ± 0.04 | 1.47 | Br 81% |
| 42.72 | Ag | 43.84 | 41.64 | 5.30 ± 0.07 | 2.15 | Br 83%, Fe 16%; shifts FeBr₄ groups |
| 51.02 | Ag | 52.37 | 49.74 | 6.35 ± 0.03 | 2.15 | Br 95%; turns FeBr₄ groups |
| 52.93 | Au | 54.56 | 51.38 | 7.65 ± 0.04 | 2.50 | Br 91%; turns FeBr₄ groups |
| 55.39 | Au | 56.58 | 54.26 | 5.59 ± 0.01 | 1.75 | Br 97%; turns FeBr₄ groups |
| 56.30 | Ag | 57.61 | 55.03 | 6.22 ± 0.10 | 1.91 | Br 85%; shifts FeBr₄ groups |
| 60.05 | Ag | 61.71 | 58.44 | 7.86 ± 0.13 | 2.26 | Br 94% |
| 61.69 | Au | 63.02 | 60.41 | 6.27 ± 0.07 | 1.76 | Br 89%; turns FeBr₄ groups |
| 62.48 | Ag | 63.85 | 61.18 | 6.44 ± 0.07 | 1.78 | Br 97%; turns FeBr₄ groups |
| 65.39 | Ag | 66.92 | 63.93 | 7.19 ± 0.09 | 1.90 | Br 86% |
| 65.56 | Au | 66.98 | 64.19 | 6.72 ± 0.09 | 1.77 | Br 87% |
| 68.13 | Ag | 69.55 | 66.77 | 6.70 ± 0.10 | 1.70 | Br 98% |
| 69.17 | Ag | 70.48 | 67.91 | 6.19 ± 0.08 | 1.55 | Br 95% |
| 74.12 | Ag | 75.51 | 72.79 | 6.53 ± 0.05 | 1.52 | Br 98%; bends FeBr₄ groups |
| 77.07 | Au | 78.26 | 75.95 | 5.55 ± 0.02 | 1.25 | Br 87%; bends FeBr₄ groups |
| 77.87 | Au | 79.17 | 76.64 | 6.11 ± 0.04 | 1.36 | Br 95% |
| 78.76 | Au | 79.90 | 77.66 | 5.40 ± 0.06 | 1.19 | Br 96% |
| 80.84 | Ag | 82.01 | 79.72 | 5.52 ± 0.05 | 1.18 | Br 93%; bends FeBr₄ groups |
| 83.93 | Au | 84.84 | 83.07 | 4.26 ± 0.05 | 0.88 | Br 93% |
| 85.02 | Ag | 86.06 | 84.03 | 4.89 ± 0.02 | 1.00 | Br 91%; bends FeBr₄ groups |
| 88.25 | Au | 88.83 | 87.70 | 2.72 ± 0.01 | 0.53 | Br 82%; bends FeBr₄ groups |
| 92.25 | Au | 92.84 | 91.71 | 2.72 ± 0.03 | 0.51 | Br 83%; bends FeBr₄ groups |
| 92.30 | Ag | 93.24 | 91.43 | 4.35 ± 0.06 | 0.82 | Br 87%; bends FeBr₄ groups |
| 93.14 | Au | 94.41 | 91.93 | 5.95 ± 0.04 | 1.11 | Br 89%; bends FeBr₄ groups |
| 95.78 | Ag | 96.73 | 94.89 | 4.42 ± 0.01 | 0.80 | Br 88%; bends FeBr₄ groups |
| 98.83 | Au | 99.62 | 98.06 | 3.76 ± 0.06 | 0.66 | Br 78% |
| 99.93 | Au | 101.11 | 98.80 | 5.57 ± 0.07 | 0.96 | Br 95% |
| 106.80 | Ag | 107.63 | 106.01 | 3.91 ± 0.06 | 0.63 | Br 97% |
| 111.25 | Ag | 112.25 | 110.29 | 4.73 ± 0.03 | 0.74 | Br 97% |
| 111.41 | Au | 111.82 | 111.03 | 1.89 ± 0.01 | 0.29 | Br 68%, Sn 30% |
| 116.33 | Au | 116.97 | 115.72 | 3.00 ± 0.03 | 0.45 | Br 76%, Sn 22% |
| 117.22 | Ag | 118.38 | 116.12 | 5.44 ± 0.07 | 0.80 | Br 99% |
| 143.43 | Ag | 144.93 | 141.96 | 7.17 ± 0.18 | 0.86 | Br 93%; stretches Sn–Br |
| 144.98 | Ag | 146.48 | 143.51 | 7.16 ± 0.13 | 0.85 | Br 95%; stretches Sn–Br |
| 175.52 | Ag | 181.90 | 169.25 | 30.46 ± 0.71 | 3.00 | Li 89% |
| 175.83 | Au | 181.49 | 170.29 | 26.98 ± 0.60 | 2.65 | Li 74%, Br 20% |
| 180.17 | Ag | 181.07 | 179.30 | 4.25 ± 0.10 | 0.41 | Br 100%; stretches Sn–Br |
| 182.45 | Au | 185.85 | 179.09 | 16.27 ± 0.40 | 1.54 | Br 41%, Li 37%, Sn 20%; stretches Sn–Br |
| 191.24 | Au | 193.91 | 188.61 | 12.76 ± 0.34 | 1.15 | Br 50%, Li 27%, Sn 21%; stretches Sn–Br |
| 193.90 | Ag | 199.08 | 188.78 | 24.81 ± 0.66 | 2.21 | Li 78%, Br 18% |
| 196.88 | Au | 198.74 | 195.03 | 8.92 ± 0.26 | 0.78 | Br 67%, Li 19% |
| 198.34 | Ag | 199.71 | 196.97 | 6.61 ± 0.22 | 0.58 | Br 88%; stretches Fe–Br symmetrically |
| 199.01 | Au | 201.09 | 196.93 | 10.03 ± 0.31 | 0.87 | Br 56%, Li 25%, Sn 18%; stretches Sn–Br |
| 208.06 | Au | 212.94 | 203.22 | 23.39 ± 0.65 | 1.94 | Li 85% |
| 213.86 | Ag | 218.81 | 208.91 | 23.85 ± 0.77 | 1.93 | Li 90% |
| 222.50 | Au | 226.80 | 218.23 | 20.63 ± 0.64 | 1.60 | Li 78%, Br 16% |
| 226.73 | Ag | 231.23 | 222.23 | 21.66 ± 0.70 | 1.65 | Li 81% |
| 239.66 | Au | 242.49 | 236.87 | 13.54 ± 0.36 | 0.98 | Li 44%, Br 23%, Sn 20% |
| 243.91 | Au | 246.98 | 240.85 | 14.76 ± 0.45 | 1.05 | Li 59%, Sn 22%, Br 17% |
| 256.03 | Ag | 259.70 | 252.35 | 17.70 ± 0.58 | 1.20 | Li 86% |
| 266.25 | Ag | 269.88 | 262.66 | 17.37 ± 0.48 | 1.13 | Li 82% |
| 274.37 | Ag | 275.74 | 273.01 | 6.58 ± 0.18 | 0.42 | Fe 53%, Br 26%, Li 21%; stretches Fe–Br out of phase |
| 277.74 | Au | 280.45 | 275.04 | 13.03 ± 0.41 | 0.81 | Li 68% |
| 282.70 | Au | 284.37 | 281.05 | 7.99 ± 0.21 | 0.49 | Fe 44%, Li 32%, Br 21%; stretches Fe–Br out of phase |
| 294.52 | Au | 295.85 | 293.19 | 6.41 ± 0.23 | 0.38 | Fe 57%, Br 28%; stretches Fe–Br out of phase |
| 299.59 | Ag | 301.08 | 298.09 | 7.21 ± 0.27 | 0.42 | Fe 59%, Br 27%; stretches Fe–Br out of phase |
| 302.89 | Ag | 304.13 | 301.64 | 5.99 ± 0.21 | 0.34 | Fe 60%, Br 27%; stretches Fe–Br out of phase |
| 305.60 | Au | 306.65 | 304.55 | 5.06 ± 0.19 | 0.29 | Fe 65%, Br 32%; stretches Fe–Br out of phase |

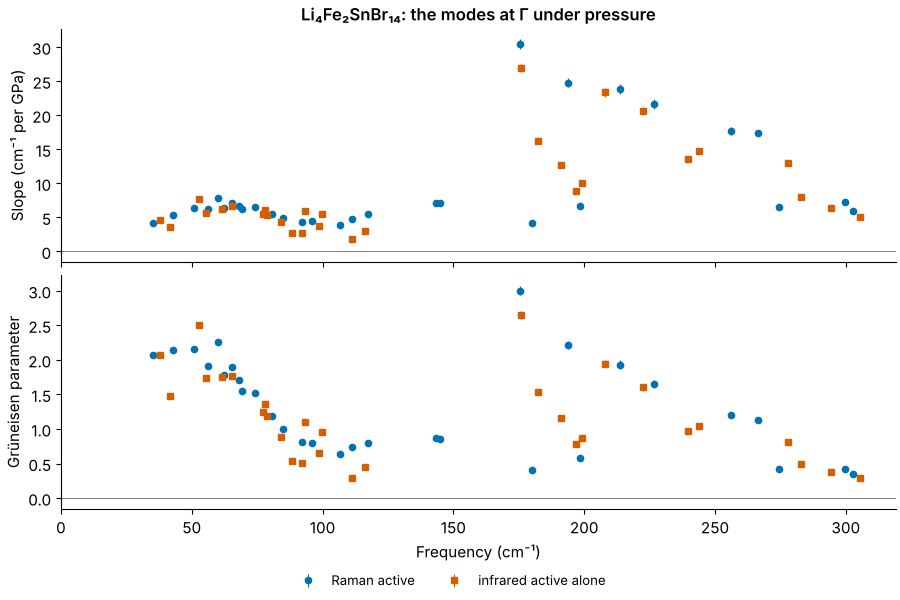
The slope with pressure (top) and the Grüneisen parameter (bottom) of each mode at Γ of polymorph S90 of Li4Fe2SnBr14. An error bar is half the difference between the slopes from squeezing and from stretching.

The error bars are numerical, and rounded up. They leave out the functional's own error, which is usually the larger, and all effects of temperature.


```
Our DFT code, r²SCAN+rVV10+U with spin, the forces in the squeezed cell: 21 atoms (P-1 at rest), 4×4×2 k-points, 500 eV, 109 s (median of 42 runs) on 16 CPU threads (Intel(R) Xeon(R) Processor @ 2.30GHz)
Our DFT code, r²SCAN+rVV10+U with spin, the forces in the squeezed cell: 21 atoms (P-1 at rest), 4×4×2 k-points, 500 eV, 118 s (median of 22 runs) on 16 CPU threads (Intel(R) Xeon(R) Processor)
Our DFT code, r²SCAN+rVV10+U with spin, the forces in the stretched cell: 21 atoms (P-1 at rest), 4×4×2 k-points, 500 eV, 101 s (median of 42 runs) on 16 CPU threads (Intel(R) Xeon(R) Processor @ 2.30GHz)
Our DFT code, r²SCAN+rVV10+U with spin, the forces in the stretched cell: 21 atoms (P-1 at rest), 4×4×2 k-points, 500 eV, 111 s (median of 22 runs) on 16 CPU threads (Intel(R) Xeon(R) Processor)
```

## Photoelasticity: polymorph S90 of Li4Fe2SnBr14

The modes are from r²SCAN+rVV10 with a Hubbard U of 4.03 eV on Fe, and the response to a field from HSE06, in our DFT code. The log of the vibrations tells of the spins and the U.

A strain changes the refractive indices. The photoelastic tensor p is the slope of the inverse of ε∞ against the strain.

The relaxed cell was strained in each of the six ways, in both senses, with the atoms held at their fractional places. The stress in GPa, positive in tension, and the forces in eV/Å are from r²SCAN+rVV10 with a Hubbard U of 4.03 eV on Fe on a mesh of 4×4×2 k-points. ε∞ is from HSE06 on a mesh of 3×3×1. Shears are engineering strains, and tensors are listed as xx, yy, zz, yz, xz and xy. Our DFT code returned:

```
strain xx +1%
stress 0.6373 0.2342 0.2020 0.0157 -0.0279 0.0082
ε∞ 3.561413 3.677697 3.646021 0.007215 0.062130 -0.040495
Li1 -0.00509 0.01026 0.00074
Li2 0.00509 -0.01026 -0.00074
Li3 0.00297 -0.00689 -0.00377
Li4 -0.00297 0.00689 0.00377
Fe1 0.08853 0.03587 -0.05920
Fe2 -0.08853 -0.03587 0.05920
Br1 -0.14458 -0.01393 0.03071
Br2 0.02228 -0.04610 -0.00993
Br3 0.14458 0.01393 -0.03071
Br4 -0.02228 0.04610 0.00993
Br5 -0.00090 0.00166 -0.00832
Br6 0.00090 -0.00166 0.00832
Br7 -0.05381 0.00999 0.02964
Br8 -0.06015 -0.03201 0.00837
Br9 0.06015 0.03201 -0.00837
Br10 -0.11852 0.01774 -0.03191
Br11 0.11852 -0.01774 0.03191
Br12 -0.01808 -0.02499 -0.02975
Br13 0.05381 -0.00999 -0.02964
Br14 0.01808 0.02499 0.02975
Sn1 0.00000 0.00000 0.00000

strain xx -1%
stress -0.6886 -0.2505 -0.2146 -0.0162 0.0267 -0.0075
ε∞ 3.596532 3.710073 3.681296 0.008089 0.052292 -0.034950
Li1 0.00575 -0.00982 -0.00020
Li2 -0.00575 0.00982 0.00020
Li3 -0.00313 0.00711 0.00344
Li4 0.00313 -0.00711 -0.00344
Fe1 -0.10351 -0.03886 0.06467
Fe2 0.10352 0.03886 -0.06467
Br1 0.15984 0.01621 -0.03591
Br2 -0.02128 0.04689 0.01074
Br3 -0.15984 -0.01621 0.03591
Br4 0.02128 -0.04689 -0.01074
Br5 0.00109 -0.00167 0.00795
Br6 -0.00109 0.00167 -0.00795
Br7 0.05533 -0.01082 -0.03004
Br8 0.06201 0.03274 -0.00742
Br9 -0.06201 -0.03274 0.00742
Br10 0.12532 -0.01997 0.03610
Br11 -0.12532 0.01997 -0.03610
Br12 0.01701 0.02566 0.02975
Br13 -0.05533 0.01082 0.03004
Br14 -0.01701 -0.02566 -0.02975
Sn1 0.00000 0.00000 0.00000

strain yy +1%
stress 0.2341 0.6609 0.2402 0.0151 0.0198 -0.0569
ε∞ 3.563753 3.681921 3.646625 0.006117 0.055867 -0.031927
Li1 -0.00153 0.00748 -0.00311
Li2 0.00153 -0.00748 0.00311
Li3 0.00060 0.00275 0.01153
Li4 -0.00060 -0.00275 -0.01153
Fe1 -0.07985 0.07464 0.00341
Fe2 0.07985 -0.07464 -0.00341
Br1 -0.01383 0.00960 0.00314
Br2 0.06576 -0.15718 -0.01689
Br3 0.01383 -0.00960 -0.00314
Br4 -0.06576 0.15718 0.01689
Br5 -0.00609 0.03697 -0.04200
Br6 0.00609 -0.03697 0.04200
Br7 -0.02274 0.01912 0.02407
Br8 -0.04443 -0.10845 0.01555
Br9 0.04443 0.10845 -0.01555
Br10 -0.03276 0.01520 -0.01006
Br11 0.03276 -0.01520 0.01006
Br12 -0.02392 -0.04614 -0.05049
Br13 0.02274 -0.01912 -0.02407
Br14 0.02392 0.04614 0.05049
Sn1 0.00000 0.00000 0.00000

strain yy -1%
stress -0.2507 -0.7167 -0.2542 -0.0153 -0.0218 0.0580
ε∞ 3.593601 3.705732 3.680853 0.009061 0.058874 -0.043772
Li1 0.00130 -0.00768 0.00348
Li2 -0.00130 0.00768 -0.00348
Li3 -0.00063 -0.00284 -0.01209
Li4 0.00063 0.00284 0.01209
Fe1 0.08817 -0.08653 -0.00378
Fe2 -0.08817 0.08653 0.00378
Br1 0.01313 -0.01108 -0.00318
Br2 -0.07325 0.16985 0.01830
Br3 -0.01313 0.01108 0.00318
Br4 0.07325 -0.16984 -0.01830
Br5 0.00609 -0.03733 0.04235
Br6 -0.00609 0.03733 -0.04235
Br7 0.02346 -0.01791 -0.02519
Br8 0.04904 0.11896 -0.01731
Br9 -0.04904 -0.11896 0.01731
Br10 0.03409 -0.01410 0.01041
Br11 -0.03409 0.01410 -0.01041
Br12 0.02425 0.04581 0.05235
Br13 -0.02346 0.01791 0.02519
Br14 -0.02425 -0.04581 -0.05235
Sn1 0.00000 0.00000 0.00000

strain zz +1%
stress 0.2003 0.2388 0.6886 -0.0387 0.0195 0.0222
ε∞ 3.563327 3.676154 3.656540 0.008401 0.053777 -0.041571
Li1 0.00851 -0.01053 -0.00148
Li2 -0.00851 0.01053 0.00148
Li3 0.00133 0.00328 -0.00249
Li4 -0.00133 -0.00328 0.00249
Fe1 -0.01564 -0.10667 0.07965
Fe2 0.01564 0.10667 -0.07965
Br1 -0.01909 -0.00836 -0.00297
Br2 -0.00063 -0.01154 -0.00421
Br3 0.01909 0.00836 0.00297
Br4 0.00063 0.01154 0.00421
Br5 -0.00821 0.08440 -0.14542
Br6 0.00821 -0.08440 0.14542
Br7 -0.04064 0.02141 0.10650
Br8 -0.01825 -0.02093 0.01881
Br9 0.01825 0.02093 -0.01881
Br10 -0.03879 0.00861 -0.03239
Br11 0.03879 -0.00861 0.03239
Br12 -0.03068 -0.04602 -0.06671
Br13 0.04064 -0.02141 -0.10650
Br14 0.03068 0.04602 0.06671
Sn1 0.00000 0.00000 0.00000

strain zz -1%
stress -0.2163 -0.2556 -0.7415 0.0390 -0.0214 -0.0226
ε∞ 3.594215 3.711380 3.671043 0.006714 0.061040 -0.033745
Li1 -0.00892 0.01146 0.00155
Li2 0.00891 -0.01146 -0.00155
Li3 -0.00149 -0.00318 0.00231
Li4 0.00149 0.00318 -0.00231
Fe1 0.01751 0.11637 -0.08854
Fe2 -0.01751 -0.11637 0.08854
Br1 0.01879 0.00884 0.00400
Br2 0.00067 0.01188 0.00436
Br3 -0.01879 -0.00884 -0.00400
Br4 -0.00067 -0.01188 -0.00436
Br5 0.00911 -0.09262 0.15551
Br6 -0.00911 0.09262 -0.15551
Br7 0.04427 -0.02463 -0.11501
Br8 0.01926 0.02084 -0.01968
Br9 -0.01926 -0.02084 0.01968
Br10 0.04075 -0.00919 0.03267
Br11 -0.04075 0.00919 -0.03267
Br12 0.03246 0.04887 0.06890
Br13 -0.04427 0.02463 0.11501
Br14 -0.03246 -0.04887 -0.06890
Sn1 0.00000 0.00000 0.00000

strain yz +2%
stress 0.0250 0.0134 -0.0934 0.4642 0.0554 0.0306
ε∞ 3.576395 3.690998 3.666543 0.008679 0.052323 -0.040898
Li1 0.00008 -0.00526 0.00466
Li2 -0.00008 0.00526 -0.00466
Li3 -0.00632 0.01571 -0.01026
Li4 0.00631 -0.01571 0.01026
Fe1 -0.06550 0.02202 -0.21392
Fe2 0.06550 -0.02202 0.21392
Br1 0.00256 -0.00277 -0.01208
Br2 0.00810 -0.02388 -0.01276
Br3 -0.00256 0.00277 0.01208
Br4 -0.00810 0.02388 0.01276
Br5 -0.00359 -0.08221 0.15269
Br6 0.00359 0.08221 -0.15269
Br7 -0.01692 0.05370 0.04573
Br8 0.01092 0.03174 -0.04554
Br9 -0.01092 -0.03174 0.04554
Br10 0.01826 -0.02353 0.01728
Br11 -0.01826 0.02353 -0.01728
Br12 -0.04756 -0.08059 -0.08596
Br13 0.01692 -0.05370 -0.04573
Br14 0.04756 0.08059 0.08596
Sn1 0.00000 0.00000 0.00000

strain yz -2%
stress -0.0388 -0.0476 0.0621 -0.4654 -0.0571 -0.0296
ε∞ 3.581321 3.698360 3.660782 0.006079 0.062249 -0.034991
Li1 -0.00044 0.00611 -0.00429
Li2 0.00044 -0.00611 0.00429
Li3 0.00628 -0.01576 0.01007
Li4 -0.00628 0.01576 -0.01007
Fe1 0.07059 -0.00937 0.20887
Fe2 -0.07059 0.00937 -0.20887
Br1 -0.00273 0.00281 0.01225
Br2 -0.00800 0.02386 0.01244
Br3 0.00273 -0.00281 -0.01225
Br4 0.00800 -0.02386 -0.01243
Br5 0.00432 0.07526 -0.14018
Br6 -0.00432 -0.07526 0.14018
Br7 0.01968 -0.05602 -0.05026
Br8 -0.01058 -0.02985 0.04507
Br9 0.01058 0.02985 -0.04508
Br10 -0.01662 0.02226 -0.01736
Br11 0.01662 -0.02226 0.01736
Br12 0.05353 0.08734 0.09412
Br13 -0.01968 0.05602 0.05026
Br14 -0.05353 -0.08734 -0.09412
Sn1 0.00000 0.00000 0.00000

strain xz +2%
stress -0.0700 0.0338 0.0247 0.0567 0.4214 0.0221
ε∞ 3.586460 3.694491 3.657033 0.003636 0.065635 -0.040302
Li1 -0.02159 -0.00490 0.01603
Li2 0.02159 0.00490 -0.01603
Li3 -0.00838 -0.01175 0.01228
Li4 0.00838 0.01175 -0.01228
Fe1 -0.13524 -0.06874 -0.05488
Fe2 0.13524 0.06874 0.05488
Br1 0.07788 0.00364 -0.02485
Br2 -0.01369 0.00242 -0.00044
Br3 -0.07788 -0.00365 0.02485
Br4 0.01369 -0.00242 0.00044
Br5 -0.00789 -0.00975 -0.00331
Br6 0.00789 0.00975 0.00331
Br7 0.07079 -0.01556 -0.08519
Br8 0.01169 0.00705 -0.04526
Br9 -0.01169 -0.00705 0.04526
Br10 -0.07210 0.00990 -0.07573
Br11 0.07210 -0.00990 0.07573
Br12 -0.04887 -0.05840 -0.07488
Br13 -0.07079 0.01556 0.08519
Br14 0.04887 0.05840 0.07488
Sn1 0.00000 0.00000 0.00000

strain xz -2%
stress 0.0390 -0.0494 -0.0567 -0.0558 -0.4225 -0.0215
ε∞ 3.571630 3.693270 3.670906 0.010942 0.048199 -0.034727
Li1 0.02210 0.00584 -0.01613
Li2 -0.02210 -0.00584 0.01613
Li3 0.00831 0.01205 -0.01274
Li4 -0.00831 -0.01205 0.01274
Fe1 0.13323 0.07171 0.06129
Fe2 -0.13323 -0.07171 -0.06129
Br1 -0.07368 -0.00265 0.02543
Br2 0.01534 -0.00259 0.00114
Br3 0.07368 0.00265 -0.02543
Br4 -0.01534 0.00259 -0.00114
Br5 0.00780 0.00946 0.00090
Br6 -0.00780 -0.00946 -0.00090
Br7 -0.06640 0.01352 0.07833
Br8 -0.00859 -0.00728 0.04344
Br9 0.00859 0.00728 -0.04344
Br10 0.08237 -0.01356 0.07997
Br11 -0.08237 0.01356 -0.07997
Br12 0.04953 0.06347 0.07934
Br13 0.06640 -0.01352 -0.07833
Br14 -0.04953 -0.06347 -0.07934
Sn1 0.00000 0.00000 0.00000

strain xy +2%
stress -0.0006 -0.1313 0.0386 0.0305 0.0214 0.4623
ε∞ 3.576212 3.699437 3.658280 0.006107 0.055633 -0.030923
Li1 0.01099 0.00421 0.00881
Li2 -0.01099 -0.00421 -0.00881
Li3 -0.00043 0.00475 0.00535
Li4 0.00043 -0.00475 -0.00535
Fe1 0.07261 -0.18643 -0.09254
Fe2 -0.07261 0.18643 0.09254
Br1 -0.03496 -0.00971 0.01138
Br2 -0.07779 0.15729 0.01575
Br3 0.03496 0.00971 -0.01138
Br4 0.07779 -0.15729 -0.01575
Br5 0.00664 -0.01373 0.00050
Br6 -0.00664 0.01373 -0.00050
Br7 0.02827 -0.04593 -0.02176
Br8 -0.06866 -0.09042 0.00945
Br9 0.06866 0.09042 -0.00945
Br10 0.04509 -0.06389 0.01709
Br11 -0.04509 0.06389 -0.01709
Br12 -0.04784 -0.04377 -0.06555
Br13 -0.02827 0.04593 0.02176
Br14 0.04784 0.04377 0.06555
Sn1 0.00000 0.00000 0.00000

strain xy -2%
stress -0.0319 0.0984 -0.0511 -0.0294 -0.0227 -0.4630
ε∞ 3.583115 3.688263 3.669374 0.009028 0.058768 -0.044610
Li1 -0.01098 -0.00375 -0.00830
Li2 0.01098 0.00375 0.00830
Li3 0.00047 -0.00447 -0.00610
Li4 -0.00047 0.00447 0.00610
Fe1 -0.06643 0.17641 0.09573
Fe2 0.06643 -0.17641 -0.09573
Br1 0.03475 0.00776 -0.01117
Br2 0.07340 -0.14410 -0.01447
Br3 -0.03475 -0.00776 0.01117
Br4 -0.07340 0.14410 0.01447
Br5 -0.00651 0.01415 -0.00131
Br6 0.00651 -0.01415 0.00131
Br7 -0.02500 0.04715 0.02015
Br8 0.07501 0.09805 -0.01141
Br9 -0.07501 -0.09805 0.01141
Br10 -0.03876 0.06445 -0.01613
Br11 0.03876 -0.06445 0.01613
Br12 0.04832 0.04558 0.06930
Br13 0.02500 -0.04715 -0.02015
Br14 -0.04832 -0.04558 -0.06930
Sn1 0.00000 0.00000 0.00000
```

For the strain xx, ε∞ xx has the slope (3.561413 − 3.596532)/0.02 = -1.7559. The slope of the inverse is −ε∞⁻¹ (slope) ε∞⁻¹. Here and for the indices, ε∞ is the unstrained one of the permittivity's run, from a mesh of 3×3×2, whose xx, yy, zz, yz, xz and xy are 3.5888, 3.7064, 3.7536, -0.0167, 0.0491, -0.0348. With the light's pairs xx, yy, zz, yz, xz and xy as rows and the strains as columns, and averaged over the symmetry, p with the atoms held is:

```
 0.138   0.115   0.120   0.009  -0.028   0.013
 0.118   0.086   0.129   0.014  -0.002  -0.021
 0.126   0.121   0.051  -0.011   0.026   0.020
 0.004   0.012  -0.005  -0.005   0.013   0.006
-0.040   0.008   0.025   0.018  -0.032   0.005
 0.023  -0.043   0.032   0.011   0.010  -0.026
```

The strain's forces shift the atoms by the inverse of the force constants times those forces, and the Raman tensors turn the shifts into a further change of ε∞, 4π/V times their product. That adds:

```
 0.168   0.125   0.113   0.001  -0.004   0.003
 0.122   0.180   0.113   0.010   0.011  -0.009
 0.092   0.098   0.151  -0.010  -0.006  -0.003
 0.008  -0.006  -0.008   0.021   0.008  -0.002
-0.007  -0.005  -0.008   0.002   0.032   0.003
-0.005  -0.002  -0.005   0.002   0.004   0.037
```

So the whole tensor is:

```
 0.306   0.240   0.233   0.010  -0.031   0.016
 0.241   0.266   0.242   0.023   0.010  -0.029
 0.219   0.219   0.201  -0.021   0.019   0.016
 0.012   0.006  -0.013   0.016   0.020   0.004
-0.047   0.003   0.017   0.021   0.000   0.009
 0.019  -0.044   0.027   0.014   0.014   0.012
```

Its largest entry is p₁₁ = 0.306. The tests of the frequencies move the ions' part by up to 0.0002. The Raman tensors weren't tested. The k-mesh wasn't tested, so there is no error bar. The cutoff and the size of the strains weren't tested.

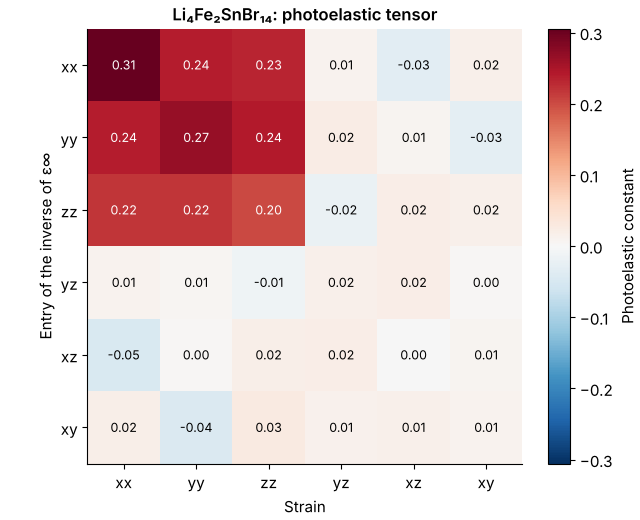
The photoelastic constants of polymorph S90 of Li4Fe2SnBr14, with the atoms free: the change of each entry of the inverse of ε∞ for each strain.

The same stresses and forces give the elastic constants in GPa, with the atoms free:

```
27.4   9.9  10.5   0.3  -0.9   0.3
 9.9  33.5  11.6   0.6   1.3  -3.9
10.5  11.6  34.2  -0.8   2.9   1.7
 0.3   0.6  -0.8  12.5   1.6   1.3
-0.9   1.3   2.9   1.6  10.1   0.4
 0.3  -3.9   1.7   1.3   0.4  10.0
```

Their inverse gives the strains for a pressure of 1 GPa as -2.3671, -1.7933, -1.6162, 0.0213, 0.4875, -0.3622%. Through p, ε∞ then changes by 0.19947, 0.19544 and 0.17351 along x, y and z, and over 2n that is 0.05265, 0.05076 and 0.04478 in the index for each GPa.

Sound bends light in proportion to n⁶p²/ρv³. The density ρ is 4019 kg/m³, and the speed v of a compression along each axis, taken as √(C/ρ) with that axis's own constant, is 2611, 2885 and 2918 m/s. With the light's polarisation as rows and the sound's direction as columns, the figures in 10⁻¹⁵ s³/kg are:

```
60.36  27.55  25.09
41.27  37.46  29.80
35.37  26.33  21.48
```

That leaves out the coupling to shear waves along an axis of low symmetry.


```
Our DFT code, r²SCAN+rVV10+U with spin, the stress and forces of a strained cell: 21 atoms (P-1 at rest), 4×4×2 k-points, 500 eV, 101 s (median of 12 runs) on 16 CPU threads (Intel(R) Xeon(R) Processor @ 2.30GHz)
Our DFT code, HSE06 with spin, ε∞ of a strained cell: 21 atoms (P-1 at rest), 3×3×1 k-points, 500 eV, 20.0 min (median of 8 runs) on 16 CPU threads (Intel(R) Xeon(R) Processor @ 2.30GHz)
Our DFT code, HSE06 with spin, ε∞ of a strained cell: 21 atoms (P-1 at rest), 3×3×1 k-points, 500 eV, 21.3 min (median of 4 runs) on 16 CPU threads (Intel(R) Xeon(R) Processor)
```

## Thermal expansion and heat capacity of polymorph S90

The phonons here are calculated in the learned interatomic potential that was used for the structure search.

A harmonic crystal doesn't expand. A real one does because its frequencies change with strain, so that straining it can lower the phonons' free energy at the cost of some elastic energy. Two routes are taken. The first expands to first order about the static structure, which gives every direction. The second finds the least of the free energy over several volumes, which also gives the bulk modulus against temperature, but it keeps the static shape of the cell at each volume. Neither includes the change of frequency that the phonons' own amplitudes bring.

### Polymorph S90

The structure (P-1, 21 atoms) was taken from DFT and relaxed again in the learned potential, since phonons need a structure at rest in the forces that are used. Its volume went from 27.042 to 26.608 Å³ per atom, a change of −1.6%, and the furthest that an atom moved within the cell was 0.023 Å. The conventional cell is then a = 6.632, b = 6.681 and c = 13.222 Å, with α = 99.4°, β = 99.4° and γ = 99.6°.

The force constants come from moving each of the 21 atoms of the primitive cell by ±0.02 Å along three axes, in a supercell of 252 atoms whose shortest repeat is 20.2 Å. On a mesh of 12×12×6 wave vectors, which avoids Γ, the frequencies reach 9.84 THz and average 4.16 THz. The lowest is 0.11 THz, so none is imaginary.

The mesh's modes are spread as follows, per atom of the crystal. Each mode is divided among the elements by their shares of its kinetic energy.

| Frequency (THz) | All | Li | Fe | Br | Sn |
| --- | --- | --- | --- | --- | --- |
| 0.00 to 0.33 | 0.0028 | 0.0001 | 0.0002 | 0.0022 | 0.0002 |
| 0.33 to 0.66 | 0.0180 | 0.0004 | 0.0015 | 0.0146 | 0.0015 |
| 0.66 to 0.98 | 0.0570 | 0.0011 | 0.0041 | 0.0463 | 0.0055 |
| 0.98 to 1.31 | 0.1373 | 0.0018 | 0.0110 | 0.1138 | 0.0108 |
| 1.31 to 1.64 | 0.2736 | 0.0036 | 0.0166 | 0.2433 | 0.0101 |
| 1.64 to 1.97 | 0.3038 | 0.0047 | 0.0158 | 0.2743 | 0.0090 |
| 1.97 to 2.30 | 0.1414 | 0.0030 | 0.0048 | 0.1319 | 0.0017 |
| 2.30 to 2.62 | 0.2670 | 0.0056 | 0.0122 | 0.2470 | 0.0022 |
| 2.62 to 2.95 | 0.2437 | 0.0046 | 0.0227 | 0.2137 | 0.0027 |
| 2.95 to 3.28 | 0.0869 | 0.0026 | 0.0026 | 0.0759 | 0.0057 |
| 3.28 to 3.61 | 0.2202 | 0.0031 | 0.0029 | 0.1921 | 0.0222 |
| 3.61 to 3.94 | 0.0103 | 0.0002 | 0.0000 | 0.0082 | 0.0018 |
| 4.26 to 4.59 | 0.0952 | 0.0078 | 0.0001 | 0.0873 | 0.0001 |
| 4.92 to 5.25 | 0.0009 | 0.0007 | 0.0000 | 0.0001 | 0.0000 |
| 5.25 to 5.58 | 0.0944 | 0.0770 | 0.0013 | 0.0149 | 0.0011 |
| 5.58 to 5.90 | 0.1712 | 0.0613 | 0.0021 | 0.0953 | 0.0126 |
| 5.90 to 6.23 | 0.1812 | 0.0652 | 0.0026 | 0.0987 | 0.0147 |
| 6.23 to 6.56 | 0.0825 | 0.0598 | 0.0016 | 0.0154 | 0.0057 |
| 6.56 to 6.89 | 0.0700 | 0.0512 | 0.0027 | 0.0123 | 0.0039 |
| 6.89 to 7.21 | 0.0513 | 0.0364 | 0.0024 | 0.0082 | 0.0043 |
| 7.21 to 7.54 | 0.0381 | 0.0240 | 0.0024 | 0.0066 | 0.0052 |
| 7.54 to 7.87 | 0.0516 | 0.0306 | 0.0051 | 0.0087 | 0.0071 |
| 7.87 to 8.20 | 0.0510 | 0.0278 | 0.0097 | 0.0087 | 0.0048 |
| 8.20 to 8.53 | 0.0778 | 0.0323 | 0.0258 | 0.0150 | 0.0047 |
| 8.53 to 8.85 | 0.0634 | 0.0280 | 0.0206 | 0.0116 | 0.0032 |
| 8.85 to 9.18 | 0.0919 | 0.0218 | 0.0467 | 0.0223 | 0.0012 |
| 9.18 to 9.51 | 0.0779 | 0.0118 | 0.0448 | 0.0208 | 0.0005 |
| 9.51 to 9.84 | 0.0397 | 0.0050 | 0.0237 | 0.0107 | 0.0003 |

#### Heat capacity and entropy

With x = hν/kT, a mode adds k·x²eˣ/(eˣ − 1)² to the heat capacity, k[x/(eˣ − 1) − ln(1 − e⁻ˣ)] to the entropy, and hν/2 + kT ln(1 − e⁻ˣ) to the free energy. These are averaged over the mesh, and given per atom. The mean square frequency is 24.08 THz², which corresponds to a Debye temperature of (h/k)·√(5⟨ν²⟩/3) = 304 K.

| T (K) | Free energy (meV) | Energy (meV) | Entropy (k) | Cv (k) | Cv (J/(g K)) |
| --- | --- | --- | --- | --- | --- |
| 0 | 25.80 | 25.80 | 0.0000 | 0.0000 | 0.0000 |
| 30 | 25.51 | 26.49 | 0.3799 | 0.7580 | 0.0961 |
| 40 | 25.07 | 27.28 | 0.6423 | 1.0701 | 0.1357 |
| 50 | 24.40 | 28.32 | 0.9094 | 1.3255 | 0.1681 |
| 75 | 21.75 | 31.72 | 1.5441 | 1.8072 | 0.2292 |
| 100 | 17.79 | 36.00 | 2.1122 | 2.1371 | 0.2710 |
| 125 | 12.69 | 40.86 | 2.6148 | 2.3616 | 0.2995 |
| 150 | 6.57 | 46.12 | 3.0598 | 2.5153 | 0.3190 |
| 200 | −8.29 | 57.40 | 3.8115 | 2.6993 | 0.3423 |
| 250 | −26.08 | 69.26 | 4.4255 | 2.7979 | 0.3548 |
| 300 | −46.29 | 81.45 | 4.9412 | 2.8557 | 0.3622 |
| 350 | −68.55 | 93.84 | 5.3843 | 2.8922 | 0.3668 |
| 400 | −92.61 | 106.36 | 5.7722 | 2.9165 | 0.3699 |
| 450 | −118.23 | 118.96 | 6.1168 | 2.9335 | 0.3720 |
| 500 | −145.27 | 131.63 | 6.4265 | 2.9459 | 0.3736 |
| 600 | −203.04 | 157.09 | 6.9652 | 2.9621 | 0.3756 |
| 700 | −265.08 | 182.66 | 7.4226 | 2.9721 | 0.3769 |
| 800 | −330.79 | 208.30 | 7.8199 | 2.9785 | 0.3777 |
| 900 | −399.72 | 233.99 | 8.1710 | 2.9830 | 0.3783 |
| 1000 | −471.51 | 259.71 | 8.4855 | 2.9862 | 0.3787 |

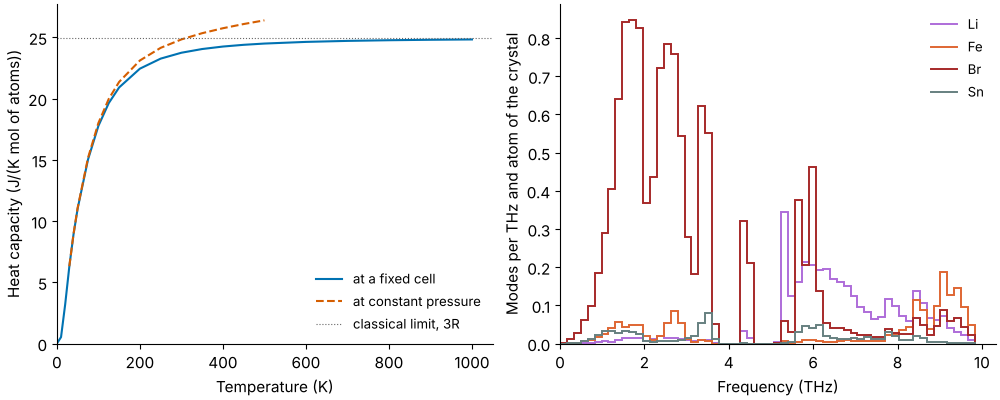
The lattice's heat capacity in S90 (left), and the density of the phonons from which it comes, divided among the elements by their shares of each mode's kinetic energy (right). The curve at constant pressure ends before the strain from warming passes 1.7% in the mean or 3% in one direction.

#### Stiffness

The cell was strained by ±0.6% in each of the six Voigt directions, with shears as engineering strains, and its atoms were relaxed each time. x, y and z are the Cartesian axes in which the conventional cell's unit vectors are a = (1.000, 0.000, 0.000), b = (−0.166, 0.986, 0.000), c = (−0.164, −0.193, 0.967). Stresses are in GPa, and positive in tension.

| Strain | xx | yy | zz | yz | xz | xy | Energy (meV/atom) | Largest shift (Å) |
| --- | --- | --- | --- | --- | --- | --- | --- | --- |
| +xx | 0.157 | 0.055 | 0.060 | 0.001 | −0.004 | 0.002 | 0.079 | 0.012 |
| −xx | −0.170 | −0.059 | −0.063 | −0.002 | 0.005 | −0.002 | 0.084 | 0.012 |
| +yy | 0.055 | 0.196 | 0.067 | 0.002 | 0.007 | −0.024 | 0.099 | 0.012 |
| −yy | −0.059 | −0.209 | −0.070 | −0.003 | −0.008 | 0.024 | 0.103 | 0.012 |
| +zz | 0.059 | 0.067 | 0.198 | −0.003 | 0.018 | 0.010 | 0.100 | 0.013 |
| −zz | −0.064 | −0.070 | −0.212 | 0.003 | −0.020 | −0.011 | 0.104 | 0.013 |
| +yz | 0.001 | 0.001 | −0.004 | 0.077 | 0.010 | 0.008 | 0.038 | 0.006 |
| −yz | −0.002 | −0.004 | 0.003 | −0.077 | −0.010 | −0.008 | 0.038 | 0.006 |
| +xz | −0.006 | 0.007 | 0.018 | 0.010 | 0.061 | 0.002 | 0.030 | 0.009 |
| −xz | 0.004 | −0.008 | −0.020 | −0.009 | −0.060 | −0.003 | 0.030 | 0.009 |
| +xy | 0.000 | −0.025 | 0.010 | 0.008 | 0.003 | 0.059 | 0.029 | 0.008 |
| −xy | −0.003 | 0.023 | −0.011 | −0.008 | −0.003 | −0.060 | 0.030 | 0.008 |

Each column of the stiffness is the difference between two such stresses over 0.012. So C₁₁ = (0.157 − (−0.170))/0.012 = 27.2 GPa. Making the matrix symmetric and giving it the relaxed structure's symmetry changes no entry by more than 0.1 GPa.

| C (GPa) | xx | yy | zz | yz | xz | xy |
| --- | --- | --- | --- | --- | --- | --- |
| xx | 27.2 | 9.5 | 10.2 | 0.2 | −0.8 | 0.3 |
| yy | 9.5 | 33.7 | 11.4 | 0.5 | 1.3 | −4.0 |
| zz | 10.2 | 11.4 | 34.2 | −0.6 | 3.2 | 1.8 |
| yz | 0.2 | 0.5 | −0.6 | 12.8 | 1.6 | 1.4 |
| xz | −0.8 | 1.3 | 3.2 | 1.6 | 10.1 | 0.4 |
| xy | 0.3 | −4.0 | 1.8 | 1.4 | 0.4 | 9.9 |

Its least eigenvalue is 8.1 GPa, so it resists every strain. Its inverse is the compliance S, and one over the sum of S's upper left nine entries is the static bulk modulus under even pressure, 17.1 GPa.

#### Grüneisen parameters

The force constants were calculated again in each of the twelve strained cells. A mode with eigenvector e and angular frequency ω then has γᵢ = −⟨e|∂D/∂εᵢ|e⟩/(2ω²) = −∂ln ω/∂εᵢ, where D is the dynamical matrix, and its volume parameter is the mean of γ along x, y and z. The optical modes at Γ are these. Modes within 0.005 THz share their mean. No separate long-range electric term is added to the phonons, so the splitting of longitudinal from transverse optical modes is missing at Γ and rough near it.

| Mode | THz | Mostly | γ xx | γ yy | γ zz | γ volume |
| --- | --- | --- | --- | --- | --- | --- |
| 4 | 1.05 | Br 89% | 2.62 | 1.56 | 2.37 | 2.19 |
| 5 | 1.13 | Br 77% | 1.94 | 1.74 | 2.53 | 2.07 |
| 6 | 1.26 | Br 82% | 0.85 | 1.73 | 1.63 | 1.41 |
| 7 | 1.27 | Br 84% | 2.06 | 2.86 | 2.21 | 2.38 |
| 8 | 1.50 | Br 95% | 2.57 | 1.71 | 2.36 | 2.21 |
| 9 | 1.56 | Br 92% | 2.33 | 1.85 | 3.91 | 2.70 |
| 10 | 1.66 | Br 96% | 1.90 | 1.41 | 2.45 | 1.92 |
| 11 | 1.66 | Br 86% | 1.90 | 1.41 | 2.45 | 1.92 |
| 12 | 1.78 | Br 94% | 1.85 | 2.31 | 3.39 | 2.51 |
| 13 | 1.84 | Br 91% | 2.29 | 1.88 | 1.45 | 1.87 |
| 14 | 1.85 | Br 97% | 1.42 | 2.16 | 2.33 | 1.97 |
| 15 | 1.96 | Br 85% | 1.37 | 1.36 | 2.85 | 1.86 |
| 16 | 1.97 | Br 87% | 2.41 | 1.42 | 2.18 | 2.00 |
| 17 | 2.04 | Br 98% | 1.74 | 2.58 | 0.89 | 1.74 |
| 18 | 2.08 | Br 96% | 1.87 | 1.13 | 1.27 | 1.42 |
| 19 | 2.24 | Br 98% | 1.64 | 1.38 | 1.18 | 1.40 |
| 20 | 2.34 | Br 86% | 1.39 | 1.14 | 1.42 | 1.32 |
| 21 | 2.36 | Br 96% | 1.01 | 2.06 | 0.96 | 1.34 |
| 22 | 2.40 | Br 96% | 1.14 | 1.07 | 1.26 | 1.16 |
| 23 | 2.46 | Br 95% | 1.62 | 1.31 | 0.96 | 1.30 |
| 24 | 2.55 | Br 93% | 0.57 | 1.35 | 0.85 | 0.92 |
| 25 | 2.59 | Br 90% | 0.58 | 1.01 | 0.83 | 0.81 |
| 26 | 2.69 | Br 81% | 0.65 | 0.58 | 0.41 | 0.55 |
| 27 | 2.80 | Br 83% | 0.37 | 0.88 | 0.11 | 0.45 |
| 28 | 2.82 | Br 86% | 0.92 | 1.14 | 0.43 | 0.83 |
| 29 | 2.84 | Br 89% | 1.10 | 1.09 | 0.95 | 1.05 |
| 30 | 2.90 | Br 88% | 0.97 | 0.69 | 0.65 | 0.77 |
| 31 | 3.03 | Br 79% | 0.44 | 1.05 | 1.08 | 0.85 |
| 32 | 3.03 | Br 93% | 0.44 | 1.05 | 1.08 | 0.85 |
| 33 | 3.27 | Br 97% | 0.46 | 0.59 | 0.83 | 0.63 |
| 34 | 3.39 | Br 97% | 0.50 | 0.48 | 1.14 | 0.71 |
| 35 | 3.41 | Br 67% | 0.23 | 0.27 | 0.43 | 0.31 |
| 36 | 3.56 | Br 75% | 0.50 | 0.17 | 0.67 | 0.44 |
| 37 | 3.57 | Br 99% | 0.61 | 1.31 | 0.44 | 0.79 |
| 38 | 4.38 | Br 91% | 0.65 | 0.90 | 1.35 | 0.97 |
| 39 | 4.44 | Br 94% | 0.78 | 1.14 | 0.71 | 0.88 |
| 40 | 5.28 | Li 87% | 2.60 | 4.33 | 1.41 | 2.78 |
| 41 | 5.33 | Li 81% | 2.42 | 4.33 | 0.87 | 2.54 |
| 42 | 5.59 | Br 42% | 1.29 | 2.29 | 1.38 | 1.65 |
| 43 | 5.69 | Br 99% | 0.33 | 0.36 | 0.40 | 0.36 |
| 44 | 5.73 | Li 79% | 2.54 | 2.18 | 2.54 | 2.42 |
| 45 | 5.83 | Br 55% | 1.62 | 0.62 | 1.70 | 1.32 |
| 46 | 5.97 | Br 58% | 0.96 | 0.36 | 1.91 | 1.08 |
| 47 | 6.00 | Br 89% | 0.70 | 0.28 | 0.66 | 0.55 |
| 48 | 6.09 | Br 49% | 0.85 | 0.93 | 1.14 | 0.97 |
| 49 | 6.26 | Li 71% | 1.68 | 1.32 | 2.02 | 1.67 |
| 50 | 6.34 | Li 88% | 1.79 | 0.99 | 3.37 | 2.05 |
| 51 | 6.66 | Li 78% | 1.24 | 1.46 | 2.28 | 1.66 |
| 52 | 6.78 | Li 78% | 1.40 | 0.44 | 3.27 | 1.70 |
| 53 | 7.30 | Li 38% | 0.70 | 0.83 | 1.10 | 0.88 |
| 54 | 7.44 | Li 46% | 0.57 | 0.24 | 1.92 | 0.91 |
| 55 | 7.76 | Li 84% | −0.10 | 3.79 | 0.02 | 1.24 |
| 56 | 8.10 | Li 80% | 1.20 | 0.59 | 1.52 | 1.10 |
| 57 | 8.34 | Fe 52% | 0.36 | 0.41 | 0.58 | 0.45 |
| 58 | 8.45 | Li 61% | −0.18 | 2.10 | 0.48 | 0.80 |
| 59 | 8.61 | Fe 40% | 0.29 | 0.55 | 0.69 | 0.51 |
| 60 | 9.01 | Fe 56% | 0.39 | 0.43 | 0.33 | 0.38 |
| 61 | 9.19 | Fe 57% | 0.53 | 0.26 | 0.54 | 0.44 |
| 62 | 9.28 | Fe 62% | 0.21 | 0.29 | 0.43 | 0.31 |
| 63 | 9.36 | Fe 66% | 0.29 | 0.30 | 0.19 | 0.26 |

Over the whole mesh, with the branches numbered by frequency at each wave vector:

| Branch | Range (THz) | Mean γ | Its standard deviation | Heat capacity at 300 K (k) | Mostly |
| --- | --- | --- | --- | --- | --- |
| 1 | 0.11 to 1.18 | 2.61 | 0.45 | 0.998 | Br 82% |
| 2 | 0.17 to 1.25 | 2.36 | 0.32 | 0.998 | Br 81% |
| 3 | 0.23 to 1.36 | 2.42 | 0.43 | 0.997 | Br 82% |
| 4 | 0.79 to 1.39 | 2.16 | 0.25 | 0.997 | Br 84% |
| 5 | 0.95 to 1.43 | 2.18 | 0.30 | 0.996 | Br 85% |
| 6 | 1.18 to 1.46 | 2.15 | 0.28 | 0.996 | Br 87% |
| 7 | 1.27 to 1.53 | 2.05 | 0.25 | 0.996 | Br 88% |
| 8 | 1.38 to 1.58 | 2.11 | 0.27 | 0.995 | Br 89% |
| 9 | 1.48 to 1.62 | 2.07 | 0.24 | 0.995 | Br 90% |
| 10 | 1.52 to 1.68 | 2.07 | 0.22 | 0.995 | Br 91% |
| 11 | 1.57 to 1.74 | 2.04 | 0.23 | 0.994 | Br 90% |
| 12 | 1.63 to 1.78 | 2.12 | 0.19 | 0.994 | Br 91% |
| 13 | 1.69 to 1.85 | 2.12 | 0.20 | 0.993 | Br 90% |
| 14 | 1.73 to 1.90 | 2.04 | 0.21 | 0.993 | Br 89% |
| 15 | 1.76 to 1.95 | 2.03 | 0.18 | 0.993 | Br 91% |
| 16 | 1.82 to 1.99 | 2.00 | 0.17 | 0.992 | Br 90% |
| 17 | 1.86 to 2.03 | 1.90 | 0.19 | 0.992 | Br 91% |
| 18 | 1.94 to 2.11 | 1.66 | 0.13 | 0.991 | Br 92% |
| 19 | 2.12 to 2.26 | 1.25 | 0.13 | 0.990 | Br 95% |
| 20 | 2.21 to 2.36 | 1.08 | 0.15 | 0.989 | Br 94% |
| 21 | 2.27 to 2.44 | 1.11 | 0.13 | 0.988 | Br 94% |
| 22 | 2.34 to 2.48 | 1.11 | 0.16 | 0.988 | Br 94% |
| 23 | 2.38 to 2.53 | 1.05 | 0.20 | 0.987 | Br 93% |
| 24 | 2.44 to 2.61 | 1.00 | 0.19 | 0.986 | Br 92% |
| 25 | 2.54 to 2.66 | 0.81 | 0.28 | 0.986 | Br 89% |
| 26 | 2.57 to 2.72 | 0.59 | 0.16 | 0.985 | Br 87% |
| 27 | 2.62 to 2.79 | 0.69 | 0.14 | 0.985 | Br 88% |
| 28 | 2.65 to 2.86 | 0.70 | 0.13 | 0.984 | Br 87% |
| 29 | 2.72 to 2.89 | 0.77 | 0.10 | 0.983 | Br 88% |
| 30 | 2.78 to 3.01 | 0.78 | 0.09 | 0.983 | Br 88% |
| 31 | 2.84 to 3.06 | 0.84 | 0.09 | 0.981 | Br 88% |
| 32 | 3.03 to 3.25 | 0.67 | 0.14 | 0.979 | Br 86% |
| 33 | 3.23 to 3.35 | 0.67 | 0.07 | 0.977 | Br 92% |
| 34 | 3.32 to 3.41 | 0.68 | 0.11 | 0.976 | Br 91% |
| 35 | 3.40 to 3.49 | 0.58 | 0.13 | 0.975 | Br 81% |
| 36 | 3.47 to 3.58 | 0.66 | 0.13 | 0.974 | Br 87% |
| 37 | 3.55 to 3.67 | 0.55 | 0.08 | 0.973 | Br 84% |
| 38 | 4.31 to 4.43 | 1.07 | 0.14 | 0.960 | Br 90% |
| 39 | 4.39 to 4.57 | 0.87 | 0.04 | 0.958 | Br 93% |
| 40 | 5.23 to 5.41 | 2.67 | 0.10 | 0.942 | Li 84% |
| 41 | 5.30 to 5.61 | 2.48 | 0.14 | 0.939 | Li 80% |
| 42 | 5.56 to 5.69 | 1.37 | 0.77 | 0.934 | Br 57% |
| 43 | 5.68 to 5.82 | 0.86 | 0.59 | 0.933 | Br 75% |
| 44 | 5.70 to 5.91 | 1.68 | 0.30 | 0.931 | Li 51% |
| 45 | 5.83 to 5.98 | 1.26 | 0.31 | 0.929 | Br 55% |
| 46 | 5.90 to 6.02 | 0.87 | 0.26 | 0.928 | Br 71% |
| 47 | 5.94 to 6.11 | 1.04 | 0.31 | 0.926 | Br 61% |
| 48 | 6.02 to 6.24 | 1.39 | 0.31 | 0.924 | Li 51% |
| 49 | 6.08 to 6.46 | 1.54 | 0.34 | 0.920 | Li 60% |
| 50 | 6.27 to 6.60 | 1.79 | 0.17 | 0.917 | Li 76% |
| 51 | 6.45 to 7.00 | 1.63 | 0.14 | 0.911 | Li 73% |
| 52 | 6.59 to 7.20 | 1.50 | 0.17 | 0.905 | Li 72% |
| 53 | 6.68 to 7.44 | 1.34 | 0.20 | 0.899 | Li 69% |
| 54 | 7.21 to 7.81 | 1.10 | 0.13 | 0.887 | Li 64% |
| 55 | 7.74 to 8.08 | 0.91 | 0.16 | 0.878 | Li 54% |
| 56 | 7.88 to 8.46 | 0.80 | 0.19 | 0.869 | Li 52% |
| 57 | 8.26 to 8.58 | 0.63 | 0.10 | 0.861 | Li 41% |
| 58 | 8.41 to 8.78 | 0.59 | 0.12 | 0.857 | Li 40% |
| 59 | 8.55 to 9.04 | 0.58 | 0.11 | 0.850 | Li 45% |
| 60 | 8.95 to 9.20 | 0.38 | 0.08 | 0.842 | Fe 54% |
| 61 | 9.06 to 9.37 | 0.39 | 0.07 | 0.838 | Fe 52% |
| 62 | 9.26 to 9.58 | 0.35 | 0.06 | 0.831 | Fe 59% |
| 63 | 9.37 to 9.84 | 0.33 | 0.03 | 0.824 | Fe 61% |

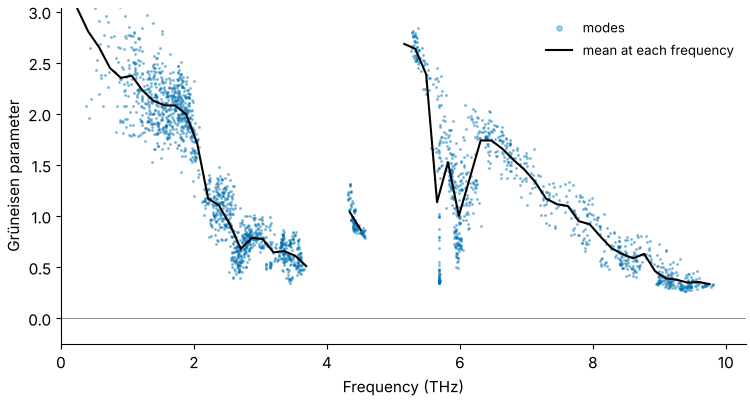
The volume Grüneisen parameters of 2,500 modes of S90 picked at random from the mesh, of which 10 lie outside the plot. A positive one softens as the crystal swells. Modes with a negative one hold 0.0% of the heat capacity at 300 K.

#### Expansion to first order

Warming at a fixed cell builds up a thermal pressure, positive in compression, whose slope with temperature is Σ c·γᵢ/V over the modes, where c is a mode's heat capacity. Letting the cell yield turns that into α = S·Σ c·γ/V. At 300 K, Cv = 2.8557 k per atom and V = 26.608 Å³ per atom, so Cv/V = 1.4818 MPa/K.

| Direction | γ, weighted by heat capacity | Thermal pressure's slope (MPa/K) | α (10⁻⁶/K) |
| --- | --- | --- | --- |
| xx | 1.248 | 1.849 | 40.91 |
| yy | 1.362 | 2.018 | 37.92 |
| zz | 1.397 | 2.070 | 35.77 |
| yz | 0.005 | 0.007 | −0.17 |
| xz | 0.035 | 0.051 | −8.29 |
| xy | 0.026 | 0.038 | 11.87 |

The first three add up to a volume coefficient of 114.6×10⁻⁶/K, and the shears are engineering strains. The tensor's principal values are 31.5, 36.5, 46.6×10⁻⁶/K. Zero-point motion alone swells the static cell by 0.97% in volume. The heat capacity at constant pressure adds T·V·α·C·α, which is 0.1308 k per atom at 300 K.

| T (K) | γ = αBV/Cv | α along a (10⁻⁶/K) | along b | along c | α volume | Volume over the static one (%) | Cp (J/(K mol of atoms)) |
| --- | --- | --- | --- | --- | --- | --- | --- |
| 30 | 1.800 | 16.79 | 12.27 | 12.63 | 41.40 | 1.021 | 6.317 |
| 40 | 1.667 | 21.51 | 16.26 | 16.62 | 54.10 | 1.069 | 8.930 |
| 50 | 1.587 | 25.00 | 19.36 | 19.70 | 63.80 | 1.128 | 11.077 |
| 75 | 1.481 | 30.92 | 24.93 | 25.52 | 81.18 | 1.311 | 15.163 |
| 100 | 1.425 | 34.48 | 28.56 | 29.49 | 92.38 | 1.529 | 18.004 |
| 125 | 1.391 | 36.67 | 30.96 | 32.14 | 99.64 | 1.769 | 19.977 |
| 150 | 1.369 | 38.07 | 32.57 | 33.92 | 104.44 | 2.025 | 21.364 |
| 200 | 1.344 | 39.64 | 34.47 | 35.99 | 110.01 | 2.563 | 23.111 |
| 250 | 1.330 | 40.45 | 35.47 | 37.08 | 112.92 | 3.121 | 24.143 |
| 300 | 1.323 | 40.91 | 36.06 | 37.71 | 114.60 | 3.690 | 24.832 |
| 350 | 1.318 | 41.19 | 36.43 | 38.11 | 115.65 | 4.266 | 25.340 |
| 400 | 1.315 | 41.38 | 36.67 | 38.37 | 116.35 | 4.846 | 25.745 |
| 450 | 1.313 | 41.51 | 36.84 | 38.55 | 116.84 | 5.429 | 26.087 |
| 500 | 1.311 | 41.60 | 36.97 | 38.69 | 117.19 | 6.014 | 26.389 |

Under 30 K the mesh is too coarse for the few modes that count. By 600 K the strain from warming has passed 1.7% in the mean or 3% in one direction, and a theory of first order gives no value.

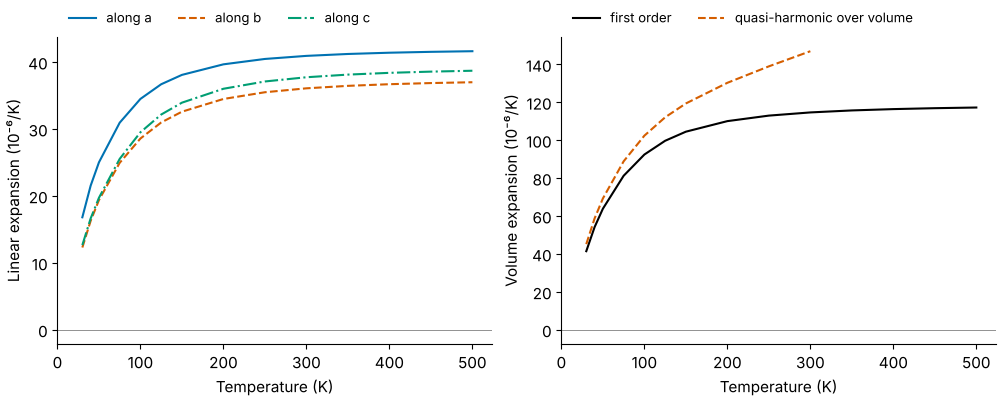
The coefficients of thermal expansion of S90, along the conventional cell's axes to first order (left) and of its volume (right). The first-order curves end before the strain from warming passes 1.7% in the mean or 3% in one direction. The quasi-harmonic curve ends where its least free energy leaves the volumes in the fit, or at 1,000 K.

#### The quasi-harmonic approximation over volume

At each of these volumes the cell's shape and the atoms were relaxed in the static potential, and the phonons were calculated again. Energies are in meV per atom, the static one being measured from the static minimum.

| Change (%) | Volume (Å³/atom) | Static energy | Static pressure (GPa) | Lowest mode (THz) | Mean (THz) | Phonons' free energy at 0 K | 300 K | 600 K | 900 K | In the fit |
| --- | --- | --- | --- | --- | --- | --- | --- | --- | --- | --- |
| −3.5 | 25.677 | 1.91 | 0.689 | 0.14 | 4.326 | 26.84 | −42.52 | −195.71 | −388.79 | yes |
| −2.0 | 26.076 | 0.60 | 0.371 | 0.13 | 4.251 | 26.37 | −44.17 | −198.92 | −393.58 | yes |
| −1.0 | 26.342 | 0.15 | 0.178 | 0.12 | 4.204 | 26.08 | −45.24 | −200.99 | −396.67 | yes |
| 0.0 | 26.608 | 0.00 | 0.000 | 0.12 | 4.159 | 25.80 | −46.29 | −203.03 | −399.72 | yes |
| 1.0 | 26.875 | 0.14 | −0.164 | 0.11 | 4.115 | 25.53 | −47.34 | −205.09 | −402.79 | yes |
| 2.0 | 27.141 | 0.54 | −0.315 | 0.09 | 4.071 | 25.25 | −48.41 | −207.17 | −405.89 | yes |
| 3.5 | 27.540 | 1.58 | −0.518 | 0.08 | 4.008 | 24.86 | −49.98 | −210.24 | −410.47 | yes |
| 5.0 | 27.939 | 3.10 | −0.695 | 0.05 | 3.952 | 24.52 | −51.45 | −213.12 | −414.78 | yes |
| 7.0 | 28.471 | 5.75 | −0.896 | 0.03i | 3.885 | 24.10 | −53.31 | −216.75 | −420.19 | no |
| 9.5 | 29.136 | 9.90 | −1.096 | 0.08i | 3.812 | 23.65 | −55.50 | −221.05 | −426.60 | no |

Modes that are imaginary or under 0.1 THz are left out of the sums, and take their entropy with them. So the fit uses the longest run of volumes round the static one in which a real lowest mode keeps a third of its frequency, the share that is left out changes by under 0.05%, the cell relaxed, and the results lie on smooth curves.

The static energy is fitted by a third-order Birch–Murnaghan curve, which gives the calculated pressures within 0.01 GPa, and the phonons' free energy by a parabola, which misses it at 300 K by at most 0.032 meV per atom. Their sum F is least at the equilibrium volume. There B = V·∂²F/∂V², α = (∂s/∂V)/B with s the entropy, and Cp = Cv + T·V·B·α².

| T (K) | Volume (Å³/atom) | B (GPa) | α volume (10⁻⁶/K) | The same to first order | Cp (J/(K mol of atoms)) |
| --- | --- | --- | --- | --- | --- |
| 0 | 26.8736 | 16.4 | 0.0 | 0.0 | 0.000 |
| 50 | 26.9188 | 16.2 | 69.2 | 63.8 | 11.224 |
| 75 | 26.9725 | 15.9 | 88.8 | 81.2 | 15.335 |
| 100 | 27.0376 | 15.6 | 102.3 | 92.4 | 18.192 |
| 125 | 27.1099 | 15.3 | 112.0 | 99.6 | 20.176 |
| 150 | 27.1885 | 15.0 | 119.3 | 104.4 | 21.575 |
| 200 | 27.3593 | 14.4 | 130.2 | 110.0 | 23.361 |
| 250 | 27.5442 | 13.7 | 138.9 | 112.9 | 24.458 |
| 300 | 27.7415 | 13.1 | 146.9 | 114.6 | 25.240 |

By 350 K the least free energy has left the volumes in the fit, and no value is given.

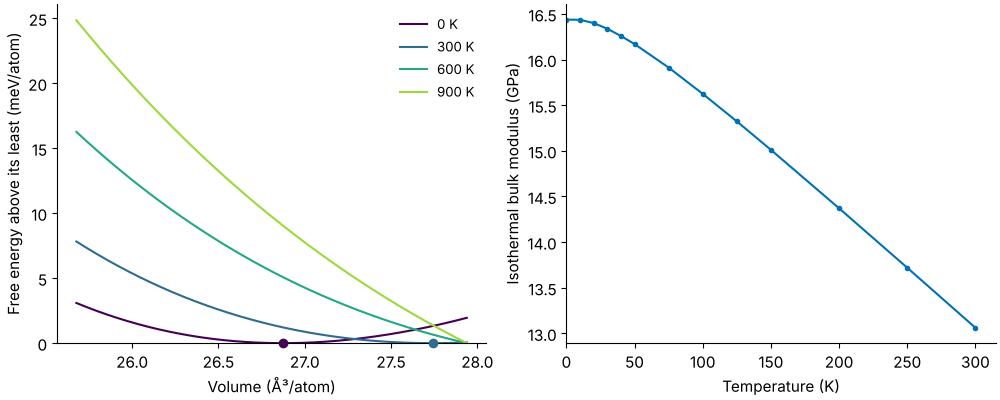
The fitted quasi-harmonic free energy of S90 against volume, each curve measured from its own lowest value, with a dot on each minimum that lies inside the range (left). The bulk modulus is the curvature at the minimum (right).

#### Error bars

The first-order calculation was repeated with a supercell of 105 atoms, a mesh of 8×8×4 and strains of ±1.0%. Its lowest mode is 0.18 THz. At 300 K the two runs give the following.

| Run | α along a (10⁻⁶/K) | along b | along c | α volume | γ = αBV/Cv | Static B (GPa) | Cp (J/(K mol of atoms)) | Entropy (J/(K mol of atoms)) |
| --- | --- | --- | --- | --- | --- | --- | --- | --- |
| Main | 40.91 | 36.06 | 37.71 | 114.60 | 1.32 | 17.11 | 24.83 | 41.08 |
| Repeated | 41.47 | 37.66 | 37.96 | 117.08 | 1.35 | 17.12 | 24.88 | 41.14 |

The fit over volume was repeated without an outer volume.

| Fit | B (GPa) | α volume (10⁻⁶/K) |
| --- | --- | --- |
| All volumes | 13.06 | 146.90 |
| Without the smallest | 12.96 | 148.13 |

The potential was tested against r²SCAN+rVV10 (with parallel spins, and no U) in a cell of 21 atoms of S90, at rest and with every atom moved at random by about 0.06 Å along each axis, one way and then the opposite way. The part of the forces that changes sign is harmonic, and the part that keeps its sign is anharmonic.

| Part | DFT's rms force (eV/Å) | The potential's over DFT's, by least squares | Rms miss |
| --- | --- | --- | --- |
| Harmonic | 0.4158 | 1.01 | 3% |
| Anharmonic | 0.0965 | 1.00 | 3% |

Scaling each set of constants to match DFT gives a further row. The expansion goes as the cubic constants over the square of the harmonic ones, γ as their plain ratio, B as the harmonic ones, and the entropy as −1.5R times their logarithm.

| Value | Source | Arithmetic | Change |
| --- | --- | --- | --- |
| Volume expansion, first order (10⁻⁶/K) | supercell, mesh and strain | 117.08 − 114.60 | 2.48 |
| Volume expansion, first order (10⁻⁶/K) | the two theories | 146.90 − 114.60 | 32.30 |
| Volume expansion, first order (10⁻⁶/K) | the potential against DFT | 114.60 × (1.01²/1.00 − 1) | 2.30 |
| Volume expansion, quasi-harmonic over volume (10⁻⁶/K) | the two theories | 114.60 − 146.90 | −32.30 |
| Volume expansion, quasi-harmonic over volume (10⁻⁶/K) | the fit's range | 148.13 − 146.90 | 1.23 |
| Volume expansion, quasi-harmonic over volume (10⁻⁶/K) | the potential against DFT | 146.90 × (1.01²/1.00 − 1) | 2.95 |
| Grüneisen parameter, αBV/Cv | supercell, mesh and strain | 1.35 − 1.32 | 0.03 |
| Grüneisen parameter, αBV/Cv | the two theories | 32.30 × 0.0115, which is BV/Cv in 10⁶ K | 0.37 |
| Grüneisen parameter, αBV/Cv | the potential against DFT | 1.32 × (1.01/1.00 − 1) | 0.01 |
| Cp (J/(K mol of atoms)) | supercell, mesh and strain | 24.88 − 24.83 | 0.05 |
| Cp (J/(K mol of atoms)) | the expansion's bar | 2 × 32.48/114.60 × 1.09, which is Cp − Cv | 0.62 |
| Vibrational entropy (J/(K mol of atoms)) | supercell, mesh and strain | 41.14 − 41.08 | 0.06 |
| Vibrational entropy (J/(K mol of atoms)) | the potential against DFT | 1.5R × ln 1.01 | 0.12 |
| Static bulk modulus (GPa) | supercell, mesh and strain | 17.12 − 17.11 | 0.01 |
| Static bulk modulus (GPa) | the potential against DFT | 17.11 × (1/1.01 − 1) | −0.17 |
| Bulk modulus, quasi-harmonic over volume (GPa) | the fit's range | 12.96 − 13.06 | −0.10 |
| Bulk modulus, quasi-harmonic over volume (GPa) | the potential against DFT | 13.06 × (1/1.01 − 1) | −0.13 |

A value's bar is the root of the sum of the squares of its changes, and at least one in the last place that is printed.

### The polymorph's values

| At 300 K | Value | Error bar | The bar covers |
| --- | --- | --- | --- |
| Volume expansion, first order (10⁻⁶/K) | 114.6 | ±32.5 | supercell, mesh and strain; the two theories; the potential against DFT |
| Volume expansion, quasi-harmonic over volume (10⁻⁶/K) | 146.9 | ±32.5 | the two theories; the fit's range; the potential against DFT |
| Grüneisen parameter, αBV/Cv | 1.32 | ±0.37 | supercell, mesh and strain; the two theories; the potential against DFT |
| Cp (J/(K mol of atoms)) | 24.83 | ±0.62 | supercell, mesh and strain; the expansion's bar |
| Vibrational entropy (J/(K mol of atoms)) | 41.08 | ±0.13 | supercell, mesh and strain; the potential against DFT |
| Static bulk modulus (GPa) | 17.1 | ±0.2 | supercell, mesh and strain; the potential against DFT |
| Bulk modulus, quasi-harmonic over volume (GPa) | 13.1 | ±0.2 | the fit's range; the potential against DFT |
| Cp (J/(g K)) | 0.379 | ±0.009 | supercell, mesh and strain; the expansion's bar |
| Debye temperature of the hot limit, from the mean square frequency (K) | 304 | not calculated | nothing |

The linear expansion of S90 at 300 K, to first order and in 10⁻⁶/K, is:

| Run | Along a | Along b | Along c | Least principal value | Middle | Greatest |
| --- | --- | --- | --- | --- | --- | --- |
| Main | 40.9 | 36.1 | 37.7 | 31.5 | 36.5 | 46.6 |
| Repeated with other settings | 41.5 | 37.7 | 38.0 | 32.0 | 37.4 | 47.6 |

As a test, six supercells were drawn from the harmonic phonons' own distribution of displacements, with zero-point motion. This is the rms force that the harmonic constants miss in them, as a share of the whole, at the first of 100, 300 and 600 K where it passes 40%. A large share need not shift an element's mean frequency much.

| T (K) | All atoms of S90 | Li | Fe | Br | Sn |
| --- | --- | --- | --- | --- | --- |
| 300 | 35% | 58% | 25% | 35% | 25% |
| 600 | 56% | 78% | 35% | 55% | 36% |

No bar covers anharmonicity beyond the quasi-harmonic level or the functional's error. The test against DFT enters only as overall ratios of the forces in a fixed cell, and strains nothing, so the potential's error can be far over these bars, most of all in the bulk modulus. The potential has no spins, so magnetic order, its heat capacity and its coupling to the lattice are left out. In S90 56% of the rms force at 600 K isn't harmonic, so its values at that temperature and above are rough. For Li in S90 58% of the rms force isn't harmonic at 300 K, so that element's motion is rough from there. No separate long-range electric term is added to the phonons, so the splitting of longitudinal from transverse optical modes is missing at Γ and rough near it. Values above room temperature assume that the phase survives.

## Thermal conductivity of the lattice of polymorph S90

The phonons here are calculated in the learned interatomic potential that was used for the structure search.

Phonons carry heat in two ways. Each mode travels as a particle until it is scattered, which gives κ = Σ c·v·v·τ/V from its heat capacity c, group velocity v and lifetime τ. Where branches lie closer together than their widths, heat also passes between them like a wave. That second part, the coherence, comes from the terms of the Green–Kubo formula that join two different branches at one wave vector, each weighted by a Lorentzian of their difference in frequency with the sum of their widths. It is negligible in simple crystals, but its share grows with temperature, and it can dominate in large or soft cells. Both need the modes' widths, and so the cubic part of the energy.

### Polymorph S90

The structure (21 atoms in the primitive cell) is at rest in the potential, and its harmonic constants come from a supercell of 252 atoms.

#### How anharmonic it is

Six supercells were drawn at each temperature from the harmonic phonons' own distribution of displacements, with zero-point motion and without modes under 0.3 THz. The measure is the rms of the force that the harmonic constants miss, over the rms of the whole force. Perturbation theory is taken here to be rough where that passes 0.4.

| T (K) | All atoms | Li | Fe | Br | Sn |
| --- | --- | --- | --- | --- | --- |
| 100 | 0.204 | 0.337 | 0.169 | 0.210 | 0.136 |
| 300 | 0.355 | 0.580 | 0.254 | 0.351 | 0.245 |
| 600 | 0.563 | 0.785 | 0.348 | 0.550 | 0.358 |

#### Third-order force constants

Each atom of the primitive cell was moved by ±0.03 Å along each axis, together with each atom within 6.36 Å of it, in a supercell of 105 atoms. That took 29,772 supercells. From the force F on a third atom, Φ = −[F(+,+) − F(+,−) − F(−,+) + F(−,−)]/(4h²), where h is the step. The constants were kept for the 16,287 ordered sets of three atoms, the first in the primitive cell, that all lie within that range of one another. They should not depend on the order of the three, and averaging over the orders changed them by 0.58%. They should also sum to zero over any one atom, since moving the whole crystal costs nothing. The cut-off breaks that rule slightly, and restoring it changed them by 0.69%.

#### Widths

A mode decays into two others, or merges with one, at a rate given by the golden rule, and its width is that rate over 2π. The sum runs over a mesh of 324 wave vectors, of which 163 are distinct, with tetrahedra for the conservation of energy. Natural isotopes add a width that doesn't depend on temperature. Widths here are full widths in THz, and a lifetime is τ = 1/(2π × width). These are the optical modes at Γ. The rule fails for a mode that is wider than its frequency, and overstates the isotopes' width in a flat branch. No separate long-range electric term is added to the phonons, so the splitting of longitudinal from transverse optical modes is missing at Γ and rough near it.

| Mode | THz | Width at 100 K | 300 K | 600 K | From isotopes | Lifetime at 300 K (ps) |
| --- | --- | --- | --- | --- | --- | --- |
| 4 | 1.05 | 0.0094 | 0.0342 | 0.0701 | 0.0000 | 4.65 |
| 5 | 1.13 | 0.0166 | 0.0765 | 0.1607 | 0.0001 | 2.08 |
| 6 | 1.26 | 0.0062 | 0.0225 | 0.0460 | 0.0001 | 7.04 |
| 7 | 1.27 | 0.0107 | 0.0395 | 0.0809 | 0.0001 | 4.02 |
| 8 | 1.50 | 0.0092 | 0.0349 | 0.0718 | 0.0003 | 4.52 |
| 9 | 1.56 | 0.0097 | 0.0367 | 0.0755 | 0.0004 | 4.29 |
| 10 | 1.66 | 0.0065 | 0.0229 | 0.0467 | 0.0005 | 6.80 |
| 11 | 1.66 | 0.0101 | 0.0391 | 0.0804 | 0.0003 | 4.04 |
| 12 | 1.78 | 0.0270 | 0.1166 | 0.2433 | 0.0004 | 1.36 |
| 13 | 1.84 | 0.0085 | 0.0313 | 0.0642 | 0.0003 | 5.03 |
| 14 | 1.85 | 0.0063 | 0.0227 | 0.0465 | 0.0004 | 6.88 |
| 15 | 1.96 | 0.0159 | 0.0747 | 0.1573 | 0.0005 | 2.12 |
| 16 | 1.97 | 0.0151 | 0.0707 | 0.1489 | 0.0006 | 2.23 |
| 17 | 2.04 | 0.0330 | 0.1636 | 0.3466 | 0.0004 | 0.970 |
| 18 | 2.08 | 0.0126 | 0.0593 | 0.1250 | 0.0002 | 2.68 |
| 19 | 2.24 | 0.0161 | 0.0630 | 0.1303 | 0.0002 | 2.52 |
| 20 | 2.34 | 0.0108 | 0.0416 | 0.0858 | 0.0007 | 3.76 |
| 21 | 2.36 | 0.0162 | 0.0537 | 0.1088 | 0.0008 | 2.92 |
| 22 | 2.40 | 0.0166 | 0.0668 | 0.1384 | 0.0008 | 2.36 |
| 23 | 2.46 | 0.0163 | 0.0586 | 0.1201 | 0.0007 | 2.68 |
| 24 | 2.55 | 0.0185 | 0.0822 | 0.1723 | 0.0012 | 1.91 |
| 25 | 2.59 | 0.0193 | 0.0664 | 0.1351 | 0.0020 | 2.33 |
| 26 | 2.69 | 0.0189 | 0.0712 | 0.1463 | 0.0014 | 2.19 |
| 27 | 2.80 | 0.0172 | 0.0599 | 0.1223 | 0.0011 | 2.61 |
| 28 | 2.82 | 0.0253 | 0.0816 | 0.1647 | 0.0007 | 1.94 |
| 29 | 2.84 | 0.0244 | 0.0830 | 0.1691 | 0.0006 | 1.90 |
| 30 | 2.90 | 0.0316 | 0.1077 | 0.2192 | 0.0004 | 1.47 |
| 31 | 3.03 | 0.0279 | 0.0991 | 0.2025 | 0.0007 | 1.60 |
| 32 | 3.03 | 0.0383 | 0.1344 | 0.2745 | 0.0009 | 1.18 |
| 33 | 3.27 | 0.0293 | 0.0966 | 0.1957 | 0.0004 | 1.64 |
| 34 | 3.39 | 0.0349 | 0.1143 | 0.2312 | 0.0027 | 1.36 |
| 35 | 3.41 | 0.0419 | 0.1547 | 0.3164 | 0.0003 | 1.03 |
| 36 | 3.56 | 0.0457 | 0.1613 | 0.3286 | 0.0050 | 0.957 |
| 37 | 3.57 | 0.0310 | 0.1012 | 0.2048 | 0.0066 | 1.48 |
| 38 | 4.38 | 0.0797 | 0.2779 | 0.5649 | 0.0055 | 0.562 |
| 39 | 4.44 | 0.0814 | 0.2756 | 0.5585 | 0.0068 | 0.564 |
| 40 | 5.28 | 0.3342 | 1.1184 | 2.2648 | 0.1169 | 0.129 |
| 41 | 5.33 | 0.3242 | 1.0780 | 2.1813 | 0.1705 | 0.127 |
| 42 | 5.59 | 0.2081 | 0.7232 | 1.4714 | 0.0080 | 0.218 |
| 43 | 5.69 | 0.0144 | 0.0421 | 0.0840 | 0.0881 | 1.22 |
| 44 | 5.73 | 0.2959 | 1.0093 | 2.0494 | 0.0369 | 0.152 |
| 45 | 5.83 | 0.1558 | 0.5202 | 1.0537 | 0.0239 | 0.293 |
| 46 | 5.97 | 0.1631 | 0.5535 | 1.1229 | 0.0178 | 0.279 |
| 47 | 6.00 | 0.0789 | 0.2531 | 0.5110 | 0.0117 | 0.601 |
| 48 | 6.09 | 0.1333 | 0.4321 | 0.8730 | 0.0206 | 0.352 |
| 49 | 6.26 | 0.3195 | 1.0444 | 2.1114 | 0.0238 | 0.149 |
| 50 | 6.34 | 0.4385 | 1.3646 | 2.7446 | 0.0696 | 0.111 |
| 51 | 6.66 | 0.4513 | 1.4798 | 2.9937 | 0.0312 | 0.105 |
| 52 | 6.78 | 0.4789 | 1.4042 | 2.8054 | 0.0395 | 0.110 |
| 53 | 7.30 | 0.5050 | 1.3676 | 2.7063 | 0.0074 | 0.116 |
| 54 | 7.44 | 0.4754 | 1.3037 | 2.5834 | 0.0080 | 0.121 |
| 55 | 7.76 | 0.8252 | 2.2586 | 4.4751 | 0.0028 | 0.0704 |
| 56 | 8.10 | 1.1213 | 2.8764 | 5.6528 | 0.0232 | 0.0549 |
| 57 | 8.34 | 0.2301 | 0.5881 | 1.1552 | 0.0103 | 0.266 |
| 58 | 8.45 | 0.7148 | 1.8319 | 3.5992 | 0.0671 | 0.0838 |
| 59 | 8.61 | 0.3003 | 0.7481 | 1.4647 | 0.0352 | 0.203 |
| 60 | 9.01 | 0.1190 | 0.2912 | 0.5688 | 0.0192 | 0.513 |
| 61 | 9.19 | 0.1506 | 0.3693 | 0.7214 | 0.0162 | 0.413 |
| 62 | 9.28 | 0.1057 | 0.2588 | 0.5054 | 0.0038 | 0.606 |
| 63 | 9.36 | 0.0381 | 0.0940 | 0.1838 | 0.0088 | 1.55 |

Over the whole mesh at 300 K, with the branches numbered by frequency and the means weighted by heat capacity:

| Branch | Mean THz | Heat capacity (kJ/(m³ K)) | Mean speed (km/s) | Mean width (THz) | Particle conductivity (mW/(m K)) |
| --- | --- | --- | --- | --- | --- |
| 1 | 0.83 | 24.6 | 1.119 | 0.0319 | 85.7 |
| 2 | 0.91 | 24.6 | 1.116 | 0.0285 | 116.1 |
| 3 | 1.07 | 24.6 | 1.029 | 0.0344 | 90.6 |
| 4 | 1.18 | 24.6 | 0.787 | 0.0375 | 30.4 |
| 5 | 1.28 | 24.6 | 0.701 | 0.0364 | 32.3 |
| 6 | 1.37 | 24.6 | 0.505 | 0.0385 | 13.0 |
| 7 | 1.43 | 24.6 | 0.416 | 0.0409 | 7.5 |
| 8 | 1.50 | 24.6 | 0.421 | 0.0428 | 7.1 |
| 9 | 1.55 | 24.6 | 0.320 | 0.0449 | 4.0 |
| 10 | 1.61 | 24.6 | 0.322 | 0.0468 | 4.0 |
| 11 | 1.65 | 24.6 | 0.344 | 0.0508 | 3.8 |
| 12 | 1.71 | 24.6 | 0.305 | 0.0573 | 2.9 |
| 13 | 1.76 | 24.5 | 0.302 | 0.0579 | 2.7 |
| 14 | 1.80 | 24.5 | 0.305 | 0.0605 | 2.6 |
| 15 | 1.86 | 24.5 | 0.319 | 0.0586 | 2.9 |
| 16 | 1.91 | 24.5 | 0.288 | 0.0601 | 2.2 |
| 17 | 1.95 | 24.5 | 0.273 | 0.0675 | 1.8 |
| 18 | 2.02 | 24.5 | 0.286 | 0.0761 | 1.8 |
| 19 | 2.19 | 24.5 | 0.261 | 0.0507 | 2.2 |
| 20 | 2.29 | 24.4 | 0.285 | 0.0530 | 2.5 |
| 21 | 2.36 | 24.4 | 0.274 | 0.0590 | 1.9 |
| 22 | 2.41 | 24.4 | 0.253 | 0.0605 | 1.6 |
| 23 | 2.47 | 24.4 | 0.254 | 0.0665 | 1.6 |
| 24 | 2.54 | 24.4 | 0.242 | 0.0742 | 1.3 |
| 25 | 2.59 | 24.4 | 0.219 | 0.0670 | 1.1 |
| 26 | 2.65 | 24.3 | 0.209 | 0.0654 | 1.1 |
| 27 | 2.70 | 24.3 | 0.242 | 0.0741 | 1.3 |
| 28 | 2.75 | 24.3 | 0.266 | 0.0736 | 1.5 |
| 29 | 2.80 | 24.3 | 0.270 | 0.0828 | 1.4 |
| 30 | 2.87 | 24.3 | 0.331 | 0.0937 | 1.8 |
| 31 | 2.97 | 24.2 | 0.314 | 0.1157 | 1.3 |
| 32 | 3.13 | 24.2 | 0.500 | 0.0928 | 4.6 |
| 33 | 3.30 | 24.1 | 0.226 | 0.1171 | 1.0 |
| 34 | 3.36 | 24.1 | 0.204 | 0.1229 | 0.7 |
| 35 | 3.44 | 24.1 | 0.199 | 0.1462 | 0.5 |
| 36 | 3.52 | 24.1 | 0.169 | 0.1349 | 0.3 |
| 37 | 3.59 | 24.0 | 0.128 | 0.1416 | 0.2 |
| 38 | 4.37 | 23.7 | 0.160 | 0.3795 | 0.1 |
| 39 | 4.48 | 23.7 | 0.222 | 0.3055 | 0.2 |
| 40 | 5.32 | 23.3 | 0.245 | 1.2561 | 0.1 |
| 41 | 5.43 | 23.2 | 0.476 | 1.0730 | 0.3 |
| 42 | 5.66 | 23.1 | 0.169 | 0.6624 | 0.1 |
| 43 | 5.70 | 23.1 | 0.144 | 0.3538 | 0.1 |
| 44 | 5.82 | 23.0 | 0.349 | 0.8311 | 0.2 |
| 45 | 5.90 | 23.0 | 0.238 | 0.6345 | 0.1 |
| 46 | 5.96 | 22.9 | 0.215 | 0.4543 | 0.2 |
| 47 | 6.01 | 22.9 | 0.255 | 0.5310 | 0.2 |
| 48 | 6.12 | 22.8 | 0.416 | 0.8499 | 0.3 |
| 49 | 6.26 | 22.7 | 0.642 | 1.0533 | 0.6 |
| 50 | 6.42 | 22.6 | 0.615 | 1.3760 | 0.5 |
| 51 | 6.66 | 22.5 | 0.817 | 1.4047 | 0.8 |
| 52 | 6.88 | 22.4 | 1.028 | 1.6929 | 0.9 |
| 53 | 7.12 | 22.2 | 1.179 | 1.8890 | 1.0 |
| 54 | 7.55 | 21.9 | 1.202 | 2.1656 | 1.0 |
| 55 | 7.87 | 21.7 | 0.584 | 1.9754 | 0.3 |
| 56 | 8.16 | 21.5 | 0.813 | 1.6617 | 0.6 |
| 57 | 8.42 | 21.3 | 0.538 | 1.1870 | 0.4 |
| 58 | 8.57 | 21.2 | 0.487 | 1.1004 | 0.3 |
| 59 | 8.81 | 21.0 | 0.672 | 1.1232 | 0.5 |
| 60 | 9.05 | 20.8 | 0.418 | 0.4250 | 0.5 |
| 61 | 9.18 | 20.7 | 0.388 | 0.4492 | 0.5 |
| 62 | 9.40 | 20.5 | 0.374 | 0.3082 | 0.6 |
| 63 | 9.61 | 20.4 | 0.517 | 0.2140 | 1.7 |

The heat capacity comes to 1.48 MJ/(m³ K), and the last column to 0.452 W/(m K). The mean mode moves at 0.43 km/s and has a width of 0.42 THz, against a mean spacing between branches of 9.84/63 = 0.16 THz. Weighted by the particle conductivity, the median speed is 1.43 km/s, the median lifetime 6.5 ps and the median mean free path 9.6 nm.

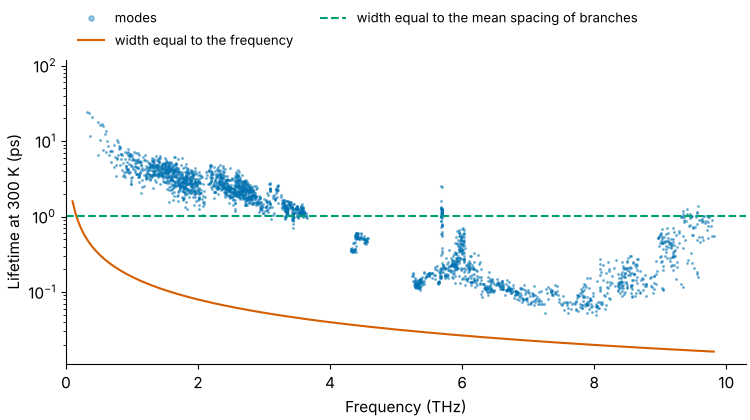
The lifetimes at 300 K of 2,500 modes of S90, picked at random from the mesh's distinct wave vectors. Modes below the dashed line overlap their neighbours, as do some above it where branches crowd. Below the solid line a mode would hardly oscillate, and none of those drawn lies there.

#### The conductivity

Conductivities are in W/(m K). x, y and z are the Cartesian axes in which the conventional cell's unit vectors are a = (1.000, 0.000, 0.000), b = (−0.166, 0.986, 0.000), c = (−0.164, −0.193, 0.967).

| T (K) | xx | yy | zz | yz | xz | xy | Mean as particles | Mean between branches | Mean in total | Width ÷ frequency, capped at 100%, mean by heat capacity |
| --- | --- | --- | --- | --- | --- | --- | --- | --- | --- | --- |
| 50 | 3.518 | 5.004 | 4.400 | 0.094 | 0.412 | −0.472 | 4.277 | 0.030 | 4.308 | 0.4% |
| 100 | 1.387 | 1.982 | 1.725 | 0.029 | 0.152 | −0.161 | 1.607 | 0.091 | 1.698 | 1.8% |
| 150 | 0.893 | 1.282 | 1.122 | 0.019 | 0.097 | −0.095 | 0.970 | 0.130 | 1.099 | 3.2% |
| 200 | 0.688 | 0.989 | 0.873 | 0.015 | 0.075 | −0.067 | 0.698 | 0.152 | 0.850 | 4.6% |
| 300 | 0.506 | 0.724 | 0.650 | 0.011 | 0.055 | −0.042 | 0.452 | 0.175 | 0.627 | 7.3% |
| 400 | 0.423 | 0.599 | 0.546 | 0.008 | 0.045 | −0.029 | 0.335 | 0.188 | 0.523 | 9.8% |
| 500 | 0.376 | 0.526 | 0.486 | 0.006 | 0.040 | −0.022 | 0.267 | 0.196 | 0.463 | 12.4% |
| 600 | 0.346 | 0.479 | 0.446 | 0.005 | 0.036 | −0.017 | 0.222 | 0.202 | 0.424 | 14.9% |
| 750 | 0.318 | 0.432 | 0.408 | 0.004 | 0.031 | −0.012 | 0.177 | 0.209 | 0.386 | 18.7% |
| 900 | 0.301 | 0.401 | 0.384 | 0.003 | 0.028 | −0.009 | 0.147 | 0.215 | 0.362 | 22.5% |

At 300 K the principal values are 0.480, 0.669 and 0.732, and the terms between branches give 28% of the mean. From 300 to 600 K the mean goes as T to the power −0.57, where particles with a classical heat capacity would give −1. The value at 50 K hangs on few modes, and is the least sure.

With the heat capacity C, the mean conductivity gives the diffusivity κ/C, which sets how fast a change of temperature spreads, and the effusivity √(κC), which sets how much heat a surface takes up.

| T (K) | κ (W/(m K)) | C (MJ/(m³ K)) | Diffusivity (mm²/s) | Effusivity (W √s/(m² K)) |
| --- | --- | --- | --- | --- |
| 100 | 1.70 | 1.11 | 1.53 | 1370 |
| 300 | 0.627 | 1.48 | 0.423 | 960 |
| 600 | 0.424 | 1.54 | 0.276 | 810 |

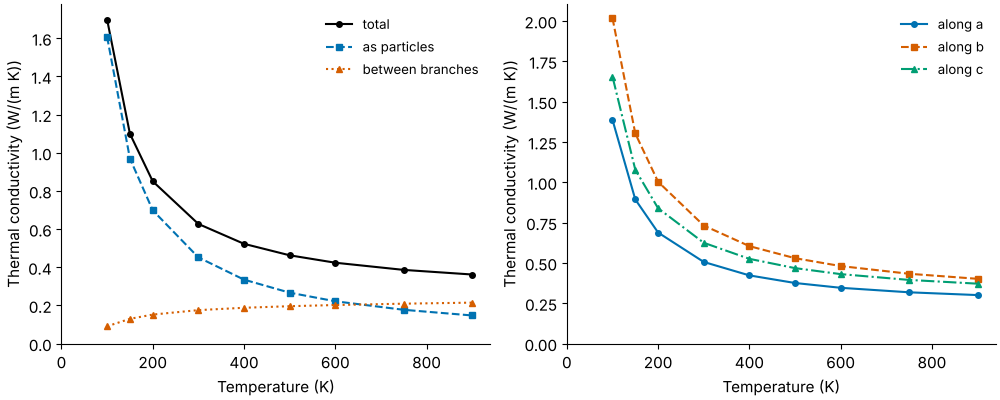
The lattice's thermal conductivity of S90, from the first run (on a mesh, with Lorentzian lines), as the mean over directions with its two parts (left), and in total along the conventional cell's axes (right).

#### Which phonons carry it

| Frequency (THz) | Particle conductivity at 300 K (mW/(m K)) |
| --- | --- |
| 0.00 to 0.49 | 80.2 |
| 0.49 to 0.98 | 181.9 |
| 0.98 to 1.48 | 115.2 |
| 1.48 to 1.97 | 31.8 |
| 1.97 to 2.46 | 11.3 |
| 2.46 to 2.95 | 10.8 |
| 2.95 to 3.44 | 7.6 |
| 3.44 to 3.93 | 0.7 |
| 3.93 to 4.43 | 0.1 |
| 4.43 to 4.92 | 0.2 |
| 4.92 to 5.41 | 0.2 |
| 5.41 to 5.90 | 0.7 |
| 5.90 to 6.39 | 1.5 |
| 6.39 to 6.89 | 1.6 |
| 6.89 to 7.38 | 1.6 |
| 7.38 to 7.87 | 0.9 |
| 7.87 to 8.36 | 0.8 |
| 8.36 to 8.85 | 0.9 |
| 8.85 to 9.34 | 1.3 |
| 9.34 to 9.84 | 2.2 |

| Mean free path up to (nm) | Share of the particle conductivity |
| --- | --- |
| 0.12 | 1.0% |
| 0.24 | 2.2% |
| 0.48 | 3.5% |
| 0.96 | 8.1% |
| 1.9 | 15.7% |
| 3.9 | 25.5% |
| 7.7 | 43.0% |
| 15 | 66.6% |
| 31 | 84.0% |

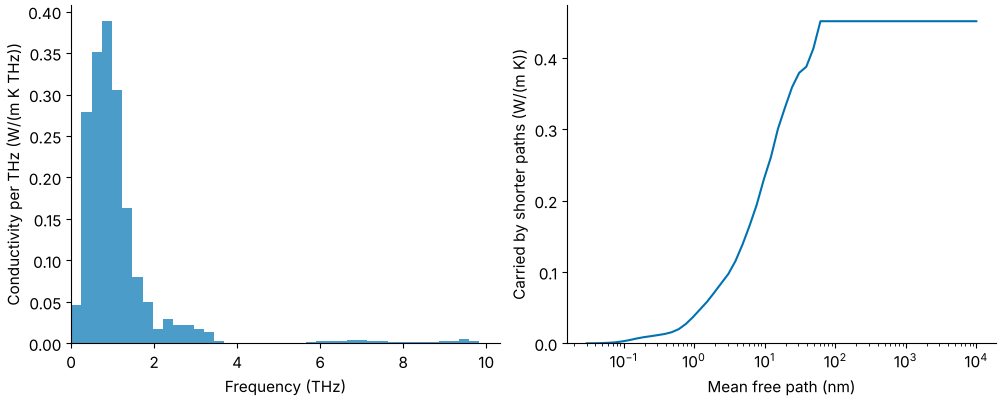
Which phonons of S90 carry the particle part of the conductivity at 300 K, by frequency (left) and accumulated over mean free path (right). Half of it comes from under 0.9 THz, and half from paths shorter than 9.6 nm.

Walls a distance L apart add a rate of about v/L to each mode. This is the mean conductivity with them, taking the terms between branches as unchanged, beside that of an isotopically pure crystal.

| T (K) | Large crystal | L = 10 nm | L = 30 nm | L = 100 nm | L = 1,000 nm | No isotopes |
| --- | --- | --- | --- | --- | --- | --- |
| 100 | 1.70 | 0.551 | 0.864 | 1.23 | 1.62 | 1.71 |
| 300 | 0.627 | 0.414 | 0.503 | 0.573 | 0.620 | 0.628 |
| 600 | 0.424 | 0.349 | 0.385 | 0.409 | 0.422 | 0.424 |

#### Convergence

At 300 K, as means over directions in W/(m K):

| Run | Wave vectors | Range of the constants (Å) | As particles | Between branches | Total |
| --- | --- | --- | --- | --- | --- |
| Main | 324 | 6.36 | 0.452 | 0.175 | 0.627 |
| Coarser mesh | 108 | 6.36 | 0.410 | 0.175 | 0.585 |
| Coarser mesh and shorter range | 108 | 5.26 | 0.385 | 0.177 | 0.562 |

The bar below also uses the test against r²SCAN+rVV10 that was made for the thermal expansion, in which the potential's harmonic forces were 1.01 times DFT's, and its anharmonic ones 1.00 times.

The runs' differences give an error bar on the mean at 300 K. Where the finer mesh gives more, what a mesh misses is taken to go as its spacing. The particle part goes as the harmonic constants to the power 3.5, over the square of the cubic ones, and the coherence roughly as the root of the harmonic ones. Scaling each set to match DFT's forces gives the last two rows.

| Source | Arithmetic | Change (W/(m K)) |
| --- | --- | --- |
| Mesh, carried on to an endless one | (0.627 − 0.585)/(∛(324/108) − 1) | 0.095 |
| Range of the constants | 0.562 − 0.585 | −0.023 |
| The potential against DFT, in the particle part | 0.452 × (1.00²/1.01^3.5 − 1) | −0.015 |
| The potential against DFT, in the coherence | 0.175 × (1/√1.01 − 1) | −0.001 |

The root of the sum of their squares is 0.099 W/(m K).

A finite mesh misses the longest sound waves, and relaxation times treat collisions that keep the crystal momentum as if they resisted the flow. Both tend to make the value too low, and leaving out four-phonon scattering and defects makes it too high.

### The polymorph's values

At 300 K the mean is 0.63 ± 0.10 W/(m K). That bar is the mean's alone, and covers the mesh and the range of the third-order constants, and the potential's difference from DFT. It doesn't cover the harmonic supercell's size, four-phonon scattering, the shift of frequencies with temperature or defects, which may matter more.

At 300 K S90 conducts 0.506, 0.732 and 0.625 W/(m K) along its conventional axes a, b and c. Half of its particle part comes from mean free paths under 9.6 nm, and grains of 30 nm would bring the mean down to 0.503 W/(m K).

The potential has no spins, so magnetic order, its heat capacity and its coupling to the lattice are left out. In S90 56% of the rms force at 600 K isn't harmonic, so its values at that temperature and above are rough. For Li in S90 58% of the rms force isn't harmonic at 300 K, so that element's motion is rough from there. No separate long-range electric term is added to the phonons, so the splitting of longitudinal from transverse optical modes is missing at Γ and rough near it. The values are for a perfect crystal, and assume that the phase survives at each temperature.



Further known sources of error: the mesh of k-points or wave vectors.

## Inelastic neutron scattering of polymorph S90

The phonons here are calculated in the learned interatomic potential that was used for the structure search.

A neutron that creates a phonon loses that phonon's energy, so the scattering at each momentum transfer Q maps the spectrum. For one mode of angular frequency ω and eigenvector e, the strength is |Σ b·exp(−Q·U·Q/2)·(Q·e)/√m|²·(n + 1)·ħ/(2ω). Σ runs over the primitive cell's N atoms, b is the natural element's coherent scattering length in pymatgen's table, U the atom's mean square displacement, m its mass and n the mode's occupation. The dynamical matrix is taken at Q with the atoms' positions in its phases, so e already holds the phase factor through which the atoms interfere. S(Q, E) is the sum of the strengths in an energy bin, averaged over the directions of Q, and divided by N and by the bin's width. Modes under 0.1 THz are left out.

### Polymorph S90

The phonons are the learned potential's, from a supercell of 252 atoms. In each of 40 shells of Q, 0.25 1/Å thick, 100 vectors were drawn at random. The table gives S(Q, E) in thousandths of fm² per meV and atom, averaged over ranges of Q in 1/Å. Empty rows are skipped. Below the optical modes the scattering comes from few of the vectors, and is the least sure. Warming fills the low modes, but its thermal factor also weakens every one-phonon line, so the warm spectrum can lie under the cold one at high energies.

| Energy (meV) | 20 K, Q 0 to 2 | 20 K, Q 2 to 4 | 20 K, Q 4 to 6 | 20 K, Q 6 to 8 | 20 K, Q 8 to 10 | 300 K, Q 2 to 10 |
| --- | --- | --- | --- | --- | --- | --- |
| 0.0 to 1.1 | 1.5 | 1.9 | 0.6 | 2.3 | 85.0 | 72.1 |
| 1.1 to 2.1 | 5.2 | 20.4 | 56.2 | 176.2 | 175.3 | 419.7 |
| 2.1 to 3.2 | 4.6 | 44.3 | 72.0 | 173.1 | 263.4 | 422.4 |
| 3.2 to 4.2 | 6.4 | 89.7 | 140.1 | 240.3 | 494.3 | 609.4 |
| 4.2 to 5.3 | 12.6 | 99.4 | 241.7 | 416.8 | 603.3 | 723.1 |
| 5.3 to 6.3 | 16.9 | 142.1 | 331.4 | 595.0 | 894.2 | 847.9 |
| 6.3 to 7.4 | 19.4 | 146.0 | 326.3 | 620.5 | 941.1 | 755.5 |
| 7.4 to 8.5 | 13.3 | 109.0 | 268.9 | 468.4 | 699.3 | 531.3 |
| 8.5 to 9.5 | 5.2 | 37.3 | 94.1 | 165.6 | 254.2 | 159.1 |
| 9.5 to 10.6 | 9.8 | 72.9 | 180.8 | 340.3 | 518.5 | 300.8 |
| 10.6 to 11.6 | 8.5 | 86.6 | 214.4 | 372.6 | 559.7 | 329.1 |
| 11.6 to 12.7 | 4.1 | 36.9 | 97.2 | 168.2 | 246.3 | 137.0 |
| 12.7 to 13.8 | 3.2 | 21.7 | 55.9 | 102.2 | 158.7 | 80.9 |
| 13.8 to 14.8 | 5.1 | 35.1 | 107.0 | 183.1 | 281.3 | 141.0 |
| 14.8 to 15.9 | 0.9 | 6.3 | 17.4 | 33.8 | 45.8 | 23.8 |
| 16.9 to 18.0 | 0.3 | 2.7 | 7.4 | 11.6 | 16.2 | 8.3 |
| 18.0 to 19.0 | 1.7 | 15.4 | 39.4 | 72.4 | 116.1 | 50.9 |
| 21.2 to 22.2 | 0.7 | 7.4 | 16.4 | 28.6 | 32.4 | 11.2 |
| 22.2 to 23.3 | 0.7 | 5.7 | 14.2 | 19.4 | 23.1 | 9.2 |
| 23.3 to 24.3 | 3.2 | 18.7 | 51.4 | 83.0 | 121.5 | 46.5 |
| 24.3 to 25.4 | 3.5 | 20.2 | 53.6 | 96.9 | 134.4 | 46.0 |
| 25.4 to 26.4 | 1.2 | 8.9 | 21.4 | 33.3 | 43.5 | 15.8 |
| 26.4 to 27.5 | 0.9 | 6.8 | 14.9 | 24.2 | 31.9 | 10.9 |
| 27.5 to 28.6 | 0.7 | 6.4 | 14.3 | 22.6 | 26.6 | 9.7 |
| 28.6 to 29.6 | 0.7 | 4.3 | 10.9 | 17.6 | 22.4 | 7.5 |
| 29.6 to 30.7 | 0.4 | 3.4 | 7.6 | 11.5 | 15.9 | 5.4 |
| 30.7 to 31.7 | 0.4 | 2.7 | 6.0 | 11.5 | 12.6 | 4.5 |
| 31.7 to 32.8 | 0.9 | 5.6 | 13.4 | 24.2 | 33.8 | 10.6 |
| 32.8 to 33.8 | 0.8 | 4.0 | 11.3 | 19.1 | 20.3 | 7.9 |
| 33.8 to 34.9 | 1.3 | 6.7 | 16.9 | 32.1 | 40.9 | 13.6 |
| 34.9 to 36.0 | 2.2 | 9.0 | 27.1 | 49.5 | 70.6 | 21.3 |
| 36.0 to 37.0 | 0.8 | 3.6 | 11.4 | 18.7 | 20.7 | 7.6 |
| 37.0 to 38.1 | 3.3 | 13.3 | 40.4 | 77.9 | 106.2 | 32.4 |
| 38.1 to 39.1 | 2.2 | 9.2 | 26.6 | 42.4 | 62.4 | 19.2 |
| 39.1 to 40.2 | 1.8 | 6.4 | 20.4 | 33.5 | 54.7 | 15.1 |
| 40.2 to 41.3 | 0.3 | 1.5 | 3.4 | 7.1 | 10.9 | 2.9 |

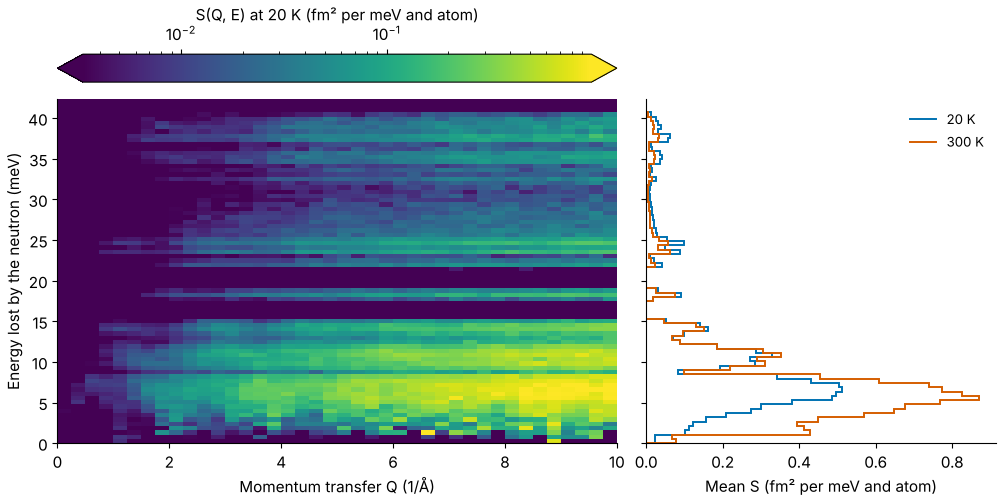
The coherent one-phonon scattering by a powder of S90 at 20 K (left, on a logarithmic scale), and its mean over Q from 2 to 10 1/Å at two temperatures (right). The speckle comes from sampling 100 vectors in each shell of Q.

These are the peaks of the mean spectrum at 20 K. A peak is a bin, 0.53 meV wide, that stands over three combined standard errors above the dip between it and any higher one. The search starts after the first bin that lies wholly above 0.1 THz, and at most the ten highest are listed.

| Energy (meV) | THz | S (fm² per meV and atom) | Standard error of S over ten batches of directions |
| --- | --- | --- | --- |
| 6.6 | 1.60 | 0.5121 | ±0.0129 |
| 10.8 | 2.62 | 0.3294 | ±0.0055 |
| 14.0 | 3.39 | 0.1617 | ±0.0026 |
| 18.2 | 4.41 | 0.0906 | ±0.0031 |
| 21.9 | 5.31 | 0.0417 | ±0.0013 |
| 23.5 | 5.69 | 0.0890 | ±0.0012 |
| 24.6 | 5.95 | 0.0979 | ±0.0023 |
| 32.5 | 7.86 | 0.0248 | ±0.0007 |
| 35.2 | 8.50 | 0.0424 | ±0.0015 |
| 37.8 | 9.14 | 0.0619 | ±0.0017 |

### Limits

As a test, six supercells were drawn from the harmonic phonons' own distribution of displacements, with zero-point motion. This is the rms force that the harmonic constants miss in them, as a share of the whole, at the first of 100, 300 and 600 K where it passes 40%. A large share need not shift an element's mean frequency much.

| T (K) | All atoms of S90 | Li | Fe | Br | Sn |
| --- | --- | --- | --- | --- | --- |
| 300 | 35% | 58% | 25% | 35% | 25% |
| 600 | 56% | 78% | 35% | 55% | 36% |

The bars cover the sampling alone. Incoherent scattering, absorption, scattering by several phonons and the modes' widths are left out, as is which Q and E an instrument can reach. In S90 56% of the rms force at 600 K isn't harmonic, so its values at that temperature and above are rough. For Li in S90 58% of the rms force isn't harmonic at 300 K, so that element's motion is rough from there. No separate long-range electric term is added to the phonons, so the splitting of longitudinal from transverse optical modes is missing at Γ and rough near it. The potential has no spins, and magnetic scattering is left out.

## Powder patterns and thermal motion of polymorph S90

DFT here is VASP in r²SCAN+rVV10.

The phonons here are calculated in the learned interatomic potential that was used for the structure search.

A powder pattern is how a laboratory would recognise the phase. The lines' places follow from the cell by Bragg's law, λ = 2d sin θ, and their strengths from the structure factor F = Σ f·exp(−2π² g·U·g)·exp(2πi g·r), summed over the atoms. Here g is the reciprocal vector of length 1/d, r an atom's place, U its tensor of mean square displacements, and f its scattering strength. For X-rays f starts at the atomic number and falls with sin θ/λ, and for neutrons it's a fixed length, which doesn't grow with the atomic number. Both come from standard tables for neutral, natural atoms. The wavelength is set to λ = 1.5406 Å (copper Kα₁) throughout.

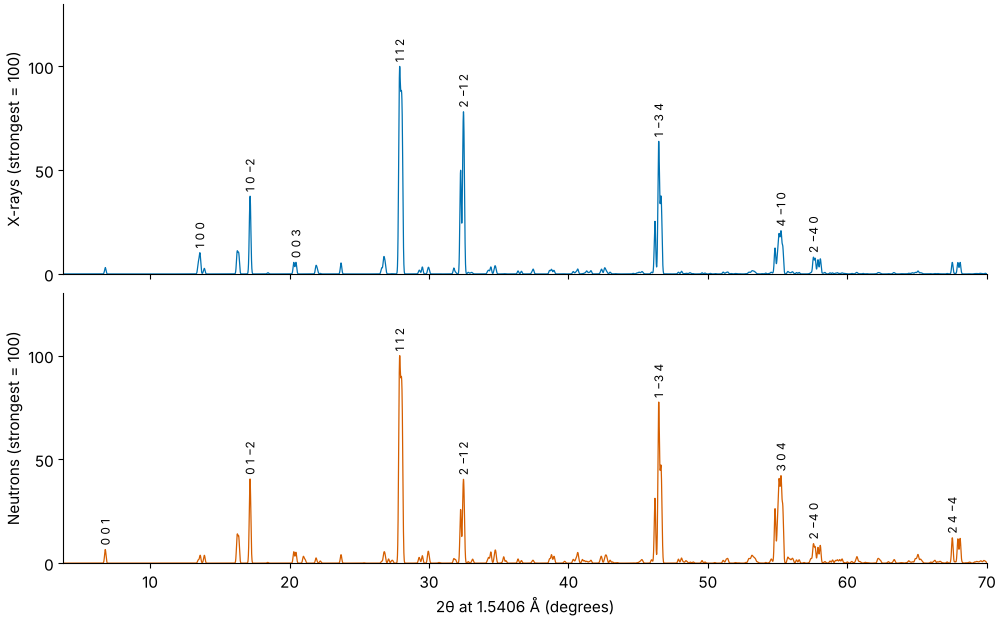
The calculated powder pattern of S90, for X-rays (top) and neutrons (bottom). Lines are given a full width of 0.12°, and some strong peaks are labelled, in the conventional cell of S90, by the reflection that adds the most at their top.

### Polymorph S90

DFT's static cell, in P-1, has a = 6.665, b = 6.719 and c = 13.300 Å, with α = 99.4°, β = 99.5° and γ = 99.6°. The thermal strain comes from the learned potential's phonons in twelve strained cells. To first order it is the elastic compliance times Σ E·γ/V, where E is a mode's energy with its zero-point part, γ its Grüneisen tensor and V the volume. At 300 K that gives 1.29%, 1.17% and 1.23% along a, b and c. The cell then has a = 6.752, b = 6.798 and c = 13.463 Å, with α = 99.4°, β = 99.7° and γ = 99.4°, which is 3.7% larger in volume. The fractional coordinates are left as DFT's.

#### Thermal motion

An atom of mass m has U = Σ E·e·e*/(m·ω²), averaged over the mesh's wave vectors and summed over the branches, where E is a mode's energy with its zero-point part and e the atom's part of its eigenvector. These come from the learned potential's harmonic phonons, on a mesh of 12×12×6. A finite mesh misses a little of the longest waves' motion. At 300 K the distinct sites have the following, in Å², with B = 8π²U for the mean.

| Element and Wyckoff letter | x | y | z | Least U | Middle | Greatest | Mean U | B |
| --- | --- | --- | --- | --- | --- | --- | --- | --- |
| Li i | 0.7228 | 0.8693 | 0.2065 | 0.0352 | 0.0402 | 0.0520 | 0.0425 | 3.35 |
| Li i | 0.8699 | 0.4323 | 0.3585 | 0.0273 | 0.0364 | 0.0501 | 0.0380 | 3.00 |
| Fe i | 0.7396 | 0.7474 | 0.8745 | 0.0172 | 0.0191 | 0.0193 | 0.0185 | 1.46 |
| Br i | 0.0678 | 0.7718 | 0.8243 | 0.0185 | 0.0251 | 0.0275 | 0.0237 | 1.87 |
| Br i | 0.6448 | 0.0660 | 0.8881 | 0.0189 | 0.0267 | 0.0375 | 0.0277 | 2.19 |
| Br i | 0.7818 | 0.6423 | 0.0337 | 0.0188 | 0.0271 | 0.0337 | 0.0265 | 2.09 |
| Br i | 0.0678 | 0.7926 | 0.3276 | 0.0149 | 0.0219 | 0.0244 | 0.0204 | 1.61 |
| Br i | 0.2118 | 0.3426 | 0.4681 | 0.0146 | 0.0223 | 0.0237 | 0.0202 | 1.59 |
| Br i | 0.3365 | 0.9243 | 0.6071 | 0.0147 | 0.0221 | 0.0241 | 0.0203 | 1.60 |
| Br i | 0.5011 | 0.5062 | 0.2523 | 0.0176 | 0.0248 | 0.0309 | 0.0244 | 1.93 |
| Sn b | 0.0000 | 0.0000 | 0.5000 | 0.0129 | 0.0140 | 0.0176 | 0.0148 | 1.17 |

| T (K) | Mean U of Li | Mean U of Fe | Mean U of Br | Mean U of Sn |
| --- | --- | --- | --- | --- |
| 0 | 0.0125 | 0.0025 | 0.0029 | 0.0016 |
| 100 | 0.0178 | 0.0067 | 0.0082 | 0.0052 |
| 200 | 0.0283 | 0.0126 | 0.0157 | 0.0100 |
| 300 | 0.0402 | 0.0185 | 0.0233 | 0.0148 |
| 400 | 0.0525 | 0.0246 | 0.0310 | 0.0197 |
| 600 | 0.0776 | 0.0367 | 0.0464 | 0.0295 |
| 900 | 0.1156 | 0.0550 | 0.0695 | 0.0442 |

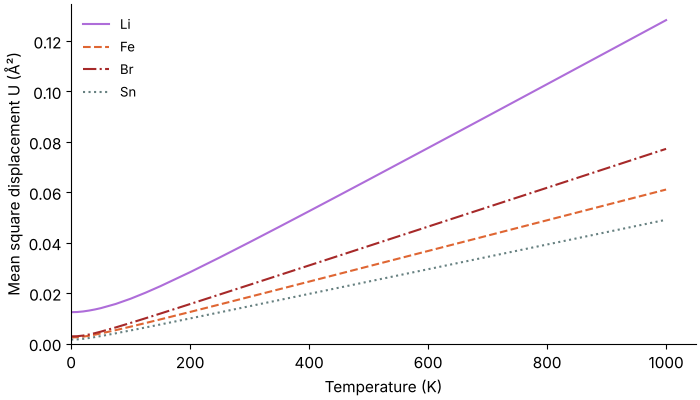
The harmonic mean square displacement along one direction in S90, averaged over directions and over each element's atoms. What remains at 0 K is zero-point motion.

#### The strongest X-ray line, worked through

For 2 0 −2, d = 3.1833 Å, so 2θ = 28.01° and sin θ/λ = 0.1571 per Å. Each element's sum is over its atoms in the calculated cell of 21, and holds their phases and thermal factors.

| Element | f (electrons) | Sum, real part | Imaginary part |
| --- | --- | --- | --- |
| Li | 1.88 | 3.574 | 0.000 |
| Fe | 21.56 | −0.241 | 0.000 |
| Br | 29.75 | −13.251 | 0.000 |
| Sn | 42.87 | 0.966 | 0.000 |

Adding f times each sum gives |F| = 351.3 electrons. The line's strength is |F|² times the number of equivalent reflections, 2, times the Lorentz and polarisation factor (1 + cos²2θ)/(sin²θ·cos θ) = 31.3. Neutrons have the same form without the factor 1 + cos²2θ.

#### Lines

From 2θ = 3.1° to 70°, 185 distinct reflections reach 1% of the strongest for X-rays or for neutrons. These are the 150 strongest. Reflections that overlap are listed apart.

| h k l | d (Å) | 2θ (°) | Equivalents | X-ray F (electrons) | X-ray strength (strongest = 100) | Neutron F (fm) | Neutron strength (strongest = 100) |
| --- | --- | --- | --- | --- | --- | --- | --- |
| 0 0 1 | 13.0107 | 6.79 | 2 | 19.1 | 5.4 | 7.7 | 11.1 |
| 0 1 0 | 6.5747 | 13.46 | 2 | 47.6 | 8.4 | 7.2 | 2.5 |
| 1 0 0 | 6.5252 | 13.56 | 2 | 54.9 | 10.9 | 4.7 | 1.1 |
| 0 0 2 | 6.5054 | 13.60 | 2 | 46.2 | 7.7 | 10.9 | 5.6 |
| 1 0 −1 | 6.3667 | 13.90 | 2 | 34.5 | 4.1 | 11.6 | 6.0 |
| 0 1 1 | 5.4517 | 16.25 | 2 | 84.1 | 17.8 | 25.6 | 21.8 |
| 1 0 1 | 5.4139 | 16.36 | 2 | 81.0 | 16.3 | 24.8 | 20.1 |
| 1 −1 0 | 5.1678 | 17.14 | 2 | 100.3 | 22.6 | 27.8 | 23.0 |
| 0 1 −2 | 5.1603 | 17.17 | 2 | 96.8 | 21.0 | 31.0 | 28.6 |
| 1 0 −2 | 5.1524 | 17.20 | 2 | 110.9 | 27.5 | 27.6 | 22.6 |
| 1 1 −1 | 4.3696 | 20.31 | 2 | 77.7 | 9.6 | 20.8 | 9.2 |
| 0 0 3 | 4.3369 | 20.46 | 2 | 78.5 | 9.6 | 20.4 | 8.8 |
| 0 1 2 | 4.2268 | 21.00 | 2 | 3.2 | 0.0 | 14.7 | 4.4 |
| 1 0 2 | 4.2047 | 21.11 | 2 | 2.9 | 0.0 | 12.0 | 2.9 |
| 1 1 −2 | 4.0566 | 21.89 | 2 | 48.0 | 3.1 | 8.2 | 1.3 |
| −1 1 2 | 4.0543 | 21.91 | 2 | 49.3 | 3.3 | 12.6 | 2.9 |
| 1 −1 2 | 4.0386 | 21.99 | 2 | 51.4 | 3.6 | 5.1 | 0.5 |
| 1 1 1 | 3.7521 | 23.69 | 2 | 89.4 | 9.2 | 20.9 | 6.9 |
| 0 2 −1 | 3.3476 | 26.61 | 2 | 73.3 | 4.8 | 10.8 | 1.5 |
| 0 1 3 | 3.3312 | 26.74 | 2 | 84.2 | 6.3 | 12.9 | 2.1 |
| −1 1 3 | 3.3286 | 26.76 | 2 | 58.0 | 3.0 | 13.2 | 2.2 |
| 2 0 −1 | 3.3258 | 26.78 | 2 | 72.3 | 4.7 | 17.0 | 3.6 |
| 1 0 3 | 3.3182 | 26.85 | 2 | 61.3 | 3.3 | 17.8 | 4.0 |
| 1 −1 3 | 3.3156 | 26.87 | 2 | 72.9 | 4.7 | 10.9 | 1.5 |
| 0 2 0 | 3.2873 | 27.10 | 2 | 8.2 | 0.1 | 16.7 | 3.4 |
| 0 0 4 | 3.2527 | 27.40 | 2 | 9.5 | 0.1 | 12.4 | 1.8 |
| 1 −2 0 | 3.1998 | 27.86 | 2 | 347.0 | 98.7 | 91.0 | 96.5 |
| 1 1 2 | 3.1930 | 27.92 | 2 | 344.6 | 96.9 | 90.0 | 94.0 |
| 2 0 −2 | 3.1833 | 28.01 | 2 | 351.3 | 100.0 | 93.1 | 100.0 |
| 0 1 −4 | 3.1745 | 28.09 | 2 | 346.5 | 96.7 | 91.1 | 95.3 |
| 0 2 1 | 3.0478 | 29.28 | 2 | 49.0 | 1.8 | 18.5 | 3.6 |
| −1 2 1 | 3.0420 | 29.34 | 2 | 51.7 | 2.0 | 12.5 | 1.7 |
| 2 0 1 | 3.0248 | 29.51 | 2 | 54.2 | 2.1 | 15.4 | 2.5 |
| 2 −1 1 | 3.0223 | 29.53 | 2 | 72.9 | 3.8 | 19.0 | 3.8 |
| 1 −2 2 | 2.9837 | 29.92 | 2 | 59.7 | 2.5 | 23.2 | 5.5 |
| −2 1 2 | 2.9791 | 29.97 | 2 | 61.8 | 2.7 | 20.9 | 4.4 |
| 1 1 −4 | 2.9748 | 30.01 | 2 | 51.7 | 1.9 | 13.9 | 2.0 |
| 1 2 −1 | 2.8133 | 31.78 | 2 | 88.8 | 4.9 | 19.8 | 3.6 |
| 2 1 −1 | 2.8029 | 31.90 | 2 | 47.6 | 1.4 | 17.8 | 2.8 |
| 1 2 −2 | 2.7720 | 32.27 | 2 | 380.4 | 86.6 | 70.0 | 43.3 |
| −1 1 4 | 2.7577 | 32.44 | 2 | 380.8 | 85.7 | 70.0 | 42.9 |
| 2 −1 2 | 2.7520 | 32.51 | 2 | 381.9 | 85.8 | 70.4 | 43.2 |
| 1 1 3 | 2.7022 | 33.13 | 2 | 12.5 | 0.1 | 15.2 | 1.9 |
| 1 2 −3 | 2.6195 | 34.20 | 2 | 56.3 | 1.7 | 16.6 | 2.2 |
| 2 1 −3 | 2.6132 | 34.29 | 2 | 69.8 | 2.6 | 22.3 | 3.9 |
| 1 0 −5 | 2.6033 | 34.42 | 2 | 64.2 | 2.1 | 20.0 | 3.1 |
| 0 0 5 | 2.6021 | 34.44 | 2 | 61.3 | 1.9 | 22.5 | 4.0 |
| 0 1 −5 | 2.6012 | 34.45 | 2 | 60.6 | 1.9 | 16.7 | 2.2 |
| 2 −2 0 | 2.5839 | 34.69 | 2 | 76.2 | 3.0 | 21.7 | 3.6 |
| 0 2 −4 | 2.5802 | 34.74 | 2 | 82.0 | 3.4 | 25.3 | 4.9 |
| 2 0 −4 | 2.5762 | 34.80 | 2 | 77.4 | 3.0 | 28.2 | 6.1 |
| 2 1 1 | 2.5368 | 35.35 | 2 | 7.1 | 0.0 | 20.2 | 3.0 |
| −2 2 1 | 2.5363 | 35.36 | 2 | 5.7 | 0.0 | 16.9 | 2.1 |
| 1 1 −5 | 2.5251 | 35.52 | 2 | 6.8 | 0.0 | 16.1 | 1.9 |
| −1 2 3 | 2.4671 | 36.39 | 2 | 73.9 | 2.5 | 21.9 | 3.4 |
| 2 −1 3 | 2.4513 | 36.63 | 2 | 70.2 | 2.2 | 17.4 | 2.1 |
| −2 1 4 | 2.3981 | 37.47 | 2 | 71.2 | 2.2 | 12.3 | 1.0 |
| −1 1 5 | 2.3279 | 38.65 | 2 | 84.5 | 2.9 | 23.2 | 3.4 |
| 1 −1 5 | 2.3204 | 38.78 | 2 | 66.0 | 1.7 | 22.3 | 3.1 |
| 1 2 2 | 2.3195 | 38.79 | 2 | 72.9 | 2.1 | 24.4 | 3.7 |
| 2 1 2 | 2.3115 | 38.93 | 2 | 66.5 | 1.8 | 19.2 | 2.3 |
| 1 1 4 | 2.3086 | 38.98 | 2 | 64.3 | 1.6 | 25.1 | 3.9 |
| 0 3 −1 | 2.2344 | 40.33 | 2 | 69.1 | 1.8 | 20.5 | 2.5 |
| −2 2 3 | 2.2237 | 40.54 | 2 | 63.4 | 1.5 | 22.7 | 3.0 |
| −3 1 1 | 2.2177 | 40.65 | 2 | 62.0 | 1.4 | 24.2 | 3.4 |
| 2 −2 3 | 2.2159 | 40.68 | 2 | 81.5 | 2.4 | 25.9 | 3.9 |
| 3 0 −2 | 2.1997 | 41.00 | 2 | 25.5 | 0.2 | 21.4 | 2.6 |
| 2 2 −2 | 2.1848 | 41.29 | 2 | 74.5 | 1.9 | 13.5 | 1.0 |
| −1 3 1 | 2.1361 | 42.28 | 2 | 42.1 | 0.6 | 17.6 | 1.7 |
| 0 3 −3 | 2.1324 | 42.35 | 2 | 80.6 | 2.1 | 28.1 | 4.3 |
| 2 2 −3 | 2.1302 | 42.40 | 2 | 81.6 | 2.2 | 15.3 | 1.3 |
| −2 1 5 | 2.1214 | 42.58 | 2 | 73.3 | 1.7 | 13.3 | 0.9 |
| 3 −1 1 | 2.1202 | 42.61 | 2 | 81.7 | 2.2 | 15.0 | 1.2 |
| 1 −2 5 | 2.1180 | 42.65 | 2 | 47.1 | 0.7 | 20.1 | 2.1 |
| 2 2 0 | 2.1167 | 42.68 | 2 | 63.6 | 1.3 | 23.0 | 2.8 |
| 0 2 4 | 2.1134 | 42.75 | 2 | 66.4 | 1.4 | 27.0 | 3.9 |
| 2 0 4 | 2.1023 | 42.99 | 2 | 68.2 | 1.5 | 21.4 | 2.4 |
| 1 3 −3 | 1.9735 | 45.95 | 2 | 66.0 | 1.2 | 21.8 | 2.2 |
| 1 3 0 | 1.9641 | 46.18 | 2 | 88.5 | 2.1 | 28.3 | 3.7 |
| 0 3 2 | 1.9632 | 46.20 | 2 | 386.2 | 40.3 | 100.1 | 46.4 |
| 3 −2 1 | 1.9622 | 46.23 | 2 | 79.4 | 1.7 | 25.1 | 2.9 |
| 2 −3 2 | 1.9537 | 46.44 | 2 | 62.0 | 1.0 | 19.4 | 1.7 |
| 3 1 0 | 1.9535 | 46.45 | 2 | 381.1 | 38.8 | 99.5 | 45.5 |
| 1 −3 4 | 1.9525 | 46.47 | 2 | 384.6 | 39.4 | 100.2 | 46.0 |
| −3 2 2 | 1.9515 | 46.50 | 2 | 382.1 | 38.9 | 99.6 | 45.4 |
| −3 1 4 | 1.9490 | 46.56 | 2 | 52.8 | 0.7 | 22.7 | 2.4 |
| 3 0 2 | 1.9487 | 46.57 | 2 | 83.1 | 1.8 | 32.0 | 4.7 |
| 0 1 6 | 1.9483 | 46.58 | 2 | 81.6 | 1.8 | 27.1 | 3.4 |
| 1 2 −6 | 1.9483 | 46.58 | 2 | 54.5 | 0.8 | 22.2 | 2.2 |
| 2 1 −6 | 1.9470 | 46.61 | 2 | 378.0 | 37.8 | 99.0 | 44.7 |
| 1 0 6 | 1.9444 | 46.68 | 2 | 384.6 | 39.1 | 100.3 | 45.8 |
| 2 2 −5 | 1.8980 | 47.89 | 2 | 76.0 | 1.4 | 27.3 | 3.2 |
| 1 −2 6 | 1.8784 | 48.42 | 2 | 19.3 | 0.1 | 19.7 | 1.7 |
| −2 2 5 | 1.8372 | 49.58 | 2 | 66.2 | 1.0 | 22.6 | 2.1 |
| −2 3 3 | 1.7864 | 51.09 | 2 | 79.3 | 1.4 | 23.0 | 2.1 |
| 3 1 −5 | 1.7794 | 51.30 | 2 | 70.0 | 1.0 | 26.4 | 2.7 |
| 3 −2 3 | 1.7764 | 51.40 | 2 | 54.3 | 0.6 | 21.5 | 1.8 |
| 2 3 −2 | 1.7295 | 52.90 | 2 | 56.9 | 0.6 | 24.4 | 2.2 |
| −1 3 4 | 1.7276 | 52.96 | 2 | 69.0 | 0.9 | 22.7 | 1.9 |
| 3 2 −2 | 1.7256 | 53.03 | 2 | 58.2 | 0.7 | 24.2 | 2.2 |
| 3 −3 0 | 1.7226 | 53.12 | 2 | 82.2 | 1.3 | 32.6 | 3.9 |
| 0 3 −6 | 1.7201 | 53.21 | 2 | 97.1 | 1.8 | 32.2 | 3.8 |
| 3 0 −6 | 1.7175 | 53.30 | 2 | 88.3 | 1.5 | 29.9 | 3.3 |
| 2 −1 6 | 1.7139 | 53.42 | 2 | 62.7 | 0.8 | 24.5 | 2.2 |
| 2 1 5 | 1.6822 | 54.50 | 2 | 60.0 | 0.7 | 21.8 | 1.7 |
| −2 1 7 | 1.6800 | 54.58 | 2 | 55.6 | 0.6 | 22.2 | 1.7 |
| 0 4 −2 | 1.6738 | 54.80 | 2 | 240.2 | 10.6 | 78.1 | 21.3 |
| 2 3 0 | 1.6732 | 54.82 | 2 | 246.7 | 11.1 | 81.7 | 23.2 |
| −2 3 4 | 1.6688 | 54.98 | 2 | 244.3 | 10.9 | 80.6 | 22.5 |
| 3 2 −4 | 1.6667 | 55.05 | 2 | 231.4 | 9.7 | 73.5 | 18.7 |
| 0 2 6 | 1.6656 | 55.09 | 2 | 244.4 | 10.8 | 80.5 | 22.4 |
| 1 3 −6 | 1.6652 | 55.11 | 2 | 241.7 | 10.6 | 79.4 | 21.8 |
| 3 −3 2 | 1.6636 | 55.17 | 2 | 247.7 | 11.1 | 82.1 | 23.3 |
| 4 −1 0 | 1.6616 | 55.24 | 2 | 234.1 | 9.9 | 74.5 | 19.1 |
| −3 1 6 | 1.6615 | 55.24 | 2 | 234.1 | 9.9 | 75.2 | 19.4 |
| 3 0 4 | 1.6607 | 55.27 | 2 | 249.3 | 11.2 | 82.9 | 23.7 |
| 1 0 −8 | 1.6580 | 55.37 | 2 | 241.2 | 10.4 | 79.2 | 21.5 |
| 2 −2 6 | 1.6578 | 55.38 | 2 | 239.6 | 10.3 | 77.7 | 20.7 |
| 1 3 3 | 1.6484 | 55.72 | 2 | 72.4 | 0.9 | 27.3 | 2.5 |
| 1 −4 3 | 1.6462 | 55.80 | 2 | 68.8 | 0.8 | 25.1 | 2.1 |
| 0 4 0 | 1.6437 | 55.89 | 2 | 70.5 | 0.9 | 28.9 | 2.8 |
| 3 1 3 | 1.6406 | 56.01 | 2 | 66.0 | 0.8 | 23.3 | 1.8 |
| −4 1 3 | 1.6384 | 56.09 | 2 | 64.0 | 0.7 | 22.6 | 1.7 |
| 4 0 0 | 1.6313 | 56.35 | 2 | 78.6 | 1.1 | 27.9 | 2.6 |
| 0 0 8 | 1.6263 | 56.54 | 2 | 84.3 | 1.2 | 28.8 | 2.8 |
| 3 2 1 | 1.6049 | 57.37 | 2 | 65.4 | 0.7 | 26.8 | 2.3 |
| 2 −4 0 | 1.5999 | 57.56 | 2 | 277.2 | 12.6 | 61.9 | 12.4 |
| 2 2 4 | 1.5965 | 57.70 | 2 | 276.6 | 12.5 | 62.0 | 12.4 |
| 4 0 −4 | 1.5917 | 57.89 | 2 | 269.1 | 11.7 | 61.1 | 12.0 |
| 2 0 −8 | 1.5882 | 58.03 | 2 | 36.2 | 0.2 | 25.1 | 2.0 |
| 0 2 −8 | 1.5872 | 58.07 | 2 | 272.6 | 12.0 | 61.4 | 12.0 |
| −2 4 1 | 1.5703 | 58.75 | 2 | 76.7 | 0.9 | 23.4 | 1.7 |
| −1 4 2 | 1.5657 | 58.94 | 2 | 68.3 | 0.7 | 26.4 | 2.2 |
| 1 1 7 | 1.5607 | 59.15 | 2 | 56.9 | 0.5 | 24.5 | 1.9 |
| 4 1 −2 | 1.5575 | 59.28 | 2 | 80.7 | 1.0 | 29.0 | 2.6 |
| 1 −1 8 | 1.5496 | 59.62 | 2 | 71.6 | 0.8 | 30.6 | 2.9 |
| 2 3 −6 | 1.5245 | 60.70 | 2 | 35.5 | 0.2 | 25.4 | 1.9 |
| 2 −4 4 | 1.4919 | 62.17 | 2 | 58.5 | 0.5 | 24.7 | 1.8 |
| −4 2 4 | 1.4896 | 62.28 | 2 | 71.1 | 0.7 | 26.1 | 2.0 |
| 2 2 −8 | 1.4874 | 62.38 | 2 | 60.3 | 0.5 | 26.1 | 1.9 |
| 4 1 1 | 1.4664 | 63.38 | 2 | 66.7 | 0.6 | 26.7 | 2.0 |
| 0 4 3 | 1.4455 | 64.40 | 2 | 63.8 | 0.5 | 26.0 | 1.9 |
| 3 3 −4 | 1.4363 | 64.87 | 2 | 70.2 | 0.6 | 26.5 | 1.9 |
| −2 3 6 | 1.4345 | 64.96 | 2 | 59.4 | 0.4 | 26.4 | 1.9 |
| −4 3 2 | 1.4324 | 65.06 | 2 | 73.2 | 0.7 | 27.9 | 2.1 |
| 1 −4 6 | 1.4324 | 65.07 | 2 | 71.4 | 0.6 | 30.6 | 2.5 |
| 3 1 −8 | 1.4287 | 65.25 | 2 | 84.6 | 0.9 | 31.3 | 2.6 |
| 2 4 −4 | 1.3860 | 67.53 | 2 | 286.2 | 9.5 | 87.7 | 19.6 |
| −2 2 8 | 1.3789 | 67.92 | 2 | 288.5 | 9.5 | 88.3 | 19.7 |
| 4 −2 4 | 1.3760 | 68.09 | 2 | 290.8 | 9.6 | 89.1 | 20.0 |

### Limits

As a test, six supercells were drawn from the harmonic phonons' own distribution of displacements, with zero-point motion. This is the rms force that the harmonic constants miss in them, as a share of the whole, at the first of 100, 300 and 600 K where it passes 40%. A large share need not shift an element's mean frequency much.

| T (K) | All atoms of S90 | Li | Fe | Br | Sn |
| --- | --- | --- | --- | --- | --- |
| 300 | 35% | 58% | 25% | 35% | 25% |
| 600 | 56% | 78% | 35% | 55% | 36% |

Texture, absorption, anomalous scattering and diffuse scattering are left out. The neutron pattern is the nuclei's alone, with no magnetic lines. In S90 56% of the rms force at 600 K isn't harmonic, so its values at that temperature and above are rough. For Li in S90 58% of the rms force isn't harmonic at 300 K, so that element's motion is rough from there. No separate long-range electric term is added to the phonons, so the splitting of longitudinal from transverse optical modes is missing at Γ and rough near it. Fluorescence from Fe would raise the background at this wavelength (copper Kα₁).

## Local structure and the atoms' vibrations of polymorph S90

The phonons here are calculated in the learned interatomic potential that was used for the structure search.

Total scattering and X-ray absorption fine structure see distances between atoms, blurred by vibration. Neighbours tend to move together, so the blur is less than their separate motions would give. For two atoms joined by the unit vector d, the mean square relative displacement is σ² = d·U₁·d + d·U₂·d − 2⟨(d·u₁)(d·u₂)⟩, where U is an atom's own mean square displacement and the last term is summed over all the phonons with their phases.

### Polymorph S90

The phonons are the learned potential's, from a supercell of 252 atoms and a mesh of 12×12×6 wave vectors. Distances are those of its static structure, with no thermal expansion.

#### Near contacts

Each row is a set of contacts that symmetry makes equal, in the first shell of its two elements. Two elements are listed if their shortest distance is within 1.25 times the larger of their nearest-neighbour distances. A shell ends at the widest gap in their distances that begins within 1.35 times the shortest. σ² is in Å². The last column is the share of the two atoms' separate motion at 300 K that their moving together removes.

| Pair | Length (Å) | In the primitive cell | σ² at 20 K | σ² at 100 K | σ² at 200 K | σ² at 300 K | σ² at 450 K | σ² at 600 K | Correlation |
| --- | --- | --- | --- | --- | --- | --- | --- | --- | --- |
| Li–Br | 2.656 | 2 | 0.0123 | 0.0142 | 0.0206 | 0.0284 | 0.0409 | 0.0537 | 55% |
| Li–Br | 2.671 | 2 | 0.0139 | 0.0162 | 0.0243 | 0.0339 | 0.0492 | 0.0648 | 53% |
| Li–Br | 2.678 | 2 | 0.0115 | 0.0137 | 0.0199 | 0.0274 | 0.0394 | 0.0517 | 50% |
| Li–Br | 2.679 | 2 | 0.0128 | 0.0151 | 0.0223 | 0.0310 | 0.0448 | 0.0590 | 50% |
| Li–Br | 2.685 | 2 | 0.0116 | 0.0139 | 0.0203 | 0.0279 | 0.0402 | 0.0528 | 49% |
| Li–Br | 2.689 | 2 | 0.0131 | 0.0155 | 0.0230 | 0.0320 | 0.0463 | 0.0610 | 50% |
| Li–Br | 2.692 | 2 | 0.0127 | 0.0152 | 0.0225 | 0.0312 | 0.0451 | 0.0594 | 48% |
| Li–Br | 2.719 | 2 | 0.0130 | 0.0160 | 0.0242 | 0.0339 | 0.0491 | 0.0646 | 45% |
| Li–Br | 2.739 | 2 | 0.0135 | 0.0171 | 0.0263 | 0.0369 | 0.0537 | 0.0708 | 41% |
| Li–Br | 2.749 | 2 | 0.0135 | 0.0174 | 0.0268 | 0.0377 | 0.0549 | 0.0724 | 40% |
| Li–Br | 2.773 | 2 | 0.0143 | 0.0188 | 0.0295 | 0.0417 | 0.0608 | 0.0803 | 36% |
| Li–Br | 2.849 | 2 | 0.0164 | 0.0238 | 0.0394 | 0.0565 | 0.0831 | 0.1099 | 23% |
| Fe–Br | 2.317 | 2 | 0.0018 | 0.0018 | 0.0023 | 0.0030 | 0.0042 | 0.0054 | 92% |
| Fe–Br | 2.325 | 2 | 0.0018 | 0.0019 | 0.0024 | 0.0031 | 0.0043 | 0.0056 | 92% |
| Fe–Br | 2.361 | 2 | 0.0019 | 0.0021 | 0.0027 | 0.0036 | 0.0051 | 0.0067 | 90% |
| Fe–Br | 2.383 | 2 | 0.0020 | 0.0022 | 0.0029 | 0.0039 | 0.0055 | 0.0071 | 90% |
| Sn–Br | 2.595 | 2 | 0.0018 | 0.0021 | 0.0032 | 0.0044 | 0.0064 | 0.0085 | 85% |
| Sn–Br | 2.599 | 2 | 0.0018 | 0.0022 | 0.0032 | 0.0045 | 0.0065 | 0.0086 | 85% |
| Sn–Br | 2.600 | 2 | 0.0018 | 0.0022 | 0.0033 | 0.0046 | 0.0066 | 0.0087 | 84% |

Where a shell is narrow, a measurement sees its thermal σ² and the static variance of its lengths added together. By kind, and split at any gap of over 0.2 Å, these are:

| Pair | Contacts in the primitive cell | Mean length (Å) | Static variance (Å²) | Thermal σ² at 20 K (Å²) | At 300 K | Range of lengths (Å) | Range of σ² at 300 K |
| --- | --- | --- | --- | --- | --- | --- | --- |
| Li–Br | 24 | 2.715 | 0.0028 | 0.0132 | 0.0349 | 2.656 to 2.849 | 0.0274 to 0.0565 |
| Fe–Br | 8 | 2.346 | 0.0007 | 0.0019 | 0.0034 | 2.317 to 2.383 | 0.0030 to 0.0039 |
| Sn–Br | 6 | 2.598 | 0.0000 | 0.0018 | 0.0045 | 2.595 to 2.600 | 0.0044 to 0.0046 |

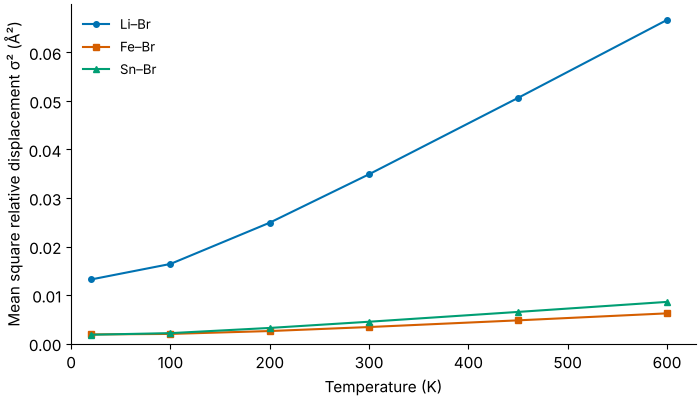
The mean σ² of each kind of near contact in S90. A stiff bond has a small value that rises slowly.

#### Pair distribution

Every pair within 13.5 Å adds a Gaussian of variance σ² at its distance. With ρᵢⱼ(r) the pairs of two elements per Å and per atom, each counted from both of its atoms, ρ the atoms per Å³ and w an element's weight, G(r) = Σ wᵢ·wⱼ·ρᵢⱼ(r)/(⟨w⟩²·r) − 4πr·ρ. Here ρ = 1/26.608. For X-rays w is taken as the atomic number, and for neutrons it is the natural element's scattering length in pymatgen's table. That length is negative for Li, whose pairs with the other elements give negative peaks. At 300 K, in 1/Å²:

| r (Å) | X-rays | neutrons |
| --- | --- | --- |
| 1.20 | −0.57 | −0.57 |
| 1.30 | −0.61 | −0.61 |
| 1.40 | −0.66 | −0.66 |
| 1.50 | −0.71 | −0.71 |
| 1.60 | −0.76 | −0.76 |
| 1.70 | −0.80 | −0.80 |
| 1.80 | −0.85 | −0.85 |
| 1.90 | −0.90 | −0.90 |
| 2.00 | −0.94 | −0.95 |
| 2.10 | −0.99 | −1.00 |
| 2.20 | −0.88 | −0.75 |
| 2.30 | 0.76 | 2.52 |
| 2.40 | 0.44 | 1.64 |
| 2.50 | 0.09 | −0.68 |
| 2.60 | 1.74 | −0.02 |
| 2.70 | −0.21 | −1.50 |
| 2.80 | −1.10 | −1.98 |
| 2.90 | −1.25 | −1.80 |
| 3.00 | −1.35 | −1.64 |
| 3.10 | −1.44 | −1.55 |
| 3.20 | −1.49 | −1.53 |
| 3.30 | −1.48 | −1.48 |
| 3.40 | −1.22 | −1.20 |
| 3.50 | −0.23 | −0.13 |
| 3.60 | 1.80 | 2.03 |
| 3.70 | 3.83 | 4.17 |
| 3.80 | 4.66 | 5.00 |
| 3.90 | 3.99 | 4.28 |
| 4.00 | 2.28 | 2.47 |
| 4.10 | 0.49 | 0.59 |
| 4.20 | −0.64 | −0.57 |
| 4.30 | −0.99 | −0.85 |
| 4.40 | −0.83 | −0.55 |
| 4.50 | −0.52 | −0.20 |
| 4.60 | −0.36 | −0.21 |
| 4.70 | −0.50 | −0.63 |
| 4.80 | −0.90 | −1.22 |
| 4.90 | −1.39 | −1.71 |
| 5.00 | −1.69 | −1.90 |
| 5.10 | −1.51 | −1.57 |
| 5.20 | −1.02 | −0.96 |
| 5.30 | −0.76 | −0.65 |
| 5.40 | −0.62 | −0.49 |
| 5.50 | −0.66 | −0.53 |
| 5.60 | −0.84 | −0.73 |
| 5.70 | −0.85 | −0.77 |
| 5.80 | −0.49 | −0.55 |
| 5.90 | 0.04 | −0.36 |
| 6.00 | 0.30 | −0.54 |
| 6.10 | 0.06 | −1.08 |
| 6.20 | −0.35 | −1.43 |
| 6.30 | −0.19 | −0.89 |
| 6.40 | 0.99 | 0.80 |
| 6.50 | 2.80 | 3.10 |
| 6.60 | 4.14 | 4.77 |
| 6.70 | 4.05 | 4.86 |
| 6.80 | 2.66 | 3.56 |
| 6.90 | 0.91 | 1.90 |
| 7.00 | −0.48 | 0.55 |
| 7.10 | −1.43 | −0.51 |
| 7.20 | −2.03 | −1.35 |
| 7.30 | −2.21 | −1.79 |
| 7.40 | −1.88 | −1.65 |
| 7.50 | −1.22 | −1.07 |
| 7.60 | −0.57 | −0.43 |
| 7.70 | −0.22 | −0.06 |
| 7.80 | −0.11 | 0.03 |
| 7.90 | −0.02 | −0.02 |
| 8.00 | 0.13 | −0.18 |

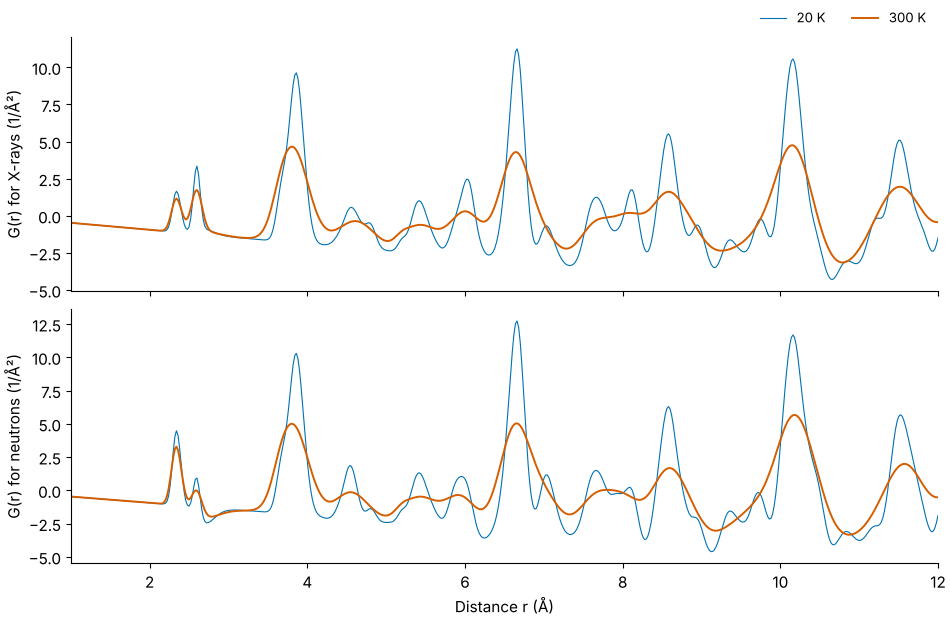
The reduced pair distribution function of S90 at 20 and 300 K, weighted for X-rays and for neutrons. The peaks' widths come from harmonic vibration alone, with no instrument's blur.

#### Kinetic energies and isotopes

An atom's kinetic energy K is half of its share of every mode's energy, and its mean force constant is its mass times its mean square angular frequency. K exceeds the classical 3kT/2 by an amount that, when hot, goes as the force constant over the mass, so among one element's sites the stiffest draws the heavy isotopes most. Modes too soft to count elsewhere are given their classical energy here. For a nominal isotope one unit heavier than the element's mean mass m, whether or not it has one, ln β = (K/kT − 3/2)/(m + 1), to first order in the mass. For the first site below at 300 K that is (42.194/25.852 − 1.5)/(6.94 + 1) = 16.64×10⁻³. Between two phases at equilibrium the difference of their 1000 ln β is the vibrational part of the fractionation, per thousand. In the heaviest elements the nucleus's size matters more.

| Element | Atoms | Nearest neighbour (Å) | K at 20 K (meV) | K at 300 K | K at 600 K | Force constant (N/m) | 1000 ln β at 300 K | At 600 K |
| --- | --- | --- | --- | --- | --- | --- | --- | --- |
| Li | 2 | 2.656 | 19.613 | 42.194 | 79.291 | 19 | 16.64 | 4.23 |
| Li | 2 | 2.678 | 21.195 | 42.757 | 79.581 | 22 | 19.38 | 4.93 |
| Fe | 2 | 2.317 | 20.380 | 43.072 | 79.755 | 196 | 2.92 | 0.75 |
| Br | 2 | 2.383 | 9.435 | 39.826 | 78.086 | 67 | 0.50 | 0.13 |
| Br | 2 | 2.317 | 9.273 | 39.914 | 78.134 | 74 | 0.54 | 0.14 |
| Br | 2 | 2.325 | 9.348 | 39.907 | 78.130 | 73 | 0.54 | 0.14 |
| Br | 2 | 2.599 | 10.264 | 39.880 | 78.112 | 71 | 0.53 | 0.13 |
| Br | 2 | 2.600 | 10.346 | 39.891 | 78.117 | 71 | 0.53 | 0.13 |
| Br | 2 | 2.595 | 10.307 | 39.889 | 78.116 | 71 | 0.53 | 0.13 |
| Br | 2 | 2.361 | 9.238 | 39.814 | 78.081 | 67 | 0.50 | 0.13 |
| Sn | 1 | 2.595 | 14.137 | 40.955 | 78.661 | 209 | 0.70 | 0.18 |

### Limits

As a test, six supercells were drawn from the harmonic phonons' own distribution of displacements, with zero-point motion. This is the rms force that the harmonic constants miss in them, as a share of the whole, at the first of 100, 300 and 600 K where it passes 40%. A large share need not shift an element's mean frequency much.

| T (K) | All atoms of S90 | Li | Fe | Br | Sn |
| --- | --- | --- | --- | --- | --- |
| 300 | 35% | 58% | 25% | 35% | 25% |
| 600 | 56% | 78% | 35% | 55% | 36% |

The motion is harmonic, so the peaks are symmetric. These values have no error bar of their own. The potential has no spins, so magnetic order, its heat capacity and its coupling to the lattice are left out. In S90 56% of the rms force at 600 K isn't harmonic, so its values at that temperature and above are rough. For Li in S90 58% of the rms force isn't harmonic at 300 K, so that element's motion is rough from there. No separate long-range electric term is added to the phonons, so the splitting of longitudinal from transverse optical modes is missing at Γ and rough near it.

## Optical properties of Li4Fe2SnBr14 in polymorph S90

It is one ordered structure, in space group P-1.

#### Set-up

The cell has 21 atoms, and these vectors in Å, which fix the axes x, y and z and all fractional coordinates: a₁ = (6.6653, -0.0017, -0.0052); a₂ = (-1.1194, 6.6253, -0.0019); a₃ = (-2.1873, -2.5768, 12.8629). The ground state is that of r²SCAN+rVV10 in VASP, at 600 eV on a 4×4×2 mesh, with 156 valence electrons. A Hubbard U − J of 2.2 eV on the d shell of Fe is added, as calculated in VASP for this composition, chosen within the range tried to match HSE06's moment, and the structure is kept as it was relaxed, without a U and with the relaxation's own spins. The spins are in the lowest collinear order that was found for a cell of 21 atoms, with opposed sublattices.

```
       N       E                     dE             d eps       ncg     rms          rms(c)
DAV:   1     0.144034440340E+04    0.14403E+04   -0.77431E+04 16245   0.410E+03
DAV:   2    -0.100772177875E+03   -0.15411E+04   -0.14630E+04 16020   0.108E+03
DAV:   3    -0.318237718930E+03   -0.21747E+03   -0.21509E+03 16740   0.231E+02
DAV:   4    -0.327110938003E+03   -0.88732E+01   -0.88240E+01 13590   0.400E+01
DAV:   5    -0.327642390990E+03   -0.53145E+00   -0.52893E+00 15825   0.162E+01
DAV:   6    -0.327656779987E+03   -0.14389E-01   -0.14313E-01 10995   0.164E+00    0.410E+01
DAV:   7    -0.274708622973E+03    0.52948E+02   -0.71482E+01 15495   0.178E+02    0.155E+01
DAV:   8    -0.275505849199E+03   -0.79723E+00   -0.88929E+00 15600   0.300E+01    0.151E+01
DAV:   9    -0.275351249357E+03    0.15460E+00   -0.57665E-01 15510   0.898E+00    0.132E+01
DAV:  10    -0.275068208044E+03    0.28304E+00   -0.35180E+00 15150   0.316E+01    0.358E+00
DAV:  11    -0.275119707946E+03   -0.51500E-01   -0.29105E-01 14280   0.629E+00    0.227E+00
DAV:  12    -0.275116965486E+03    0.27425E-02   -0.36223E-02 16500   0.286E+00    0.142E+00
DAV:  13    -0.275117979167E+03   -0.10137E-02   -0.97500E-03 14490   0.124E+00    0.541E-01
DAV:  14    -0.275115639872E+03    0.23393E-02   -0.14948E-02 14550   0.273E+00    0.330E-01
DAV:  15    -0.275116099503E+03   -0.45963E-03   -0.17642E-03 15330   0.681E-01    0.156E-01
DAV:  16    -0.275116152817E+03   -0.53314E-04   -0.25551E-04 16560   0.323E-01    0.799E-02
DAV:  17    -0.275116165055E+03   -0.12238E-04   -0.20925E-04 14625   0.255E-01    0.224E-02
DAV:  18    -0.275116182109E+03   -0.17054E-04   -0.47518E-05 12345   0.471E-02    0.128E-02
DAV:  19    -0.275116181956E+03    0.15381E-06   -0.22877E-06  6570   0.284E-02
   1 F= -.27511618E+03 E0= -.27511618E+03  d E =-.145557E-65  mag=     0.0000
```

Its density was then held while many empty bands were found on other meshes. ε₂ is the sum of the squared dipoles of all the vertical transitions at each energy, integrated by tetrahedra, and ε₁ follows from it by the Kramers–Kronig relation. This treats electrons and holes as independent, so it has no excitons, no local fields and no transitions that need a phonon. These are the optical run's main settings.

```
ENCUT = 600
NBANDS = 246
ISMEAR = -5
SIGMA = 0.03
ISPIN = 2
LDAU = True
LDAUL = -1 2 -1 -1
LDAUU = 0.0 2.2 0.0 0.0
METAGGA = R2SCAN
LUSE_VDW = True
BPARAM = 11.95
CPARAM = 0.0093
ICHARG = 11
LOPTICS = True
OMEGAMAX = 120
NEDOS = 12001
CSHIFT = 1e-06
```

#### Convergence

On the 3×3×2 mesh VASP's real part begins with the static tensor:

```
  frequency dependent      REAL DIELECTRIC FUNCTION (independent particle, no local field effects) density-density
     E(ev)        X           Y           Z          XY          YZ          ZX
    0.000000    4.146244    4.268130    4.264669   -0.052208   -0.038122    0.028381
```

On the 5×5×2 mesh VASP's real part begins with the static tensor:

```
  frequency dependent      REAL DIELECTRIC FUNCTION (independent particle, no local field effects) density-density
     E(ev)        X           Y           Z          XY          YZ          ZX
    0.000000    4.146925    4.268340    4.267316   -0.052624   -0.038734    0.025565
```

| Mesh | Distinct points | Bands | Complete to (eV) | Least direct gap (eV) | ε₁(0) along x | Along y | Along z | Mean |
| --- | --- | --- | --- | --- | --- | --- | --- | --- |
| 3×3×2 | 10 | 270 | 27.41 | 2.241 | 4.146 | 4.268 | 4.265 | 4.226 |
| 5×5×2 | 26 | 300 | 29.89 | 2.241 | 4.147 | 4.268 | 4.267 | 4.228 |

A run is complete up to its top band's lowest level, measured from the valence top. VASP rounds the number of bands up to suit its processors, so two meshes can have unlike numbers. The finer mesh is the one used from here on. As a check, the static limit was also summed directly from the dipoles at the mesh's points, as ε = 1 + (8π e²/V) Σ w r²/ΔE, where r² is the squared dipole as a mean over x, y and z, with e² = 14.400 eV Å, V = 567.87 Å³ and w each point's weight with its spins. That gives 4.226, against 4.228 from VASP. Up to 25 eV, where both runs are complete, this sum is 4.199 on the coarser mesh and 4.197 on the finer. The table shows how this sum and the oscillator strengths build up with the transitions' energy.

| Up to (eV) | ε₁(0) so far | Electrons' worth of strength |
| --- | --- | --- |
| 3 | 1.422 | 1.26 |
| 4 | 1.770 | 2.95 |
| 5 | 1.901 | 3.99 |
| 6 | 2.085 | 6.45 |
| 7 | 2.317 | 10.55 |
| 8 | 2.597 | 16.99 |
| 9 | 2.918 | 26.56 |
| 10 | 3.257 | 39.18 |
| 12 | 3.742 | 62.95 |
| 14 | 3.962 | 77.88 |
| 16 | 4.056 | 86.49 |
| 18 | 4.112 | 93.13 |
| 20 | 4.151 | 98.79 |
| 22 | 4.177 | 103.54 |
| 24 | 4.192 | 106.71 |
| 26 | 4.201 | 109.25 |
| 28 | 4.208 | 111.31 |
| 30 | 4.213 | 113.02 |
| all | 4.226 | 125.17 |

A complete set of bands would give about the cell's 156 electrons, so 31 are missing, all in transitions above 29.89 eV. One electron's strength at the energy ΔE adds (4π e² ħ²/mV)/ΔE² = 2.43 eV²/ΔE² to the static permittivity. So the permittivity here is too low, by at most 31 × 2.43/29.89² = 0.08, and by less as far as those transitions lie higher.

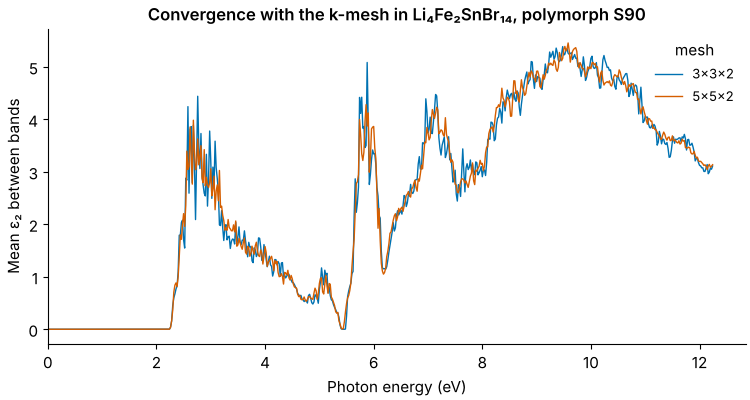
The mean ε₂ of transitions between bands on each k-mesh, as calculated, with no shift and no further smoothing.

#### The gap

The band edges were sought on the finer mesh and in a further run at the held density, at Γ and at the points where the band edges lay without a U. These are VASP's levels in eV round the gap, where the edges and the least direct gap lie. The two spins have the same levels, so either stands for both.

```
 spin component 1
 k-point     1 :       0.0000    0.0000    0.0000
  band No.  band energies     occupation
     77      -0.3774      1.00000
     78      -0.2693      1.00000
     79       1.9717      0.00000
     80       2.0518      0.00000
 spin component 1
 k-point     2 :       0.5000    0.0000    0.0000
  band No.  band energies     occupation
     77      -0.5041      1.00000
     78      -0.3865      1.00000
     79       1.9251      0.00000
     80       2.0225      0.00000
```

So r²SCAN+rVV10+U has the valence top at Γ and the conduction bottom at (0.5, 0, 0), and its gap is 1.9251 − (-0.2693) = 2.194 eV. The least direct gap is 2.241 eV, at Γ.

A semilocal functional tends to make gaps too narrow, so the levels were calculated again in the hybrid HSE06, with no U. A gap needs fewer k-points than a spectrum does. It was run at 500 eV on a 2×2×1 mesh, with the points where the band edges lay without a U added at no weight where the mesh lacks them. r²SCAN+U was run first with the same settings and no rVV10, to give the starting orbitals and a gap to compare with.

```
 spin component 1
 k-point     1 :       0.0000    0.0000    0.0000
  band No.  band energies     occupation
     77      -0.3698      1.00000
     78      -0.2619      1.00000
     79       1.9848      0.00000
     80       2.0640      0.00000
 spin component 1
 k-point     2 :       0.5000    0.0000    0.0000
  band No.  band energies     occupation
     77      -0.4952      1.00000
     78      -0.3787      1.00000
     79       1.9389      0.00000
     80       2.0344      0.00000
```

Its gap is 1.9389 − (-0.2619) = 2.201 eV, and its least direct gap among these few points 2.247 eV. The hybrid then took these settings and cycles.

```
ENCUT = 500
NBANDS = 90
ISPIN = 2
GGA = PE
LHFCALC = True
HFSCREEN = 0.20787
PRECFOCK = Fast
```

```
       N       E                     dE             d eps       ncg     rms          rms(c)
DAV:   1    -0.985098609855E+02   -0.98510E+02   -0.25522E+00  2160   0.190E+01    0.148E+00
DAV:   2    -0.985289904921E+02   -0.19130E-01   -0.18733E-01  2760   0.546E+00    0.116E+00
DAV:   3    -0.985288156510E+02    0.17484E-03   -0.96206E-03  2670   0.168E+00    0.823E-01
DAV:   4    -0.985272628392E+02    0.15528E-02   -0.24379E-03  1830   0.893E-01    0.593E-01
DAV:   5    -0.985270754052E+02    0.18743E-03   -0.33955E-03  1680   0.619E-01    0.438E-01
DAV:   6    -0.985271731707E+02   -0.97765E-04   -0.54248E-04  1020   0.435E-01    0.330E-01
DAV:   7    -0.985273415457E+02   -0.16838E-03   -0.18238E-03  1530   0.420E-01
   1 F= -.98527342E+02 E0= -.98527342E+02  d E =-.287446E-65  mag=    -0.0000
```

These are its levels at every point that was run, in spin 1.

```
 spin component 1
 k-point     1 :       0.0000    0.0000    0.0000
  band No.  band energies     occupation
     77      -0.8419      1.00000
     78      -0.7226      1.00000
     79       2.2447      0.00000
     80       2.3448      0.00000
 k-point     2 :       0.5000    0.0000    0.0000
  band No.  band energies     occupation
     77      -0.9670      1.00000
     78      -0.8480      1.00000
     79       2.2095      0.00000
     80       2.3088      0.00000
 k-point     3 :       0.0000    0.5000    0.0000
  band No.  band energies     occupation
     77      -0.8483      1.00000
     78      -0.7990      1.00000
     79       2.2422      0.00000
     80       2.3033      0.00000
 k-point     4 :       0.5000    0.5000    0.0000
  band No.  band energies     occupation
     77      -1.0525      1.00000
     78      -0.9212      1.00000
     79       2.2197      0.00000
     80       2.2512      0.00000
```

The valence top lies at Γ and the conduction bottom at (0.5, 0, 0), so the gap is 2.2095 − (-0.7226) = 2.932 eV. Among these points the least direct gap is 2.967 eV, at Γ. At the same settings the hybrid thus changes the gap by +0.731 eV. Those settings, with no rVV10, a lower cutoff and fewer points, take the gap from r²SCAN+rVV10+U's 2.194 to 2.201 eV, which no error bar here covers. Against the gap of the spectrum's own bands, HSE06's lies 2.9321 − 2.1944 = 0.7377 eV higher. Moving all their empty levels up by that puts their least direct gap at 2.241 + 0.738 = 2.98 eV.

For an error bar both were run again on a 1×1×1 mesh. First r²SCAN+U, then HSE06:

```
 spin component 1
 k-point     1 :       0.0000    0.0000    0.0000
  band No.  band energies     occupation
     77      -0.3808      1.00000
     78      -0.2697      1.00000
     79       2.0553      0.00000
     80       2.1628      0.00000
 spin component 1
 k-point     2 :       0.5000    0.0000    0.0000
  band No.  band energies     occupation
     77      -0.5005      1.00000
     78      -0.3893      1.00000
     79       2.0301      0.00000
     80       2.0735      0.00000
```

```
 spin component 1
 k-point     1 :       0.0000    0.0000    0.0000
  band No.  band energies     occupation
     77      -0.8956      1.00000
     78      -0.7711      1.00000
     79       2.3438      0.00000
     80       2.4669      0.00000
 spin component 1
 k-point     2 :       0.5000    0.0000    0.0000
  band No.  band energies     occupation
     77      -0.9582      1.00000
     78      -0.8563      1.00000
     79       2.2967      0.00000
     80       2.3469      0.00000
```

Here the gaps are 2.0301 − (-0.2697) = 2.300 eV and 2.2967 − (-0.7711) = 3.068 eV, so the hybrid's change is +0.768 eV. HSE06's gaps on the two meshes differ by |2.9321 − 3.0678| = 0.1357 eV.

Heavy atoms' orbitals make up part of the band edges, so r²SCAN+U was also run with spinors and spin–orbit coupling, self-consistently on a 2×2×1 mesh with the points where the band edges lay without a U added, and with the spins along z. Without the coupling it gave edges that are already printed above. These are the edges with it, where each level holds one electron.

```
 k-point     1 :       0.0000    0.0000    0.0000
  band No.  band energies     occupation
    153      -0.3090      1.00000
    154      -0.3089      1.00000
    155      -0.1606      1.00000
    156      -0.1603      1.00000
    157       1.9862      0.00000
    158       1.9862      0.00000
    159       2.0651      0.00000
    160       2.0652      0.00000
 k-point     2 :       0.5000    0.0000    0.0000
  band No.  band energies     occupation
    153      -0.4224      1.00000
    154      -0.4221      1.00000
    155      -0.3202      1.00000
    156      -0.3197      1.00000
    157       1.9339      0.00000
    158       1.9341      0.00000
    159       2.0453      0.00000
    160       2.0454      0.00000
```

The gap goes from 1.9389 − (-0.2619) = 2.201 eV to 1.9339 − (-0.1603) = 2.094 eV, a change of -0.107 eV. Added to HSE06's gap, that gives 2.83 eV. The spectrum below leaves the coupling out.

#### Which transitions are allowed

A transition's oscillator strength along an axis is f = ΔE |r|² / (ħ²/2m), with r the dipole between its two states, read from VASP's file WAVEDER. It is added up over degenerate levels, for one spin. ħ²/2m is 3.810 eV Å². Here and below, physical constants are CODATA's. V1 is the highest filled band and C1 the lowest empty one. Here a transition counts as allowed if f reaches 0.05 along some axis, as forbidden if it stays under 0.001, and as weak in between. These are the lowest at the points of the further run, among those from at most the 11 highest filled bands to at most the 7 lowest empty ones, with r²SCAN+rVV10+U's own energies.

At Γ:

| ΔE (eV) | From | To | r² along x, y, z (Å²) | f along x | f along y | f along z | Kind |
| --- | --- | --- | --- | --- | --- | --- | --- |
| 2.241 | V1 (Br p 92%) | C1 (Fe d 75% and Br p 18%) | 0.0020, 0.0146, 0.0576 | 0.0012 | 0.0086 | 0.0339 | weak |
| 2.321 | V1 (Br p 92%) | C2 (Fe d 87% and Br p 12%) | 0.0083, 0.0008, 0.0082 | 0.0051 | 0.0005 | 0.0050 | weak |
| 2.349 | V2 (Br p 88% and Fe d 10%) | C1 (Fe d 75% and Br p 18%) | 0.0112, 0.0787, 0.0000 | 0.0069 | 0.0486 | 0.0000 | weak |
| 2.382 | V1 (Br p 92%) | C3 (Fe d 47%, Br p 36% and Sn s 13%) | 0.1362, 0.0788, 0.0299 | 0.0851 | 0.0493 | 0.0187 | allowed |
| 2.397 | V3 (Br p 90%) | C1 (Fe d 75% and Br p 18%) | 0.0371, 0.0043, 0.1128 | 0.0233 | 0.0027 | 0.0710 | allowed |
| 2.429 | V2 (Br p 88% and Fe d 10%) | C2 (Fe d 87% and Br p 12%) | 0.0037, 0.0098, 0.0039 | 0.0024 | 0.0062 | 0.0025 | weak |
| 2.434 | V1 (Br p 92%) | C4 (Fe d 58% and Br p 30%) | 0.0329, 0.0143, 0.0514 | 0.0210 | 0.0091 | 0.0329 | weak |
| 2.440 | V1 (Br p 92%) | C5 (Fe d 78% and Br p 19%) | 0.0042, 0.0002, 0.0288 | 0.0027 | 0.0001 | 0.0184 | weak |
| 2.469 | V1 (Br p 92%) | C6 (Fe d 76% and Br p 21%) | 0.0131, 0.0013, 0.0123 | 0.0085 | 0.0008 | 0.0080 | weak |
| 2.477 | V3 (Br p 90%) | C2 (Fe d 87% and Br p 12%) | 0.0208, 0.0000, 0.0011 | 0.0135 | 0.0000 | 0.0007 | weak |

At (0.5, 0, 0):

| ΔE (eV) | From | To | r² along x, y, z (Å²) | f along x | f along y | f along z | Kind |
| --- | --- | --- | --- | --- | --- | --- | --- |
| 2.312 | V1 (Br p 91%) | C1 (Fe d 87% and Br p 10%) | 0.0381, 0.0102, 0.0117 | 0.0231 | 0.0062 | 0.0071 | weak |
| 2.409 | V1 (Br p 91%) | C2 (Fe d 84% and Br p 12%) | 0.0113, 0.0045, 0.0083 | 0.0072 | 0.0028 | 0.0052 | weak |
| 2.429 | V2 (Br p 91%) | C1 (Fe d 87% and Br p 10%) | 0.0282, 0.0422, 0.0008 | 0.0180 | 0.0269 | 0.0005 | weak |
| 2.460 | V1 (Br p 91%) | C3 (Fe d 80% and Br p 17%) | 0.0111, 0.0082, 0.0030 | 0.0072 | 0.0053 | 0.0019 | weak |
| 2.461 | V3 (Br p 95%) | C1 (Fe d 87% and Br p 10%) | 0.0036, 0.0219, 0.0035 | 0.0023 | 0.0141 | 0.0023 | weak |
| 2.527 | V2 (Br p 91%) | C2 (Fe d 84% and Br p 12%) | 0.0125, 0.0078, 0.0183 | 0.0083 | 0.0052 | 0.0121 | weak |
| 2.541 | V1 (Br p 91%) | C4 (Fe d 71% and Br p 22%) | 0.0158, 0.0028, 0.0056 | 0.0105 | 0.0019 | 0.0037 | weak |
| 2.557 | V4 (Br p 92%) | C1 (Fe d 87% and Br p 10%) | 0.1871, 0.0126, 0.0172 | 0.1256 | 0.0084 | 0.0115 | allowed |
| 2.558 | V3 (Br p 95%) | C2 (Fe d 84% and Br p 12%) | 0.0072, 0.0058, 0.0009 | 0.0048 | 0.0039 | 0.0006 | weak |
| 2.577 | V5 (Br p 94%) | C1 (Fe d 87% and Br p 10%) | 0.2649, 0.0307, 0.0015 | 0.1792 | 0.0208 | 0.0010 | allowed |

The lowest transition, at Γ, goes from Br p 92% to Fe d 75% and Br p 18%. It is weak, with f = 0.034 along z. The lowest allowed one at the points listed lies 0.141 eV higher, at Γ.

#### The spectrum

These are rows of VASP's imaginary part, every 0.1 eV and then every 0.5, on the 5×5×2 mesh, from just under the gap, before any shift.

```
  frequency dependent IMAGINARY DIELECTRIC FUNCTION (independent particle, no local field effects) density-density
     E(ev)      X         Y         Z        XY        YZ        ZX
    2.000000    0.000000    0.000000    0.000000    0.000000    0.000000    0.000000
    2.100000    0.000000    0.000000    0.000000    0.000000    0.000000    0.000000
    2.200000    0.000000    0.000000    0.000000    0.000000    0.000000    0.000000
    2.300000    0.136171    0.176974    0.675135    0.070527   -0.286023   -0.233975
    2.400000    0.746909    1.046387    1.219878    0.063899   -0.411020   -0.419502
    2.500000    1.602088    2.387597    2.470843    0.008701   -0.596105   -0.122575
    2.600000    2.964009    2.726485    2.669955   -0.408014   -0.441928    0.076385
    2.700000    3.823649    3.165915    2.865139   -0.359987   -0.443336    0.302145
    2.800000    3.110707    2.646766    4.044212   -0.421414   -0.417130    0.569497
    2.900000    2.959426    2.685800    2.061860    0.058897    0.195552   -0.089688
    3.000000    2.918615    3.361980    3.629121   -0.143055   -0.083376   -0.344958
    3.100000    2.187019    2.818757    2.861384    0.024685    0.375158    0.299229
    3.200000    2.153045    2.661527    2.441951   -0.131945   -0.018336    0.309257
    3.300000    1.552407    1.982090    1.923319   -0.146657    0.007330    0.182135
    3.400000    1.731883    2.139358    1.854706   -0.295672    0.320275    0.033017
    3.500000    1.339194    1.735239    1.729841   -0.084091    0.039728    0.161781
    3.600000    1.663808    1.746796    1.654847    0.066328   -0.172004    0.249700
    3.700000    1.569670    1.756775    1.457080   -0.142712   -0.078056    0.154953
    3.800000    1.175029    1.587862    1.420197   -0.068706    0.101640    0.145739
    3.900000    1.479747    1.668466    1.035356   -0.135430   -0.008125    0.130570
    4.000000    1.667254    1.758517    1.339732   -0.157402    0.013132    0.087151
    4.100000    1.281010    1.499982    1.352577   -0.060487   -0.127665    0.225116
    4.200000    1.079376    1.378699    1.167594   -0.158371   -0.039433   -0.087972
    4.300000    1.129008    1.037055    1.088553   -0.127587    0.092672   -0.014062
    4.400000    0.827150    0.907404    1.309115    0.013105    0.046004    0.107107
    4.500000    0.857186    0.859247    1.196243    0.060267   -0.010949    0.089596
    4.600000    0.525563    0.707192    0.720813    0.064683   -0.056426   -0.026071
    4.700000    0.488709    0.504111    0.632624    0.000472   -0.021583    0.044266
    4.800000    0.570930    0.627736    0.692894    0.091573   -0.020074   -0.029185
    4.900000    0.677567    0.680547    0.777162    0.065931   -0.086931   -0.032530
    5.000000    0.850623    0.969288    0.798333   -0.152964   -0.192541   -0.034652
    5.100000    0.707134    0.870174    1.032062   -0.180934   -0.140931    0.026067
    5.200000    1.116888    0.874871    0.720911    0.082609    0.298489    0.289744
    5.300000    0.380114    0.321845    0.267950   -0.042948   -0.017404   -0.085275
    5.400000    0.025560    0.013864    0.041559   -0.004235    0.006275   -0.006369
    5.500000    0.214231    1.147392    0.115369    0.381111   -0.142531   -0.016735
    5.600000    1.151784    1.642965    1.117621    0.263721   -0.032817    0.476697
    5.700000    2.869319    2.776498    3.192913   -0.099584    0.424747    0.098210
    5.800000    3.489542    2.577874    3.642390   -0.370213    0.607503   -0.759348
    5.900000    4.023309    3.998122    4.904707   -0.641083    0.547691   -0.082229
    6.000000    3.640273    5.100654    3.067500   -0.137103   -0.542836    0.673508
    6.100000    1.511565    2.231762    3.609109    0.176118   -0.062496    0.208322
    6.200000    0.836958    0.915853    1.495036   -0.017893    0.059172    0.106878
    6.300000    1.670087    1.479728    2.332233   -0.074170    0.206773   -0.019015
    6.400000    2.128084    2.015693    2.525048   -0.024328    0.149193    0.150069
    6.500000    2.250627    2.403959    2.171493    0.004810    0.148464    0.142115
    6.600000    2.684628    2.806817    2.260521   -0.046088   -0.028760    0.142069
    6.700000    2.664709    2.939475    2.437310    0.165893   -0.108524   -0.065801
    6.800000    2.452857    2.587235    2.683325    0.135598    0.109598    0.003286
    6.900000    3.028555    3.120067    2.948502   -0.129941   -0.161462    0.341383
    7.000000    3.086932    4.065073    4.116428   -0.089107   -0.102329    0.009682
    7.100000    3.426026    4.532450    4.289676   -0.283225   -0.386336    0.106723
    7.200000    3.081331    4.097670    3.513784   -0.212701    0.297253    0.052196
    7.300000    3.683545    3.590751    3.387619    0.002296   -0.026871    0.084751
    7.400000    3.345872    3.417920    3.293009    0.026569    0.162341   -0.095435
    7.500000    2.859610    2.650660    2.769270    0.197744   -0.074034    0.060708
    7.600000    2.781031    2.691835    2.936462    0.003031   -0.313920   -0.087126
    7.700000    2.920769    2.750542    2.914716   -0.325818   -0.085179    0.022213
    7.800000    3.288795    2.763505    2.994796   -0.089081   -0.041648   -0.147919
    7.900000    3.022584    2.954835    3.041931   -0.144002    0.066370   -0.074711
    8.000000    3.191967    3.271189    3.148576   -0.246153   -0.195487   -0.215323
    8.100000    3.355905    3.287580    3.623579    0.069602   -0.181050   -0.302746
    8.200000    3.751140    3.607265    3.891934    0.213010    0.066171    0.123005
    8.300000    4.468374    4.040494    4.337554    0.264875    0.304817    0.145134
    8.400000    4.708589    3.880982    4.745034    0.473940    0.064948    0.134408
    8.500000    4.211308    4.324824    4.454708    0.046492    0.189628    0.152019
    8.600000    4.801235    4.668389    4.797680   -0.064167    0.141549   -0.017315
    8.700000    4.772515    4.379355    4.491880    0.074969    0.227566    0.141778
    8.800000    4.823927    4.396714    4.164084   -0.159057    0.117992    0.117575
    8.900000    5.455008    4.790706    4.470247   -0.537548    0.174505    0.091116
    9.000000    5.172657    5.167373    4.604978   -0.183077    0.091877    0.114411
    9.100000    4.525276    5.276605    4.404775   -0.128464   -0.034069   -0.063756
    9.200000    4.973719    5.168410    4.487777   -0.185734   -0.132705    0.033028
    9.300000    4.976535    5.300795    4.769848   -0.327770    0.068022   -0.015084
    9.400000    4.680430    5.028027    5.245161   -0.127080    0.105944    0.029850
    9.500000    5.073033    5.347809    5.626396    0.010582    0.009051    0.039121
    9.600000    5.101816    5.222759    5.700900    0.224282    0.015102    0.056613
    9.700000    5.118927    5.298783    5.636877    0.244904    0.041920   -0.165254
    9.800000    4.937826    5.101095    5.324810    0.122158    0.016363   -0.039660
    9.900000    4.582825    4.923907    4.885210    0.093572    0.098003    0.044711
   10.000000    4.992822    5.038908    4.709173    0.203215    0.210706    0.143055
   10.100000    5.200589    4.868100    4.880183    0.084392    0.018365    0.047944
   10.200000    5.020619    4.981232    4.797653   -0.007790   -0.239644   -0.081988
   10.300000    4.653645    4.928122    4.638487    0.023945    0.046913    0.018127
   10.400000    4.779174    4.773643    4.505056   -0.022734   -0.076898   -0.119455
   10.500000    5.187514    4.665681    4.586644    0.039558    0.052681   -0.099433
   10.600000    4.877450    4.492154    4.624852    0.096078   -0.080874   -0.071934
   10.700000    4.763603    4.629720    4.663957   -0.019330   -0.005740   -0.213606
   10.800000    4.650796    4.510984    4.645056    0.090564   -0.099053   -0.074902
   10.900000    4.310559    4.201787    4.078144    0.134081    0.003147   -0.048920
   11.000000    4.168722    4.003637    4.014514    0.001367    0.029540   -0.000972
   11.100000    4.024765    3.829460    3.955877    0.186058   -0.104220   -0.114223
   11.200000    3.788913    3.701842    3.946370   -0.072946    0.004437   -0.142735
   11.300000    3.460642    3.631864    3.716091   -0.031923    0.085873    0.066079
   11.400000    3.508720    3.579952    3.674623   -0.083909   -0.132155   -0.011301
   11.500000    3.506081    3.981565    3.675292    0.028560   -0.274779    0.123237
   11.600000    3.685073    3.581429    3.371618    0.004666   -0.006377    0.011334
   11.700000    3.582340    3.639123    3.561522    0.014035    0.034955   -0.073286
   11.800000    3.374871    3.416715    3.615067   -0.094149    0.171426    0.053243
   11.900000    3.239871    3.401524    3.562877   -0.053746   -0.036695   -0.083028
   12.000000    3.255895    3.158081    3.191855    0.052306    0.015784   -0.030247
   12.100000    3.215179    3.127829    3.039790   -0.042248    0.010072   -0.017677
   12.200000    3.093687    3.045468    3.086154    0.088160   -0.090020    0.081943
   12.500000    2.859115    2.419055    2.595699   -0.031430    0.000154    0.002231
   13.000000    2.190834    2.159321    2.178800   -0.042094    0.033888    0.010188
   13.500000    1.790181    1.689000    1.755103   -0.024385    0.039473   -0.018651
   14.000000    1.477645    1.431371    1.452811    0.046479    0.007877    0.017216
   14.500000    1.290877    1.288137    1.310356   -0.010702   -0.007535   -0.036276
   15.000000    1.078030    1.067997    0.997638   -0.019630   -0.014796    0.028762
   15.500000    0.953622    0.970241    0.971690    0.002071    0.024751   -0.015589
   16.000000    0.925692    0.994326    0.962773   -0.021568    0.029893   -0.026622
   16.500000    0.781746    0.850130    0.851419    0.009912    0.019409   -0.018698
   17.000000    0.699534    0.685086    0.709654   -0.001723    0.028508    0.017107
   17.500000    0.631876    0.665003    0.685838   -0.012783    0.014094    0.019295
   18.000000    0.648553    0.616486    0.661065   -0.001573    0.008981   -0.023521
   18.500000    0.659929    0.628994    0.601794    0.013669   -0.005595   -0.012648
   19.000000    0.573676    0.569726    0.550551    0.012244   -0.003505   -0.014548
   19.500000    0.542953    0.535881    0.561111    0.002473    0.002703   -0.003484
   20.000000    0.495174    0.484941    0.491935    0.010139   -0.005272   -0.012823
   20.500000    0.474466    0.476292    0.449318    0.002238    0.004024   -0.003711
   21.000000    0.437708    0.425103    0.404920    0.023040   -0.002900   -0.016485
   21.500000    0.376003    0.380664    0.384704    0.000273    0.000670    0.004986
   22.000000    0.342761    0.344262    0.341398    0.011120   -0.006203    0.003039
   22.500000    0.291185    0.286282    0.281370   -0.004222   -0.006531    0.005326
   23.000000    0.254467    0.244701    0.259814   -0.002487   -0.007106   -0.000704
   23.500000    0.238477    0.233825    0.232506   -0.003161    0.001056   -0.000921
   24.000000    0.214089    0.222141    0.211674   -0.000028   -0.000994    0.003421
```

Every transition under 30 eV was moved up by the 0.738 eV that brings the gap to HSE06's, with its dipole kept, and ε₁ was found again. That takes the mean static permittivity from 4.23 to 3.88, with principal values from 3.80 to 3.96.

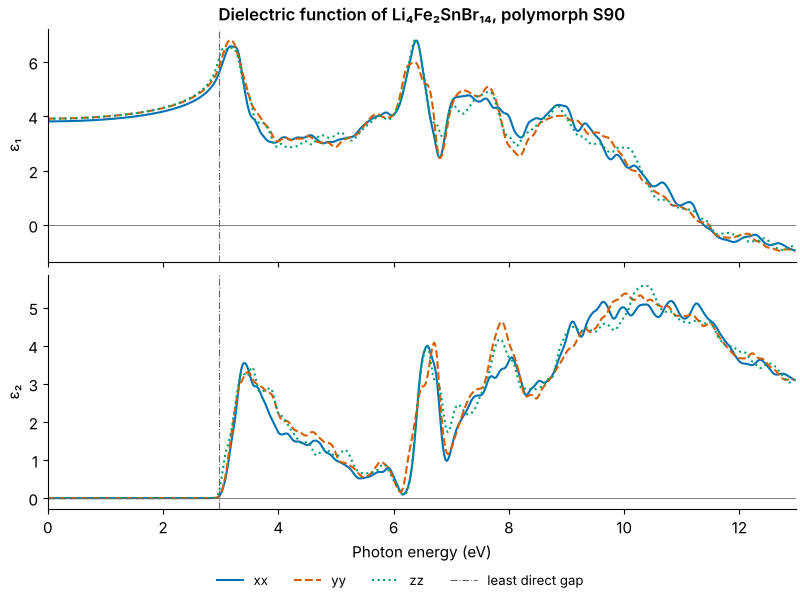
The real (top) and imaginary (bottom) diagonal parts of the dielectric tensor from independent transitions in r²SCAN+rVV10+U, moved up by 0.74 eV to HSE06's gap, smoothed by 0.05 eV.

The table gives the tensor that results, in the axes above, each value as a mean over 0.02 eV. The complex index is n + ik = √ε, the absorption coefficient is α = 4πk/λ, and the reflectance face on is |(√ε − 1)/(√ε + 1)|². In the table n, k and α are those of the mean of the tensor's diagonal, and R is the mean over its three principal polarisations.

| Energy (eV) | ε₁ xx | ε₁ yy | ε₁ zz | ε₁ xy | ε₁ xz | ε₁ yz | ε₂ xx | ε₂ yy | ε₂ zz | ε₂ xy | ε₂ xz | ε₂ yz | n | k | α (1/µm) | R (%) |
| --- | --- | --- | --- | --- | --- | --- | --- | --- | --- | --- | --- | --- | --- | --- | --- | --- |
| 0.0 | 3.82 | 3.92 | 3.91 | -0.04 | 0.02 | -0.03 | 0.00 | 0.00 | 0.00 | 0.00 | 0.00 | 0.00 | 1.970 | 0.000 | 0.00 | 10.7 |
| 0.5 | 3.83 | 3.94 | 3.93 | -0.04 | 0.02 | -0.03 | 0.00 | 0.00 | 0.00 | 0.00 | 0.00 | 0.00 | 1.975 | 0.000 | 0.00 | 10.7 |
| 1.0 | 3.89 | 4.00 | 3.99 | -0.05 | 0.02 | -0.03 | 0.00 | 0.00 | 0.00 | 0.00 | 0.00 | 0.00 | 1.990 | 0.000 | 0.00 | 11.0 |
| 1.5 | 3.99 | 4.11 | 4.11 | -0.05 | 0.02 | -0.04 | 0.00 | 0.00 | 0.00 | 0.00 | 0.00 | 0.00 | 2.018 | 0.000 | 0.00 | 11.4 |
| 2.0 | 4.18 | 4.30 | 4.31 | -0.06 | 0.02 | -0.05 | 0.00 | 0.00 | 0.00 | 0.00 | 0.00 | 0.00 | 2.065 | 0.000 | 0.00 | 12.1 |
| 2.1 | 4.23 | 4.36 | 4.37 | -0.06 | 0.02 | -0.06 | 0.00 | 0.00 | 0.00 | 0.00 | 0.00 | 0.00 | 2.078 | 0.000 | 0.00 | 12.3 |
| 2.2 | 4.29 | 4.42 | 4.44 | -0.06 | 0.02 | -0.06 | 0.00 | 0.00 | 0.00 | 0.00 | 0.00 | 0.00 | 2.093 | 0.000 | 0.00 | 12.5 |
| 2.3 | 4.36 | 4.50 | 4.51 | -0.07 | 0.02 | -0.07 | 0.00 | 0.00 | 0.00 | 0.00 | 0.00 | 0.00 | 2.111 | 0.000 | 0.00 | 12.7 |
| 2.4 | 4.43 | 4.58 | 4.60 | -0.07 | 0.02 | -0.08 | 0.00 | 0.00 | 0.00 | 0.00 | 0.00 | 0.00 | 2.131 | 0.000 | 0.00 | 13.0 |
| 2.5 | 4.53 | 4.68 | 4.71 | -0.08 | 0.01 | -0.09 | 0.00 | 0.00 | 0.00 | 0.00 | 0.00 | 0.00 | 2.154 | 0.000 | 0.00 | 13.4 |
| 2.6 | 4.64 | 4.80 | 4.84 | -0.08 | 0.01 | -0.10 | 0.00 | 0.00 | 0.00 | 0.00 | 0.00 | 0.00 | 2.182 | 0.000 | 0.00 | 13.8 |
| 2.7 | 4.79 | 4.95 | 5.01 | -0.09 | 0.00 | -0.12 | 0.00 | 0.00 | 0.00 | 0.00 | 0.00 | 0.00 | 2.218 | 0.000 | 0.00 | 14.3 |
| 2.8 | 4.97 | 5.15 | 5.24 | -0.10 | -0.02 | -0.16 | 0.00 | 0.00 | 0.00 | 0.00 | 0.00 | 0.00 | 2.263 | 0.000 | 0.00 | 15.0 |
| 2.9 | 5.24 | 5.44 | 5.59 | -0.10 | -0.05 | -0.22 | 0.00 | 0.00 | 0.00 | 0.00 | 0.00 | 0.00 | 2.330 | 0.000 | 0.00 | 15.9 |
| 3.0 | 5.74 | 5.99 | 6.47 | -0.09 | -0.23 | -0.45 | 0.02 | 0.03 | 0.11 | 0.01 | -0.03 | -0.05 | 2.463 | 0.011 | 0.32 | 17.8 |
| 3.1 | 6.29 | 6.63 | 6.18 | -0.22 | 0.13 | -0.17 | 0.54 | 0.66 | 1.42 | 0.02 | -0.51 | -0.33 | 2.529 | 0.173 | 5.44 | 19.1 |
| 3.2 | 6.45 | 6.72 | 6.63 | -0.25 | 0.32 | -0.17 | 1.83 | 1.66 | 1.75 | -0.10 | 0.06 | -0.36 | 2.591 | 0.337 | 10.93 | 20.3 |
| 3.3 | 6.77 | 6.34 | 6.33 | -0.63 | 0.45 | 0.09 | 3.36 | 3.28 | 3.42 | -0.22 | -0.47 | -0.73 | 2.624 | 0.639 | 21.37 | 22.6 |
| 3.4 | 5.17 | 5.98 | 5.14 | -0.10 | 0.17 | 0.08 | 3.10 | 2.75 | 2.88 | -0.22 | 0.20 | -0.45 | 2.408 | 0.603 | 20.79 | 19.6 |
| 3.5 | 3.89 | 4.64 | 5.09 | 0.11 | 0.01 | 0.39 | 3.53 | 4.04 | 3.15 | -0.55 | 0.08 | 0.10 | 2.271 | 0.786 | 27.90 | 19.8 |
| 3.6 | 4.38 | 4.42 | 3.60 | 0.34 | 0.09 | 0.45 | 2.60 | 2.81 | 3.19 | -0.17 | -0.10 | -0.13 | 2.140 | 0.670 | 24.44 | 17.2 |
| 3.7 | 3.36 | 4.03 | 3.96 | 0.17 | 0.28 | 0.30 | 2.49 | 2.81 | 2.83 | -0.06 | 0.04 | -0.11 | 2.054 | 0.660 | 24.75 | 15.9 |
| 3.8 | 3.00 | 3.48 | 3.56 | 0.08 | 0.59 | 0.45 | 2.71 | 2.77 | 3.05 | 0.09 | 0.03 | 0.41 | 1.967 | 0.723 | 27.85 | 15.7 |
| 3.9 | 3.06 | 3.17 | 3.02 | -0.07 | 0.18 | -0.03 | 2.29 | 3.03 | 3.52 | 0.05 | 0.20 | 0.14 | 1.916 | 0.768 | 30.38 | 15.7 |
| 4.0 | 3.09 | 3.02 | 2.97 | -0.02 | 0.07 | 0.08 | 1.59 | 2.14 | 1.95 | -0.04 | 0.16 | 0.11 | 1.816 | 0.521 | 21.12 | 11.5 |
| 4.1 | 3.22 | 3.34 | 2.80 | -0.08 | -0.03 | 0.10 | 1.71 | 1.93 | 2.09 | 0.06 | 0.14 | 0.23 | 1.840 | 0.519 | 21.56 | 11.7 |
| 4.2 | 3.00 | 2.99 | 2.81 | 0.13 | 0.07 | -0.15 | 1.82 | 2.16 | 2.04 | -0.18 | 0.24 | -0.11 | 1.800 | 0.558 | 23.74 | 11.7 |
| 4.3 | 3.21 | 3.14 | 2.87 | 0.07 | 0.02 | -0.06 | 1.40 | 1.73 | 1.58 | -0.02 | 0.13 | -0.05 | 1.806 | 0.435 | 18.95 | 10.4 |
| 4.4 | 3.31 | 3.19 | 3.03 | -0.16 | 0.07 | 0.02 | 1.41 | 1.63 | 1.31 | -0.10 | 0.18 | -0.13 | 1.825 | 0.397 | 17.71 | 10.3 |
| 4.5 | 3.25 | 3.31 | 3.08 | 0.03 | -0.10 | 0.16 | 1.45 | 1.68 | 1.59 | -0.18 | 0.18 | 0.03 | 1.843 | 0.427 | 19.46 | 10.9 |
| 4.6 | 3.26 | 3.07 | 2.82 | 0.01 | -0.14 | -0.06 | 1.54 | 1.76 | 1.13 | -0.18 | 0.09 | 0.04 | 1.794 | 0.411 | 19.17 | 10.1 |
| 4.7 | 3.08 | 3.00 | 3.39 | 0.07 | -0.02 | 0.01 | 1.33 | 1.38 | 1.07 | -0.08 | 0.08 | 0.05 | 1.811 | 0.348 | 16.58 | 9.8 |
| 4.8 | 3.05 | 3.07 | 3.37 | 0.07 | -0.01 | -0.01 | 1.06 | 1.41 | 1.36 | -0.04 | 0.15 | -0.10 | 1.813 | 0.352 | 17.15 | 9.8 |
| 4.9 | 3.10 | 3.04 | 3.21 | -0.01 | -0.17 | 0.04 | 1.10 | 1.28 | 1.04 | -0.08 | 0.04 | 0.03 | 1.794 | 0.317 | 15.76 | 9.3 |
| 5.0 | 3.15 | 2.78 | 3.29 | 0.13 | -0.06 | 0.09 | 0.92 | 1.05 | 1.04 | -0.17 | 0.04 | 0.05 | 1.776 | 0.282 | 14.31 | 8.8 |
| 5.1 | 3.20 | 3.20 | 3.53 | 0.21 | 0.07 | -0.06 | 0.97 | 0.97 | 1.31 | 0.03 | -0.02 | 0.13 | 1.843 | 0.294 | 15.18 | 9.8 |
| 5.2 | 3.26 | 3.18 | 3.23 | 0.12 | -0.04 | -0.07 | 0.79 | 0.86 | 1.19 | 0.10 | 0.10 | -0.01 | 1.814 | 0.261 | 13.77 | 9.2 |
| 5.3 | 3.26 | 3.32 | 3.10 | 0.05 | -0.09 | -0.03 | 0.72 | 0.83 | 0.83 | 0.13 | 0.03 | -0.03 | 1.809 | 0.219 | 11.78 | 8.9 |
| 5.4 | 3.51 | 3.34 | 3.37 | -0.02 | -0.03 | 0.01 | 0.47 | 0.60 | 0.64 | 0.04 | 0.02 | 0.00 | 1.853 | 0.154 | 8.43 | 9.2 |
| 5.5 | 3.69 | 3.73 | 3.60 | 0.03 | -0.08 | 0.02 | 0.51 | 0.51 | 0.59 | 0.03 | -0.03 | -0.04 | 1.922 | 0.140 | 7.78 | 10.2 |
| 5.6 | 3.88 | 3.93 | 3.76 | -0.05 | -0.01 | 0.00 | 0.54 | 0.59 | 0.61 | 0.04 | -0.06 | -0.05 | 1.970 | 0.147 | 8.37 | 10.9 |
| 5.7 | 4.02 | 4.03 | 3.96 | -0.06 | 0.01 | -0.03 | 0.57 | 0.64 | 0.55 | -0.04 | -0.07 | -0.04 | 2.006 | 0.146 | 8.43 | 11.4 |
| 5.8 | 3.96 | 3.81 | 3.94 | 0.04 | 0.09 | 0.16 | 0.52 | 0.85 | 0.75 | -0.16 | -0.01 | -0.09 | 1.984 | 0.178 | 10.49 | 11.2 |
| 5.9 | 4.23 | 4.01 | 3.79 | 0.25 | 0.11 | 0.24 | 0.77 | 0.74 | 0.60 | -0.08 | 0.13 | 0.08 | 2.011 | 0.175 | 10.49 | 11.5 |
| 6.0 | 4.01 | 4.03 | 4.01 | 0.10 | -0.15 | -0.12 | 0.51 | 0.51 | 0.49 | -0.02 | 0.02 | 0.07 | 2.008 | 0.126 | 7.64 | 11.4 |
| 6.1 | 4.27 | 4.55 | 4.37 | 0.09 | 0.13 | 0.04 | 0.19 | 0.12 | 0.16 | 0.05 | -0.10 | 0.00 | 2.098 | 0.037 | 2.28 | 12.6 |
| 6.2 | 5.22 | 5.95 | 5.22 | 0.29 | 0.08 | -0.03 | 0.06 | 0.39 | 0.03 | 0.12 | 0.00 | -0.05 | 2.338 | 0.035 | 2.18 | 16.1 |
| 6.3 | 6.15 | 5.91 | 6.32 | -0.12 | 0.18 | 0.23 | 0.44 | 1.38 | 0.45 | 0.35 | 0.04 | -0.09 | 2.480 | 0.152 | 9.71 | 18.3 |
| 6.4 | 7.11 | 6.05 | 7.31 | -0.38 | -0.03 | 0.25 | 2.18 | 2.26 | 2.45 | -0.07 | 0.25 | 0.36 | 2.648 | 0.433 | 28.11 | 21.5 |
| 6.5 | 5.38 | 4.86 | 5.61 | -0.21 | -0.80 | 0.10 | 3.79 | 3.22 | 3.98 | 0.11 | 0.22 | 0.03 | 2.420 | 0.757 | 49.86 | 21.2 |
| 6.6 | 4.16 | 5.48 | 4.28 | 0.13 | 0.43 | -0.04 | 4.79 | 3.61 | 4.30 | -0.48 | -0.62 | 0.15 | 2.336 | 0.906 | 60.60 | 22.2 |
| 6.7 | 3.67 | 4.52 | 3.98 | 0.01 | 0.38 | -0.39 | 3.93 | 4.62 | 2.91 | -0.01 | 0.98 | -0.33 | 2.195 | 0.871 | 59.13 | 19.7 |
| 6.8 | 1.83 | 1.98 | 3.25 | 0.16 | 0.16 | 0.22 | 2.17 | 2.37 | 3.02 | 0.22 | -0.44 | -0.24 | 1.703 | 0.740 | 51.00 | 13.3 |
| 6.9 | 3.51 | 3.16 | 3.33 | -0.05 | 0.02 | 0.19 | 0.80 | 1.02 | 1.49 | 0.01 | 0.15 | 0.05 | 1.850 | 0.298 | 20.86 | 10.0 |
| 7.0 | 4.62 | 4.34 | 4.57 | -0.06 | -0.03 | 0.22 | 1.27 | 1.30 | 1.94 | 0.04 | 0.12 | 0.02 | 2.152 | 0.349 | 24.74 | 14.4 |
| 7.1 | 4.75 | 4.85 | 4.31 | 0.02 | 0.03 | 0.02 | 1.84 | 1.83 | 2.59 | 0.07 | 0.23 | 0.18 | 2.205 | 0.473 | 34.07 | 16.1 |
| 7.2 | 4.78 | 5.00 | 4.05 | -0.01 | -0.04 | 0.01 | 2.21 | 2.25 | 2.44 | 0.05 | 0.05 | 0.05 | 2.209 | 0.520 | 37.94 | 16.4 |
| 7.3 | 4.85 | 4.97 | 4.35 | -0.01 | -0.06 | -0.17 | 2.31 | 2.58 | 2.16 | -0.08 | 0.10 | 0.10 | 2.236 | 0.526 | 38.93 | 16.8 |
| 7.4 | 4.54 | 4.72 | 4.56 | 0.12 | -0.18 | -0.08 | 2.70 | 2.72 | 2.19 | 0.12 | 0.01 | -0.10 | 2.220 | 0.571 | 42.82 | 17.0 |
| 7.5 | 4.39 | 4.60 | 4.82 | -0.11 | 0.06 | 0.08 | 2.78 | 2.92 | 2.78 | 0.18 | -0.04 | 0.10 | 2.237 | 0.632 | 48.01 | 17.7 |
| 7.6 | 4.76 | 5.14 | 4.83 | -0.29 | 0.14 | -0.22 | 2.90 | 3.13 | 2.91 | 0.03 | 0.20 | 0.07 | 2.308 | 0.646 | 49.78 | 18.7 |
| 7.7 | 4.36 | 5.08 | 4.95 | -0.13 | -0.19 | -0.11 | 3.36 | 3.91 | 3.50 | -0.17 | 0.16 | -0.07 | 2.323 | 0.772 | 60.28 | 20.2 |
| 7.8 | 4.57 | 4.62 | 4.43 | -0.33 | 0.05 | -0.30 | 3.21 | 4.55 | 4.21 | -0.21 | 0.04 | -0.16 | 2.301 | 0.867 | 68.52 | 21.0 |
| 7.9 | 4.08 | 3.54 | 3.53 | -0.07 | -0.14 | 0.27 | 3.42 | 4.99 | 4.26 | -0.32 | 0.25 | 0.12 | 2.161 | 0.978 | 78.27 | 21.1 |
| 8.0 | 4.18 | 2.85 | 3.18 | 0.39 | -0.11 | -0.11 | 3.57 | 4.13 | 3.61 | -0.34 | 0.00 | 0.06 | 2.059 | 0.916 | 74.29 | 19.5 |
| 8.1 | 3.30 | 2.76 | 2.89 | 0.12 | -0.12 | 0.08 | 3.49 | 3.82 | 3.58 | 0.20 | -0.29 | 0.12 | 1.959 | 0.926 | 76.00 | 18.5 |
| 8.2 | 3.14 | 2.38 | 3.02 | 0.04 | -0.04 | -0.12 | 3.40 | 3.30 | 2.76 | 0.17 | -0.07 | -0.09 | 1.884 | 0.837 | 69.57 | 16.5 |
| 8.3 | 3.73 | 3.08 | 3.38 | -0.24 | 0.01 | -0.20 | 2.44 | 2.54 | 2.86 | 0.08 | -0.11 | -0.16 | 1.960 | 0.667 | 56.11 | 14.9 |
| 8.4 | 3.79 | 3.25 | 3.48 | -0.27 | -0.02 | 0.19 | 2.89 | 2.84 | 2.79 | -0.28 | 0.13 | -0.40 | 2.002 | 0.709 | 60.33 | 15.8 |
| 8.5 | 4.06 | 3.69 | 3.77 | 0.16 | -0.19 | 0.07 | 3.12 | 2.42 | 2.92 | -0.27 | 0.00 | -0.01 | 2.075 | 0.680 | 58.57 | 16.3 |
| 8.6 | 4.02 | 3.82 | 3.95 | 0.07 | -0.09 | 0.18 | 2.80 | 2.76 | 2.81 | -0.19 | -0.05 | -0.05 | 2.091 | 0.667 | 58.11 | 16.4 |
| 8.7 | 4.11 | 3.98 | 3.92 | 0.14 | -0.11 | -0.01 | 3.15 | 3.16 | 3.32 | -0.17 | -0.13 | -0.12 | 2.138 | 0.751 | 66.23 | 17.9 |
| 8.8 | 4.44 | 4.07 | 4.61 | 0.38 | -0.01 | 0.11 | 3.42 | 3.43 | 3.27 | -0.12 | -0.12 | -0.04 | 2.224 | 0.759 | 67.67 | 19.0 |
| 8.9 | 4.43 | 4.00 | 4.09 | 0.25 | 0.46 | 0.36 | 3.90 | 3.55 | 4.07 | 0.16 | -0.07 | -0.15 | 2.218 | 0.865 | 78.04 | 20.2 |
| 9.0 | 4.46 | 3.97 | 3.96 | 0.22 | 0.10 | 0.28 | 4.18 | 3.89 | 4.61 | 0.37 | 0.22 | 0.39 | 2.240 | 0.943 | 86.03 | 21.2 |
| 9.1 | 3.88 | 3.76 | 3.63 | 0.08 | 0.00 | -0.02 | 4.99 | 4.04 | 4.69 | 0.44 | 0.20 | 0.08 | 2.199 | 1.040 | 95.89 | 22.2 |
| 9.2 | 3.40 | 3.92 | 3.29 | -0.40 | -0.01 | 0.11 | 4.41 | 4.36 | 4.49 | 0.37 | 0.10 | 0.20 | 2.144 | 1.031 | 96.15 | 21.8 |
| 9.3 | 4.09 | 3.78 | 3.55 | -0.29 | -0.18 | 0.10 | 4.25 | 4.59 | 4.46 | -0.05 | 0.17 | 0.17 | 2.196 | 1.009 | 95.13 | 21.8 |
| 9.4 | 3.50 | 3.29 | 2.93 | -0.02 | 0.04 | -0.03 | 4.66 | 4.20 | 4.27 | -0.08 | -0.04 | 0.20 | 2.084 | 1.051 | 100.09 | 21.5 |
| 9.5 | 3.12 | 3.36 | 2.90 | -0.33 | -0.01 | -0.13 | 4.87 | 4.45 | 4.31 | 0.07 | 0.10 | 0.21 | 2.079 | 1.093 | 105.20 | 22.1 |
| 9.6 | 3.09 | 3.41 | 2.90 | -0.23 | -0.06 | -0.04 | 5.16 | 4.80 | 4.70 | -0.32 | -0.10 | -0.05 | 2.114 | 1.155 | 112.42 | 23.3 |
| 9.7 | 2.60 | 3.25 | 2.62 | 0.17 | -0.14 | -0.03 | 5.05 | 4.59 | 4.65 | -0.30 | 0.20 | 0.10 | 2.045 | 1.165 | 114.56 | 23.1 |
| 9.8 | 2.32 | 2.93 | 2.57 | 0.10 | -0.10 | -0.19 | 4.52 | 5.07 | 4.28 | -0.25 | -0.10 | 0.06 | 1.990 | 1.162 | 115.42 | 22.6 |
| 9.9 | 2.67 | 2.72 | 2.93 | 0.05 | 0.00 | -0.08 | 4.94 | 5.11 | 4.50 | -0.19 | 0.00 | -0.18 | 2.045 | 1.186 | 119.01 | 23.4 |
| 10.0 | 2.26 | 2.37 | 2.84 | 0.12 | -0.10 | 0.12 | 5.01 | 5.43 | 4.76 | -0.33 | 0.02 | -0.02 | 2.017 | 1.256 | 127.35 | 24.5 |
| 10.1 | 2.01 | 1.88 | 2.86 | 0.36 | 0.01 | 0.03 | 4.62 | 5.25 | 4.99 | -0.20 | -0.06 | 0.07 | 1.961 | 1.263 | 129.29 | 24.4 |
| 10.2 | 2.18 | 1.99 | 2.39 | 0.36 | -0.07 | -0.07 | 4.95 | 5.06 | 5.36 | -0.01 | 0.06 | 0.04 | 1.970 | 1.300 | 134.42 | 25.1 |
| 10.3 | 1.93 | 1.67 | 2.12 | 0.37 | -0.08 | -0.01 | 5.06 | 5.41 | 5.59 | 0.10 | 0.05 | 0.02 | 1.948 | 1.375 | 143.50 | 26.4 |
| 10.4 | 1.71 | 1.63 | 1.72 | 0.25 | -0.14 | 0.00 | 5.14 | 5.13 | 5.63 | 0.11 | -0.05 | 0.05 | 1.903 | 1.392 | 146.71 | 26.6 |
| 10.5 | 1.36 | 1.13 | 1.02 | 0.06 | -0.01 | -0.03 | 4.74 | 5.09 | 5.32 | 0.20 | -0.04 | 0.04 | 1.782 | 1.417 | 150.76 | 26.8 |
| 10.6 | 1.48 | 1.14 | 0.88 | 0.06 | 0.01 | 0.08 | 4.69 | 5.12 | 5.08 | 0.11 | 0.00 | 0.13 | 1.770 | 1.403 | 150.69 | 26.6 |
| 10.7 | 1.55 | 1.08 | 0.92 | 0.12 | 0.00 | -0.03 | 5.03 | 5.00 | 4.88 | 0.08 | 0.05 | 0.17 | 1.773 | 1.401 | 151.91 | 26.6 |
| 10.8 | 1.27 | 0.73 | 0.80 | -0.10 | -0.16 | -0.23 | 5.23 | 4.97 | 4.93 | 0.19 | 0.12 | 0.12 | 1.741 | 1.448 | 158.55 | 27.6 |
| 10.9 | 0.82 | 0.82 | 0.69 | -0.03 | -0.14 | -0.25 | 4.92 | 4.64 | 4.63 | 0.01 | -0.12 | -0.13 | 1.669 | 1.417 | 156.57 | 27.0 |
| 11.0 | 0.76 | 0.70 | 0.63 | -0.04 | -0.14 | 0.04 | 4.68 | 4.75 | 4.65 | 0.12 | 0.10 | -0.13 | 1.650 | 1.422 | 158.53 | 27.0 |
| 11.1 | 0.82 | 0.53 | 0.51 | 0.00 | -0.15 | -0.07 | 4.67 | 4.72 | 4.56 | -0.04 | -0.09 | -0.02 | 1.630 | 1.427 | 160.53 | 27.2 |
| 11.2 | 0.82 | 0.25 | 0.48 | 0.06 | -0.09 | 0.03 | 5.04 | 4.83 | 4.62 | -0.04 | -0.12 | -0.07 | 1.639 | 1.474 | 167.30 | 28.3 |
| 11.3 | 0.13 | 0.07 | 0.29 | 0.06 | -0.05 | -0.10 | 5.05 | 4.64 | 4.68 | 0.04 | -0.05 | 0.01 | 1.574 | 1.522 | 174.30 | 29.6 |
| 11.4 | -0.11 | 0.13 | 0.25 | -0.05 | -0.13 | 0.01 | 4.75 | 4.35 | 4.50 | 0.09 | -0.15 | -0.03 | 1.520 | 1.490 | 172.20 | 29.1 |
| 11.5 | -0.16 | -0.11 | 0.03 | 0.05 | 0.07 | -0.05 | 4.63 | 4.71 | 4.68 | 0.11 | -0.15 | -0.05 | 1.516 | 1.541 | 179.66 | 30.3 |
| 11.6 | -0.45 | -0.35 | -0.40 | -0.01 | -0.02 | 0.02 | 4.50 | 4.36 | 4.28 | 0.07 | -0.05 | -0.02 | 1.414 | 1.549 | 182.07 | 31.2 |
| 11.7 | -0.48 | -0.44 | -0.31 | -0.05 | 0.04 | 0.01 | 4.31 | 4.17 | 4.20 | 0.00 | -0.06 | 0.02 | 1.385 | 1.526 | 181.00 | 30.9 |
| 11.8 | -0.43 | -0.44 | -0.23 | 0.03 | -0.05 | -0.12 | 4.09 | 3.98 | 3.98 | 0.19 | -0.05 | 0.02 | 1.354 | 1.483 | 177.38 | 30.0 |
| 11.9 | -0.62 | -0.44 | -0.36 | -0.22 | 0.01 | 0.05 | 3.75 | 3.79 | 3.98 | 0.06 | -0.05 | -0.04 | 1.303 | 1.474 | 177.72 | 30.3 |
| 12.0 | -0.58 | -0.37 | -0.46 | 0.01 | 0.14 | -0.02 | 3.55 | 3.65 | 3.82 | -0.18 | -0.06 | 0.07 | 1.272 | 1.444 | 175.66 | 29.8 |
| 12.1 | -0.44 | -0.40 | -0.58 | -0.04 | 0.02 | -0.21 | 3.53 | 3.63 | 3.96 | 0.00 | 0.01 | 0.03 | 1.278 | 1.450 | 177.86 | 29.9 |
| 12.2 | -0.45 | -0.33 | -0.62 | 0.05 | 0.06 | -0.06 | 3.42 | 3.85 | 3.52 | -0.02 | 0.10 | -0.19 | 1.257 | 1.430 | 176.88 | 29.7 |
| 12.3 | -0.29 | -0.65 | -0.65 | -0.04 | -0.09 | 0.14 | 3.60 | 3.67 | 3.50 | 0.09 | 0.03 | -0.03 | 1.244 | 1.442 | 179.78 | 30.1 |
| 12.4 | -0.59 | -0.62 | -0.40 | -0.05 | -0.04 | 0.05 | 3.63 | 3.69 | 3.35 | 0.04 | -0.11 | 0.05 | 1.237 | 1.437 | 180.62 | 30.0 |
| 12.5 | -0.71 | -0.84 | -0.55 | -0.05 | 0.01 | 0.07 | 3.42 | 3.45 | 3.50 | -0.06 | 0.04 | 0.03 | 1.189 | 1.454 | 184.17 | 31.2 |
| 12.6 | -0.71 | -0.87 | -0.73 | 0.08 | -0.07 | -0.13 | 3.19 | 3.39 | 3.44 | -0.11 | -0.08 | 0.02 | 1.153 | 1.449 | 185.01 | 31.5 |
| 12.7 | -0.66 | -0.96 | -0.93 | 0.10 | 0.01 | 0.04 | 3.29 | 3.22 | 3.31 | 0.01 | -0.03 | -0.12 | 1.125 | 1.454 | 187.20 | 32.2 |
| 12.8 | -0.80 | -0.86 | -0.94 | -0.02 | 0.05 | -0.04 | 3.27 | 3.07 | 3.11 | 0.02 | -0.10 | 0.04 | 1.095 | 1.438 | 186.55 | 32.2 |
| 12.9 | -0.87 | -0.90 | -0.71 | 0.09 | 0.06 | -0.06 | 3.17 | 3.17 | 3.01 | 0.08 | 0.08 | -0.03 | 1.095 | 1.423 | 186.11 | 31.8 |
| 13.0 | -0.99 | -1.12 | -0.93 | -0.02 | -0.03 | 0.01 | 3.06 | 3.12 | 3.22 | 0.08 | 0.03 | -0.08 | 1.068 | 1.466 | 193.21 | 33.5 |
| 13.5 | -1.04 | -1.08 | -1.11 | -0.02 | 0.00 | 0.03 | 2.45 | 2.32 | 2.27 | 0.03 | 0.01 | -0.04 | 0.867 | 1.353 | 185.09 | 34.8 |
| 14.0 | -1.00 | -1.03 | -1.02 | 0.04 | -0.01 | 0.07 | 1.86 | 1.87 | 1.86 | -0.03 | -0.08 | 0.02 | 0.743 | 1.252 | 177.67 | 35.5 |
| 14.5 | -0.84 | -0.86 | -0.88 | 0.03 | 0.03 | -0.02 | 1.59 | 1.62 | 1.54 | 0.01 | 0.04 | 0.01 | 0.687 | 1.154 | 169.54 | 34.2 |
| 15.0 | -0.72 | -0.74 | -0.73 | -0.02 | -0.01 | -0.02 | 1.37 | 1.22 | 1.32 | 0.02 | -0.01 | 0.00 | 0.618 | 1.055 | 160.33 | 33.8 |
| 15.5 | -0.57 | -0.62 | -0.59 | -0.03 | -0.02 | -0.01 | 1.13 | 1.07 | 1.10 | 0.04 | -0.03 | -0.02 | 0.573 | 0.960 | 150.78 | 32.5 |
| 16.0 | -0.44 | -0.36 | -0.43 | -0.03 | 0.00 | 0.03 | 0.97 | 0.99 | 1.01 | 0.00 | 0.01 | -0.02 | 0.576 | 0.863 | 139.89 | 28.6 |
| 16.5 | -0.13 | -0.19 | -0.18 | 0.01 | 0.02 | -0.01 | 1.20 | 0.95 | 0.87 | 0.08 | 0.05 | 0.01 | 0.652 | 0.771 | 128.92 | 21.9 |
| 17.0 | -0.28 | -0.26 | -0.18 | -0.01 | 0.03 | -0.01 | 0.88 | 0.89 | 0.87 | -0.01 | 0.00 | -0.02 | 0.578 | 0.759 | 130.82 | 24.6 |
| 17.5 | -0.19 | -0.21 | -0.21 | 0.03 | 0.02 | 0.01 | 0.74 | 0.71 | 0.75 | 0.01 | 0.02 | 0.02 | 0.529 | 0.693 | 122.90 | 25.0 |
| 18.0 | -0.08 | -0.08 | -0.08 | 0.00 | 0.00 | -0.01 | 0.65 | 0.66 | 0.70 | 0.00 | 0.01 | 0.00 | 0.545 | 0.616 | 112.42 | 21.2 |
| 18.5 | 0.01 | -0.04 | -0.03 | 0.00 | 0.00 | -0.01 | 0.65 | 0.65 | 0.64 | 0.01 | -0.02 | 0.01 | 0.563 | 0.577 | 108.12 | 18.9 |
| 19.0 | 0.04 | 0.01 | 0.01 | 0.01 | 0.00 | -0.01 | 0.63 | 0.64 | 0.60 | 0.00 | 0.01 | 0.00 | 0.566 | 0.549 | 105.73 | 17.8 |
| 19.5 | 0.05 | 0.06 | 0.04 | 0.01 | 0.00 | -0.01 | 0.62 | 0.60 | 0.58 | 0.01 | 0.01 | -0.01 | 0.571 | 0.526 | 104.02 | 16.8 |
| 20.0 | 0.08 | 0.08 | 0.10 | 0.00 | -0.01 | 0.00 | 0.53 | 0.52 | 0.53 | 0.01 | 0.02 | 0.00 | 0.560 | 0.472 | 95.58 | 15.7 |
| 20.5 | 0.11 | 0.13 | 0.12 | 0.01 | -0.01 | -0.01 | 0.55 | 0.53 | 0.54 | 0.02 | -0.02 | -0.01 | 0.579 | 0.464 | 96.50 | 14.5 |
| 21.0 | 0.15 | 0.14 | 0.14 | 0.00 | 0.00 | 0.01 | 0.52 | 0.50 | 0.48 | 0.02 | -0.02 | 0.01 | 0.577 | 0.436 | 92.80 | 13.8 |
| 21.5 | 0.13 | 0.16 | 0.15 | 0.00 | -0.01 | 0.00 | 0.50 | 0.44 | 0.46 | -0.01 | 0.02 | 0.00 | 0.564 | 0.411 | 89.53 | 13.7 |
| 22.0 | 0.15 | 0.14 | 0.17 | -0.01 | 0.00 | -0.01 | 0.42 | 0.42 | 0.42 | 0.01 | 0.00 | 0.00 | 0.548 | 0.382 | 85.16 | 13.8 |
| 22.5 | 0.16 | 0.17 | 0.19 | 0.01 | -0.01 | -0.01 | 0.37 | 0.37 | 0.36 | 0.00 | 0.01 | -0.01 | 0.538 | 0.340 | 77.43 | 13.2 |
| 23.0 | 0.22 | 0.20 | 0.21 | 0.00 | 0.00 | 0.00 | 0.31 | 0.31 | 0.31 | 0.00 | -0.01 | -0.01 | 0.540 | 0.288 | 67.05 | 12.0 |
| 23.5 | 0.23 | 0.24 | 0.24 | 0.00 | 0.00 | -0.01 | 0.27 | 0.26 | 0.28 | 0.00 | 0.00 | 0.00 | 0.547 | 0.248 | 59.18 | 10.9 |
| 24.0 | 0.28 | 0.30 | 0.29 | 0.00 | 0.00 | 0.00 | 0.24 | 0.25 | 0.25 | 0.00 | -0.01 | 0.00 | 0.579 | 0.210 | 51.01 | 8.7 |
| 24.5 | 0.32 | 0.33 | 0.32 | 0.00 | 0.01 | 0.00 | 0.22 | 0.23 | 0.22 | 0.01 | 0.00 | 0.00 | 0.600 | 0.187 | 46.47 | 7.5 |
| 25.0 | 0.37 | 0.35 | 0.37 | 0.00 | 0.01 | 0.00 | 0.21 | 0.21 | 0.21 | 0.00 | 0.01 | 0.00 | 0.625 | 0.166 | 42.09 | 6.3 |

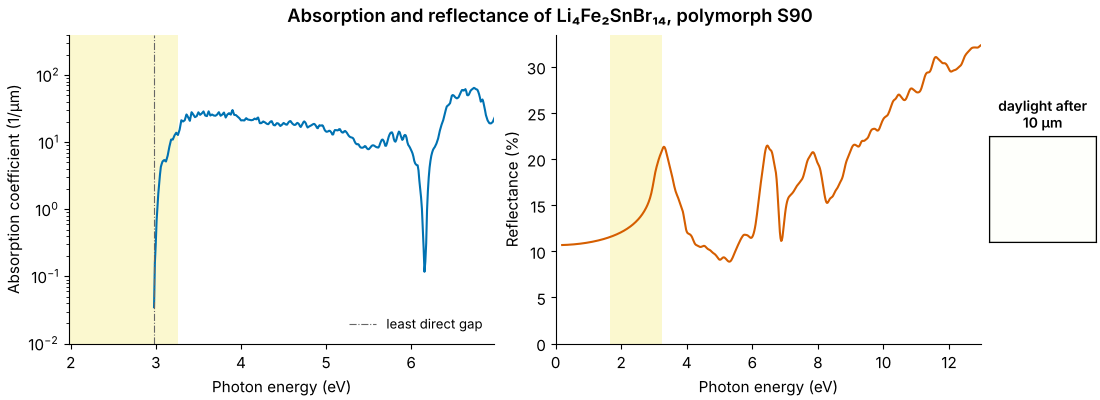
The absorption coefficient of the mean permittivity (left), and the reflectance face on as a mean over polarisations, smoothed by 0.05 eV (middle), moved up by 0.74 eV to HSE06's gap. Yellow marks the visible range. The square is the colour of daylight after 10 µm of the crystal, with no loss to reflection.

Daylight that has passed 10 µm of the crystal has the CIELAB coordinates L* 100, a* -1, b* 2, which is colourless. With no shift it has L* 79, a* 42, b* 134, which is orange. Daylight and the eye are the CIE's standards, D65 and the observer of 1931. Excitons, which are left out, absorb below the gap, and so could colour it.

These are the most prominent peaks of the mean ε₂ between bands below 13 eV, after smoothing by 0.1 eV. The shares are those of the transitions within 0.25 eV of each, by the shells on which they start and end.

| Energy (eV) | ε₂ | Largest shares |
| --- | --- | --- |
| 3.46 | 3.22 | Br p → Fe d 67% and Br p → Br p 20% |
| 5.80 | 0.78 | Br p → Fe d 57% and Br p → Br p 21% |
| 6.62 | 3.53 | Br p → Fe d 44% and Br p → Br p 21% |
| 7.88 | 3.91 | Br p → Sn p 40%, Br p → Br p 24% and Br p → Br s 11% |
| 10.34 | 5.26 | Br p → Br d 32%, Br p → Br p 23% and Br p → Br s 9% |

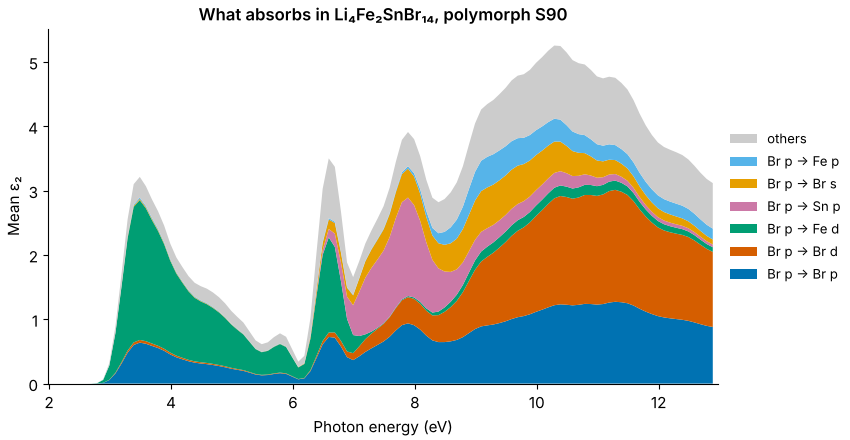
The mean ε₂, moved up by 0.74 eV to HSE06's gap, smoothed by 0.1 eV and split by the shells on which its transitions start and end. The shares are those at the coarser mesh's points, by the states' weights in the atoms' spheres.

#### Energy loss and films

A fast electron loses energy in proportion to −Im(1/ε), which peaks at a plasmon, where ε₁ passes through zero. A peak at which ε₁ stays far from zero comes from transitions between bands, and the main plasmon can lie above the range shown. Local fields, which are left out, move such peaks, and transitions above 30 eV count here only by their static part.

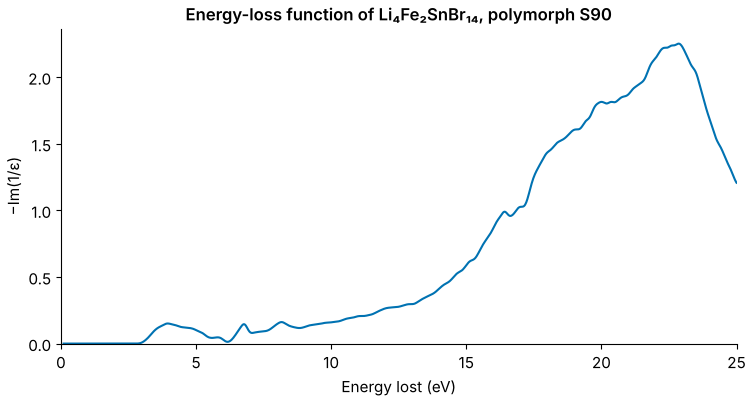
The loss function of the mean permittivity, as fast electrons would see it at small angles, moved up by 0.74 eV to HSE06's gap, smoothed by 0.1 eV.

| Peak (eV) | −Im(1/ε) | ε₁ there | ε₂ there |
| --- | --- | --- | --- |
| 22.86 | 2.25 | 0.20 | 0.32 |

A free-standing film of thickness d passes the share |(1 − r²) e^(iδ) / (1 − r² e^(2iδ))|² of the light, with r = (√ε − 1)/(√ε + 1) and δ = 2π √ε d/λ. The table gives it in %, for the mean permittivity.

| Wavelength (nm) | 50 nm | 200 nm | 1000 nm |
| --- | --- | --- | --- |
| 193 | 10.5 | 0.1 | 0.0 |
| 248 | 42.6 | 4.9 | 0.0 |
| 355 | 18.8 | 0.4 | 0.0 |
| 405 | 43.4 | 23.2 | 0.8 |
| 486 | 58.6 | 77.7 | 95.8 |
| 589 | 66.2 | 62.9 | 97.8 |
| 656 | 70.2 | 76.4 | 75.8 |
| 1064 | 85.2 | 78.2 | 78.6 |
| 1550 | 92.3 | 64.7 | 65.4 |
| 2500 | 96.8 | 72.6 | 66.4 |

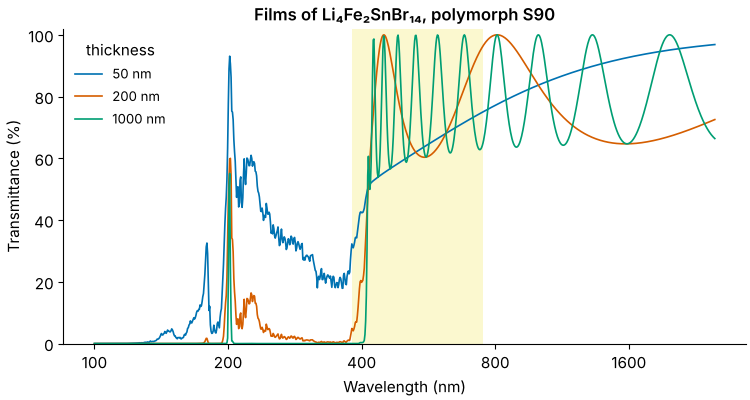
The transmittance of free-standing films of fine grains, with their interference fringes, moved up by 0.74 eV to HSE06's gap. Yellow marks the visible range.

#### Refractive index

Under the gap the principal indices are the roots of the tensor's eigenvalues, and the birefringence is the greatest less the least. The lattice's part, which lowers the index in the infrared, is left out.

| Wavelength (nm) | Least | Middle | Greatest | Mean | Birefringence |
| --- | --- | --- | --- | --- | --- |
| 486 | 2.133 | 2.164 | 2.206 | 2.168 | 0.073 |
| 589 | 2.051 | 2.078 | 2.107 | 2.079 | 0.056 |
| 656 | 2.026 | 2.052 | 2.078 | 2.052 | 0.052 |
| 1064 | 1.975 | 1.998 | 2.019 | 1.997 | 0.044 |
| 1550 | 1.961 | 1.984 | 2.003 | 1.983 | 0.042 |
| 2500 | 1.953 | 1.976 | 1.995 | 1.975 | 0.041 |
| 5000 | 1.950 | 1.973 | 1.991 | 1.971 | 0.041 |

The Abbe number is (n₅₈₉ − 1)/(n₄₈₆ − n₆₅₆) = 1.0789/0.11547 = 9. Infrared phonons and excitons, which are missing, would both lower it.

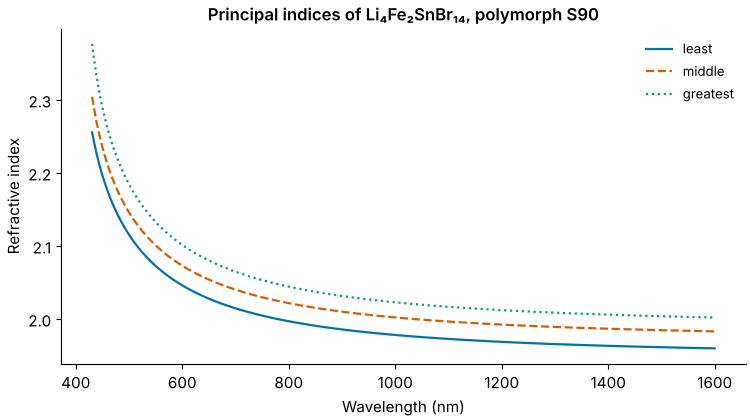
The three principal refractive indices where the crystal doesn't absorb by direct transitions, moved up by 0.74 eV to HSE06's gap. The lattice's part is left out.

Up to 2.23 eV the mean permittivity fits Sellmeier's form n² = 2.7598 + 1.1231 λ²/(λ² − 0.09763), with λ in µm, and misses by 4.7e-04 as a root mean square. From it come the group index, n − λ dn/dλ, and the dispersion of the group velocity, λ³/(2πc²) d²n/dλ². The lattice's part, which turns the dispersion negative in the infrared, is left out.

| Wavelength (nm) | Index | Group index | Dispersion (fs²/mm) |
| --- | --- | --- | --- |
| 589 | 2.079 | 2.373 | 1359 |
| 656 | 2.052 | 2.260 | 982 |
| 1064 | 1.997 | 2.055 | 366 |
| 1550 | 1.983 | 2.008 | 217 |
| 2500 | 1.975 | 1.984 | 124 |

#### As a solar absorber

A film of thickness d with a mirror behind it absorbs the share 1 − exp(−2αd) of each energy in the standard spectrum AM1.5G (ASTM G173, 1000 W/m²), which gives its short-circuit current J. Its dark current is taken as the emission of a perfect absorber with its gap of 2.9321 eV, without spin–orbit coupling, at 300 K: J₀ = 2πq (kT)³ (x² + 2x + 2) exp(−x)/(h³c²) = 1.98e-43 mA/cm², with q the electron's charge and x the gap over kT. So a weak edge lowers the current, and isn't allowed to raise the open-circuit voltage, V = kT ln(J/J₀ + 1)/q. The efficiency is the greatest power on the diode's curve, J × V × the fill factor, over the sunlight's. All the sunlight above the gap would give 2.3 mA/cm² and 5.4%, which is Shockley and Queisser's limit. Defects, reflection and transport are left out.

| Thickness (nm) | J (mA/cm²) | Share of the light above the gap (%) | V (V) | Fill factor | Efficiency (%) |
| --- | --- | --- | --- | --- | --- |
| 50 | 1.22 | 54 | 2.547 | 0.944 | 2.9 |
| 100 | 1.48 | 66 | 2.552 | 0.944 | 3.6 |
| 200 | 1.66 | 74 | 2.555 | 0.944 | 4.0 |
| 500 | 1.80 | 80 | 2.557 | 0.944 | 4.3 |
| 1000 | 1.86 | 83 | 2.558 | 0.944 | 4.5 |
| 2000 | 1.91 | 85 | 2.559 | 0.944 | 4.6 |
| 5000 | 1.95 | 87 | 2.559 | 0.944 | 4.7 |

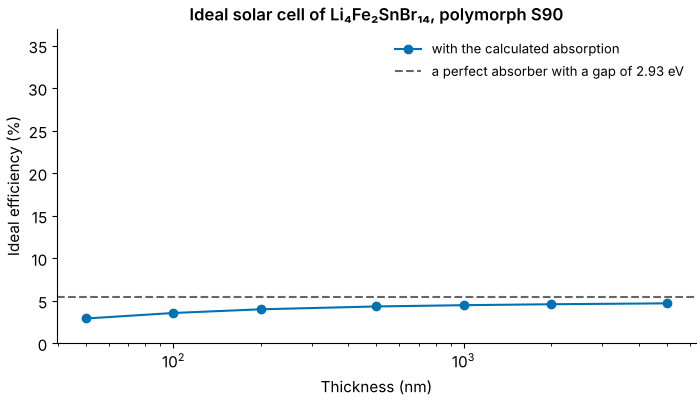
An ideal solar cell's efficiency against the film's thickness, with two passes of the light and a perfect absorber's dark current.

#### Error bars

Each value was found again from the coarser mesh's spectrum, and with the gap raised by its own error bar. Its error bar is the root of the sum of the two changes' squares. That covers the sampling of the Brillouin zone alone, and not along a₃, where both meshes have the same count. The last column has each value with r²SCAN+rVV10+U's own gap, and so shows how much it hangs on the functional. Neither covers excitons, local fields or the lattice's motion.

|  | Finer mesh | Coarser mesh | Gap raised by its error bar | ± | With no shift |
| --- | --- | --- | --- | --- | --- |
| Mean electronic permittivity after the shift | 3.882 | 3.886 | 3.829 | 0.054 | 4.228 |
| Least principal permittivity | 3.799 | 3.802 | 3.748 | 0.051 | 4.126 |
| Greatest principal permittivity | 3.960 | 3.963 | 3.903 | 0.056 | 4.324 |
| Mean index at 589 nm | 2.0789 | 2.0802 | 2.0539 | 0.0250 | 2.3237 |
| Birefringence at 589 nm without local fields | 0.0562 | 0.0560 | 0.0530 | 0.0032 | 0.1108 |
| Abbe number | 9.3 | 9.3 | 10.9 | 1.5 | – |
| Energy at which absorption first reaches 1 per µm (eV) | 3.017 | 3.016 | 3.150 | 0.133 | 2.286 |
| Absorption 0.5 eV above the least direct gap (1/µm) | 24.39 | 23.65 | 25.91 | 1.69 | 18.81 |
| Absorption 1 eV above the least direct gap (1/µm) | 23.01 | 19.46 | 23.71 | 3.62 | 18.47 |
| Ideal solar efficiency of a 500 nm film (%) | 4.34 | 4.35 | 3.06 | 1.28 | 16.12 |
| Ideal solar efficiency of a 2 µm film (%) | 4.60 | 4.61 | 3.19 | 1.41 | 16.76 |
| Solar limit of a perfect absorber with the same gap (%) | 5.45 | 5.45 | 3.84 | 1.61 | 18.70 |
| Reflectance at 589 nm (%) | 12.28 | 12.30 | 11.91 | 0.37 | 15.86 |

The error bar of HSE06's gaps is the 0.1357 eV between its two meshes, and covers the mesh alone.

#### Limits

The shift rests on HSE06. Another hybrid can give another gap, which the error bars don't cover.

Local fields differ between the axes, so they can change the birefringence by far more than its error bar here. A self-consistent response to a field includes them, and this spectrum doesn't.

Transitions within an open shell (d–d or f–f), which are weak but can set a crystal's colour, aren't described by independent electrons. Nor are the multiplets and the pull of a hole left in such a shell, so an edge that starts on one is rough.



Further known sources of error: the limited number of empty bands.

## Carrier masses and polarons of Li4Fe2SnBr14 (S90)

The bands are VASP's, in r²SCAN, with a Hubbard U where the polymorph has one.

The values are those of state S90, which stands for the polymorph.

### The bands

The cell, in Å, is the one relaxed in r²SCAN+rVV10, with 21 atoms. Tensors below are in its Cartesian frame, directions in square brackets are the nearest short multiples of its vectors, within 8°, and k-points are fractions of its reciprocal vectors.

```
    6.6653    -0.0017    -0.0052
   -1.1194     6.6253    -0.0019
   -2.1873    -2.5768    12.8629
```

The density was found in r²SCAN+U without spin–orbit coupling, in VASP, with plane waves to 500 eV on a 4×4×2 mesh. rVV10, which serves the forces, is left out. U − J is 2.2 eV on Fe d, as fixed by matching HSE06's moment in this compound. The moments were started opposed, as in the lowest of the calculated orders that fit this cell, and the cell ended with 0.0 μB. That state is kept at every temperature.

VASP printed these iterations, with the energy, its change and the residuals:

```
       N       E                     dE             d eps       ncg     rms          rms(c)
DAV:   1     0.127974276629E+04    0.12797E+04   -0.71492E+04 16230   0.370E+03
DAV:   2    -0.139437806277E+03   -0.14192E+04   -0.13499E+04 15780   0.967E+02
DAV:   3    -0.326776036452E+03   -0.18734E+03   -0.18581E+03 16755   0.200E+02
DAV:   4    -0.332338832280E+03   -0.55628E+01   -0.55286E+01 13650   0.301E+01
DAV:   5    -0.332626651795E+03   -0.28782E+00   -0.28662E+00 14475   0.104E+01
DAV:   6    -0.332642326613E+03   -0.15675E-01   -0.15610E-01 11775   0.187E+00    0.385E+01
DAV:   7    -0.278753853768E+03    0.53888E+02   -0.81289E+01 15330   0.159E+02    0.175E+01
DAV:   8    -0.280013284653E+03   -0.12594E+01   -0.82843E+00 15600   0.292E+01    0.152E+01
DAV:   9    -0.279562267510E+03    0.45102E+00   -0.19789E+00 16140   0.248E+01    0.925E+00
DAV:  10    -0.279560428122E+03    0.18394E-02   -0.56875E-01 15465   0.859E+00    0.612E+00
DAV:  11    -0.279565281009E+03   -0.48529E-02   -0.42652E-01 14580   0.143E+01    0.213E+00
DAV:  12    -0.279587665147E+03   -0.22384E-01   -0.56002E-02 15630   0.555E+00    0.129E+00
DAV:  13    -0.279586833565E+03    0.83158E-03   -0.10123E-02 14895   0.187E+00    0.871E-01
DAV:  14    -0.279587253890E+03   -0.42033E-03   -0.77019E-03 13095   0.974E-01    0.272E-01
DAV:  15    -0.279587570021E+03   -0.31613E-03   -0.15879E-03 13995   0.500E-01    0.109E-01
DAV:  16    -0.279587598671E+03   -0.28650E-04   -0.17705E-04 10725   0.170E-01    0.405E-02
DAV:  17    -0.279587634257E+03   -0.35586E-04   -0.25975E-04  9405   0.195E-01    0.406E-02
DAV:  18    -0.279587649960E+03   -0.15703E-04   -0.22149E-05  6225   0.120E-01    0.131E-02
DAV:  19    -0.279587649734E+03    0.22555E-06   -0.43524E-05  5910   0.789E-02    0.122E-02
DAV:  20    -0.279587648097E+03    0.16373E-05   -0.18327E-05  5895   0.648E-02
   1 F= -.27958765E+03 E0= -.27958765E+03  d E =-.144769E-72  mag=     0.0000
```

Transport needs the bands' slopes within a few kT of each edge, which a uniform mesh smooths over where a valley is narrow. So the levels were found on a 6×6×4 mesh. No band bends sharply enough near an edge to need a finer spacing there. The mesh has 76 distinct k-points. 38 valence and 12 conduction levels come within 1.2 eV of the edges, and BoltzTraP2 fitted each by a Fourier series that reaches 95 Å in real space.

These are the levels in eV that VASP returned at those k-points, beginning with the nearest to either edge. V1 is the highest valence level and C1 the lowest conduction level.

| k | V3 | V2 | V1 | C1 | C2 | C3 |
| --- | --- | --- | --- | --- | --- | --- |
| (0.5, 0, 0) | −0.4984 | −0.3818 | −0.3818 | 1.9335 | 1.9335 | 2.0318 |
| (0, 0, 0) | −0.3730 | −0.2649 | −0.2649 | 1.9802 | 1.9802 | 2.0591 |
| (0.5, 0, 0.25) | −0.4748 | −0.3907 | −0.3907 | 1.9338 | 1.9338 | 2.0245 |
| (0.5, 0, 0.5) | −0.4443 | −0.3969 | −0.3969 | 1.9341 | 1.9341 | 2.0184 |
| (0.5, 0.167, −0.25) | −0.5220 | −0.4316 | −0.4316 | 1.9404 | 1.9404 | 2.0135 |
| (0.5, 0.167, 0) | −0.5142 | −0.4218 | −0.4218 | 1.9410 | 1.9410 | 2.0210 |
| (0.5, 0.167, 0.5) | −0.5099 | −0.4246 | −0.4246 | 1.9412 | 1.9412 | 2.0085 |
| (0.5, 0.167, 0.25) | −0.4895 | −0.4265 | −0.4265 | 1.9419 | 1.9419 | 2.0145 |
| (0, 0, 0.25) | −0.3766 | −0.2733 | −0.2733 | 1.9895 | 1.9895 | 2.0577 |
| (0, 0.167, 0.25) | −0.4498 | −0.2744 | −0.2744 | 1.9949 | 1.9949 | 2.0477 |
| (0, 0, 0.5) | −0.3802 | −0.2787 | −0.2787 | 2.0067 | 2.0067 | 2.0418 |
| (0, 0.167, 0) | −0.4387 | −0.2789 | −0.2789 | 1.9818 | 1.9818 | 2.0516 |
| (0.5, 0.5, 0) | −0.5854 | −0.4733 | −0.4733 | 1.9496 | 1.9496 | 1.9795 |
| (0, 0.167, 0.5) | −0.4506 | −0.2833 | −0.2833 | 2.0082 | 2.0082 | 2.0354 |
| (0.5, 0.5, 0.25) | −0.5882 | −0.4738 | −0.4738 | 1.9529 | 1.9529 | 1.9785 |
| (0.5, 0.333, 0.5) | −0.5526 | −0.4742 | −0.4742 | 1.9543 | 1.9543 | 1.9902 |
| (0.5, 0.333, −0.25) | −0.5413 | −0.4808 | −0.4808 | 1.9554 | 1.9554 | 1.9922 |
| (0.5, 0.333, 0.25) | −0.5462 | −0.4635 | −0.4635 | 1.9556 | 1.9556 | 1.9910 |
| (0.5, 0.5, 0.5) | −0.5625 | −0.5109 | −0.5109 | 1.9562 | 1.9562 | 1.9777 |
| (0.5, 0.333, 0) | −0.5254 | −0.4819 | −0.4819 | 1.9567 | 1.9567 | 1.9948 |
| (0, 0.167, −0.25) | −0.4395 | −0.2883 | −0.2883 | 1.9885 | 1.9885 | 2.0467 |
| (0.333, −0.167, 0.25) | −0.5149 | −0.4263 | −0.4263 | 1.9616 | 1.9616 | 2.0168 |
| (0, 0.333, 0.25) | −0.4281 | −0.2948 | −0.2948 | 1.9966 | 1.9966 | 2.0370 |
| (0.333, −0.167, 0.5) | −0.4703 | −0.4389 | −0.4389 | 1.9636 | 1.9636 | 2.0047 |
| (0.333, 0, 0) | −0.4711 | −0.3796 | −0.3796 | 1.9637 | 1.9637 | 2.0300 |
| (0.333, 0, 0.25) | −0.4869 | −0.3809 | −0.3809 | 1.9639 | 1.9639 | 2.0287 |
| (0.333, −0.167, 0) | −0.4923 | −0.4234 | −0.4234 | 1.9656 | 1.9656 | 2.0184 |
| (0.333, 0, −0.25) | −0.4275 | −0.3881 | −0.3881 | 1.9657 | 1.9657 | 2.0172 |
| (0.333, 0, 0.5) | −0.4436 | −0.3930 | −0.3930 | 1.9661 | 1.9661 | 2.0150 |
| (0.333, −0.167, −0.25) | −0.4680 | −0.4131 | −0.4131 | 1.9682 | 1.9682 | 2.0047 |
| (0.333, −0.333, 0.5) | −0.5270 | −0.4608 | −0.4608 | 1.9693 | 1.9693 | 2.0003 |
| (0.333, −0.333, −0.25) | −0.4827 | −0.4461 | −0.4461 | 1.9705 | 1.9705 | 1.9980 |
| (0, 0.333, 0.5) | −0.4131 | −0.3032 | −0.3032 | 2.0069 | 2.0069 | 2.0328 |
| (0.333, 0.167, −0.25) | −0.4490 | −0.4072 | −0.4072 | 1.9731 | 1.9731 | 2.0168 |
| (0.333, 0.167, 0) | −0.4796 | −0.3934 | −0.3934 | 1.9737 | 1.9737 | 2.0244 |
| (0.333, −0.333, 0.25) | −0.5381 | −0.4569 | −0.4569 | 1.9741 | 1.9741 | 2.0012 |
| (0.333, 0.5, 0) | −0.4671 | −0.4522 | −0.4522 | 1.9746 | 1.9746 | 1.9966 |
| (0.333, 0.167, 0.5) | −0.4447 | −0.4121 | −0.4121 | 1.9754 | 1.9754 | 2.0168 |
| (0.333, 0.167, 0.25) | −0.4923 | −0.3938 | −0.3938 | 1.9756 | 1.9756 | 2.0268 |
| (0.333, 0.5, −0.25) | −0.4789 | −0.4574 | −0.4574 | 1.9764 | 1.9764 | 1.9968 |
| (0.333, −0.333, 0) | −0.4996 | −0.4482 | −0.4482 | 1.9765 | 1.9765 | 1.9964 |
| (0, 0.5, 0) | −0.3960 | −0.3407 | −0.3407 | 1.9794 | 1.9794 | 2.0261 |
| (0, 0.333, 0) | −0.4237 | −0.3136 | −0.3136 | 1.9814 | 1.9814 | 2.0387 |
| (0.333, 0.5, 0.25) | −0.4996 | −0.4595 | −0.4595 | 1.9815 | 1.9815 | 1.9957 |
| (0.333, 0.333, −0.25) | −0.4824 | −0.4371 | −0.4371 | 1.9820 | 1.9820 | 2.0062 |
| (0.333, 0.5, 0.5) | −0.5107 | −0.4573 | −0.4573 | 1.9820 | 1.9820 | 1.9965 |
| (0.167, −0.333, 0) | −0.4510 | −0.3276 | −0.3276 | 1.9837 | 1.9837 | 2.0247 |
| (0.333, 0.333, 0.5) | −0.4715 | −0.4310 | −0.4310 | 1.9841 | 1.9841 | 2.0089 |
| (0.333, 0.333, 0) | −0.4815 | −0.4270 | −0.4270 | 1.9842 | 1.9842 | 2.0071 |
| (0.167, 0.5, 0) | −0.4341 | −0.3586 | −0.3586 | 1.9852 | 1.9852 | 2.0217 |
| (0.333, 0.333, 0.25) | −0.4985 | −0.4249 | −0.4249 | 1.9862 | 1.9862 | 2.0125 |
| (0, 0.333, −0.25) | −0.4227 | −0.3177 | −0.3177 | 1.9871 | 1.9871 | 2.0369 |
| (0.167, 0, 0) | −0.3808 | −0.3424 | −0.3424 | 1.9883 | 1.9883 | 2.0376 |
| (0.167, −0.333, −0.25) | −0.4689 | −0.3255 | −0.3255 | 1.9885 | 1.9885 | 2.0238 |
| (0, 0.5, 0.5) | −0.3747 | −0.3199 | −0.3199 | 2.0042 | 2.0042 | 2.0246 |
| (0.167, 0.167, −0.25) | −0.4180 | −0.3649 | −0.3649 | 1.9893 | 1.9893 | 2.0403 |
| (0, 0.5, 0.25) | −0.3976 | −0.3219 | −0.3219 | 1.9900 | 1.9900 | 2.0259 |
| (0.167, 0, −0.25) | −0.3846 | −0.3507 | −0.3507 | 1.9908 | 1.9908 | 2.0336 |
| (0.167, 0.5, −0.25) | −0.4266 | −0.3458 | −0.3458 | 1.9914 | 1.9914 | 2.0206 |
| (0.167, −0.167, 0) | −0.4339 | −0.3234 | −0.3234 | 1.9914 | 1.9914 | 2.0244 |
| (0.167, 0.167, 0) | −0.4244 | −0.3746 | −0.3746 | 1.9921 | 1.9921 | 2.0396 |
| (0.167, 0.333, −0.25) | −0.4372 | −0.3656 | −0.3656 | 1.9932 | 1.9932 | 2.0316 |
| (0.167, −0.333, 0.25) | −0.4890 | −0.3326 | −0.3326 | 1.9936 | 1.9936 | 2.0216 |
| (0.167, −0.167, −0.25) | −0.4499 | −0.3285 | −0.3285 | 1.9936 | 1.9936 | 2.0186 |
| (0.167, −0.167, 0.25) | −0.4735 | −0.3260 | −0.3260 | 1.9960 | 1.9960 | 2.0205 |
| (0.167, 0.333, 0) | −0.4446 | −0.3863 | −0.3863 | 1.9951 | 1.9951 | 2.0304 |
| (0.167, 0.5, 0.25) | −0.4339 | −0.3572 | −0.3572 | 1.9961 | 1.9961 | 2.0224 |
| (0.167, −0.167, 0.5) | −0.4924 | −0.3293 | −0.3293 | 1.9993 | 1.9993 | 2.0121 |
| (0.167, −0.333, 0.5) | −0.4860 | −0.3312 | −0.3312 | 1.9986 | 1.9986 | 2.0200 |
| (0.167, 0, 0.25) | −0.3977 | −0.3390 | −0.3390 | 2.0006 | 2.0006 | 2.0354 |
| (0.167, 0.5, 0.5) | −0.4103 | −0.3503 | −0.3503 | 2.0037 | 2.0037 | 2.0202 |
| (0.167, 0, 0.5) | −0.3964 | −0.3430 | −0.3430 | 2.0061 | 2.0061 | 2.0255 |
| (0.167, 0.167, 0.5) | −0.4244 | −0.3567 | −0.3567 | 2.0062 | 2.0062 | 2.0404 |
| (0.167, 0.333, 0.5) | −0.4119 | −0.3585 | −0.3585 | 2.0080 | 2.0080 | 2.0322 |
| (0.167, 0.167, 0.25) | −0.4247 | −0.3594 | −0.3594 | 2.0093 | 2.0093 | 2.0392 |
| (0.167, 0.333, 0.25) | −0.4351 | −0.3681 | −0.3681 | 2.0099 | 2.0099 | 2.0302 |

BoltzTraP2 returned −0.2649 eV for the valence band's top and 1.9335 eV for the conduction band's bottom. Their difference is a gap of 2.198 eV, against 1.566 eV in the run that relaxed the cell, which had rVV10 and other settings, and no Hubbard term. The gap is left as it is, with no hybrid's correction.

A series can swing between its points, so 40 further k-points beside the edges were calculated and kept out of the fit:

| k | V1 calculated | V1 fitted | C1 calculated | C1 fitted |
| --- | --- | --- | --- | --- |
| (0.005, −0.012, −0.011) | −0.2649 | −0.2650 | 1.9802 | 1.9802 |
| (−0.026, −0.009, 0.028) | −0.2688 | −0.2688 | 1.9803 | 1.9805 |
| (−0.016, 0.032, −0.071) | −0.2665 | −0.2672 | 1.9811 | 1.9812 |
| (−0.068, 0.059, 0.057) | −0.2766 | −0.2792 | 1.9826 | 1.9837 |
| (0.005, −0.012, 0.239) | −0.2730 | −0.2732 | 1.9887 | 1.9887 |
| (−0.026, −0.009, 0.278) | −0.2786 | −0.2784 | 1.9903 | 1.9912 |
| (−0.016, 0.032, 0.179) | −0.2701 | −0.2705 | 1.9852 | 1.9851 |
| (−0.068, 0.059, 0.307) | −0.2863 | −0.2858 | 1.9929 | 1.9957 |
| (0.005, −0.012, 0.489) | −0.2787 | −0.2787 | 2.0066 | 2.0066 |
| (−0.026, −0.009, −0.472) | −0.2808 | −0.2810 | 2.0068 | 2.0069 |
| (−0.016, 0.032, 0.429) | −0.2785 | −0.2780 | 2.0037 | 2.0047 |
| (−0.068, 0.059, −0.443) | −0.2879 | −0.2871 | 2.0073 | 2.0062 |
| (0.005, 0.155, −0.011) | −0.2791 | −0.2790 | 1.9815 | 1.9815 |
| (−0.026, 0.158, 0.028) | −0.2711 | −0.2721 | 1.9826 | 1.9827 |
| (−0.016, 0.199, −0.071) | −0.2838 | −0.2832 | 1.9818 | 1.9816 |
| (−0.068, 0.226, 0.057) | −0.2783 | −0.2794 | 1.9843 | 1.9843 |
| (0.005, 0.155, 0.239) | −0.2744 | −0.2749 | 1.9940 | 1.9941 |
| (−0.026, 0.158, 0.278) | −0.2726 | −0.2707 | 1.9951 | 1.9956 |
| (−0.016, 0.199, 0.179) | −0.2735 | −0.2742 | 1.9899 | 1.9895 |
| (−0.068, 0.226, 0.307) | −0.2798 | −0.2760 | 1.9963 | 1.9970 |
| (−0.495, −0.012, −0.011) | −0.3820 | −0.3820 | 1.9336 | 1.9336 |
| (0.474, −0.009, 0.028) | −0.3823 | −0.3822 | 1.9343 | 1.9343 |
| (0.484, 0.032, −0.071) | −0.3832 | −0.3842 | 1.9343 | 1.9344 |
| (0.432, 0.059, 0.057) | −0.3824 | −0.3814 | 1.9412 | 1.9415 |
| (−0.495, −0.012, 0.239) | −0.3898 | −0.3906 | 1.9338 | 1.9339 |
| (0.474, −0.009, 0.278) | −0.3913 | −0.3918 | 1.9345 | 1.9342 |
| (0.484, 0.032, 0.179) | −0.3889 | −0.3875 | 1.9344 | 1.9342 |
| (0.432, 0.059, 0.307) | −0.3961 | −0.3926 | 1.9415 | 1.9415 |
| (−0.495, −0.012, 0.489) | −0.3971 | −0.3970 | 1.9342 | 1.9342 |
| (0.474, −0.009, −0.472) | −0.3970 | −0.3970 | 1.9350 | 1.9352 |
| (0.484, 0.032, 0.429) | −0.3995 | −0.3973 | 1.9348 | 1.9348 |
| (0.432, 0.059, −0.443) | −0.4004 | −0.3993 | 1.9419 | 1.9430 |
| (−0.495, 0.155, −0.011) | −0.4179 | −0.4180 | 1.9399 | 1.9396 |
| (0.474, 0.158, 0.028) | −0.4127 | −0.4127 | 1.9420 | 1.9422 |
| (0.484, 0.199, −0.071) | −0.4320 | −0.4333 | 1.9445 | 1.9453 |
| (0.432, 0.226, 0.057) | −0.4260 | −0.4280 | 1.9543 | 1.9562 |
| (−0.495, 0.155, −0.261) | −0.4273 | −0.4282 | 1.9393 | 1.9392 |
| (0.474, 0.158, −0.222) | −0.4222 | −0.4229 | 1.9415 | 1.9422 |
| (0.484, 0.199, −0.321) | −0.4453 | −0.4395 | 1.9441 | 1.9447 |
| (0.432, 0.226, −0.193) | −0.4408 | −0.4354 | 1.9533 | 1.9556 |

Over all the bands, weighted by how near each level is to its edge, the root mean square miss is 2.5 meV. The series doesn't overshoot the calculated edges.

### Valleys and band edges

A valley is a minimum of a band's distance from the gap. Minima with a barrier of under 15 meV between them count as one valley, which is placed at a point of symmetry if it holds one, and its depth is that of its lowest point. These lie within 0.3 eV of their edge. Copies are those that symmetry makes, less any that are joined in that way, and more copies or bands hold more carriers at the same energy. Each band here holds one electron to a cell, since the two spins are counted apart.

| Carriers | k | Depth (eV) | Copies | Bands |
| --- | --- | --- | --- | --- |
| holes | (0, 0, 0) | 0.000 | 1 | 2 |
| holes | (0, 0, 0) | 0.107 | 1 | 2 |
| holes | (0, 0.5, 0.5) | 0.110 | 1 | 2 |
| holes | (0, 0, 0) | 0.156 | 1 | 2 |
| holes | (−0.133, −0.217, 0.194) | 0.272 | 2 | 2 |
| electrons | (0.5, 0, 0) | 0.000 | 1 | 2 |
| electrons | (0.5, 0.5, 0.5) | 0.044 | 1 | 2 |
| electrons | (0.5, 0.5, 0) | 0.078 | 1 | 2 |
| electrons | (0.5, 0.5, 0.5) | 0.140 | 1 | 2 |
| electrons | (0.5, 0.5, 0.5) | 0.181 | 1 | 2 |
| electrons | (0.5, 0.5, 0) | 0.218 | 1 | 2 |

The highest valence band is 0.25 eV wide among the calculated points, and the lowest conduction band 0.08 eV.

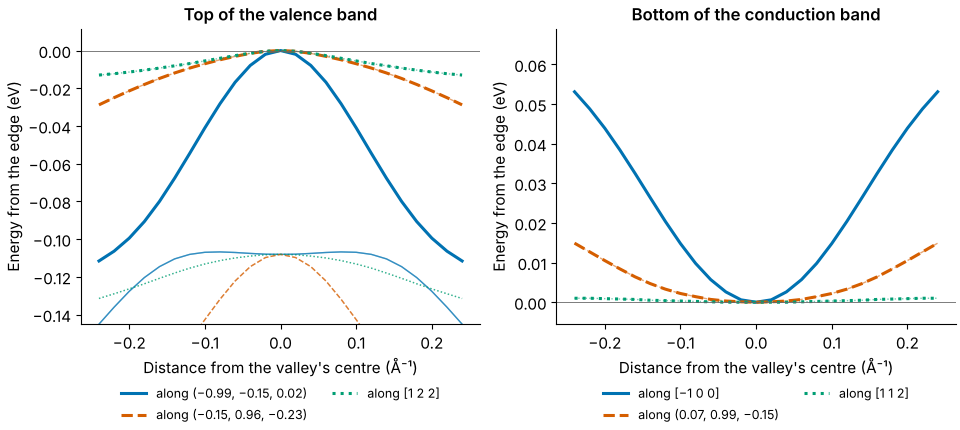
The interpolated bands of Li4Fe2SnBr14 (S90) near each edge, in r²SCAN+U, along the three principal axes of that side's conductivity. Thick lines are the band at the edge, and thin ones any of the next three that come into view. The two panels have their own scales.

The band at the holes' edge, in eV from that edge, through k = (0, 0, 0):

| Distance (Å⁻¹) | Along (−0.99, −0.15, 0.02) | Along (−0.15, 0.96, −0.23) | Along [1 2 2] |
| --- | --- | --- | --- |
| −0.24 | −0.1116 | −0.0288 | −0.0130 |
| −0.22 | −0.1064 | −0.0250 | −0.0123 |
| −0.20 | −0.0995 | −0.0214 | −0.0114 |
| −0.18 | −0.0907 | −0.0180 | −0.0104 |
| −0.16 | −0.0800 | −0.0148 | −0.0093 |
| −0.14 | −0.0677 | −0.0119 | −0.0081 |
| −0.12 | −0.0545 | −0.0093 | −0.0069 |
| −0.10 | −0.0410 | −0.0070 | −0.0055 |
| −0.08 | −0.0282 | −0.0049 | −0.0041 |
| −0.06 | −0.0168 | −0.0031 | −0.0027 |
| −0.04 | −0.0079 | −0.0015 | −0.0014 |
| −0.02 | −0.0020 | −0.0004 | −0.0004 |
| 0.00 | 0.0000 | 0.0000 | 0.0000 |
| 0.02 | −0.0020 | −0.0004 | −0.0004 |
| 0.04 | −0.0079 | −0.0015 | −0.0014 |
| 0.06 | −0.0168 | −0.0031 | −0.0027 |
| 0.08 | −0.0282 | −0.0049 | −0.0041 |
| 0.10 | −0.0410 | −0.0070 | −0.0055 |
| 0.12 | −0.0545 | −0.0093 | −0.0069 |
| 0.14 | −0.0677 | −0.0119 | −0.0081 |
| 0.16 | −0.0800 | −0.0148 | −0.0093 |
| 0.18 | −0.0907 | −0.0180 | −0.0104 |
| 0.20 | −0.0995 | −0.0214 | −0.0114 |
| 0.22 | −0.1064 | −0.0250 | −0.0123 |
| 0.24 | −0.1116 | −0.0288 | −0.0130 |

Its rise is its mean move away from the gap at ±0.04 Å⁻¹, and a parabola has m/mₑ = 3.81 eV Å² × k² over that rise. These masses are the fitted series' at this one point, and the next section's average over all the warm carriers. A rise that is smaller than the fit's miss of 2.5 meV gives only a rough one.

| Along | Rise (meV) | Mass (mₑ) |
| --- | --- | --- |
| (−0.99, −0.15, 0.02) | 7.90 | 0.77 |
| (−0.15, 0.96, −0.23) | 1.50 | 4.1 |
| [1 2 2] | 1.40 | 4.4 |

The band at the electrons' edge, in eV from that edge, through k = (0.5, 0, 0):

| Distance (Å⁻¹) | Along [−1 0 0] | Along (0.07, 0.99, −0.15) | Along [1 1 2] |
| --- | --- | --- | --- |
| −0.24 | 0.0531 | 0.0149 | 0.0010 |
| −0.22 | 0.0488 | 0.0127 | 0.0010 |
| −0.20 | 0.0439 | 0.0105 | 0.0009 |
| −0.18 | 0.0384 | 0.0084 | 0.0008 |
| −0.16 | 0.0325 | 0.0064 | 0.0007 |
| −0.14 | 0.0264 | 0.0047 | 0.0005 |
| −0.12 | 0.0204 | 0.0033 | 0.0004 |
| −0.10 | 0.0148 | 0.0022 | 0.0003 |
| −0.08 | 0.0098 | 0.0014 | 0.0002 |
| −0.06 | 0.0057 | 0.0007 | 0.0001 |
| −0.04 | 0.0026 | 0.0003 | 0.0000 |
| −0.02 | 0.0006 | 0.0001 | 0.0000 |
| 0.00 | 0.0000 | 0.0000 | 0.0000 |
| 0.02 | 0.0006 | 0.0001 | 0.0000 |
| 0.04 | 0.0026 | 0.0003 | 0.0000 |
| 0.06 | 0.0057 | 0.0007 | 0.0001 |
| 0.08 | 0.0098 | 0.0014 | 0.0002 |
| 0.10 | 0.0148 | 0.0022 | 0.0003 |
| 0.12 | 0.0204 | 0.0033 | 0.0004 |
| 0.14 | 0.0264 | 0.0047 | 0.0005 |
| 0.16 | 0.0325 | 0.0064 | 0.0007 |
| 0.18 | 0.0384 | 0.0084 | 0.0008 |
| 0.20 | 0.0439 | 0.0105 | 0.0009 |
| 0.22 | 0.0488 | 0.0127 | 0.0010 |
| 0.24 | 0.0531 | 0.0149 | 0.0010 |

Its rises and masses are found in the same way. A rise that is smaller than the fit's miss gives only a rough mass.

| Along | Rise (meV) | Mass (mₑ) |
| --- | --- | --- |
| [−1 0 0] | 2.60 | 2.3 |
| (0.07, 0.99, −0.15) | 0.30 | 20 |
| [1 1 2] | 0.00 | flat |

### Effective masses

The mass that counts for conduction averages over every valley and band that the carriers occupy. With one time τ between collisions, σ = ne²τ/m, so the calculated σ/τ and n give the tensor 1/m without any knowledge of τ.

For holes at 300 K, BoltzTraP2 returned these densities and conductivities, with σ/τ in 10¹⁶ S/(m s):

| Fermi level into the band (eV) | Holes per cm³ | xx | xy | xz | yy | yz | zz |
| --- | --- | --- | --- | --- | --- | --- | --- |
| −0.260 | 1.24×10¹⁶ | 0.0231 | 0.0030 | −0.0004 | 0.0029 | −0.0005 | 0.0008 |
| −0.240 | 2.69×10¹⁶ | 0.0500 | 0.0066 | −0.0008 | 0.0063 | −0.0010 | 0.0018 |
| −0.220 | 5.82×10¹⁶ | 0.1085 | 0.0143 | −0.0017 | 0.0137 | −0.0022 | 0.0040 |
| −0.200 | 1.26×10¹⁷ | 0.2351 | 0.0311 | −0.0038 | 0.0297 | −0.0047 | 0.0086 |
| −0.180 | 2.74×10¹⁷ | 0.5095 | 0.0673 | −0.0082 | 0.0643 | −0.0102 | 0.0186 |
| −0.160 | 5.93×10¹⁷ | 1.1039 | 0.1457 | −0.0178 | 0.1393 | −0.0221 | 0.0402 |
| −0.140 | 1.28×10¹⁸ | 2.3901 | 0.3154 | −0.0385 | 0.3016 | −0.0478 | 0.0871 |
| −0.120 | 2.78×10¹⁸ | 5.1678 | 0.6812 | −0.0831 | 0.6521 | −0.1032 | 0.1883 |
| −0.100 | 6.00×10¹⁸ | 11.1415 | 1.4654 | −0.1788 | 1.4055 | −0.2220 | 0.4055 |
| −0.080 | 1.29×10¹⁹ | 23.8726 | 3.1245 | −0.3816 | 3.0097 | −0.4733 | 0.8668 |
| −0.060 | 2.74×10¹⁹ | 50.4957 | 6.5403 | −0.8002 | 6.3584 | −0.9908 | 1.8250 |
| −0.040 | 5.71×10¹⁹ | 104.0790 | 13.1879 | −1.6207 | 13.0743 | −2.0007 | 3.7284 |

Between those rows, the 1.0×10¹⁷ holes per cm³ of a net doping of 10¹⁷ have this σ/τ, in the same unit:

```
    0.186264     0.024602    -0.003000
    0.024602     0.023500    -0.003728
   -0.003000    -0.003728     0.006788
```

Dividing by ne²/mₑ = 0.2818, also in that unit, gives 1/m in 1/mₑ:

```
    0.66099     0.08731    -0.01065
    0.08731     0.08340    -0.01323
   -0.01065    -0.01323     0.02409
```

Its principal masses are 1.5 along (0.99, 0.15, −0.02), 14 along (−0.15, 0.96, −0.23) and over 30 along [1 2 2]. The conductivity mass of grains side by side is their harmonic mean, 3.90 mₑ. The Fermi level lies 0.206 eV from the edge, inside the gap, where one parabolic band of free electrons would hold 8.68×10¹⁵ per cm³. The density-of-states mass is therefore (1.00×10¹⁷/8.68×10¹⁵)^(2/3) = 5.10 mₑ.

With four different tenths of the k-points left out of the fit, though never the two at the edges, the conductivity mass is 3.891, 3.940, 3.914 and 3.938. Its largest change, 0.036 mₑ, is taken as the error from the sampling.

For electrons at 300 K, BoltzTraP2 returned these densities and conductivities, with σ/τ in 10¹⁶ S/(m s):

| Fermi level into the band (eV) | Electrons per cm³ | xx | xy | xz | yy | yz | zz |
| --- | --- | --- | --- | --- | --- | --- | --- |
| −0.288 | 1.40×10¹⁶ | 0.0050 | −0.0003 | 0.0000 | 0.0008 | −0.0001 | 0.0005 |
| −0.268 | 3.05×10¹⁶ | 0.0108 | −0.0006 | 0.0001 | 0.0018 | −0.0001 | 0.0011 |
| −0.248 | 6.61×10¹⁶ | 0.0234 | −0.0013 | 0.0002 | 0.0039 | −0.0003 | 0.0023 |
| −0.228 | 1.43×10¹⁷ | 0.0507 | −0.0028 | 0.0004 | 0.0085 | −0.0006 | 0.0050 |
| −0.208 | 3.11×10¹⁷ | 0.1098 | −0.0060 | 0.0009 | 0.0185 | −0.0012 | 0.0107 |
| −0.188 | 6.73×10¹⁷ | 0.2380 | −0.0131 | 0.0018 | 0.0401 | −0.0026 | 0.0233 |
| −0.168 | 1.46×10¹⁸ | 0.5156 | −0.0283 | 0.0040 | 0.0869 | −0.0057 | 0.0505 |
| −0.148 | 3.16×10¹⁸ | 1.1163 | −0.0613 | 0.0087 | 0.1881 | −0.0124 | 0.1093 |
| −0.128 | 6.84×10¹⁸ | 2.4134 | −0.1323 | 0.0188 | 0.4068 | −0.0270 | 0.2368 |
| −0.108 | 1.48×10¹⁹ | 5.2019 | −0.2844 | 0.0408 | 0.8777 | −0.0585 | 0.5125 |
| −0.088 | 3.19×10¹⁹ | 11.1402 | −0.6053 | 0.0885 | 1.8835 | −0.1268 | 1.1067 |
| −0.068 | 6.82×10¹⁹ | 23.5351 | −1.2618 | 0.1922 | 3.9972 | −0.2750 | 2.3798 |

Between those rows, the 1.0×10¹⁷ electrons per cm³ of a net doping of 10¹⁷ have this σ/τ, in the same unit:

```
    0.035370    -0.001945     0.000275
   -0.001945     0.005951    -0.000393
    0.000275    -0.000393     0.003457
```

Dividing by ne²/mₑ = 0.2818, also in that unit, gives 1/m in 1/mₑ:

```
    0.12552    -0.00690     0.00098
   -0.00690     0.02112    -0.00139
    0.00098    -0.00139     0.01227
```

Its principal masses are 7.9 along [1 0 0], over 30 along (0.07, 0.99, −0.15) and over 30 along [1 1 2]. The conductivity mass of grains side by side is their harmonic mean, 18.9 mₑ. The Fermi level lies 0.238 eV from the edge, inside the gap, where one parabolic band of free electrons would hold 2.55×10¹⁵ per cm³. The density-of-states mass is therefore (1.00×10¹⁷/2.55×10¹⁵)^(2/3) = 11.6 mₑ.

With four different tenths of the k-points left out of the fit, though never the two at the edges, the conductivity mass is 19.05, 19.16, 18.91 and 19.31. Its largest change, 0.43 mₑ, is taken as the error from the sampling. BoltzTraP2's four fits and sums, for both carriers, took 26 s on 4 CPUs (AMD EPYC).

Hotter carriers reach further from the edge, where a band is no longer a parabola and other valleys begin:

| Carriers | T (K) | Lightest | Middle | Heaviest | Conductivity mass | Density-of-states mass |
| --- | --- | --- | --- | --- | --- | --- |
| holes | 300 | 1.48 | 13.7 | over 30 | 3.90 | 5.10 |
| holes | 600 | 2.62 | 14.4 | over 30 | 6.32 | 5.09 |
| holes | 900 | 4.22 | 16.3 | over 30 | 9.30 | 5.22 |
| electrons | 300 | 7.94 | over 30 | over 30 | 18.9 | 11.6 |
| electrons | 600 | 19.3 | over 30 | over 30 | over 30 | 11.2 |
| electrons | 900 | over 30 | over 30 | over 30 | over 30 | 10.4 |

### Polarons

A carrier in a polar crystal polarises the ions round it, and drags that cloud along. The coupling comes from the gap between the electronic permittivity ε∞ and the static one ε₀, which were calculated with the infrared response:

```
    3.589    -0.035     0.049
   -0.035     3.706    -0.017
    0.049    -0.017     3.754
```

```
    6.377     0.141     0.351
    0.141     7.284    -0.232
    0.351    -0.232     7.671
```

For long waves along x, y and z the longitudinal modes are the zeros of ε(ω), and each contributes a part of 1/ε∞ − 1/ε₀, here divided by three for the mean over the directions. The strongest are:

| Wave along | Energy (meV) | Frequency (THz) | Part of 1/ε∞ − 1/ε₀ |
| --- | --- | --- | --- |
| y | 39.9 | 9.64 | 0.0175 |
| x | 36.8 | 8.89 | 0.0163 |
| z | 32.7 | 7.91 | 0.0155 |
| y | 31.7 | 7.67 | 0.0147 |
| z | 38.8 | 9.38 | 0.0139 |
| x | 38.3 | 9.25 | 0.0078 |
| x | 33.4 | 8.08 | 0.0063 |
| z | 35.4 | 8.57 | 0.0060 |
| z | 37.1 | 8.98 | 0.0046 |
| x | 36.5 | 8.82 | 0.0025 |
| y | 23.1 | 5.59 | 0.0023 |
| x | 25.6 | 6.18 | 0.0021 |
| y | 37.2 | 8.99 | 0.0017 |
| y | 14.1 | 3.42 | 0.0016 |
| z | 14.7 | 3.54 | 0.0012 |
| x | 4.8 | 1.15 | 0.0011 |
| y | 26.3 | 6.36 | 0.0010 |
| x | 23.1 | 5.57 | 0.0010 |
| x | 25.9 | 6.26 | 0.0009 |
| z | 35.0 | 8.46 | 0.0009 |
| y | 34.6 | 8.36 | 0.0008 |
| y | 35.2 | 8.51 | 0.0007 |
| z | 11.6 | 2.82 | 0.0006 |
| y | 29.6 | 7.16 | 0.0006 |
| y | 24.9 | 6.03 | 0.0006 |
| y | 30.2 | 7.29 | 0.0006 |

All of them add up to 0.1301. They are replaced by the one phonon that a slow carrier would absorb as often, which is 30.8 meV at 300 K.

For holes, with their conductivity mass at 300 K, Fröhlich's coupling is α = (1/ε∞ − 1/ε₀) √(m Ry/ħω) = 0.1301 × √(3.90 × 13.606/0.0308) = 5.40. Feynman's model ties the carrier by a spring to a second particle that stands for the cloud, and chooses its two frequencies v and w, in units of ω, to make the energy least. At 0 K they are 4.24 and 2.04, which binds the polaron by 183 meV. At 300 K the free energy is least for 9.05 and 4.11. The length √(ħ/mω) is 8.0 Å, so the radius is 8.0 × √(3v/(2(v² − w²))) = 3.6 Å. That is under 5 Å, no more than a few bonds, so the continuum fails: its binding isn't to be believed, and its mass and mobility aren't given. Such a carrier is likely to trap itself on one site and move by hopping.

For electrons, with their conductivity mass at 300 K, Fröhlich's coupling is α = (1/ε∞ − 1/ε₀) √(m Ry/ħω) = 0.1301 × √(18.9 × 13.606/0.0308) = 11.88. Feynman's model ties the carrier by a spring to a second particle that stands for the cloud, and chooses its two frequencies v and w, in units of ω, to make the energy least. At 0 K they are 18.23 and 1.13, which binds the polaron by 550 meV. At 300 K the free energy is least for 22.56 and 2.14. The length √(ħ/mω) is 3.6 Å, so the radius is 3.6 × √(3v/(2(v² − w²))) = 0.94 Å. That is under 5 Å, no more than a few bonds, so the continuum fails: its binding isn't to be believed, and its mass and mobility aren't given. Such a carrier is likely to trap itself on one site and move by hopping.

| Carriers | T (K) | Phonon (meV) | α | v | w | Radius (Å) |
| --- | --- | --- | --- | --- | --- | --- |
| holes | 300 | 30.8 | 5.40 | 9.05 | 4.11 | 3.6 |
| holes | 600 | 31.0 | 5.39 | 14.88 | 8.76 | 3.1 |
| holes | 900 | 31.0 | 5.39 | 20.79 | 13.69 | 2.8 |
| electrons | 300 | 30.8 | 11.88 | 22.56 | 2.14 | 0.94 |
| electrons | 600 | 31.0 | 11.85 | 26.74 | 5.37 | 0.87 |
| electrons | 900 | 31.0 | 11.85 | 31.94 | 9.56 | 0.82 |

The model takes one round, parabolic band, with its mass at 300 K in every row, and one phonon, and leaves out the short-range pull of the lattice, which can trap a carrier even where the radius is large.

### The undoped crystal, and its dopants

A band holds carriers as N = 2(m kT/2πħ²)^(3/2) levels at its edge would, with m the density-of-states mass above. Heat then excites nᵢ = √(N_c N_v) exp(−E_g/2kT) of each kind. The gap is 2.198 eV, as these bands have it, and is kept at its value for atoms at rest.

| T (K) | N_c (per cm³) | N_v (per cm³) | E_g/2kT | nᵢ (per cm³) | Fermi level above the valence top (eV) |
| --- | --- | --- | --- | --- | --- |
| 300 | 9.85×10²⁰ | 2.89×10²⁰ | 42.52 | 183 | 1.083 |
| 600 | 2.66×10²¹ | 8.14×10²⁰ | 21.26 | 8.61×10¹¹ | 1.069 |
| 900 | 4.37×10²¹ | 1.56×10²¹ | 14.17 | 1.82×10¹⁵ | 1.059 |

A singly charged acceptor that kept the band's shape would hold one of its holes as a hydrogen atom does. With the mean static permittivity of 7.111, it is bound by 13.606 eV × 3.90/7.111² = 1050 meV, at a radius of 0.529 Å × 7.111/3.90 = 0.96 Å. That is under 5 Å, too small for this picture, so the real level depends on the dopant and is likely to be deep.

A singly charged donor that kept the band's shape would hold one of its electrons as a hydrogen atom does. With the mean static permittivity of 7.111, it is bound by 13.606 eV × 18.9/7.111² = 5080 meV, at a radius of 0.529 Å × 7.111/18.9 = 0.20 Å. That is under 5 Å, too small for this picture, so the real level depends on the dopant and is likely to be deep.

### Limits

A mass's error bar is its largest change when a tenth of the k-points is left out of the fit. That covers the sampling alone, and not the functional or the model. Spin–orbit coupling is left out of S90, though heavy elements make up much of a band edge in the run that relaxed the cell, so that side's mass is uncertain. Any open shell's filling is the one in which the run settled, and wasn't compared with others. No Boltzmann mobility is given. Moments that heat has disordered would scatter the carriers and change their bands, which this calculation leaves out. Whether the crystal can be doped is a question for its defects.

## Thermoelectric transport in Li4Fe2SnBr14 (S90)

The bands are VASP's, in r²SCAN, with a Hubbard U where the polymorph has one.

The values are those of state S90, which stands for the polymorph. The bands, and any rates of scattering, are those of the calculation of the carriers.

### From the bands alone

The Seebeck coefficient S is the mean entropy that a carrier takes with it, over its charge. It depends on how the time between collisions changes with energy, and not on its size, so with few carriers, all of one kind, the bands nearly settle it. Rigid bands are filled to each doping. Two simple models show how much it hangs on the scattering: one time for all carriers, and a rate in proportion to the density of states, as sound waves give. σ/τ is the conductivity for each second of that one time. A mean S is tr(σS)/tr σ, in which each direction counts by its conductivity, so off-diagonal terms can put it outside the three entries shown. The second model's rate can turn the sign of S, which is that model's doing and no prediction. Where heat excites about as many carriers as the doping gives, electrons and holes cancel in S, which then hangs on the gap and on the ratio of their times.

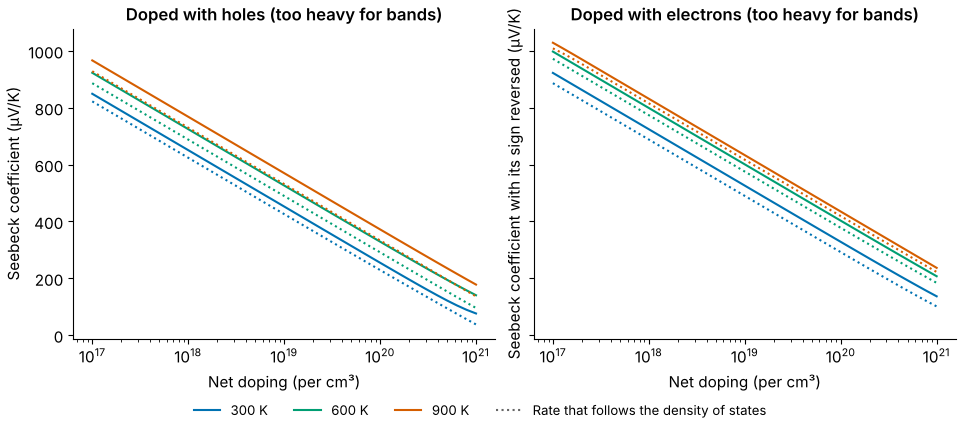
The Seebeck coefficient of Li4Fe2SnBr14 (S90) from its bands alone, for grains side by side. Solid lines give every carrier the same time between collisions, and dotted ones a rate of scattering in proportion to the density of states. Where the carriers are too heavy for bands, the values are only formal.

With holes, which are too heavy for band transport, so that these are formal values, BoltzTraP2's sums give the following, with S in μV/K:

| T (K) | Net doping per cm³ | Fermi level into the band (eV) | S xx | S yy | S zz | Mean S | Mean S in the second model | σ/τ (S/(m s)) |
| --- | --- | --- | --- | --- | --- | --- | --- | --- |
| 300 | 10¹⁷ | −0.206 | +857 | +879 | +863 | +849 | +823 | 7.22×10¹⁴ |
| 300 | 3×10¹⁷ | −0.178 | +763 | +785 | +769 | +755 | +728 | 2.17×10¹⁵ |
| 300 | 10¹⁸ | −0.146 | +659 | +681 | +665 | +651 | +624 | 7.22×10¹⁵ |
| 300 | 3×10¹⁸ | −0.118 | +564 | +586 | +571 | +556 | +530 | 2.16×10¹⁶ |
| 300 | 10¹⁹ | −0.087 | +461 | +483 | +468 | +453 | +426 | 7.19×10¹⁶ |
| 300 | 3×10¹⁹ | −0.058 | +366 | +389 | +375 | +358 | +332 | 2.14×10¹⁷ |
| 300 | 10²⁰ | −0.024 | +262 | +288 | +278 | +255 | +229 | 6.92×10¹⁷ |
| 300 | 3×10²⁰ | +0.011 | +166 | +205 | +204 | +162 | +137 | 1.91×10¹⁸ |
| 300 | 10²¹ | +0.066 | +62 | +162 | +178 | +76 | +38 | 4.72×10¹⁸ |
| 600 | 10¹⁷ | −0.466 | +910 | +985 | +1017 | +923 | +887 | 4.46×10¹⁴ |
| 600 | 3×10¹⁷ | −0.409 | +815 | +890 | +923 | +829 | +792 | 1.34×10¹⁵ |
| 600 | 10¹⁸ | −0.347 | +711 | +787 | +819 | +725 | +688 | 4.46×10¹⁵ |
| 600 | 3×10¹⁸ | −0.290 | +617 | +692 | +725 | +630 | +594 | 1.34×10¹⁶ |
| 600 | 10¹⁹ | −0.227 | +513 | +588 | +621 | +527 | +490 | 4.45×10¹⁶ |
| 600 | 3×10¹⁹ | −0.170 | +418 | +494 | +527 | +432 | +395 | 1.33×10¹⁷ |
| 600 | 10²⁰ | −0.106 | +314 | +391 | +425 | +329 | +292 | 4.34×10¹⁷ |
| 600 | 3×10²⁰ | −0.045 | +220 | +299 | +335 | +236 | +197 | 1.23×10¹⁸ |
| 600 | 10²¹ | +0.032 | +117 | +200 | +239 | +141 | +96 | 3.46×10¹⁸ |
| 900 | 10¹⁷ | −0.749 | +947 | +1016 | +1045 | +967 | +929 | 3.03×10¹⁴ |
| 900 | 3×10¹⁷ | −0.663 | +852 | +921 | +951 | +872 | +834 | 9.08×10¹⁴ |
| 900 | 10¹⁸ | −0.570 | +749 | +817 | +847 | +769 | +730 | 3.03×10¹⁵ |
| 900 | 3×10¹⁸ | −0.485 | +654 | +723 | +753 | +674 | +636 | 9.08×10¹⁵ |
| 900 | 10¹⁹ | −0.391 | +550 | +619 | +649 | +570 | +532 | 3.02×10¹⁶ |
| 900 | 3×10¹⁹ | −0.306 | +456 | +524 | +554 | +476 | +437 | 9.03×10¹⁶ |
| 900 | 10²⁰ | −0.211 | +352 | +421 | +451 | +372 | +334 | 2.97×10¹⁷ |
| 900 | 3×10²⁰ | −0.123 | +257 | +326 | +356 | +279 | +239 | 8.61×10¹⁷ |
| 900 | 10²¹ | −0.018 | +155 | +222 | +251 | +178 | +137 | 2.55×10¹⁸ |

With four different tenths of the k-points left out of the fit, the mean S at 300 K and 10¹⁹ holes per cm³ is +453.0, +452.9, +452.6 and +452.7.

With electrons, which are too heavy for band transport, so that these are formal values, BoltzTraP2's sums give the following, with S in μV/K:

| T (K) | Net doping per cm³ | Fermi level into the band (eV) | S xx | S yy | S zz | Mean S | Mean S in the second model | σ/τ (S/(m s)) |
| --- | --- | --- | --- | --- | --- | --- | --- | --- |
| 300 | 10¹⁷ | −0.238 | −907 | −967 | −1023 | −923 | −887 | 1.49×10¹⁴ |
| 300 | 3×10¹⁷ | −0.209 | −812 | −873 | −929 | −828 | −792 | 4.48×10¹⁴ |
| 300 | 10¹⁸ | −0.178 | −708 | −769 | −825 | −725 | −688 | 1.49×10¹⁵ |
| 300 | 3×10¹⁸ | −0.150 | −614 | −675 | −731 | −630 | −594 | 4.47×10¹⁵ |
| 300 | 10¹⁹ | −0.119 | −510 | −571 | −627 | −526 | −490 | 1.49×10¹⁶ |
| 300 | 3×10¹⁹ | −0.090 | −415 | −477 | −532 | −432 | −396 | 4.44×10¹⁶ |
| 300 | 10²⁰ | −0.058 | −311 | −376 | −427 | −328 | −292 | 1.45×10¹⁷ |
| 300 | 3×10²⁰ | −0.028 | −216 | −287 | −330 | −235 | −199 | 4.09×10¹⁷ |
| 300 | 10²¹ | +0.009 | −111 | −203 | −217 | −137 | −101 | 1.11×10¹⁸ |
| 600 | 10¹⁷ | −0.527 | −965 | −1058 | −1054 | −998 | −973 | 7.54×10¹³ |
| 600 | 3×10¹⁷ | −0.470 | −870 | −964 | −960 | −903 | −878 | 2.26×10¹⁴ |
| 600 | 10¹⁸ | −0.408 | −767 | −860 | −856 | −799 | −774 | 7.54×10¹⁴ |
| 600 | 3×10¹⁸ | −0.351 | −672 | −765 | −761 | −705 | −679 | 2.26×10¹⁵ |
| 600 | 10¹⁹ | −0.289 | −568 | −661 | −658 | −601 | −576 | 7.53×10¹⁵ |
| 600 | 3×10¹⁹ | −0.232 | −474 | −567 | −563 | −506 | −481 | 2.25×10¹⁶ |
| 600 | 10²⁰ | −0.169 | −370 | −463 | −459 | −403 | −378 | 7.44×10¹⁶ |
| 600 | 3×10²⁰ | −0.111 | −275 | −369 | −364 | −309 | −284 | 2.17×10¹⁷ |
| 600 | 10²¹ | −0.043 | −170 | −267 | −258 | −207 | −184 | 6.62×10¹⁷ |
| 900 | 10¹⁷ | −0.829 | −994 | −1073 | −1068 | −1029 | −1009 | 5.26×10¹³ |
| 900 | 3×10¹⁷ | −0.744 | −901 | −979 | −974 | −936 | −919 | 1.58×10¹⁴ |
| 900 | 10¹⁸ | −0.650 | −798 | −875 | −870 | −832 | −816 | 5.26×10¹⁴ |
| 900 | 3×10¹⁸ | −0.565 | −703 | −781 | −775 | −737 | −721 | 1.58×10¹⁵ |
| 900 | 10¹⁹ | −0.472 | −599 | −677 | −672 | −634 | −617 | 5.26×10¹⁵ |
| 900 | 3×10¹⁹ | −0.386 | −505 | −582 | −577 | −539 | −523 | 1.57×10¹⁶ |
| 900 | 10²⁰ | −0.292 | −401 | −478 | −473 | −435 | −419 | 5.22×10¹⁶ |
| 900 | 3×10²⁰ | −0.206 | −306 | −384 | −378 | −341 | −325 | 1.54×10¹⁷ |
| 900 | 10²¹ | −0.107 | −201 | −279 | −272 | −237 | −222 | 4.85×10¹⁷ |

With four different tenths of the k-points left out of the fit, the mean S at 300 K and 10¹⁹ electrons per cm³ is −526.3, −526.9, −525.8 and −525.8.

### Limits

The error bar on a Seebeck coefficient from the bands alone is its largest change when a tenth of the k-points is left out of the fit. That covers the sampling alone, and not the functional or the model. Spin–orbit coupling is left out of S90, though heavy elements make up much of a band edge in the run that relaxed the cell, so that side's mass is uncertain. U − J is 2.2 eV on Fe d, as fixed by matching HSE06's moment in this compound. The moments were started opposed, as in the lowest of the calculated orders that fit this cell, and the cell ended with 0.0 μB. That state is kept at every temperature. Any open shell's filling is the one in which the run settled, and wasn't compared with others. No power factor is given. Moments that heat has disordered would scatter the carriers and change their bands, which this calculation leaves out. The holes are so heavy that they may hop, and the Seebeck coefficient of a band then doesn't apply. The electrons are so heavy that they may hop, and the Seebeck coefficient of a band then doesn't apply. The bands are taken as rigid, and as they are at 0 K. Whether the crystal can be doped so far, or survives these temperatures, isn't decided here.

## The gap against temperature of Li4Fe2SnBr14 in polymorph S90

Structure: S90 (P-1), 21 atoms
Spins: collinear, with opposed sublattices (Fe↑, Fe↓), held fully ordered at every temperature; U − J: Fe 2.2 eV, from the calculation of the Hubbard U

Atoms move even at 0 K, and that moves the band edges. The shift is found here by freezing the motion. In a supercell every phonon is given its root mean square amplitude at a temperature, with a random sign, and DFT gives the levels of that one arrangement. Each pattern of signs is calculated forward and reversed, which cancels every term that is odd in the displacements, and several patterns show how much is left of the cross terms between modes. The same signs serve at every temperature. Freezing the atoms is sound between levels that lie far more than a phonon's energy apart, and is rough for closer ones.

The levels are from VASP with r²SCAN+rVV10+U at a cutoff of 500 eV. The density is summed at the one wave vector (¼, ¼, ¼) of the supercell, which can split degenerate levels a little, and the wave vectors of the band edges, as they were found without a U from a start with parallel spins, are added with no weight. The weighted point alone sets the Fermi level, so the occupations that VASP prints at the others mean nothing, and the edges are found by counting bands. Only differences from the same supercell at rest are used. A single edge's shift is measured from the cell's mean electrostatic potential, and only the gap's is free of that reference.

### The supercells and their phonons

A displaced supercell samples only the phonons whose waves fit it, so it should be wide in every direction. Among the multiples of the cell of its size, the roundest was taken, and a smaller one to show how much the size matters.

| Supercell | Atoms | Rows, in the cell's vectors | Lengths (Å) | Volume (Å³) |
| --- | --- | --- | --- | --- |
| Main | 63 | −1 1 0; −1 −1 −1; −2 −1 0 | 10.22, 13.89, 13.89 | 1704 |
| Small | 21 | 1 0 0; 0 1 0; 0 0 1 | 6.67, 6.72, 13.30 | 568 |

The phonons come from PET-MAD, a potential learned from r²SCAN, which is the one meant here unless another is named, by displacements of 0.02 Å at DFT's lattice. Its atoms were first relaxed, and moved by at most 0.190 Å. The modes are then laid on DFT's own positions. The main supercell has 186 modes besides the translations, of which 4 lie under 0.25 THz or are imaginary and are given no amplitude. Their frequencies in THz are:

```
0.65i 0.65i 0.18i 0.18i 0.34 0.44 0.44 0.68 0.68 0.81 0.93 0.99 0.99 0.99 1.09 1.09
1.09 1.12 1.12 1.19 1.24 1.24 1.27 1.27 1.29 1.29 1.36 1.36 1.39 1.40 1.40 1.43
1.46 1.46 1.51 1.54 1.54 1.56 1.56 1.57 1.63 1.63 1.65 1.65 1.66 1.66 1.68 1.70
1.71 1.71 1.73 1.74 1.74 1.79 1.79 1.82 1.82 1.83 1.84 1.84 1.84 1.88 1.94 1.94
1.95 1.98 1.99 1.99 2.02 2.05 2.05 2.06 2.10 2.10 2.15 2.16 2.18 2.18 2.20 2.22
2.22 2.25 2.32 2.32 2.44 2.44 2.50 2.66 2.66 2.78 2.93 3.02 3.02 3.08 3.09 3.09
3.15 3.15 3.20 3.25 3.31 3.31 3.35 3.35 3.44 3.48 3.50 3.50 4.13 4.13 4.19 4.29
4.33 4.33 4.77 4.81 4.81 4.96 4.97 4.97 5.03 5.09 5.14 5.14 5.16 5.16 5.41 5.41
5.46 5.51 5.51 5.51 5.58 5.58 5.63 5.63 5.66 5.70 5.87 5.87 5.97 5.97 6.04 6.06
6.18 6.35 6.35 6.50 6.53 6.53 6.81 6.81 6.86 6.92 6.92 7.17 7.24 7.24 7.42 7.64
7.84 7.84 7.91 8.28 8.28 8.30 8.60 8.60 9.63 9.64 9.64 9.69 9.74 9.74 9.80 9.80
9.81 9.84 9.89 9.89 10.10 10.16 10.17 10.17 10.34 10.34
```

A mode of angular frequency ω has the mean square amplitude σ² = (ħ/2ω) coth(ħω/2kT), in coordinates weighted by the square root of the mass. Summed over the modes, that gives each element's root mean square displacement along one axis, in pm:

| T (K) | Li | Fe | Br | Sn |
| --- | --- | --- | --- | --- |
| 0 | 11.4 | 5.4 | 5.6 | 3.8 |
| 75 | 13.0 | 9.8 | 9.4 | 5.4 |
| 150 | 15.9 | 13.4 | 13.0 | 7.2 |
| 300 | 21.2 | 18.9 | 18.2 | 10.1 |
| 600 | 29.6 | 26.6 | 25.7 | 14.1 |

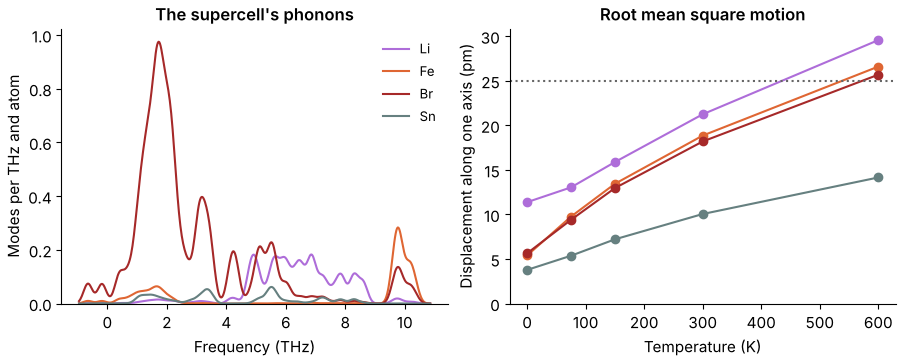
The phonons from which the supercell of 63 atoms is displaced, divided among the elements by their shares of each mode's kinetic energy (left), and each element's harmonic motion (right). Temperatures at which any element passes the dotted line aren't used.

Harmonic motion is taken as a guide only up to 25 pm, and the supercells are displaced as at 0, 150 and 300 K.

### The main supercell, of 63 atoms

At rest its 468 electrons fill 234 and 234 bands in the two spins. VASP's settings, its cycles and its levels round the gap were:

```
ENCUT = 500
EDIFF = 1.89e-05
NBANDS = 291
ISMEAR = 0
SIGMA = 0.02
ISPIN = 2
NUPDOWN = 0
LDAU = True
LDAUL = -1 2 -1 -1
LDAUU = 0.0 2.2 0.0 0.0
METAGGA = R2SCAN
LUSE_VDW = True
BPARAM = 11.95
CPARAM = 0.0093
ISYM = -1
```

```
       N       E                     dE             d eps       ncg     rms          rms(c)
DAV:   1     0.721713255815E+04    0.72171E+04   -0.17080E+05  6500   0.402E+03
DAV:   2     0.175011847441E+04   -0.54670E+04   -0.50306E+04  6505   0.141E+03
DAV:   3    -0.164609497272E+03   -0.19147E+04   -0.17783E+04  6730   0.597E+02
DAV:   4    -0.782967008259E+03   -0.61836E+03   -0.59207E+03  6880   0.449E+02
DAV:   5    -0.935894744469E+03   -0.15293E+03   -0.14978E+03  6960   0.317E+02
DAV:   6    -0.973491512910E+03   -0.37597E+02   -0.37214E+02  7060   0.150E+02    0.707E+01
DAV:   7    -0.820657416138E+03    0.15283E+03   -0.26949E+02  6850   0.199E+02    0.268E+01
DAV:   8    -0.825014625229E+03   -0.43572E+01   -0.65944E+01  7080   0.768E+01    0.235E+01
DAV:   9    -0.825277976860E+03   -0.26335E+00   -0.11922E+01  7080   0.285E+01    0.201E+01
DAV:  10    -0.824821987579E+03    0.45599E+00   -0.14003E+01  6420   0.483E+01    0.854E+00
DAV:  11    -0.824902781171E+03   -0.80794E-01   -0.23770E+00  6880   0.197E+01    0.473E+00
DAV:  12    -0.824939959750E+03   -0.37179E-01   -0.74608E-01  6970   0.918E+00    0.371E+00
DAV:  13    -0.824898411458E+03    0.41548E-01   -0.21273E-01  6800   0.529E+00    0.176E+00
DAV:  14    -0.824887477305E+03    0.10934E-01   -0.14413E-01  6470   0.441E+00    0.873E-01
DAV:  15    -0.824892670524E+03   -0.51932E-02   -0.45324E-02  6040   0.361E+00    0.553E-01
DAV:  16    -0.824893210418E+03   -0.53989E-03   -0.14350E-02  7080   0.139E+00    0.281E-01
DAV:  17    -0.824893148383E+03    0.62035E-04   -0.32901E-03  6740   0.684E-01    0.127E-01
DAV:  18    -0.824893023943E+03    0.12444E-03   -0.14794E-03  6700   0.307E-01    0.832E-02
DAV:  19    -0.824893110885E+03   -0.86942E-04   -0.35583E-04  6160   0.135E-01    0.721E-02
DAV:  20    -0.824893100218E+03    0.10667E-04   -0.35422E-05  3170   0.137E-01
   1 F= -.82489310E+03 E0= -.82489310E+03  d E =-.787707E-86  mag=    -0.0000
```

```
 spin component 1
 k-point     2 :       0.0000    0.0000    0.0000
  band No.  band energies     occupation
    229      -0.4911      1.00000
    230      -0.4326      1.00000
    231      -0.4326      1.00000
    232      -0.4252      1.00000
    233      -0.3771      1.00000
    234      -0.2692      1.00000
    235       1.9722      0.00000
    236       1.9784      0.00000
    237       1.9791      0.00000
    238       2.0050      0.00000
    239       2.0055      0.00000
    240       2.0429      0.00000
 spin component 1
 k-point     3 :      -0.5000   -0.5000    0.0000
  band No.  band energies     occupation
    229      -0.5040      1.00000
    230      -0.4835      1.00000
    231      -0.4833      1.00000
    232      -0.3862      1.00000
    233      -0.3325      1.00000
    234      -0.3324      1.00000
    235       1.9253      0.00000
    236       1.9843      0.00000
    237       1.9852      0.00000
    238       2.0154      0.00000
    239       2.0163      0.00000
    240       2.0246      0.00000
```
The first 7 valence levels, from the gap outwards: −0.2692 −0.3771 −0.4252 −0.4326 −0.4326 −0.4911 −0.4912
The first 18 conduction levels, from the gap outwards: 1.9253 1.9843 1.9852 2.0154 2.0163 2.0246 2.0720 2.0871 2.0877 2.0977 2.0985 2.1281 2.1285 2.1529 2.1943 2.1953 2.1974 2.2140

In the supercell's zone the valence edge lies at Γ in spin 1 (the other spin's is within 10 meV), and the conduction edge at (−0.5, −0.5, 0) in spin 1 (the other spin's is within 10 meV). The gap at rest is 1.9253 − (−0.2692) = 2.1945 eV, the energy is −824.8931 eV, and the root mean square force 0.048 eV/Å.

Vibrations mix levels that are closer than a phonon's energy, which here reaches 43 meV. So each edge is followed as the mean of a group of levels, cut off at the widest spacing that starts within 43 meV of the edge and ends beyond 35 meV. That is one level for the valence edge, at −0.2692 eV, and one level for the conduction edge, at 1.9253 eV. Their separation at rest is 2.1945 eV, and its change is taken as the gap's shift.

#### Main supercell at 0 K

Pattern 1, forward: 20 cycles, energy −823.9456 eV, root mean square force 0.269 eV/Å.

```
 spin component 1
 k-point     2 :       0.0000    0.0000    0.0000
  band No.  band energies     occupation
    229      -0.4547      1.00000
    230      -0.4250      1.00000
    231      -0.4049      1.00000
    232      -0.3655      1.00000
    233      -0.3210      1.00000
    234      -0.2600      1.00000
    235       1.8578      0.00000
    236       1.9883      0.00000
    237       2.0096      0.00000
    238       2.0183      0.00000
    239       2.0340      0.00000
    240       2.0530      0.00000
 spin component 1
 k-point     3 :      -0.5000   -0.5000    0.0000
  band No.  band energies     occupation
    229      -0.4900      1.00000
    230      -0.4580      1.00000
    231      -0.4330      1.00000
    232      -0.3601      1.00000
    233      -0.3237      1.00000
    234      -0.2802      1.00000
    235       1.8864      0.00000
    236       1.9576      0.00000
    237       2.0045      0.00000
    238       2.0341      0.00000
    239       2.0441      0.00000
    240       2.0599      0.00000
```
The first 7 valence levels, from the gap outwards: −0.2600 −0.3210 −0.3655 −0.4049 −0.4250 −0.4547 −0.4893
The first 18 conduction levels, from the gap outwards: 1.8864 1.9576 2.0045 2.0341 2.0441 2.0599 2.0872 2.1022 2.1051 2.1144 2.1216 2.1371 2.1472 2.1933 2.2056 2.2428 2.2466 2.2572

Pattern 1, reversed: 21 cycles, energy −823.9741 eV, root mean square force 0.238 eV/Å.

```
 spin component 1
 k-point     2 :       0.0000    0.0000    0.0000
  band No.  band energies     occupation
    229      -0.4466      1.00000
    230      -0.4130      1.00000
    231      -0.3781      1.00000
    232      -0.3484      1.00000
    233      -0.3279      1.00000
    234      -0.1947      1.00000
    235       1.9246      0.00000
    236       1.9283      0.00000
    237       1.9380      0.00000
    238       1.9643      0.00000
    239       1.9706      0.00000
    240       1.9872      0.00000
 spin component 1
 k-point     3 :      -0.5000   -0.5000    0.0000
  band No.  band energies     occupation
    229      -0.4844      1.00000
    230      -0.4352      1.00000
    231      -0.4248      1.00000
    232      -0.3765      1.00000
    233      -0.3088      1.00000
    234      -0.2284      1.00000
    235       1.8822      0.00000
    236       1.9245      0.00000
    237       1.9514      0.00000
    238       1.9621      0.00000
    239       1.9758      0.00000
    240       1.9892      0.00000
```
The first 7 valence levels, from the gap outwards: −0.1947 −0.3279 −0.3484 −0.3781 −0.4130 −0.4466 −0.4841
The first 18 conduction levels, from the gap outwards: 1.8822 1.9245 1.9514 1.9621 1.9758 1.9892 2.0172 2.0197 2.0422 2.0480 2.0716 2.0840 2.1032 2.1235 2.1337 2.1595 2.1990 2.3570

Pattern 2, forward: 20 cycles, energy −824.0165 eV, root mean square force 0.254 eV/Å.

```
 spin component 1
 k-point     2 :       0.0000    0.0000    0.0000
  band No.  band energies     occupation
    229      -0.4360      1.00000
    230      -0.4090      1.00000
    231      -0.3869      1.00000
    232      -0.3554      1.00000
    233      -0.3147      1.00000
    234      -0.2435      1.00000
    235       1.8475      0.00000
    236       1.8701      0.00000
    237       1.9172      0.00000
    238       1.9216      0.00000
    239       1.9426      0.00000
    240       1.9749      0.00000
 spin component 1
 k-point     3 :      -0.5000   -0.5000    0.0000
  band No.  band energies     occupation
    229      -0.4608      1.00000
    230      -0.4235      1.00000
    231      -0.3767      1.00000
    232      -0.3343      1.00000
    233      -0.3005      1.00000
    234      -0.2646      1.00000
    235       1.8219      0.00000
    236       1.8760      0.00000
    237       1.9146      0.00000
    238       1.9329      0.00000
    239       1.9599      0.00000
    240       1.9700      0.00000
```
The first 7 valence levels, from the gap outwards: −0.2435 −0.3147 −0.3554 −0.3869 −0.4090 −0.4360 −0.4521
The first 18 conduction levels, from the gap outwards: 1.8219 1.8760 1.9146 1.9329 1.9599 1.9700 1.9887 2.0107 2.0337 2.0556 2.0776 2.1118 2.1187 2.1485 2.1595 2.1908 2.2310 2.4295

Pattern 2, reversed: 20 cycles, energy −824.0153 eV, root mean square force 0.262 eV/Å.

```
 spin component 1
 k-point     2 :       0.0000    0.0000    0.0000
  band No.  band energies     occupation
    229      -0.4673      1.00000
    230      -0.4356      1.00000
    231      -0.3939      1.00000
    232      -0.3848      1.00000
    233      -0.3444      1.00000
    234      -0.2521      1.00000
    235       1.8054      0.00000
    236       1.9561      0.00000
    237       1.9628      0.00000
    238       1.9850      0.00000
    239       2.0333      0.00000
    240       2.0544      0.00000
 spin component 1
 k-point     3 :      -0.5000   -0.5000    0.0000
  band No.  band energies     occupation
    229      -0.5023      1.00000
    230      -0.4614      1.00000
    231      -0.3943      1.00000
    232      -0.3730      1.00000
    233      -0.3449      1.00000
    234      -0.3103      1.00000
    235       1.8220      0.00000
    236       1.9356      0.00000
    237       1.9811      0.00000
    238       1.9939      0.00000
    239       2.0317      0.00000
    240       2.0384      0.00000
```
The first 7 valence levels, from the gap outwards: −0.2521 −0.3444 −0.3848 −0.3939 −0.4356 −0.4673 −0.4799
The first 18 conduction levels, from the gap outwards: 1.8220 1.9356 1.9811 1.9939 2.0317 2.0384 2.0834 2.0925 2.0993 2.1146 2.1409 2.1541 2.1699 2.1889 2.2073 2.2340 2.2611 2.3100

Pattern 3, forward: 20 cycles, energy −823.9476 eV, root mean square force 0.297 eV/Å.

```
 spin component 1
 k-point     2 :       0.0000    0.0000    0.0000
  band No.  band energies     occupation
    229      -0.4603      1.00000
    230      -0.4479      1.00000
    231      -0.4180      1.00000
    232      -0.3871      1.00000
    233      -0.3647      1.00000
    234      -0.2838      1.00000
    235       1.8656      0.00000
    236       1.8722      0.00000
    237       1.8874      0.00000
    238       1.9150      0.00000
    239       1.9331      0.00000
    240       1.9416      0.00000
 spin component 1
 k-point     3 :      -0.5000   -0.5000    0.0000
  band No.  band energies     occupation
    229      -0.4865      1.00000
    230      -0.4679      1.00000
    231      -0.4329      1.00000
    232      -0.3962      1.00000
    233      -0.3509      1.00000
    234      -0.3189      1.00000
    235       1.8386      0.00000
    236       1.8744      0.00000
    237       1.9024      0.00000
    238       1.9148      0.00000
    239       1.9255      0.00000
    240       1.9422      0.00000
```
The first 7 valence levels, from the gap outwards: −0.2838 −0.3647 −0.3871 −0.4180 −0.4479 −0.4603 −0.4670
The first 18 conduction levels, from the gap outwards: 1.8386 1.8744 1.9024 1.9148 1.9255 1.9422 1.9995 2.0076 2.0126 2.0400 2.0621 2.0699 2.1252 2.1430 2.1516 2.1993 2.2312 2.4574

Pattern 3, reversed: 20 cycles, energy −823.9980 eV, root mean square force 0.280 eV/Å.

```
 spin component 1
 k-point     2 :       0.0000    0.0000    0.0000
  band No.  band energies     occupation
    229      -0.4376      1.00000
    230      -0.4082      1.00000
    231      -0.3555      1.00000
    232      -0.3342      1.00000
    233      -0.2968      1.00000
    234      -0.1720      1.00000
    235       1.7816      0.00000
    236       1.9299      0.00000
    237       1.9466      0.00000
    238       1.9932      0.00000
    239       2.0242      0.00000
    240       2.0522      0.00000
 spin component 1
 k-point     3 :      -0.5000   -0.5000    0.0000
  band No.  band energies     occupation
    229      -0.4581      1.00000
    230      -0.4432      1.00000
    231      -0.3861      1.00000
    232      -0.3295      1.00000
    233      -0.2719      1.00000
    234      -0.2096      1.00000
    235       1.8037      0.00000
    236       1.9108      0.00000
    237       1.9437      0.00000
    238       2.0024      0.00000
    239       2.0097      0.00000
    240       2.0369      0.00000
```
The first 7 valence levels, from the gap outwards: −0.1720 −0.2968 −0.3342 −0.3555 −0.4082 −0.4376 −0.4559
The first 18 conduction levels, from the gap outwards: 1.8037 1.9108 1.9437 2.0024 2.0097 2.0369 2.0675 2.1068 2.1169 2.1222 2.1385 2.1538 2.1731 2.1961 2.2275 2.2667 2.2810 2.3057

| Pattern | Separation, forward (eV) | Reversed (eV) | Their mean (eV) | Less that at rest (meV) | Valence edge's shift (meV) | Conduction edge's shift (meV) |
| --- | --- | --- | --- | --- | --- | --- |
| 1 | 2.1464 | 2.0769 | 2.1117 | −82.9 | +41.9 | −41.0 |
| 2 | 2.0654 | 2.0741 | 2.0697 | −124.8 | +21.4 | −103.3 |
| 3 | 2.1224 | 1.9757 | 2.0490 | −145.5 | +41.3 | −104.1 |

The mean shift of the gap is −117.7 meV, with a standard error of 18.4 meV over the 3 patterns.

#### Main supercell at 150 K

Pattern 1, forward: 20 cycles, energy −822.4618 eV, root mean square force 0.322 eV/Å.

```
 spin component 1
 k-point     2 :       0.0000    0.0000    0.0000
  band No.  band energies     occupation
    229      -0.4036      1.00000
    230      -0.3796      1.00000
    231      -0.3325      1.00000
    232      -0.3017      1.00000
    233      -0.2301      1.00000
    234      -0.1907      1.00000
    235       1.8011      0.00000
    236       1.9618      0.00000
    237       1.9898      0.00000
    238       2.0024      0.00000
    239       2.0158      0.00000
    240       2.0434      0.00000
 spin component 1
 k-point     3 :      -0.5000   -0.5000    0.0000
  band No.  band energies     occupation
    229      -0.4232      1.00000
    230      -0.4008      1.00000
    231      -0.3562      1.00000
    232      -0.3151      1.00000
    233      -0.2821      1.00000
    234      -0.1749      1.00000
    235       1.8281      0.00000
    236       1.9495      0.00000
    237       1.9914      0.00000
    238       2.0179      0.00000
    239       2.0219      0.00000
    240       2.0487      0.00000
```
The first 7 valence levels, from the gap outwards: −0.1907 −0.2301 −0.3017 −0.3325 −0.3796 −0.4036 −0.4342
The first 18 conduction levels, from the gap outwards: 1.8281 1.9495 1.9914 2.0179 2.0219 2.0487 2.0721 2.0789 2.0840 2.0919 2.1163 2.1230 2.1481 2.1901 2.2026 2.2421 2.2659 2.2860

Pattern 1, reversed: 20 cycles, energy −822.0252 eV, root mean square force 0.380 eV/Å.

```
 spin component 1
 k-point     2 :       0.0000    0.0000    0.0000
  band No.  band energies     occupation
    229      -0.3663      1.00000
    230      -0.3368      1.00000
    231      -0.3102      1.00000
    232      -0.3069      1.00000
    233      -0.2341      1.00000
    234      -0.1064      1.00000
    235       1.8877      0.00000
    236       1.8881      0.00000
    237       1.9109      0.00000
    238       1.9200      0.00000
    239       1.9398      0.00000
    240       1.9507      0.00000
 spin component 1
 k-point     3 :      -0.5000   -0.5000    0.0000
  band No.  band energies     occupation
    229      -0.3743      1.00000
    230      -0.3549      1.00000
    231      -0.3256      1.00000
    232      -0.2910      1.00000
    233      -0.2586      1.00000
    234      -0.1675      1.00000
    235       1.8555      0.00000
    236       1.8864      0.00000
    237       1.9170      0.00000
    238       1.9239      0.00000
    239       1.9327      0.00000
    240       1.9617      0.00000
```
The first 7 valence levels, from the gap outwards: −0.1064 −0.2341 −0.3069 −0.3102 −0.3368 −0.3663 −0.3710
The first 18 conduction levels, from the gap outwards: 1.8555 1.8864 1.9170 1.9239 1.9327 1.9617 1.9670 1.9822 2.0079 2.0183 2.0419 2.0467 2.0756 2.0963 2.1127 2.1335 2.2022 2.3987

Pattern 2, forward: 20 cycles, energy −822.4248 eV, root mean square force 0.335 eV/Å.

```
 spin component 1
 k-point     2 :       0.0000    0.0000    0.0000
  band No.  band energies     occupation
    229      -0.3650      1.00000
    230      -0.3451      1.00000
    231      -0.3207      1.00000
    232      -0.2666      1.00000
    233      -0.2240      1.00000
    234      -0.1996      1.00000
    235       1.6931      0.00000
    236       1.7169      0.00000
    237       1.7368      0.00000
    238       1.7886      0.00000
    239       1.8343      0.00000
    240       1.8620      0.00000
 spin component 1
 k-point     3 :      -0.5000   -0.5000    0.0000
  band No.  band energies     occupation
    229      -0.3829      1.00000
    230      -0.3322      1.00000
    231      -0.3091      1.00000
    232      -0.2575      1.00000
    233      -0.2316      1.00000
    234      -0.2159      1.00000
    235       1.6879      0.00000
    236       1.7137      0.00000
    237       1.7326      0.00000
    238       1.8064      0.00000
    239       1.8185      0.00000
    240       1.8456      0.00000
```
The first 7 valence levels, from the gap outwards: −0.1996 −0.2240 −0.2666 −0.3207 −0.3451 −0.3650 −0.3992
The first 18 conduction levels, from the gap outwards: 1.6879 1.7137 1.7326 1.8064 1.8185 1.8456 1.8804 1.8939 1.9619 1.9937 2.0375 2.0750 2.1165 2.1311 2.1490 2.1819 2.2702 2.4705

Pattern 2, reversed: 20 cycles, energy −822.4741 eV, root mean square force 0.342 eV/Å.

```
 spin component 1
 k-point     2 :       0.0000    0.0000    0.0000
  band No.  band energies     occupation
    229      -0.3824      1.00000
    230      -0.3412      1.00000
    231      -0.3213      1.00000
    232      -0.2807      1.00000
    233      -0.2572      1.00000
    234      -0.1872      1.00000
    235       1.7530      0.00000
    236       1.9191      0.00000
    237       1.9325      0.00000
    238       1.9530      0.00000
    239       1.9816      0.00000
    240       1.9988      0.00000
 spin component 1
 k-point     3 :      -0.5000   -0.5000    0.0000
  band No.  band energies     occupation
    229      -0.4156      1.00000
    230      -0.3595      1.00000
    231      -0.3369      1.00000
    232      -0.2919      1.00000
    233      -0.2764      1.00000
    234      -0.2582      1.00000
    235       1.7710      0.00000
    236       1.9144      0.00000
    237       1.9556      0.00000
    238       1.9627      0.00000
    239       1.9879      0.00000
    240       1.9920      0.00000
```
The first 7 valence levels, from the gap outwards: −0.1872 −0.2572 −0.2807 −0.3213 −0.3412 −0.3824 −0.4103
The first 18 conduction levels, from the gap outwards: 1.7710 1.9144 1.9556 1.9627 1.9879 1.9920 2.0213 2.0345 2.0511 2.0902 2.0931 2.1189 2.1421 2.1736 2.1829 2.1958 2.2103 2.2904

Pattern 3, forward: 20 cycles, energy −822.1203 eV, root mean square force 0.390 eV/Å.

```
 spin component 1
 k-point     2 :       0.0000    0.0000    0.0000
  band No.  band energies     occupation
    229      -0.4018      1.00000
    230      -0.3679      1.00000
    231      -0.3481      1.00000
    232      -0.3282      1.00000
    233      -0.2815      1.00000
    234      -0.2054      1.00000
    235       1.7745      0.00000
    236       1.8219      0.00000
    237       1.8291      0.00000
    238       1.8544      0.00000
    239       1.8802      0.00000
    240       1.8904      0.00000
 spin component 1
 k-point     3 :      -0.5000   -0.5000    0.0000
  band No.  band energies     occupation
    229      -0.3984      1.00000
    230      -0.3889      1.00000
    231      -0.3671      1.00000
    232      -0.3323      1.00000
    233      -0.2738      1.00000
    234      -0.2605      1.00000
    235       1.7766      0.00000
    236       1.8052      0.00000
    237       1.8331      0.00000
    238       1.8634      0.00000
    239       1.8648      0.00000
    240       1.9028      0.00000
```
The first 7 valence levels, from the gap outwards: −0.2054 −0.2815 −0.3282 −0.3481 −0.3679 −0.4018 −0.4082
The first 18 conduction levels, from the gap outwards: 1.7766 1.8052 1.8331 1.8634 1.8648 1.9028 1.9043 1.9115 1.9341 1.9650 1.9884 2.0145 2.0529 2.0684 2.1334 2.1618 2.1936 2.5191

Pattern 3, reversed: 20 cycles, energy −822.2394 eV, root mean square force 0.370 eV/Å.

```
 spin component 1
 k-point     2 :       0.0000    0.0000    0.0000
  band No.  band energies     occupation
    229      -0.3646      1.00000
    230      -0.3295      1.00000
    231      -0.2639      1.00000
    232      -0.2420      1.00000
    233      -0.2074      1.00000
    234      -0.1054      0.99890
    235       1.7148      0.00000
    236       1.8730      0.00000
    237       1.9067      0.00000
    238       1.9485      0.00000
    239       1.9895      0.00000
    240       2.0276      0.00000
 spin component 1
 k-point     3 :      -0.5000   -0.5000    0.0000
  band No.  band energies     occupation
    229      -0.4027      1.00000
    230      -0.3414      1.00000
    231      -0.2889      1.00000
    232      -0.2561      1.00000
    233      -0.1826      1.00000
    234      -0.1438      1.00000
    235       1.7383      0.00000
    236       1.8768      0.00000
    237       1.9104      0.00000
    238       1.9501      0.00000
    239       1.9866      0.00000
    240       2.0103      0.00000
```
The first 7 valence levels, from the gap outwards: −0.1054 −0.2074 −0.2420 −0.2639 −0.3295 −0.3646 −0.4004
The first 18 conduction levels, from the gap outwards: 1.7383 1.8768 1.9104 1.9501 1.9866 2.0103 2.0464 2.0683 2.0797 2.0962 2.1186 2.1533 2.1706 2.1982 2.2109 2.2611 2.2733 2.3264

| Pattern | Separation, forward (eV) | Reversed (eV) | Their mean (eV) | Less that at rest (meV) | Valence edge's shift (meV) | Conduction edge's shift (meV) |
| --- | --- | --- | --- | --- | --- | --- |
| 1 | 2.0188 | 1.9619 | 1.9904 | −204.2 | +120.6 | −83.5 |
| 2 | 1.8875 | 1.9582 | 1.9228 | −271.7 | +75.8 | −195.9 |
| 3 | 1.9820 | 1.8437 | 1.9128 | −281.7 | +113.8 | −167.9 |

The mean shift of the gap is −252.5 meV, with a standard error of 24.3 meV over the 3 patterns.

#### Main supercell at 300 K

Pattern 1, forward: 20 cycles, energy −820.3082 eV, root mean square force 0.428 eV/Å.

```
 spin component 1
 k-point     2 :       0.0000    0.0000    0.0000
  band No.  band energies     occupation
    229      -0.3336      1.00000
    230      -0.2952      1.00000
    231      -0.2384      1.00000
    232      -0.1985      1.00000
    233      -0.1113      1.00000
    234      -0.0345      1.00000
    235       1.7176      0.00000
    236       1.9308      0.00000
    237       1.9677      0.00000
    238       1.9905      0.00000
    239       1.9980      0.00000
    240       2.0258      0.00000
 spin component 1
 k-point     3 :      -0.5000   -0.5000    0.0000
  band No.  band energies     occupation
    229      -0.3485      1.00000
    230      -0.3089      1.00000
    231      -0.2479      1.00000
    232      -0.2119      1.00000
    233      -0.1763      1.00000
    234      -0.0195      1.00000
    235       1.7495      0.00000
    236       1.9428      0.00000
    237       1.9707      0.00000
    238       1.9993      0.00000
    239       2.0097      0.00000
    240       2.0292      0.00000
```
The first 7 valence levels, from the gap outwards: −0.0345 −0.1113 −0.1985 −0.2384 −0.2952 −0.3336 −0.3511
The first 18 conduction levels, from the gap outwards: 1.7495 1.9428 1.9707 1.9993 2.0097 2.0292 2.0482 2.0576 2.0622 2.0820 2.1180 2.1247 2.1457 2.1951 2.2019 2.2467 2.2864 2.3077

Pattern 1, reversed: 20 cycles, energy −819.0971 eV, root mean square force 0.593 eV/Å.

```
 spin component 1
 k-point     2 :       0.0000    0.0000    0.0000
  band No.  band energies     occupation
    229      -0.2630      1.00000
    230      -0.2465      1.00000
    231      -0.2360      1.00000
    232      -0.1672      1.00000
    233      -0.0999      1.00000
    234       0.0471      1.00000
    235       1.8384      0.00000
    236       1.8423      0.00000
    237       1.8644      0.00000
    238       1.8685      0.00000
    239       1.8873      0.00000
    240       1.8999      0.00000
 spin component 1
 k-point     3 :      -0.5000   -0.5000    0.0000
  band No.  band energies     occupation
    229      -0.2917      1.00000
    230      -0.2734      1.00000
    231      -0.2106      1.00000
    232      -0.1822      1.00000
    233      -0.0713      1.00000
    234      -0.0496      1.00000
    235       1.8157      0.00000
    236       1.8342      0.00000
    237       1.8644      0.00000
    238       1.8797      0.00000
    239       1.8919      0.00000
    240       1.9209      0.00000
```
The first 7 valence levels, from the gap outwards: 0.0471 −0.0999 −0.1672 −0.2360 −0.2465 −0.2630 −0.2945
The first 18 conduction levels, from the gap outwards: 1.8157 1.8342 1.8644 1.8797 1.8919 1.9209 1.9273 1.9373 1.9717 1.9731 1.9990 2.0171 2.0391 2.0655 2.0803 2.1166 2.2033 2.4597

Pattern 2, forward: 20 cycles, energy −820.1214 eV, root mean square force 0.452 eV/Å.

```
 spin component 1
 k-point     2 :       0.0000    0.0000    0.0000
  band No.  band energies     occupation
    229      -0.2992      1.00000
    230      -0.2827      1.00000
    231      -0.2042      1.00000
    232      -0.1463      1.00000
    233      -0.1294      1.00000
    234       0.0031      1.00000
    235       1.5049      0.00000
    236       1.5659      0.00000
    237       1.6279      0.00000
    238       1.6652      0.00000
    239       1.7059      0.00000
    240       1.7317      0.00000
 spin component 1
 k-point     3 :      -0.5000   -0.5000    0.0000
  band No.  band energies     occupation
    229      -0.3079      1.00000
    230      -0.2482      1.00000
    231      -0.1946      1.00000
    232      -0.1771      1.00000
    233      -0.1445      1.00000
    234      -0.0162      1.00000
    235       1.5233      0.00000
    236       1.5597      0.00000
    237       1.5812      0.00000
    238       1.6819      0.00000
    239       1.6888      0.00000
    240       1.7284      0.00000
```
The first 7 valence levels, from the gap outwards: 0.0031 −0.1294 −0.1463 −0.2042 −0.2827 −0.2992 −0.3053
The first 18 conduction levels, from the gap outwards: 1.5233 1.5597 1.5812 1.6819 1.6888 1.7284 1.7694 1.7988 1.8884 1.9071 2.0256 2.0679 2.1121 2.1252 2.1475 2.1806 2.3005 2.5529

Pattern 2, reversed: 20 cycles, energy −820.1680 eV, root mean square force 0.478 eV/Å.

```
 spin component 1
 k-point     2 :       0.0000    0.0000    0.0000
  band No.  band energies     occupation
    229      -0.2791      1.00000
    230      -0.2181      1.00000
    231      -0.1563      1.00000
    232      -0.1319      1.00000
    233      -0.1162      1.00000
    234      -0.0238      1.00000
    235       1.6484      0.00000
    236       1.8742      0.00000
    237       1.8871      0.00000
    238       1.9072      0.00000
    239       1.9312      0.00000
    240       1.9651      0.00000
 spin component 1
 k-point     3 :      -0.5000   -0.5000    0.0000
  band No.  band energies     occupation
    229      -0.2816      1.00000
    230      -0.2606      1.00000
    231      -0.1945      1.00000
    232      -0.1714      1.00000
    233      -0.1551      1.00000
    234      -0.0445      1.00000
    235       1.6691      0.00000
    236       1.8753      0.00000
    237       1.9158      0.00000
    238       1.9231      0.00000
    239       1.9368      0.00000
    240       1.9465      0.00000
```
The first 7 valence levels, from the gap outwards: −0.0238 −0.1162 −0.1319 −0.1563 −0.2181 −0.2791 −0.3268
The first 18 conduction levels, from the gap outwards: 1.6691 1.8753 1.9158 1.9231 1.9368 1.9465 1.9738 1.9865 2.0214 2.0380 2.0734 2.0889 2.1124 2.1186 2.1672 2.1855 2.1970 2.2982

Pattern 3, forward: 20 cycles, energy −819.4451 eV, root mean square force 0.544 eV/Å.

```
 spin component 1
 k-point     2 :       0.0000    0.0000    0.0000
  band No.  band energies     occupation
    229      -0.3033      1.00000
    230      -0.2620      1.00000
    231      -0.2285      1.00000
    232      -0.2049      1.00000
    233      -0.1693      1.00000
    234      -0.0882      1.00000
    235       1.6713      0.00000
    236       1.7256      0.00000
    237       1.7404      0.00000
    238       1.7894      0.00000
    239       1.8149      0.00000
    240       1.8215      0.00000
 spin component 1
 k-point     3 :      -0.5000   -0.5000    0.0000
  band No.  band energies     occupation
    229      -0.2977      1.00000
    230      -0.2732      1.00000
    231      -0.2519      1.00000
    232      -0.2222      1.00000
    233      -0.1885      1.00000
    234      -0.1308      1.00000
    235       1.6747      0.00000
    236       1.7229      0.00000
    237       1.7474      0.00000
    238       1.7782      0.00000
    239       1.8087      0.00000
    240       1.8148      0.00000
```
The first 7 valence levels, from the gap outwards: −0.0882 −0.1693 −0.2049 −0.2285 −0.2620 −0.3033 −0.3401
The first 18 conduction levels, from the gap outwards: 1.6747 1.7229 1.7474 1.7782 1.8087 1.8148 1.8324 1.8479 1.8658 1.8938 1.9169 1.9589 1.9803 2.0159 2.1124 2.1184 2.1894 2.6158

Pattern 3, reversed: 21 cycles, energy −819.6806 eV, root mean square force 0.518 eV/Å.

```
 spin component 1
 k-point     2 :       0.0000    0.0000    0.0000
  band No.  band energies     occupation
    229      -0.2880      1.00000
    230      -0.1838      1.00000
    231      -0.1383      1.00000
    232      -0.1098      1.00000
    233      -0.0498      1.00000
    234       0.0946      1.00000
    235       1.6119      0.00000
    236       1.7980      0.00000
    237       1.8463      0.00000
    238       1.8806      0.00000
    239       1.9457      0.00000
    240       1.9957      0.00000
 spin component 1
 k-point     3 :      -0.5000   -0.5000    0.0000
  band No.  band energies     occupation
    229      -0.2755      1.00000
    230      -0.1944      1.00000
    231      -0.1543      1.00000
    232      -0.1381      1.00000
    233      -0.0411      1.00000
    234       0.0729      1.00000
    235       1.6404      0.00000
    236       1.8182      0.00000
    237       1.8453      0.00000
    238       1.8957      0.00000
    239       1.9310      0.00000
    240       1.9903      0.00000
```
The first 7 valence levels, from the gap outwards: 0.0946 −0.0498 −0.1098 −0.1383 −0.1838 −0.2880 −0.3006
The first 18 conduction levels, from the gap outwards: 1.6404 1.8182 1.8453 1.8957 1.9310 1.9903 2.0133 2.0409 2.0569 2.0740 2.0953 2.1515 2.1601 2.1968 2.2296 2.2623 2.2891 2.3469

| Pattern | Separation, forward (eV) | Reversed (eV) | Their mean (eV) | Less that at rest (meV) | Valence edge's shift (meV) | Conduction edge's shift (meV) |
| --- | --- | --- | --- | --- | --- | --- |
| 1 | 1.7840 | 1.7686 | 1.7763 | −418.2 | +275.5 | −142.7 |
| 2 | 1.5202 | 1.6929 | 1.6065 | −588.0 | +258.8 | −329.1 |
| 3 | 1.7629 | 1.5458 | 1.6543 | −540.2 | +272.4 | −267.7 |

The mean shift of the gap is −515.4 meV, with a standard error of 50.5 meV over the 3 patterns.

### The small supercell, of 21 atoms

At rest its 156 electrons fill 78 and 78 bands in the two spins. VASP's settings, its cycles and its levels round the gap were:

```
ENCUT = 500
EDIFF = 6.3e-06
NBANDS = 97
ISMEAR = 0
SIGMA = 0.02
ISPIN = 2
NUPDOWN = 0
LDAU = True
LDAUL = -1 2 -1 -1
LDAUU = 0.0 2.2 0.0 0.0
METAGGA = R2SCAN
LUSE_VDW = True
BPARAM = 11.95
CPARAM = 0.0093
ISYM = -1
```

```
       N       E                     dE             d eps       ncg     rms          rms(c)
DAV:   1     0.164849232773E+04    0.16485E+04   -0.67725E+04  2400   0.380E+03
DAV:   2     0.636329089656E+02   -0.15849E+04   -0.15005E+04  2368   0.122E+03
DAV:   3    -0.269998558323E+03   -0.33363E+03   -0.32073E+03  2348   0.357E+02
DAV:   4    -0.320493026605E+03   -0.50494E+02   -0.49628E+02  2400   0.146E+02
DAV:   5    -0.326421089488E+03   -0.59281E+01   -0.58475E+01  2328   0.513E+01
DAV:   6    -0.327243026630E+03   -0.82194E+00   -0.81102E+00  2400   0.245E+01    0.409E+01
DAV:   7    -0.274307653903E+03    0.52935E+02   -0.16718E+02  2208   0.169E+02    0.157E+01
DAV:   8    -0.275326304848E+03   -0.10187E+01   -0.12020E+01  2400   0.416E+01    0.143E+01
DAV:   9    -0.275149195256E+03    0.17711E+00   -0.15798E+00  2272   0.140E+01    0.117E+01
DAV:  10    -0.274915550802E+03    0.23364E+00   -0.37070E+00  2136   0.335E+01    0.327E+00
DAV:  11    -0.274981505656E+03   -0.65955E-01   -0.55102E-01  2168   0.146E+01    0.234E+00
DAV:  12    -0.274981448877E+03    0.56779E-04   -0.63579E-02  2384   0.290E+00    0.205E+00
DAV:  13    -0.274974632984E+03    0.68159E-02   -0.13929E-02  2240   0.212E+00    0.128E+00
DAV:  14    -0.274972893204E+03    0.17398E-02   -0.13427E-02  2208   0.153E+00    0.614E-01
DAV:  15    -0.274973487992E+03   -0.59479E-03   -0.40108E-03  2392   0.793E-01    0.321E-01
DAV:  16    -0.274973684320E+03   -0.19633E-03   -0.11228E-03  2264   0.686E-01    0.137E-01
DAV:  17    -0.274973734801E+03   -0.50481E-04   -0.17005E-04  2072   0.176E-01    0.746E-02
DAV:  18    -0.274973750802E+03   -0.16002E-04   -0.60458E-05  1296   0.167E-01    0.408E-02
DAV:  19    -0.274973748770E+03    0.20326E-05   -0.51189E-05  1504   0.578E-02
   1 F= -.27497375E+03 E0= -.27497375E+03  d E =-.281414E-46  mag=    -0.0000
```

```
 spin component 1
 k-point     2 :       0.0000    0.0000    0.0000
  band No.  band energies     occupation
     73      -0.7353      1.00000
     74      -0.6375      1.00000
     75      -0.5660      1.00000
     76      -0.4245      1.00000
     77      -0.3749      1.00000
     78      -0.2687      1.00000
     79       1.9743      0.00000
     80       2.0644      0.00000
     81       2.1159      0.00000
     82       2.1734      0.00000
     83       2.1969      0.00000
     84       2.2089      0.00000
 spin component 1
 k-point     3 :      -0.5000    0.0000    0.0000
  band No.  band energies     occupation
     73      -0.7386      1.00000
     74      -0.6524      1.00000
     75      -0.6316      1.00000
     76      -0.5350      1.00000
     77      -0.5040      1.00000
     78      -0.3844      1.00000
     79       1.9351      0.00000
     80       2.0418      0.00000
     81       2.0804      0.00000
     82       2.1587      0.00000
     83       2.2079      0.00000
     84       2.2258      0.00000
```

In the supercell's zone the valence edge lies at Γ in spin 1 (the other spin's is within 10 meV), and the conduction edge at (−0.5, 0, 0) in spin 1 (the other spin's is within 10 meV). The gap at rest is 1.9351 − (−0.2687) = 2.2038 eV, the energy is −274.9737 eV, and the root mean square force 0.052 eV/Å.

Vibrations mix levels that are closer than a phonon's energy, which here reaches 42 meV. So each edge is followed as the mean of a group of levels, cut off at the widest spacing that starts within 42 meV of the edge and ends beyond 35 meV. That is one level for the valence edge, at −0.2687 eV, and one level for the conduction edge, at 1.9351 eV. Their separation at rest is 2.2038 eV, and its change is taken as the gap's shift.

#### Small supercell at 300 K

Pattern 1, forward: 21 cycles, energy −273.2918 eV, root mean square force 0.446 eV/Å.

```
 spin component 1
 k-point     2 :       0.0000    0.0000    0.0000
  band No.  band energies     occupation
     73      -0.5333      1.00000
     74      -0.5014      1.00000
     75      -0.4063      1.00000
     76      -0.3262      1.00000
     77      -0.1759      1.00000
     78       0.1072      0.14946
     79       1.8212      0.00000
     80       1.9735      0.00000
     81       2.0355      0.00000
     82       2.0869      0.00000
     83       2.1402      0.00000
     84       2.3624      0.00000
 spin component 1
 k-point     3 :      -0.5000    0.0000    0.0000
  band No.  band energies     occupation
     73      -0.5234      1.00000
     74      -0.4723      1.00000
     75      -0.4447      1.00000
     76      -0.3713      1.00000
     77      -0.2232      1.00000
     78      -0.1143      1.00000
     79       1.8193      0.00000
     80       1.9688      0.00000
     81       2.0259      0.00000
     82       2.0567      0.00000
     83       2.1134      0.00000
     84       2.3266      0.00000
```

Pattern 1, reversed: 20 cycles, energy −273.1124 eV, root mean square force 0.506 eV/Å.

```
 spin component 1
 k-point     2 :       0.0000    0.0000    0.0000
  band No.  band energies     occupation
     73      -0.5579      1.00000
     74      -0.4625      1.00000
     75      -0.3911      1.00000
     76      -0.3507      1.00000
     77      -0.2518      1.00000
     78       0.1012      1.00000
     79       1.6278      0.00000
     80       1.6772      0.00000
     81       1.7845      0.00000
     82       1.9128      0.00000
     83       1.9502      0.00000
     84       2.2568      0.00000
 spin component 1
 k-point     3 :      -0.5000    0.0000    0.0000
  band No.  band energies     occupation
     73      -0.5864      1.00000
     74      -0.5002      1.00000
     75      -0.4370      1.00000
     76      -0.4146      1.00000
     77      -0.3461      1.00000
     78      -0.0882      1.00000
     79       1.5764      0.00000
     80       1.6916      0.00000
     81       1.7419      0.00000
     82       1.9050      0.00000
     83       1.9588      0.00000
     84       2.3934      0.00000
```

Pattern 2, forward: 23 cycles, energy −273.4567 eV, root mean square force 0.394 eV/Å.

```
 spin component 1
 k-point     2 :       0.0000    0.0000    0.0000
  band No.  band energies     occupation
     73      -0.5288      1.00000
     74      -0.4439      1.00000
     75      -0.3620      1.00000
     76      -0.1886      1.00000
     77      -0.0361      1.00000
     78       0.1308      0.15719
     79       1.8476      0.00000
     80       2.1186      0.00000
     81       2.1332      0.00000
     82       2.2013      0.00000
     83       2.2642      0.00000
     84       2.3793      0.00000
 spin component 1
 k-point     3 :      -0.5000    0.0000    0.0000
  band No.  band energies     occupation
     73      -0.6020      1.00000
     74      -0.4888      1.00000
     75      -0.4583      1.00000
     76      -0.1920      1.00000
     77      -0.1569      1.00000
     78       0.0763      0.99781
     79       1.9041      0.00000
     80       2.0507      0.00000
     81       2.0918      0.00000
     82       2.1642      0.00000
     83       2.2111      0.00000
     84       2.3284      0.00000
```

Pattern 2, reversed: 21 cycles, energy −273.0725 eV, root mean square force 0.504 eV/Å.

```
 spin component 1
 k-point     2 :       0.0000    0.0000    0.0000
  band No.  band energies     occupation
     73      -0.5490      1.00000
     74      -0.4951      1.00000
     75      -0.4242      1.00000
     76      -0.3993      1.00000
     77      -0.2949      1.00000
     78       0.0942      0.99649
     79       1.8571      0.00000
     80       1.9138      0.00000
     81       1.9360      0.00000
     82       2.0734      0.00000
     83       2.1206      0.00000
     84       2.2196      0.00000
 spin component 1
 k-point     3 :      -0.5000    0.0000    0.0000
  band No.  band energies     occupation
     73      -0.6202      1.00000
     74      -0.5684      1.00000
     75      -0.5210      1.00000
     76      -0.4352      1.00000
     77      -0.3401      1.00000
     78      -0.2132      1.00000
     79       1.8290      0.00000
     80       1.9051      0.00000
     81       1.9359      0.00000
     82       2.0763      0.00000
     83       2.1201      0.00000
     84       2.3478      0.00000
```

| Pattern | Separation, forward (eV) | Reversed (eV) | Their mean (eV) | Less that at rest (meV) | Valence edge's shift (meV) | Conduction edge's shift (meV) |
| --- | --- | --- | --- | --- | --- | --- |
| 1 | 1.7121 | 1.4752 | 1.5937 | −610.2 | +372.9 | −237.3 |
| 2 | 1.7733 | 1.7348 | 1.7540 | −449.8 | +381.2 | −68.6 |

The mean shift of the gap is −530.0 meV, with a standard error of 80.2 meV over the 2 patterns.

### Wider groups of levels

Displacements also make the edge's levels repel those a little further out. That narrows the gap in the real crystal too, but a supercell holds only a few of those levels, and one that happens to lie close can push far too hard. In a flat band the outermost level is also just that of the site which the displacements favour most. The mean of a wider group, cut off at the widest spacing between 0.15 and 0.35 eV from the edge, has none of these effects among its own levels, real or not, though it keeps those with deeper ones, and may take in other bands that move differently. Its difference from the edge's own shift is counted as an error. In the main supercell the wide groups have 7 and 18 of the valence and conduction levels, whose means lie 2.5061 eV apart at rest. In the small supercell the wide groups have 3 and 6 of the valence and conduction levels, whose means lie 2.4643 eV apart at rest.

| Supercell | T (K) | Pattern | Separation, forward (eV) | Reversed (eV) | Their mean less that at rest (meV) |
| --- | --- | --- | --- | --- | --- |
| Main | 0 | 1 | 2.4968 | 2.4284 | −43.6 |
| Main | 0 | 2 | 2.4284 | 2.4973 | −43.3 |
| Main | 0 | 3 | 2.4540 | 2.4550 | −51.7 |
| Main | 150 | 1 | 2.4223 | 2.3214 | −134.3 |
| Main | 150 | 2 | 2.2899 | 2.3775 | −172.5 |
| Main | 150 | 3 | 2.3285 | 2.3553 | −164.3 |
| Main | 300 | 1 | 2.3109 | 2.1798 | −260.8 |
| Main | 300 | 2 | 2.1193 | 2.2082 | −342.4 |
| Main | 300 | 3 | 2.1666 | 2.1970 | −324.3 |
| Small | 300 | 1 | 2.1834 | 2.0450 | −350.1 |
| Small | 300 | 2 | 2.1563 | 2.2357 | −268.3 |

### The amplitudes against DFT's forces

The displaced supercells also test the amplitudes. DFT's forces F do the work W = −F·u against the displacements u, which for harmonic motion is twice the energy E above rest. So 2E − W/2 is the quadratic part of DFT's energy, which should equal the potential's harmonic energy, and W/2 − E is the quartic part.

| T (K) | Pattern | Potential's harmonic energy (eV) | E, mean of the pair (eV) | W, mean of the pair (eV) | Quadratic part (eV) | Quartic part (eV) |
| --- | --- | --- | --- | --- | --- | --- |
| 0 | 1 | 0.767 | 0.933 | 1.887 | 0.923 | 0.010 |
| 0 | 2 | 0.767 | 0.877 | 1.759 | 0.875 | 0.002 |
| 0 | 3 | 0.767 | 0.920 | 1.856 | 0.913 | 0.007 |
| 150 | 1 | 1.402 | 2.650 | 5.576 | 2.511 | 0.139 |
| 150 | 2 | 1.402 | 2.444 | 5.092 | 2.341 | 0.102 |
| 150 | 3 | 1.402 | 2.713 | 5.656 | 2.598 | 0.115 |
| 300 | 1 | 2.473 | 5.190 | 11.263 | 4.749 | 0.441 |
| 300 | 2 | 2.473 | 4.748 | 10.216 | 4.389 | 0.360 |
| 300 | 3 | 2.473 | 5.330 | 11.554 | 4.884 | 0.447 |

The mean work over twice the potential's mean harmonic energy is r = 1.196 at 0 K, r = 1.940 at 150 K and r = 2.226 at 300 K. A ratio above 1, from either part, means that DFT's own amplitudes would be smaller. Their squares, and with them the shift, go as 1/√r at 0 K and nearer to 1/r when warm.

### Along molecular dynamics at 300 K

Harmonic displacements can strain bonds that real motion would keep, both because they run in straight lines and because the potential's modes are laid on DFT's positions, which aren't quite its own. As a check, the main supercell was also run by classical Langevin dynamics in PET-MAD at the static lattice, in steps of 3 fs. Every atom was given a mass of 30 u, which leaves classical averages over positions unchanged. This has the potential's full anharmonicity, and no zero-point motion. The shifts are measured from the potential's own structure at rest, which cancels part of its error in the structure. In DFT that structure lies +1.808 eV from the one used above, with a root mean square force of 0.496 eV/Å, and its levels were:

```
 spin component 1
 k-point     2 :       0.0000    0.0000    0.0000
  band No.  band energies     occupation
    229      -0.3908      1.00000
    230      -0.3268      1.00000
    231      -0.3008      1.00000
    232      -0.3007      1.00000
    233      -0.1872      1.00000
    234      -0.1383      1.00000
    235       1.8770      0.00000
    236       1.8948      0.00000
    237       1.8949      0.00000
    238       2.3191      0.00000
    239       2.3193      0.00000
    240       2.3532      0.00000
 spin component 2
 k-point     2 :       0.0000    0.0000    0.0000
  band No.  band energies     occupation
    229      -0.3880      1.00000
    230      -0.3271      1.00000
    231      -0.2992      1.00000
    232      -0.2991      1.00000
    233      -0.1849      1.00000
    234      -0.1396      1.00000
    235       1.8762      0.00000
    236       1.8944      0.00000
    237       1.8944      0.00000
    238       2.3164      0.00000
    239       2.3168      0.00000
    240       2.3493      0.00000
```
The first 7 valence levels, from the gap outwards: −0.1383 −0.1872 −0.3007 −0.3008 −0.3268 −0.3908 −0.3909
The first 18 conduction levels, from the gap outwards: 1.8762 1.8944 1.8944 2.3164 2.3168 2.3493 2.3494 2.3571 2.4025 2.4769 2.4774 2.5001 2.5004 2.5316 2.5738 2.5745 2.6070 2.6122

Its gap is 2.0145 eV, −180.0 meV from that of DFT's structure. As above, the valence edge is the mean of 1 and the conduction edge of 1 of its levels, and their separation is 1.8762 − (−0.1383) = 2.0145 eV.

Snapshot 1, at 3 ps:

```
 spin component 1
 k-point     2 :       0.0000    0.0000    0.0000
  band No.  band energies     occupation
    229      -0.1975      1.00000
    230      -0.1353      1.00000
    231      -0.1299      1.00000
    232      -0.0615      1.00000
    233       0.1362      1.00000
    234       0.2115      1.00000
    235       1.7391      0.00000
    236       1.9118      0.00000
    237       2.0696      0.00000
    238       2.2811      0.00000
    239       2.2996      0.00000
    240       2.3467      0.00000
 spin component 2
 k-point     2 :       0.0000    0.0000    0.0000
  band No.  band energies     occupation
    229      -0.1597      1.00000
    230      -0.1406      1.00000
    231      -0.0757      1.00000
    232      -0.0303      1.00000
    233      -0.0175      1.00000
    234       0.1148      1.00000
    235       1.7178      0.00000
    236       1.8960      0.00000
    237       1.9955      0.00000
    238       2.0194      0.00000
    239       2.0778      0.00000
    240       2.0938      0.00000
```
The first 7 valence levels, from the gap outwards: 0.2115 0.1362 −0.0615 −0.1299 −0.1353 −0.1975 −0.2901
The first 18 conduction levels, from the gap outwards: 1.7178 1.8960 1.9955 2.0194 2.0778 2.0938 2.1502 2.1783 2.2150 2.2646 2.2670 2.3879 2.4808 2.5777 2.6323 2.6652 2.7861 2.9861

Snapshot 2, at 4.2 ps:

```
 spin component 1
 k-point     2 :       0.0000    0.0000    0.0000
  band No.  band energies     occupation
    229      -0.3328      1.00000
    230      -0.3020      1.00000
    231      -0.2322      1.00000
    232      -0.2047      1.00000
    233      -0.1157      1.00000
    234      -0.0152      1.00000
    235       1.8760      0.00000
    236       1.9153      0.00000
    237       1.9634      0.00000
    238       1.9733      0.00000
    239       1.9927      0.00000
    240       2.0045      0.00000
 spin component 2
 k-point     2 :       0.0000    0.0000    0.0000
  band No.  band energies     occupation
    229      -0.3836      1.00000
    230      -0.3563      1.00000
    231      -0.3263      1.00000
    232      -0.2972      1.00000
    233      -0.2124      1.00000
    234      -0.1990      1.00000
    235       1.9239      0.00000
    236       2.0183      0.00000
    237       2.0517      0.00000
    238       2.0994      0.00000
    239       2.1395      0.00000
    240       2.1688      0.00000
```
The first 7 valence levels, from the gap outwards: −0.0152 −0.1157 −0.2047 −0.2322 −0.3020 −0.3328 −0.3407
The first 18 conduction levels, from the gap outwards: 1.9239 2.0183 2.0517 2.0994 2.1395 2.1688 2.2185 2.2553 2.2790 2.3268 2.4014 2.4191 2.4574 2.5266 2.5404 2.6078 2.6867 2.8021

Snapshot 3, at 5.4 ps:

```
 spin component 1
 k-point     2 :       0.0000    0.0000    0.0000
  band No.  band energies     occupation
    229      -0.3771      1.00000
    230      -0.3229      1.00000
    231      -0.2165      1.00000
    232      -0.1625      1.00000
    233      -0.0811      1.00000
    234      -0.0383      1.00000
    235       2.0318      0.00000
    236       2.1013      0.00000
    237       2.1681      0.00000
    238       2.1859      0.00000
    239       2.2159      0.00000
    240       2.2539      0.00000
 spin component 2
 k-point     2 :       0.0000    0.0000    0.0000
  band No.  band energies     occupation
    229      -0.2754      1.00000
    230      -0.2537      1.00000
    231      -0.2015      1.00000
    232      -0.1806      1.00000
    233      -0.0912      1.00000
    234       0.0035      1.00000
    235       1.8728      0.00000
    236       1.9289      0.00000
    237       1.9480      0.00000
    238       2.0007      0.00000
    239       2.0589      0.00000
    240       2.1023      0.00000
```
The first 7 valence levels, from the gap outwards: −0.0383 −0.0811 −0.1625 −0.2165 −0.3229 −0.3771 −0.3788
The first 18 conduction levels, from the gap outwards: 1.8728 1.9289 1.9480 2.0007 2.0589 2.1023 2.1649 2.1891 2.2320 2.2786 2.3522 2.3974 2.4177 2.4484 2.4697 2.5438 2.5975 2.6589

Snapshot 4, at 6.6 ps:

```
 spin component 1
 k-point     2 :       0.0000    0.0000    0.0000
  band No.  band energies     occupation
    229      -0.3284      1.00000
    230      -0.2863      1.00000
    231      -0.2662      1.00000
    232      -0.2332      1.00000
    233      -0.1504      1.00000
    234      -0.0622      1.00000
    235       1.9179      0.00000
    236       1.9373      0.00000
    237       2.0251      0.00000
    238       2.0573      0.00000
    239       2.0744      0.00000
    240       2.1245      0.00000
 spin component 2
 k-point     2 :       0.0000    0.0000    0.0000
  band No.  band energies     occupation
    229      -0.3258      1.00000
    230      -0.2817      1.00000
    231      -0.2756      1.00000
    232      -0.1620      1.00000
    233      -0.1238      1.00000
    234       0.0175      1.00000
    235       1.8793      0.00000
    236       1.9076      0.00000
    237       2.0315      0.00000
    238       2.0672      0.00000
    239       2.1433      0.00000
    240       2.1734      0.00000
```
The first 7 valence levels, from the gap outwards: −0.0622 −0.1504 −0.2332 −0.2662 −0.2863 −0.3284 −0.3320
The first 18 conduction levels, from the gap outwards: 1.8793 1.9076 2.0315 2.0672 2.1433 2.1734 2.2171 2.2536 2.2789 2.3020 2.3265 2.3697 2.3878 2.4517 2.4793 2.5067 2.5385 2.5997

Snapshot 5, at 7.8 ps:

```
 spin component 1
 k-point     2 :       0.0000    0.0000    0.0000
  band No.  band energies     occupation
    229      -0.2602      1.00000
    230      -0.1415      1.00000
    231      -0.1137      1.00000
    232      -0.0546      1.00000
    233       0.0177      1.00000
    234       0.1275      1.00000
    235       1.6704      0.00000
    236       1.8686      0.00000
    237       1.9599      0.00000
    238       2.0010      0.00000
    239       2.0499      0.00000
    240       2.0944      0.00000
 spin component 2
 k-point     2 :       0.0000    0.0000    0.0000
  band No.  band energies     occupation
    229      -0.2925      1.00000
    230      -0.2498      1.00000
    231      -0.2082      1.00000
    232      -0.1864      1.00000
    233      -0.1196      1.00000
    234      -0.0009      1.00000
    235       1.6717      0.00000
    236       1.8779      0.00000
    237       1.9879      0.00000
    238       2.0742      0.00000
    239       2.1311      0.00000
    240       2.1511      0.00000
```
The first 7 valence levels, from the gap outwards: 0.1275 0.0177 −0.0546 −0.1137 −0.1415 −0.2602 −0.3432
The first 18 conduction levels, from the gap outwards: 1.6717 1.8779 1.9879 2.0742 2.1311 2.1511 2.1538 2.1706 2.2140 2.2455 2.2711 2.3898 2.4309 2.7037 2.7626 2.8443 2.8775 2.9957

Snapshot 6, at 9 ps:

```
 spin component 1
 k-point     2 :       0.0000    0.0000    0.0000
  band No.  band energies     occupation
    229      -0.2442      1.00000
    230      -0.1177      1.00000
    231      -0.0974      1.00000
    232      -0.0025      1.00000
    233       0.0821      1.00000
    234       0.1490      1.00000
    235       1.5167      0.00000
    236       1.6590      0.00000
    237       1.6755      0.00000
    238       1.7288      0.00000
    239       1.8490      0.00000
    240       2.0191      0.00000
 spin component 2
 k-point     2 :       0.0000    0.0000    0.0000
  band No.  band energies     occupation
    229      -0.2890      1.00000
    230      -0.2579      1.00000
    231      -0.2204      1.00000
    232      -0.1783      1.00000
    233      -0.0791      1.00000
    234      -0.0384      1.00000
    235       1.8471      0.00000
    236       2.1509      0.00000
    237       2.2244      0.00000
    238       2.2730      0.00000
    239       2.3247      0.00000
    240       2.3555      0.00000
```
The first 7 valence levels, from the gap outwards: 0.1490 0.0821 −0.0025 −0.0974 −0.1177 −0.2442 −0.2679
The first 18 conduction levels, from the gap outwards: 1.8471 2.1509 2.2244 2.2730 2.3247 2.3555 2.3740 2.3955 2.4161 2.4248 2.4480 2.4552 2.5714 2.6121 2.6447 2.6858 2.7221 2.7911

Snapshot 7, at 10.2 ps:

```
 spin component 1
 k-point     2 :       0.0000    0.0000    0.0000
  band No.  band energies     occupation
    229      -0.1715      1.00000
    230      -0.1167      1.00000
    231      -0.0878      1.00000
    232      -0.0162      1.00000
    233       0.0627      1.00000
    234       0.0976      1.00000
    235       1.7353      0.00000
    236       1.8562      0.00000
    237       1.9573      0.00000
    238       1.9819      0.00000
    239       2.0043      0.00000
    240       2.0924      0.00000
 spin component 2
 k-point     2 :       0.0000    0.0000    0.0000
  band No.  band energies     occupation
    229      -0.2018      1.00000
    230      -0.1724      1.00000
    231      -0.1120      1.00000
    232      -0.0476      1.00000
    233      -0.0144      1.00000
    234       0.0595      1.00000
    235       1.7214      0.00000
    236       1.9058      0.00000
    237       2.0739      0.00000
    238       2.2309      0.00000
    239       2.3061      0.00000
    240       2.3582      0.00000
```
The first 7 valence levels, from the gap outwards: 0.0976 0.0627 −0.0162 −0.0878 −0.1167 −0.1715 −0.1893
The first 18 conduction levels, from the gap outwards: 1.7214 1.9058 2.0739 2.2309 2.3061 2.3582 2.3824 2.4212 2.4562 2.5375 2.5750 2.5955 2.6100 2.7189 2.7388 2.7736 2.8027 2.9892

Snapshot 8, at 11.4 ps:

```
 spin component 1
 k-point     2 :       0.0000    0.0000    0.0000
  band No.  band energies     occupation
    229      -0.2740      1.00000
    230      -0.2615      1.00000
    231      -0.1432      1.00000
    232      -0.0738      1.00000
    233      -0.0421      1.00000
    234       0.0316      1.00000
    235       1.6778      0.00000
    236       1.9896      0.00000
    237       2.0266      0.00000
    238       2.0604      0.00000
    239       2.0924      0.00000
    240       2.1079      0.00000
 spin component 2
 k-point     2 :       0.0000    0.0000    0.0000
  band No.  band energies     occupation
    229      -0.2885      1.00000
    230      -0.2566      1.00000
    231      -0.1400      1.00000
    232      -0.0692      1.00000
    233       0.0147      1.00000
    234       0.1065      1.00000
    235       1.6958      0.00000
    236       1.9381      0.00000
    237       1.9760      0.00000
    238       2.0295      0.00000
    239       2.0443      0.00000
    240       2.0697      0.00000
```
The first 7 valence levels, from the gap outwards: 0.0316 −0.0421 −0.0738 −0.1432 −0.2615 −0.2740 −0.2879
The first 18 conduction levels, from the gap outwards: 1.6958 1.9381 1.9760 2.0295 2.0443 2.0697 2.1012 2.1356 2.1709 2.1796 2.2206 2.2558 2.4638 2.5284 2.5546 2.6929 2.7270 2.7606

| Snapshot | Potential's energy above rest (eV) | DFT's (eV) | Valence edge (eV) | Conduction edge (eV) | Shift of their separation (meV) | The same by the wide groups (meV) |
| --- | --- | --- | --- | --- | --- | --- |
| 1 | 2.563 | 4.063 | 0.2115 | 1.7178 | −508.2 | −291.8 |
| 2 | 2.227 | 2.448 | −0.0152 | 1.9239 | −75.4 | −108.5 |
| 3 | 1.958 | 3.023 | −0.0383 | 1.8728 | −103.4 | −173.7 |
| 4 | 2.310 | 2.830 | −0.0622 | 1.8793 | −73.0 | −148.1 |
| 5 | 1.936 | 2.980 | 0.1275 | 1.6717 | −470.3 | −217.6 |
| 6 | 2.522 | 4.129 | 0.1490 | 1.8471 | −316.4 | −158.1 |
| 7 | 2.792 | 3.808 | 0.0976 | 1.7214 | −390.7 | −142.5 |
| 8 | 2.428 | 2.171 | 0.0316 | 1.6958 | −350.3 | −255.4 |

The mean shift is −286.0 meV, with a standard error of 63.0 meV over the 8 snapshots. The wide groups, of 7 and 18 levels, give −187.0 meV, and that difference, the standard error and the difference between the two gaps at rest make an error bar of 214.9 meV in quadrature. DFT's mean energy above rest is 1.36 times the potential's. In the snapshots the root mean square displacements along one axis are 25.0 pm for Li, 20.2 pm for Fe, 18.3 pm for Br and 10.1 pm for Sn, and the farthest that any atom lies from its site is 1.86 Å.

### Polar waves longer than the supercell

A periodic supercell holds no wave longer than itself, and so misses the long-range field of those longitudinal optical phonons, which binds a free electron and a free hole. That part is added by Fröhlich's model, to lowest order, over a sphere of wave vectors with the volume of the supercell's zone. Its radius is q = (6π²/1704)^(1/3) = 0.3264 Å⁻¹. A phonon of energy ħω and strength s moves an edge of mass m into the gap by s (e²k/π) [(n + 1) arctan(q/k) + (n/2) ln|(q − k)/(q + k)|], where k = √(2mω/ħ), n is its Bose occupation and e² = 14.400 eV Å. The second term, for absorption, works against the first, so this part need not grow on warming. Its singularity at q = k is rounded off over a tenth of k.

The phonons and strengths are the poles of the inverse of the direction-averaged permittivity, from this structure's Born charges, modes at Γ and electronic permittivity, ε∞ = 3.683. Those three are taken from the calculation of the permittivity and Born charges, by perturbation theory and finite displacements. The strengths add up to 0.1307, which is 1/ε∞ less the inverse of the static permittivity. The bands' curvatures are second differences of VASP's r²SCAN levels in the relaxed structure, at each edge and 0.05 Å⁻¹ to either side of it:

| Inverse mass (1/mₑ) | Along x | Along y | Along z |
| --- | --- | --- | --- |
| Holes | 1.480 | 0.504 | 0.063 |
| Electrons | 0.357 | 0.063 | 0.073 |

The masses are the inverses of these, and are capped at 50 electron masses. An inverse mass under 0.1 means that the level moves by under 1 meV over that step, or the wrong way, so it shows little more than that the band is flat there. The formula is averaged over 400 directions d, along each of which the inverse mass is the sum of d²/m over x, y and z. Those masses are from a run without a U that started from parallel spins, and the permittivity has its own calculation's spin order and U, so they need not be of the supercell's electronic state.

| Phonon (meV) | Strength s | Hole at 0 K (meV) | Electron at 0 K (meV) | Hole at 150 K (meV) | Electron at 150 K (meV) | Hole at 300 K (meV) | Electron at 300 K (meV) |
| --- | --- | --- | --- | --- | --- | --- | --- |
| 4.73 | 0.0009 | 0.3 | 0.5 | 0.8 | 1.3 | 1.5 | 2.3 |
| 5.19 | 0.0003 | 0.1 | 0.2 | 0.3 | 0.4 | 0.5 | 0.7 |
| 6.88 | 0.0005 | 0.2 | 0.3 | 0.4 | 0.6 | 0.7 | 1.0 |
| 7.66 | 0.0003 | 0.1 | 0.2 | 0.2 | 0.3 | 0.4 | 0.5 |
| 8.13 | 0.0002 | 0.1 | 0.1 | 0.2 | 0.2 | 0.3 | 0.4 |
| 9.58 | 0.0006 | 0.2 | 0.4 | 0.4 | 0.6 | 0.7 | 0.9 |
| 9.66 | 0.0003 | 0.1 | 0.2 | 0.2 | 0.4 | 0.4 | 0.5 |
| 10.96 | 0.0004 | 0.2 | 0.3 | 0.3 | 0.4 | 0.4 | 0.6 |
| 11.45 | 0.0002 | 0.1 | 0.2 | 0.2 | 0.3 | 0.3 | 0.4 |
| 11.60 | 0.0012 | 0.6 | 0.9 | 0.9 | 1.3 | 1.4 | 1.8 |
| 12.26 | 0.0001 | 0.1 | 0.1 | 0.1 | 0.1 | 0.1 | 0.2 |
| 12.40 | 0.0003 | 0.1 | 0.2 | 0.2 | 0.3 | 0.3 | 0.4 |
| 13.92 | 0.0016 | 0.8 | 1.3 | 1.1 | 1.6 | 1.7 | 2.1 |
| 14.53 | 0.0023 | 1.2 | 1.9 | 1.6 | 2.2 | 2.3 | 2.9 |
| 22.15 | 0.0016 | 1.0 | 1.5 | 1.1 | 1.6 | 1.4 | 1.6 |
| 22.84 | 0.0018 | 1.1 | 1.7 | 1.2 | 1.7 | 1.6 | 1.8 |
| 23.74 | 0.0001 | 0.1 | 0.1 | 0.1 | 0.1 | 0.1 | 0.1 |
| 24.50 | 0.0002 | 0.1 | 0.2 | 0.1 | 0.2 | 0.1 | 0.2 |
| 25.04 | 0.0014 | 0.9 | 1.4 | 1.0 | 1.4 | 1.2 | 1.4 |
| 26.88 | 0.0040 | 2.6 | 4.0 | 2.8 | 3.9 | 3.4 | 3.8 |
| 28.62 | 0.0065 | 4.3 | 6.5 | 4.6 | 6.4 | 5.5 | 6.1 |
| 32.85 | 0.0348 | 24.1 | 36.0 | 25.2 | 35.3 | 29.0 | 32.8 |
| 34.90 | 0.0038 | 2.7 | 4.0 | 2.8 | 3.9 | 3.2 | 3.6 |
| 35.36 | 0.0120 | 8.5 | 12.6 | 8.8 | 12.4 | 10.0 | 11.5 |
| 37.14 | 0.0102 | 7.4 | 10.9 | 7.6 | 10.7 | 8.5 | 9.9 |
| 39.08 | 0.0450 | 33.0 | 48.4 | 33.8 | 47.7 | 37.4 | 44.2 |
| Sum | 0.1307 | 89.9 | 134.2 | 96.0 | 135.4 | 112.3 | 131.7 |

Both edges move into the gap, so its shift is minus their sum. A band isn't parabolic over the whole sphere, so the sum is repeated with every mass halved and doubled, and the larger change is its error bar.

| T (K) | Shift of the gap (meV) | With the masses halved | Doubled | Error bar |
| --- | --- | --- | --- | --- |
| 0 | −224.1 | −181.6 | −266.1 | 42.6 |
| 150 | −231.4 | −193.2 | −268.0 | 38.2 |
| 300 | −244.0 | −223.6 | −263.8 | 20.3 |

Fröhlich's coupling constant, the sum of s e²k/2ħω averaged over directions, is 3.90 for holes and 7.51 for electrons with these masses. The carriers' calculation uses its own bands' thermally averaged masses and one effective phonon, so its constants differ.

### Thermal expansion

The supercells keep the static lattice. In the calculation of compression and biaxial strain, VASP's relaxations under pressure changed this polymorph's gap by dE/d ln V = 1.50 eV. The calculation of thermal expansion and heat capacity works to first order in the phonons' Grüneisen tensors, in the structure search's learned potential, which isn't PET-MAD. It gave the volume's expansion coefficient, in 10⁻⁶/K, as 92.4 at 100 K, 110.0 at 200 K and 114.6 at 300 K. That is joined by straight lines from zero at 0 K and integrated. This leaves out the expansion by zero-point motion, and takes the cell to swell in the shape in which it shrinks under pressure.

| T (K) | ΔV/V | Shift of the gap (meV) |
| --- | --- | --- |
| 150 | 0.00946 | 1.50 eV × 0.00946 = +14.2 |
| 300 | 0.02597 | 1.50 eV × 0.02597 = +38.9 |

### Error bars and the sum

The sampling error is the standard error over the patterns. The error from the choice of levels is the difference from the wide groups' mean shifts, of −46.2 meV at 0 K, −157.0 meV at 150 K and −309.2 meV at 300 K. The error from the size is the difference between the two supercells' wide groups at 300 K, |−309.2 − (−309.2)| = 0.0 meV, or that difference's standard error of 47.8 meV if it is more. It includes the smaller supercell's sampling noise and its coarser sum over the electrons' wave vectors, and tests no direction in which the two are equally long. At another temperature it is multiplied by the ratio of the wide groups' shifts, capped at 2. The error from the amplitudes is the shift times |1/√r − 1| at 0 K, and times |1/r − 1| above.

| T (K) | Sampling (meV) | Choice of levels (meV) | Supercell's size, by the wider groups (meV) | Amplitudes (meV) | In quadrature (meV) | DFT's restoring work over the harmonic one |
| --- | --- | --- | --- | --- | --- | --- |
| 0 | 18.4 | 71.5 | 7.1 | 10.1 | 74.9 | 1.20 |
| 150 | 24.3 | 95.5 | 24.3 | 122.3 | 159.0 | 1.94 |
| 300 | 50.5 | 206.3 | 47.8 | 283.9 | 357.7 | 2.23 |

The parts add up as follows, and their bars in quadrature.

| T (K) | In the supercell (meV) | By longer polar waves (meV) | By expansion (meV) | In all (meV) |
| --- | --- | --- | --- | --- |
| 0 | −118 ± 75 | −224 ± 43 | 0 | −342 ± 86 |
| 150, with strained bonds | −252 ± 159 | −231 ± 38 | +14 | −469 ± 163 |
| 300, with strained bonds | −515 ± 358 | −244 ± 20 | +39 | −720 ± 358 |
| 300, by classical dynamics | −286 ± 215 | −244 ± 20 | +39 | −491 ± 216 |

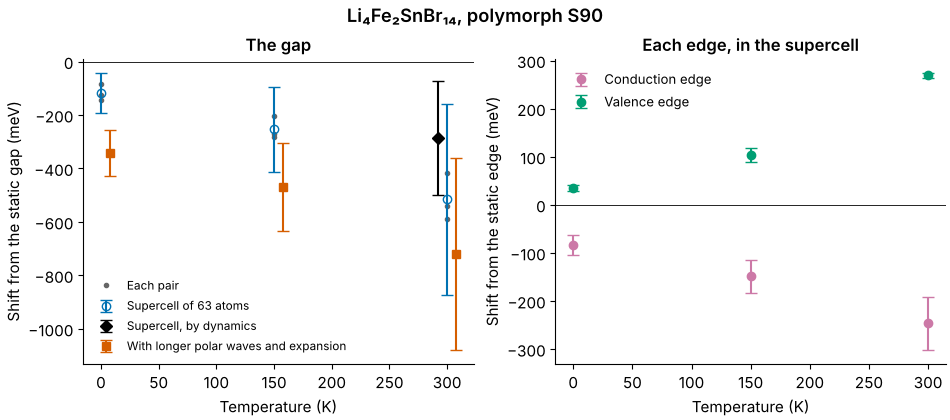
The gap's shift from its value with the atoms at rest, with its error bars (left), and each edge's shift in the main supercell, with its standard error (right). Points of one temperature are set a little apart. The diamond is measured from the potential's own structure at rest. The harmonic points at 150 and 300 K have strained bonds.

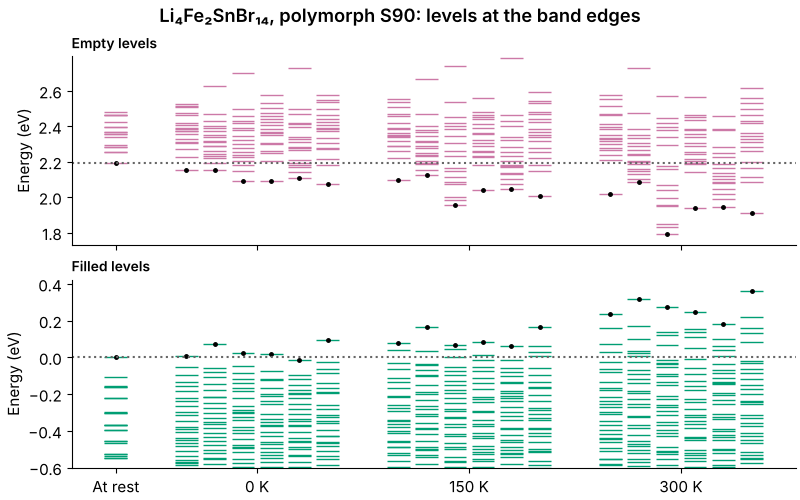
The levels at each band edge's wave vector in the main supercell, at rest and in each displaced arrangement that is used, measured from the highest filled level at rest. Black dots are the means that stand for the edges, and the dotted lines are those at rest.

### Limits

No bar covers the functional's error in the coupling, or the error of the expansion's part. Self-trapping, spin disorder and spin–orbit coupling are left out. Each edge is followed at one wave vector and in one spin, and another may pass it.

The conduction edge lies among many close levels, so its outermost ones pick out whichever sites the displacements favour. Reversal doesn't cancel that, and it grows with the supercell. Its wider group moves by −9, −46 and −83 meV, which that edge's standard errors don't cover, and the error from the choice of levels is one-sided, towards a smaller shift.

4 of the supercell's 186 modes are imaginary or under 0.25 THz in the potential. They are given no amplitude, so their part of the harmonic shift is missing and no bar covers it.

The phonons are those of the potential's own structure, whose atoms lie up to 0.19 Å from DFT's.

At 150 and 300 K DFT's restoring work is over 1.25 times the harmonic one. The amplitudes' error is then one-sided, towards a smaller shift. Rows where it is over 1.5 times are marked as strained. At 300 K the most shortened contact, Li–Br, closes from 2.79 to 1.99 Å.

The row by dynamics has 8 snapshots of the potential's anharmonic motion, in which DFT's energy above rest is 1.36 times the potential's and atoms lie up to 1.86 Å from their sites. It is measured from the potential's own structure, whose gap is 2.014 eV and on which DFT's root mean square force is 0.50 eV/Å, so its edges need not be the same states. Its bar covers that gap's difference from DFT's structure's, sampling and the choice of levels. It lacks the supercell's zero-point motion, so it can't be set against the row at 0 K.

Fröhlich's coupling constant is 3.9 for holes and 7.5 for electrons, from the masses at the very edges and summed over all polar phonons (thermally averaged masses and one effective phonon, as used for mobility, give other values). The longer polar waves are taken only to lowest order, which no bar covers.

The longer polar waves' part is for a free electron and a free hole, and would be smaller for a bound pair. Its bar is from halving and doubling the masses. They come from a run without a U that started from parallel spins, so this state's own may lie outside that range.

The expansion by zero-point motion is left out.

Harmonic motion would pass 25 pm at 600 K, so no harmonic displacements were made above 300 K.

Of the two rows at 300 K the harmonic one has strained bonds and probably overstates the shift, so the one by dynamics is the better guide, within its limits above.

### Wall time and hardware

Phonons by finite displacements in PET-MAD, supercells of 63 and 21 atoms: 52 s of wall time on 16 virtual x86-64 CPUs, loading included
Molecular dynamics in PET-MAD, 63 atoms, 3800 steps: 560 s of wall time on 16 virtual x86-64 CPUs, loading included

## Absorption with the atoms in motion, of Li4Fe2SnBr14 in polymorph S90

Structure: S90 (P-1), 21 atoms
Spins: collinear, with opposed sublattices (Fe↑, Fe↓), held fully ordered at every temperature; U − J: Fe 2.2 eV, from the calculation of the Hubbard U

Displacing a supercell's atoms lets light drive transitions that the static crystal forbids, by momentum or by symmetry, and it shifts and smears the allowed ones. So the independent-particle spectrum of the main supercell of 63 atoms, from the calculation of the gap against temperature, is compared at rest and as displaced for 300 K. Each is VASP's, in r²SCAN+rVV10+U at the held density, on a 3×2×2 mesh of 6 distinct wave vectors, with Gaussians of 0.1 eV. It is used up to 5.99 eV, within which the empty bands cover every transition. The density comes from one wave vector and the mesh need not have the crystal's symmetry, so directions that should be alike can differ a little.

### At rest

The least gap on the mesh is 1.9913 eV. VASP printed these diagonal components:

```
  frequency dependent IMAGINARY DIELECTRIC FUNCTION (independent particle, no local field effects) density-density
     E(ev)      X         Y         Z
    1.000000    0.000000    0.000000    0.000000
    1.100000    0.000000    0.000000    0.000000
    1.200000    0.000000    0.000000    0.000000
    1.300000    0.000000    0.000000    0.000000
    1.400000    0.000000    0.000000    0.000000
    1.500000    0.000000    0.000000    0.000000
    1.600000    0.000000    0.000000    0.000000
    1.700000    0.000000    0.000000    0.000000
    1.800000    0.000022    0.000049    0.000047
    1.900000    0.002856    0.005313    0.005494
    2.000000    0.058635    0.087850    0.100636
    2.100000    0.216236    0.251175    0.402992
    2.200000    0.237365    0.223704    0.799252
    2.300000    0.222627    0.198576    0.811269
    2.400000    0.311129    0.213439    0.588442
    2.500000    0.597332    0.414889    0.774413
    2.600000    1.077862    0.773247    1.192968
    2.700000    1.648370    1.395768    1.621609
    2.800000    2.485121    2.733757    2.467032
    2.900000    2.991119    3.347535    3.231917
    3.000000    2.835653    3.210401    3.286518
    3.100000    2.756485    3.371832    3.024477
    3.200000    2.614602    3.014649    2.855234
    3.300000    2.459488    2.402140    2.705678
    3.400000    2.338691    2.244750    2.276931
    3.500000    2.177741    1.981484    1.799746
    3.600000    1.951608    1.859661    1.645401
    3.700000    1.739560    1.663619    1.611025
    3.800000    1.491543    1.499433    1.388274
    3.900000    1.474830    1.593264    1.384740
    4.000000    1.467247    1.492817    1.425469
    4.100000    1.356448    1.409987    1.277719
    4.200000    1.315444    1.402827    1.169211
    4.300000    1.249023    1.360237    1.136734
    4.400000    1.162361    1.316132    1.012531
    4.500000    1.165624    1.173538    0.839656
    4.600000    1.133946    0.995733    0.799271
    4.700000    1.015169    0.928884    0.832916
    4.800000    0.939003    0.832539    0.862201
    4.900000    0.765769    0.689596    0.865760
    5.000000    0.655365    0.625206    0.805939
    5.100000    0.496591    0.530933    0.567175
    5.200000    0.407904    0.481801    0.476521
    5.300000    0.422933    0.901164    0.457055
    5.400000    0.827473    2.277323    0.666133
    5.500000    2.591827    2.574362    1.919040
    5.600000    3.948870    2.595098    4.321388
    5.700000    2.717851    2.872128    4.840829
    5.800000    1.378545    2.392161    2.475754
    5.900000    1.057213    1.606118    1.127334
```

### At 300 K, snapshot 2

The least gap on the mesh is 1.8963 eV. VASP printed these diagonal components:

```
  frequency dependent IMAGINARY DIELECTRIC FUNCTION (independent particle, no local field effects) density-density
     E(ev)      X         Y         Z
    1.000000    0.000000    0.000000    0.000000
    1.100000    0.000000    0.000000    0.000000
    1.200000    0.000000    0.000000    0.000000
    1.300000    0.000000    0.000000    0.000000
    1.400000    0.000000    0.000000    0.000000
    1.500000    0.000000    0.000000    0.000000
    1.600000    0.000000    0.000000    0.000001
    1.700000    0.000063    0.000055    0.000127
    1.800000    0.002648    0.001979    0.005043
    1.900000    0.025858    0.019114    0.042481
    2.000000    0.089288    0.083229    0.118150
    2.100000    0.199096    0.210979    0.233932
    2.200000    0.424686    0.398257    0.481583
    2.300000    0.741218    0.728729    0.822362
    2.400000    1.091015    1.123774    1.282656
    2.500000    1.597198    1.682234    1.813686
    2.600000    2.153936    2.228833    2.169668
    2.700000    2.549097    2.604095    2.494058
    2.800000    2.801513    2.806800    2.602498
    2.900000    2.872207    2.754261    2.599198
    3.000000    2.727705    2.740554    2.589690
    3.100000    2.538297    2.675398    2.533902
    3.200000    2.313172    2.483412    2.302688
    3.300000    2.162508    2.237017    2.080519
    3.400000    2.009224    2.165007    1.922429
    3.500000    1.805668    2.176985    1.685376
    3.600000    1.588538    2.063194    1.530008
    3.700000    1.470404    1.891445    1.454908
    3.800000    1.429386    1.794729    1.405844
    3.900000    1.436912    1.721807    1.315830
    4.000000    1.437753    1.621445    1.207184
    4.100000    1.387520    1.547430    1.170367
    4.200000    1.315808    1.402540    1.090158
    4.300000    1.228591    1.292302    1.006453
    4.400000    1.105185    1.221184    0.936224
    4.500000    0.995372    1.146300    0.895012
    4.600000    0.934246    1.030636    0.880596
    4.700000    0.878422    0.902159    0.865101
    4.800000    0.802905    0.783226    0.846228
    4.900000    0.710986    0.706582    0.809954
    5.000000    0.652773    0.698904    0.784624
    5.100000    0.702474    0.760925    0.826568
    5.200000    0.823597    0.919057    0.872133
    5.300000    0.990583    1.195694    0.906231
    5.400000    1.282119    1.523927    1.012260
    5.500000    1.899412    1.947031    1.478485
    5.600000    2.560985    2.111765    2.676400
    5.700000    2.476125    2.370463    2.697245
    5.800000    2.115027    2.246169    2.094501
    5.900000    1.840940    2.205047    2.167638
```

### At 300 K, snapshot 4

The least gap on the mesh is 1.8642 eV. VASP printed these diagonal components:

```
  frequency dependent IMAGINARY DIELECTRIC FUNCTION (independent particle, no local field effects) density-density
     E(ev)      X         Y         Z
    1.000000    0.000000    0.000000    0.000000
    1.100000    0.000000    0.000000    0.000000
    1.200000    0.000000    0.000000    0.000000
    1.300000    0.000000    0.000000    0.000000
    1.400000    0.000000    0.000000    0.000000
    1.500000    0.000000    0.000000    0.000000
    1.600000    0.000003    0.000010    0.000006
    1.700000    0.000300    0.001032    0.000588
    1.800000    0.006197    0.018781    0.011969
    1.900000    0.031638    0.086040    0.062239
    2.000000    0.090712    0.168964    0.147952
    2.100000    0.253336    0.234316    0.343829
    2.200000    0.495730    0.440894    0.749685
    2.300000    0.804316    0.876420    1.175786
    2.400000    1.218132    1.316065    1.500559
    2.500000    1.598924    1.763617    1.854573
    2.600000    2.203421    2.277657    2.475024
    2.700000    2.751891    2.564269    3.154777
    2.800000    2.960216    2.775330    3.556807
    2.900000    2.851773    2.813223    3.460477
    3.000000    2.552169    2.682315    3.271756
    3.100000    2.367433    2.545916    3.227267
    3.200000    2.224132    2.417609    3.007744
    3.300000    2.080012    2.253388    2.634113
    3.400000    1.874285    2.020829    2.276224
    3.500000    1.719113    1.816085    1.968011
    3.600000    1.597707    1.704525    1.806013
    3.700000    1.506392    1.649386    1.706259
    3.800000    1.426962    1.592348    1.502312
    3.900000    1.325954    1.480682    1.381640
    4.000000    1.305446    1.359284    1.354748
    4.100000    1.263571    1.301258    1.314387
    4.200000    1.172801    1.266171    1.248395
    4.300000    1.096075    1.194298    1.175933
    4.400000    1.061765    1.130290    1.148616
    4.500000    1.002774    1.054853    1.053036
    4.600000    0.891456    0.971264    0.914058
    4.700000    0.785543    0.874667    0.868562
    4.800000    0.758696    0.814234    0.853449
    4.900000    0.746933    0.761228    0.837959
    5.000000    0.708278    0.709199    0.805975
    5.100000    0.671982    0.699585    0.795321
    5.200000    0.674525    0.687774    0.748036
    5.300000    0.917936    1.106014    0.798554
    5.400000    1.404686    1.945103    0.998428
    5.500000    1.486727    1.903613    1.327898
    5.600000    1.922190    1.998397    2.163718
    5.700000    2.081657    2.304389    3.344630
    5.800000    1.985304    2.557774    3.390992
    5.900000    1.839769    2.364557    2.704099
```

### At 300 K, snapshot 6

The least gap on the mesh is 1.3414 eV. VASP printed these diagonal components:

```
  frequency dependent IMAGINARY DIELECTRIC FUNCTION (independent particle, no local field effects) density-density
     E(ev)      X         Y         Z
    1.000000    0.000000    0.000000    0.000000
    1.100000    0.000000    0.000001    0.000005
    1.200000    0.000046    0.000135    0.000469
    1.300000    0.001398    0.002495    0.007053
    1.400000    0.009811    0.015628    0.027395
    1.500000    0.027393    0.060896    0.066104
    1.600000    0.053960    0.147863    0.143766
    1.700000    0.077696    0.192001    0.262666
    1.800000    0.121093    0.235357    0.361418
    1.900000    0.172556    0.309105    0.444334
    2.000000    0.259392    0.398200    0.637922
    2.100000    0.438414    0.525030    0.805252
    2.200000    0.658958    0.682041    0.836302
    2.300000    0.900861    0.900500    0.993961
    2.400000    1.187595    1.172362    1.339430
    2.500000    1.547915    1.482282    1.707494
    2.600000    1.824547    2.015140    1.941560
    2.700000    2.212903    2.555917    2.173274
    2.800000    2.437594    2.858916    2.242496
    2.900000    2.676329    3.087877    2.395214
    3.000000    2.713183    3.032548    2.366294
    3.100000    2.526722    2.804246    2.292780
    3.200000    2.432465    2.781013    2.294779
    3.300000    2.306118    2.606385    2.146162
    3.400000    2.127929    2.321220    1.985252
    3.500000    1.894126    2.073943    1.833736
    3.600000    1.679464    1.875738    1.666395
    3.700000    1.596268    1.753160    1.531425
    3.800000    1.503264    1.637242    1.404356
    3.900000    1.366400    1.563224    1.327731
    4.000000    1.220417    1.548683    1.237357
    4.100000    1.126574    1.495096    1.153069
    4.200000    1.037081    1.429313    1.091926
    4.300000    0.999384    1.379515    1.017816
    4.400000    0.971742    1.309788    0.973301
    4.500000    0.957000    1.269484    0.963498
    4.600000    0.931816    1.158796    0.991539
    4.700000    0.894076    1.020514    0.976608
    4.800000    0.852045    0.990638    0.977250
    4.900000    0.821401    0.981617    0.989580
    5.000000    0.841739    0.833521    0.911084
    5.100000    0.903666    0.824658    0.875338
    5.200000    1.027995    0.947964    0.951765
    5.300000    1.239960    1.048196    1.019446
    5.400000    1.567334    1.247570    1.204521
    5.500000    2.024442    1.959344    1.796895
    5.600000    2.456930    2.843744    2.514179
    5.700000    2.927646    3.063858    2.776089
    5.800000    2.472725    2.458994    2.827448
    5.900000    1.722486    2.029308    2.305576
```

### At 300 K, snapshot 8

The least gap on the mesh is 1.5814 eV. VASP printed these diagonal components:

```
  frequency dependent IMAGINARY DIELECTRIC FUNCTION (independent particle, no local field effects) density-density
     E(ev)      X         Y         Z
    1.000000    0.000000    0.000000    0.000000
    1.100000    0.000000    0.000000    0.000000
    1.200000    0.000000    0.000000    0.000000
    1.300000    0.000002    0.000001    0.000003
    1.400000    0.000278    0.000115    0.000563
    1.500000    0.007182    0.003920    0.016629
    1.600000    0.031167    0.024382    0.093799
    1.700000    0.037983    0.043614    0.157376
    1.800000    0.061181    0.067798    0.179985
    1.900000    0.119404    0.137199    0.221773
    2.000000    0.274985    0.309069    0.405803
    2.100000    0.446652    0.495340    0.699088
    2.200000    0.528658    0.595264    0.784119
    2.300000    0.777978    0.794793    1.062244
    2.400000    1.150437    1.125604    1.491502
    2.500000    1.449406    1.477625    1.983634
    2.600000    1.832340    1.940062    2.274767
    2.700000    2.328108    2.420606    2.513848
    2.800000    2.421442    2.807354    2.720836
    2.900000    2.405867    3.041605    2.808025
    3.000000    2.438617    2.930688    2.741510
    3.100000    2.420695    2.728396    2.577191
    3.200000    2.282347    2.457111    2.262220
    3.300000    2.086692    2.183313    2.157537
    3.400000    1.973197    1.965739    2.011816
    3.500000    1.930850    1.827770    1.885842
    3.600000    1.773926    1.803457    1.717595
    3.700000    1.581852    1.801648    1.555304
    3.800000    1.490386    1.728882    1.479051
    3.900000    1.459361    1.587999    1.427592
    4.000000    1.404991    1.458810    1.346587
    4.100000    1.266350    1.377553    1.264038
    4.200000    1.138755    1.299361    1.203866
    4.300000    1.121072    1.256642    1.155066
    4.400000    1.087991    1.220057    1.067801
    4.500000    0.982244    1.134091    0.947770
    4.600000    0.900395    1.057366    0.839494
    4.700000    0.865091    0.954633    0.778672
    4.800000    0.832593    0.855467    0.796421
    4.900000    0.780237    0.782812    0.819591
    5.000000    0.703590    0.714364    0.823351
    5.100000    0.768458    0.850711    0.839528
    5.200000    1.147756    1.581146    1.008351
    5.300000    1.320339    1.704219    1.371598
    5.400000    1.335946    1.362643    1.527092
    5.500000    1.481284    1.878675    2.040379
    5.600000    1.849132    2.006408    2.071097
    5.700000    2.065744    1.691119    1.520277
    5.800000    1.857299    1.839645    1.304334
    5.900000    1.894459    2.030711    1.364730
```

### The onset and the weight

VASP's data file has the same curves more finely. Averaged over the three directions, over steps of 0.02 eV, and over each pair of arrangements, they are:

```
E (eV), at rest, snapshots 2 and 4, snapshots 6 and 8
1.20 0.0000 0.0000 0.0001
1.22 0.0000 0.0000 0.0002
1.24 0.0000 0.0000 0.0004
1.26 0.0000 0.0000 0.0007
1.28 0.0000 0.0000 0.0012
1.30 0.0000 0.0000 0.0018
1.32 0.0000 0.0000 0.0027
1.34 0.0000 0.0000 0.0038
1.36 0.0000 0.0000 0.0052
1.38 0.0000 0.0000 0.0069
1.40 0.0000 0.0000 0.0090
1.42 0.0000 0.0000 0.0116
1.44 0.0000 0.0000 0.0148
1.46 0.0000 0.0000 0.0188
1.48 0.0000 0.0000 0.0240
1.50 0.0000 0.0000 0.0304
1.52 0.0000 0.0000 0.0384
1.54 0.0000 0.0000 0.0479
1.56 0.0000 0.0000 0.0588
1.58 0.0000 0.0000 0.0705
1.60 0.0000 0.0000 0.0825
1.62 0.0000 0.0000 0.0939
1.64 0.0000 0.0000 0.1043
1.66 0.0000 0.0001 0.1134
1.68 0.0000 0.0002 0.1213
1.70 0.0000 0.0004 0.1286
1.72 0.0000 0.0008 0.1357
1.74 0.0000 0.0015 0.1433
1.76 0.0000 0.0028 0.1518
1.78 0.0000 0.0048 0.1612
1.80 0.0000 0.0079 0.1712
1.82 0.0001 0.0122 0.1816
1.84 0.0003 0.0180 0.1924
1.86 0.0009 0.0253 0.2042
1.88 0.0021 0.0342 0.2178
1.90 0.0047 0.0446 0.2343
1.92 0.0096 0.0564 0.2547
1.94 0.0184 0.0694 0.2795
1.96 0.0325 0.0837 0.3091
1.98 0.0537 0.0993 0.3432
2.00 0.0828 0.1165 0.3811
2.02 0.1196 0.1357 0.4213
2.04 0.1619 0.1574 0.4622
2.06 0.2067 0.1825 0.5016
2.08 0.2503 0.2119 0.5373
2.10 0.2898 0.2462 0.5680
2.12 0.3237 0.2861 0.5935
2.14 0.3526 0.3315 0.6151
2.16 0.3778 0.3823 0.6350
2.18 0.4003 0.4382 0.6562
2.20 0.4198 0.4987 0.6813
2.22 0.4345 0.5635 0.7123
2.24 0.4417 0.6324 0.7503
2.26 0.4396 0.7048 0.7956
2.28 0.4284 0.7804 0.8476
2.30 0.4107 0.8582 0.9053
2.32 0.3907 0.9373 0.9677
2.34 0.3734 1.0167 1.0334
2.36 0.3629 1.0958 1.1018
2.38 0.3619 1.1751 1.1723
2.40 0.3717 1.2556 1.2446
2.42 0.3929 1.3387 1.3182
2.44 0.4257 1.4261 1.3924
2.46 0.4707 1.5187 1.4660
2.48 0.5278 1.6164 1.5380
2.50 0.5961 1.7186 1.6079
2.52 0.6736 1.8241 1.6763
2.54 0.7570 1.9315 1.7448
2.56 0.8430 2.0396 1.8157
2.58 0.9292 2.1467 1.8911
2.60 1.0147 2.2512 1.9717
2.62 1.1012 2.3514 2.0563
2.64 1.1925 2.4459 2.1421
2.66 1.2946 2.5335 2.2248
2.68 1.4141 2.6136 2.3006
2.70 1.5569 2.6859 2.3668
2.72 1.7261 2.7502 2.4226
2.74 1.9201 2.8062 2.4693
2.76 2.1318 2.8531 2.5094
2.78 2.3499 2.8902 2.5460
2.80 2.5607 2.9165 2.5815
2.82 2.7515 2.9316 2.6171
2.84 2.9129 2.9355 2.6525
2.86 3.0398 2.9291 2.6857
2.88 3.1310 2.9137 2.7142
2.90 3.1882 2.8916 2.7352
2.92 3.2143 2.8651 2.7470
2.94 3.2131 2.8370 2.7489
2.96 3.1900 2.8094 2.7414
2.98 3.1528 2.7839 2.7257
3.00 3.1112 2.7608 2.7035
3.02 3.0753 2.7398 2.6766
3.04 3.0523 2.7195 2.6470
3.06 3.0444 2.6983 2.6165
3.08 3.0469 2.6748 2.5867
3.10 3.0503 2.6478 2.5584
3.12 3.0433 2.6166 2.5314
3.14 3.0175 2.5814 2.5049
3.16 2.9700 2.5427 2.4777
3.18 2.9042 2.5012 2.4490
3.20 2.8281 2.4581 2.4182
3.22 2.7507 2.4141 2.3857
3.24 2.6793 2.3700 2.3521
3.26 2.6178 2.3263 2.3177
3.28 2.5664 2.2834 2.2829
3.30 2.5227 2.2413 2.2477
3.32 2.4827 2.2003 2.2117
3.34 2.4420 2.1603 2.1751
3.36 2.3971 2.1212 2.1379
3.38 2.3453 2.0828 2.1007
3.40 2.2865 2.0447 2.0643
3.42 2.2225 2.0068 2.0295
3.44 2.1569 1.9692 1.9968
3.46 2.0940 1.9323 1.9660
3.48 2.0368 1.8964 1.9367
3.50 1.9867 1.8620 1.9077
3.52 1.9437 1.8292 1.8781
3.54 1.9064 1.7982 1.8474
3.56 1.8738 1.7689 1.8156
3.58 1.8449 1.7411 1.7837
3.60 1.8190 1.7151 1.7529
3.62 1.7950 1.6910 1.7243
3.64 1.7708 1.6690 1.6987
3.66 1.7436 1.6489 1.6761
3.68 1.7108 1.6305 1.6557
3.70 1.6710 1.6132 1.6366
3.72 1.6250 1.5962 1.6179
3.74 1.5759 1.5791 1.5989
3.76 1.5287 1.5616 1.5794
3.78 1.4888 1.5435 1.5598
3.80 1.4607 1.5253 1.5406
3.82 1.4466 1.5074 1.5222
3.84 1.4459 1.4902 1.5048
3.86 1.4553 1.4739 1.4881
3.88 1.4697 1.4585 1.4718
3.90 1.4840 1.4438 1.4554
3.92 1.4938 1.4297 1.4386
3.94 1.4966 1.4161 1.4215
3.96 1.4916 1.4034 1.4041
3.98 1.4795 1.3916 1.3868
4.00 1.4616 1.3810 1.3695
4.02 1.4396 1.3714 1.3521
4.04 1.4154 1.3623 1.3345
4.06 1.3910 1.3529 1.3167
4.08 1.3682 1.3425 1.2986
4.10 1.3483 1.3306 1.2805
4.12 1.3322 1.3171 1.2626
4.14 1.3199 1.3018 1.2454
4.16 1.3106 1.2852 1.2291
4.18 1.3030 1.2675 1.2139
4.20 1.2958 1.2493 1.2002
4.22 1.2877 1.2310 1.1881
4.24 1.2784 1.2132 1.1778
4.26 1.2685 1.1962 1.1692
4.28 1.2585 1.1803 1.1618
4.30 1.2486 1.1657 1.1549
4.32 1.2381 1.1521 1.1476
4.34 1.2252 1.1392 1.1391
4.36 1.2086 1.1265 1.1291
4.38 1.1877 1.1137 1.1177
4.40 1.1636 1.1005 1.1051
4.42 1.1385 1.0867 1.0920
4.44 1.1147 1.0723 1.0790
4.46 1.0937 1.0572 1.0664
4.48 1.0756 1.0412 1.0542
4.50 1.0597 1.0245 1.0424
4.52 1.0443 1.0072 1.0305
4.54 1.0285 0.9895 1.0184
4.56 1.0116 0.9717 1.0059
4.58 0.9940 0.9542 0.9931
4.60 0.9764 0.9371 0.9799
4.62 0.9602 0.9206 0.9665
4.64 0.9466 0.9047 0.9530
4.66 0.9364 0.8897 0.9396
4.68 0.9298 0.8756 0.9268
4.70 0.9257 0.8625 0.9150
4.72 0.9225 0.8504 0.9048
4.74 0.9176 0.8394 0.8966
4.76 0.9091 0.8291 0.8906
4.78 0.8958 0.8193 0.8867
4.80 0.8777 0.8098 0.8841
4.82 0.8562 0.8004 0.8821
4.84 0.8332 0.7909 0.8798
4.86 0.8110 0.7814 0.8761
4.88 0.7910 0.7718 0.8704
4.90 0.7739 0.7623 0.8624
4.92 0.7593 0.7529 0.8520
4.94 0.7462 0.7441 0.8399
4.96 0.7325 0.7365 0.8271
4.98 0.7161 0.7305 0.8148
5.00 0.6952 0.7268 0.8049
5.02 0.6687 0.7258 0.7987
5.04 0.6371 0.7274 0.7980
5.06 0.6020 0.7312 0.8043
5.08 0.5659 0.7366 0.8192
5.10 0.5319 0.7428 0.8444
5.12 0.5028 0.7493 0.8808
5.14 0.4804 0.7562 0.9283
5.16 0.4654 0.7639 0.9851
5.18 0.4574 0.7739 1.0476
5.20 0.4558 0.7879 1.1105
5.22 0.4604 0.8081 1.1683
5.24 0.4727 0.8366 1.2161
5.26 0.4958 0.8753 1.2509
5.28 0.5348 0.9252 1.2726
5.30 0.5954 0.9864 1.2836
5.32 0.6816 1.0573 1.2886
5.34 0.7948 1.1346 1.2939
5.36 0.9322 1.2138 1.3062
5.38 1.0883 1.2904 1.3317
5.40 1.2576 1.3606 1.3755
5.42 1.4382 1.4234 1.4403
5.44 1.6332 1.4807 1.5259
5.46 1.8494 1.5375 1.6292
5.48 2.0928 1.6001 1.7443
5.50 2.3629 1.6749 1.8632
5.52 2.6504 1.7655 1.9780
5.54 2.9384 1.8723 2.0816
5.56 3.2070 1.9916 2.1690
5.58 3.4381 2.1166 2.2381
5.60 3.6180 2.2381 2.2892
5.62 3.7364 2.3468 2.3243
5.64 3.7854 2.4349 2.3457
5.66 3.7584 2.4974 2.3549
5.68 3.6528 2.5332 2.3531
5.70 3.4731 2.5445 2.3401
5.72 3.2321 2.5359 2.3160
5.74 2.9504 2.5128 2.2810
5.76 2.6515 2.4800 2.2363
5.78 2.3572 2.4410 2.1838
5.80 2.0842 2.3982 2.1267
5.82 1.8430 2.3529 2.0684
5.84 1.6392 2.3069 2.0127
5.86 1.4753 2.2622 1.9631
5.88 1.3515 2.2215 1.9223
5.90 1.2656 2.1876 1.8919
5.92 1.2128 2.1626 1.8732
5.94 1.1850 2.1479 1.8664
5.96 1.1728 2.1436 1.8717
```

Each is summed from zero, a row standing for 0.01 eV on either side, and the table gives the photon energy by which the area reaches each value. Areas are used since the mesh leaves spikes in the curve itself.

| Area under ε₂ from zero (eV) | Reached at rest by (eV) | At 300 K, snapshots 2 and 4 (eV) | At 300 K, snapshots 6 and 8 (eV) | Shift (meV) |
| --- | --- | --- | --- | --- |
| 0.01 | 2.051 | 1.997 | 1.625 | −240 ± 186 |
| 0.03 | 2.126 | 2.109 | 1.780 | −181 ± 164 |
| 0.1 | 2.297 | 2.260 | 2.040 | −147 ± 110 |
| 0.3 | 2.632 | 2.447 | 2.330 | −244 ± 58 |
| 1 | 2.935 | 2.761 | 2.734 | −188 ± 14 |
| 3 | 3.766 | 3.578 | 3.572 | −191 ± 3 |

The area in each window, in eV, shows how the motion changes the absorption there.

| Window (eV) | At rest | At 300 K |
| --- | --- | --- |
| 1.0 to 1.5 | 0.0000 | 0.0012 ± 0.0012 |
| 1.5 to 2.0 | 0.0033 | 0.0457 ± 0.0353 |
| 2.0 to 2.5 | 0.1815 | 0.4062 ± 0.0320 |
| 2.5 to 3.0 | 1.0223 | 1.2442 ± 0.0593 |
| 3.0 to 3.5 | 1.3236 | 1.1652 ± 0.0056 |
| 3.5 to 4.0 | 0.8149 | 0.7964 ± 0.0055 |
| 4.0 to 4.5 | 0.6314 | 0.5998 ± 0.0054 |
| 4.5 to 5.0 | 0.4435 | 0.4403 ± 0.0161 |
| 5.0 to 5.5 | 0.4245 | 0.5470 ± 0.0425 |

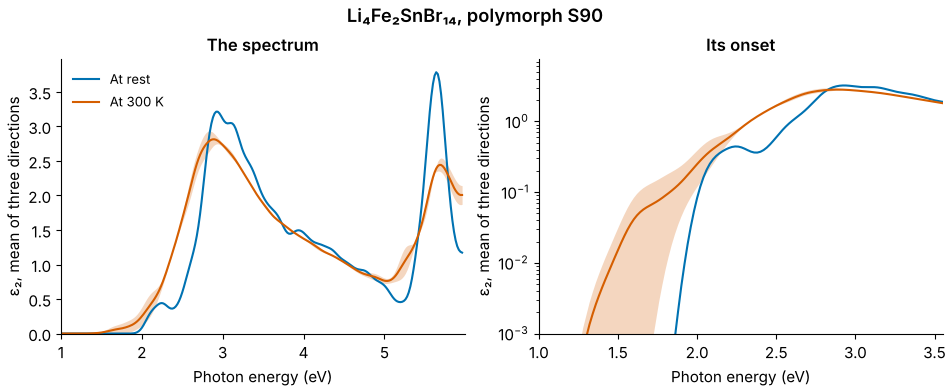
The imaginary part of the permittivity in a supercell of 63 atoms of PET-MAD's structure, at rest and displaced as at 300 K, on a linear and a logarithmic scale. The shading spans the two pairs of arrangements. Both curves have the same Gaussian smearing of 0.1 eV.

### Limits

Both curves are for PET-MAD's version of the structure, and not DFT's. At rest its gap is 2.01 eV where DFT's structure has 2.19 eV, and DFT's root mean square force on it is 0.50 eV/Å. So its band edges and its spectrum at rest differ from the polymorph's own, which no bar covers.

The mesh's least gap at rest is 1.99 eV, against 2.01 eV at the wave vectors where the gap's shift is followed. A mesh this coarse can leave false peaks in either curve, and no finer one was tried.

The smallest areas can follow the smearing's tail and each arrangement's outermost levels, whose least gaps on the mesh are 1.90, 1.86, 1.34 and 1.58 eV. Those depend on the supercell's size, so these shifts aren't the gap's.

Electrons and holes don't interact, the gap is that of r²SCAN+rVV10+U, and spin–orbit coupling, thermal expansion and polar waves longer than the supercell are left out.

The bars are half the difference between two pairs of arrangements, and at least one in the last digit. They cover sampling alone, and two pairs can agree by chance.

The arrangements are snapshots of classical dynamics in PET-MAD, with no zero-point motion. The farthest that an atom lies from its site in each is 0.72, 0.69, 1.86 and 0.50 Å.

### Wall time and hardware


## Molecular dynamics of Li4Fe2SnBr14, polymorph S90

Classical molecular dynamics in a learned interatomic potential, by velocity Verlet with stochastic rescaling of the velocities and of the cell, which sample the constant-temperature, constant-pressure ensemble. It asks whether the structure survives heat, where it melts, and how its atoms move. The nuclei are classical, which overstates the heat capacity and the expansion of light or stiffly bound atoms near room temperature, and understates their motion. The potential has no explicit electrons or spins. The runs last tens of picoseconds in small boxes, so surviving them shows that nothing happens quickly, and says nothing of slow decomposition.

### The box

Relaxed again in the learned potential, the cell has 21 atoms, with a = 6.631, b = 6.680 and c = 13.227 Å, α = 99.4°, β = 99.4° and γ = 99.6°. Its volume is 26.608 Å³ per atom, 1.6% less than in r²SCAN+rVV10. This is the smallest cell with its shortest edges, and all directions below refer to it.

| Atom | Element | x | y | z |
| --- | --- | --- | --- | --- |
| 1 | Li | 0.7241 | 0.8725 | 0.2066 |
| 2 | Li | 0.2759 | 0.1275 | 0.7934 |
| 3 | Li | 0.8700 | 0.4312 | 0.3584 |
| 4 | Li | 0.1300 | 0.5688 | 0.6416 |
| 5 | Fe | 0.7391 | 0.7474 | 0.8741 |
| 6 | Fe | 0.2609 | 0.2526 | 0.1259 |
| 7 | Br | 0.0704 | 0.7705 | 0.8243 |
| 8 | Br | 0.6453 | 0.0683 | 0.8874 |
| 9 | Br | 0.9296 | 0.2295 | 0.1757 |
| 10 | Br | 0.3547 | 0.9317 | 0.1126 |
| 11 | Br | 0.7810 | 0.6420 | 0.0341 |
| 12 | Br | 0.2190 | 0.3580 | 0.9659 |
| 13 | Br | 0.0668 | 0.7940 | 0.3284 |
| 14 | Br | 0.2103 | 0.3409 | 0.4680 |
| 15 | Br | 0.7897 | 0.6591 | 0.5320 |
| 16 | Br | 0.3350 | 0.9240 | 0.6056 |
| 17 | Br | 0.6650 | 0.0760 | 0.3944 |
| 18 | Br | 0.5012 | 0.5075 | 0.2539 |
| 19 | Br | 0.9332 | 0.2060 | 0.6716 |
| 20 | Br | 0.4988 | 0.4925 | 0.7461 |
| 21 | Sn | 0.0000 | 0.0000 | 0.5000 |

It was repeated 3×2×2 times, which gives 252 atoms and a box 12.9 Å wide at its narrowest. The time step was 2 fs, set by the lightest atom.

### Heating until it flows

Three independent runs began at 100 K and were heated at 20 K/ps at zero pressure, with the cell free to change size and shape. The first run's table has every element. Each row is a mean over 2 ps. An element's order is the projection of its 20 strongest Bragg amplitudes on those of the crystal at rest, Re Σ F(hkl) F₀(hkl)* / Σ |F₀(hkl)|². Vibration lowers it gently, and melting takes it to 0. Its move is the mean squared shift, in Å², of its atoms' mean positions since two rows before. The order counts as lost from where its mean over the atoms stays under 0.25, which sliding layers or turning groups can bring about too. The box flows from where every element's move stays over 1.5 Å².

| T (K) | Enthalpy (meV/atom) | V (Å³/atom) | Li order | Fe order | Br order | Sn order | Mean order | Li move | Fe move | Br move | Sn move |
| --- | --- | --- | --- | --- | --- | --- | --- | --- | --- | --- | --- |
| 120 | 0.0 | 26.926 | 0.96 | 0.99 | 0.96 | 1.00 | 0.96 | 0.00 | 0.00 | 0.00 | 0.00 |
| 160 | 9.1 | 27.125 | 0.95 | 0.99 | 0.94 | 1.00 | 0.95 | 0.00 | 0.00 | 0.00 | 0.00 |
| 200 | 21.5 | 27.308 | 0.93 | 0.98 | 0.92 | 0.99 | 0.93 | 0.00 | 0.00 | 0.00 | 0.00 |
| 240 | 30.5 | 27.375 | 0.92 | 0.98 | 0.91 | 0.99 | 0.92 | 0.00 | 0.00 | 0.00 | 0.00 |
| 280 | 41.4 | 27.466 | 0.90 | 0.97 | 0.90 | 0.99 | 0.91 | 0.00 | 0.00 | 0.00 | 0.00 |
| 320 | 53.3 | 27.725 | 0.88 | 0.97 | 0.88 | 0.99 | 0.89 | 0.00 | 0.00 | 0.00 | 0.00 |
| 360 | 64.5 | 27.982 | 0.85 | 0.96 | 0.87 | 0.99 | 0.88 | 0.01 | 0.00 | 0.01 | 0.00 |
| 400 | 76.7 | 28.160 | 0.84 | 0.96 | 0.84 | 0.99 | 0.86 | 0.01 | 0.00 | 0.00 | 0.00 |
| 440 | 83.8 | 28.223 | 0.81 | 0.96 | 0.83 | 0.98 | 0.85 | 0.01 | 0.00 | 0.01 | 0.00 |
| 480 | 95.7 | 28.122 | 0.80 | 0.95 | 0.82 | 0.98 | 0.83 | 0.02 | 0.00 | 0.01 | 0.00 |
| 520 | 106.9 | 28.718 | 0.76 | 0.95 | 0.80 | 0.98 | 0.81 | 0.03 | 0.01 | 0.01 | 0.00 |
| 560 | 123.8 | 29.489 | 0.67 | 0.94 | 0.76 | 0.98 | 0.77 | 0.33 | 0.01 | 0.01 | 0.01 |
| 600 | 136.5 | 29.387 | 0.66 | 0.93 | 0.73 | 0.97 | 0.75 | 0.07 | 0.01 | 0.01 | 0.01 |
| 640 | 148.5 | 29.296 | 0.59 | 0.92 | 0.70 | 0.97 | 0.71 | 1.00 | 0.02 | 0.02 | 0.01 |
| 680 | 159.8 | 29.805 | 0.52 | 0.89 | 0.64 | 0.96 | 0.66 | 1.96 | 0.03 | 0.04 | 0.03 |
| 720 | 177.3 | 30.409 | 0.40 | 0.89 | 0.61 | 0.96 | 0.61 | 1.93 | 0.03 | 0.04 | 0.03 |
| 760 | 194.0 | 30.479 | 0.35 | 0.89 | 0.59 | 0.96 | 0.59 | 5.27 | 0.04 | 0.05 | 0.02 |
| 800 | 208.2 | 31.301 | 0.30 | 0.86 | 0.54 | 0.96 | 0.54 | 11.76 | 0.04 | 0.07 | 0.03 |
| 840 | 219.9 | 31.413 | 0.25 | 0.83 | 0.50 | 0.94 | 0.50 | 11.61 | 0.05 | 0.08 | 0.05 |
| 880 | 243.1 | 32.406 | 0.20 | 0.82 | 0.42 | 0.93 | 0.44 | 11.56 | 0.10 | 0.18 | 0.08 |
| 920 | 275.3 | 33.634 | 0.13 | 0.72 | 0.25 | 0.88 | 0.30 | 20.05 | 0.27 | 0.61 | 0.23 |
| 960 | 285.7 | 33.796 | 0.09 | 0.56 | 0.15 | 0.82 | 0.21 | 22.96 | 0.64 | 1.96 | 0.70 |
| 1000 | 301.3 | 34.973 | 0.03 | 0.27 | 0.04 | 0.74 | 0.09 | 28.00 | 2.18 | 4.58 | 1.02 |
| 1040 | 309.4 | 36.346 | 0.03 | 0.12 | 0.02 | 0.37 | 0.05 | 32.33 | 4.70 | 8.62 | 4.93 |
| 1080 | 344.5 | 37.365 | -0.01 | 0.07 | 0.00 | 0.14 | 0.01 | 31.53 | 5.13 | 9.90 | 6.73 |
| 1120 | 339.1 | 39.036 | 0.00 | 0.04 | 0.00 | 0.10 | 0.01 | 35.63 | 5.15 | 10.10 | 5.36 |
| 1160 | 347.7 | 40.200 | 0.02 | 0.01 | 0.00 | 0.00 | 0.00 | 47.17 | 7.89 | 15.82 | 10.09 |
| 1200 | 369.0 | 41.749 | 0.01 | 0.00 | -0.01 | -0.06 | 0.00 | 33.94 | 8.50 | 15.68 | 9.92 |
| 1240 | 383.9 | 42.845 | -0.01 | -0.01 | 0.00 | -0.03 | 0.00 | 28.01 | 8.58 | 15.19 | 9.92 |

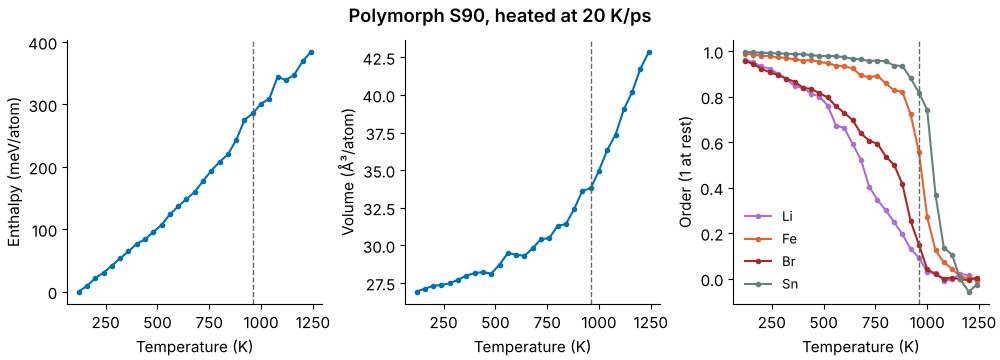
The enthalpy (from the first point), volume and each element's order as polymorph S90 is heated at 20 K/ps in the learned potential. The dashed line, at 960 K, is where the order's mean over the atoms falls under 0.25 for good.

Heated at 20 K/ps, the crystal lost its order at about 960 K, and all its atoms flowed from about 1040 K. A perfect crystal with no surface superheats at this rate, so it would melt below where it flowed.

Another run, with the order's mean over the atoms, and the least move among the elements:

| T (K) | Enthalpy (meV/atom) | V (Å³/atom) | Mean order | Move |
| --- | --- | --- | --- | --- |
| 120 | 0.0 | 26.937 | 0.96 | 0.00 |
| 160 | 10.3 | 26.912 | 0.95 | 0.00 |
| 200 | 20.9 | 27.163 | 0.93 | 0.00 |
| 240 | 31.5 | 27.384 | 0.92 | 0.00 |
| 280 | 39.9 | 27.478 | 0.90 | 0.00 |
| 320 | 52.4 | 27.404 | 0.89 | 0.00 |
| 360 | 65.8 | 27.309 | 0.88 | 0.00 |
| 400 | 72.1 | 27.731 | 0.87 | 0.00 |
| 440 | 88.3 | 28.196 | 0.84 | 0.00 |
| 480 | 96.9 | 28.548 | 0.83 | 0.00 |
| 520 | 114.1 | 28.701 | 0.79 | 0.00 |
| 560 | 126.1 | 28.828 | 0.77 | 0.00 |
| 600 | 136.6 | 28.951 | 0.76 | 0.01 |
| 640 | 146.8 | 29.287 | 0.73 | 0.01 |
| 680 | 161.6 | 29.732 | 0.66 | 0.01 |
| 720 | 183.8 | 30.517 | 0.60 | 0.02 |
| 760 | 195.1 | 30.797 | 0.59 | 0.02 |
| 800 | 214.6 | 31.469 | 0.51 | 0.07 |
| 840 | 233.1 | 32.153 | 0.39 | 0.15 |
| 880 | 253.9 | 32.650 | 0.32 | 0.26 |
| 920 | 271.7 | 33.559 | 0.22 | 0.53 |
| 960 | 290.4 | 35.377 | 0.11 | 0.95 |
| 1000 | 317.4 | 36.585 | 0.05 | 2.57 |
| 1040 | 319.9 | 38.121 | 0.03 | 4.59 |
| 1080 | 330.5 | 39.379 | 0.02 | 3.23 |
| 1120 | 341.4 | 40.413 | 0.01 | 6.83 |
| 1160 | 358.3 | 41.481 | 0.01 | 8.54 |
| 1200 | 376.3 | 42.405 | 0.00 | 8.44 |
| 1240 | 378.4 | 42.916 | 0.00 | 10.28 |

Another run, with the order's mean over the atoms, and the least move among the elements:

| T (K) | Enthalpy (meV/atom) | V (Å³/atom) | Mean order | Move |
| --- | --- | --- | --- | --- |
| 120 | 0.0 | 26.809 | 0.96 | 0.00 |
| 160 | 9.8 | 26.973 | 0.95 | 0.00 |
| 200 | 21.8 | 27.098 | 0.94 | 0.00 |
| 240 | 33.0 | 27.441 | 0.92 | 0.00 |
| 280 | 40.9 | 27.569 | 0.90 | 0.00 |
| 320 | 53.2 | 27.699 | 0.88 | 0.00 |
| 360 | 65.2 | 27.712 | 0.87 | 0.00 |
| 400 | 73.7 | 27.631 | 0.87 | 0.00 |
| 440 | 84.8 | 28.086 | 0.85 | 0.00 |
| 480 | 97.5 | 28.022 | 0.83 | 0.00 |
| 520 | 109.3 | 28.399 | 0.81 | 0.00 |
| 560 | 123.0 | 28.625 | 0.77 | 0.01 |
| 600 | 135.2 | 28.751 | 0.76 | 0.00 |
| 640 | 148.8 | 29.007 | 0.73 | 0.01 |
| 680 | 154.4 | 29.405 | 0.69 | 0.01 |
| 720 | 179.2 | 30.170 | 0.62 | 0.02 |
| 760 | 199.6 | 30.500 | 0.52 | 0.06 |
| 800 | 216.7 | 31.036 | 0.51 | 0.05 |
| 840 | 229.1 | 31.472 | 0.48 | 0.11 |
| 880 | 236.6 | 31.897 | 0.42 | 0.10 |
| 920 | 258.2 | 32.880 | 0.36 | 0.18 |
| 960 | 290.8 | 34.089 | 0.22 | 0.52 |
| 1000 | 312.0 | 35.882 | 0.07 | 2.22 |
| 1040 | 326.7 | 36.841 | 0.03 | 3.52 |
| 1080 | 329.7 | 38.017 | 0.02 | 4.61 |
| 1120 | 344.8 | 38.927 | 0.01 | 4.38 |
| 1160 | 352.5 | 39.311 | 0.02 | 6.52 |
| 1200 | 376.0 | 40.816 | 0.00 | 12.34 |
| 1240 | 378.6 | 41.657 | 0.00 | 8.20 |

Read in the same way, the runs give:

| Run | Order lost (K) | Flows (K) |
| --- | --- | --- |
| 1 | 960 | 1040 |
| 2 | 920 | 1000 |
| 3 | 960 | 1000 |

Over 3 independent heating runs the order was lost at 947 ± 20 K. That error is the runs' scatter, and leaves out the potential's own. It is the standard error of the mean, or half the step between rows if that is larger.

### The crystal beside its own melt

A second copy of the box was melted, and cooled to 760 K. That melt and the crystal were each followed there for 8 ps at zero pressure. The enthalpy is from the crystal at rest. Errors are from five blocks, and are doubled, since blocks so short are correlated.

|  | Enthalpy (meV/atom) | V (Å³/atom) |
| --- | --- | --- |
| Crystal | 242.9 ± 6.7 | 31.668 ± 0.307 |
| Melt | 280.3 ± 5.7 | 42.246 ± 0.261 |

So the heat of melting at that temperature is 280.3 − 242.9 = 37 ± 9 meV per atom, and the volume changes by 42.246/31.668 − 1 = 33%. A melt that is thick at that temperature may not have had time to settle, which those errors leave out.

A surface takes away the barrier to melting, so such a melt was stacked on a slab of the crystal 53.5 Å thick, cut across the c axis where that leaves the least dipole. That gave 756 atoms, 91.9 Å long, with two interfaces of 287 Å². Copies settled for 4 ps at each temperature and then ran for 40 ps at zero pressure. Melting takes up heat and freezing gives it out, so the enthalpy shows which side grows. The table has it in meV per atom, from the mean of each run's first three values.

| Time (ps) | 600 K | 680 K | 760 K | 830 K | 910 K | 980 K |
| --- | --- | --- | --- | --- | --- | --- |
| 1 | 2.4 | 1.0 | -4.3 | -3.9 | -1.2 | -1.5 |
| 3 | 0.7 | -2.2 | 1.3 | 0.9 | -4.1 | -1.7 |
| 5 | -3.1 | 1.3 | 3.1 | 3.0 | 5.3 | 3.2 |
| 7 | -0.4 | 3.0 | 3.6 | 8.2 | 7.8 | 2.1 |
| 9 | 0.3 | 2.1 | 0.7 | 16.5 | 9.4 | 1.5 |
| 11 | 1.2 | 0.5 | 1.0 | 15.6 | 6.4 | 2.4 |
| 13 | 2.5 | 4.7 | 6.5 | 8.4 | 7.7 | 0.4 |
| 15 | 0.3 | 5.5 | 13.3 | 7.4 | 11.3 | 1.3 |
| 17 | 4.6 | 2.5 | 11.8 | 11.2 | 13.4 | 3.3 |
| 19 | 1.4 | 6.4 | 9.6 | 14.0 | 19.9 | 0.9 |
| 21 | 1.3 | 5.6 | 10.5 | 11.1 | 14.2 | 5.9 |
| 23 | 0.4 | 8.2 | 11.5 | 4.3 | 11.7 | 2.1 |
| 25 | 5.6 | 10.7 | 14.8 | 10.2 | 15.6 | 2.4 |
| 27 | 5.9 | 14.9 | 17.3 | 8.2 | 12.2 | 11.4 |
| 29 | 8.5 | 11.5 | 12.5 | 14.4 | 15.8 | 3.7 |
| 31 | 5.2 | 8.4 | 18.1 | 11.4 | 17.2 | 10.8 |
| 33 | 5.0 | 8.3 | 19.7 | 12.2 | 16.0 | 6.5 |
| 35 | 3.6 | 11.7 | 16.3 | 6.2 | 18.7 | 0.7 |
| 37 | 2.2 | 12.8 | 14.9 | 9.4 | 18.5 | 15.3 |
| 39 | 0.3 | 11.3 | 15.4 | 14.0 | 12.3 | 11.9 |

The mean of the last three values, over the heat of melting of 37 meV per atom, is the run's rise, which is about the share of the box that melted between those times. It misses what melted sooner, so it can be small in a hot run whose slab has gone. Its error is from the scatter between successive values, taken 1.6 times since they are correlated. The table also gives the share of each element's atoms in the slab that ended within 1.5 Å of where they began, and the share of the melt's atoms within 0.7 Å of the crystal's lattice, carried on beyond its faces, at the start and at the end. A run melts if its rise is over 6% and over twice its error. If instead no element kept 30% of its places, its slab counts as gone, by melting while it settled, provided that a colder run melted. Otherwise it has only left its places, as sliding would do too. It grows if half the melt ends on the lattice, or if the enthalpy fell by 6% and the share on the lattice rose by 10 points, since a cold melt also gives out heat by relaxing.

| T (K) | Rise (%) | Li kept (%) | Fe kept (%) | Br kept (%) | Sn kept (%) | Melt on the lattice (%) | Verdict |
| --- | --- | --- | --- | --- | --- | --- | --- |
| 600 | 5 ± 6 | 27 | 73 | 74 | 92 | 3 to 2 | steady |
| 680 | 32 ± 7 | 7 | 38 | 40 | 54 | 4 to 2 | melts |
| 760 | 42 ± 8 | 0 | 6 | 5 | 8 | 2 to 2 | melts |
| 830 | 26 ± 11 | 0 | 0 | 1 | 4 | 3 to 2 | melts |
| 910 | 44 ± 10 | 0 | 0 | 0 | 4 | 2 to 3 | melts |
| 980 | 25 ± 13 | 0 | 0 | 0 | 8 | 1 to 1 | slab gone |

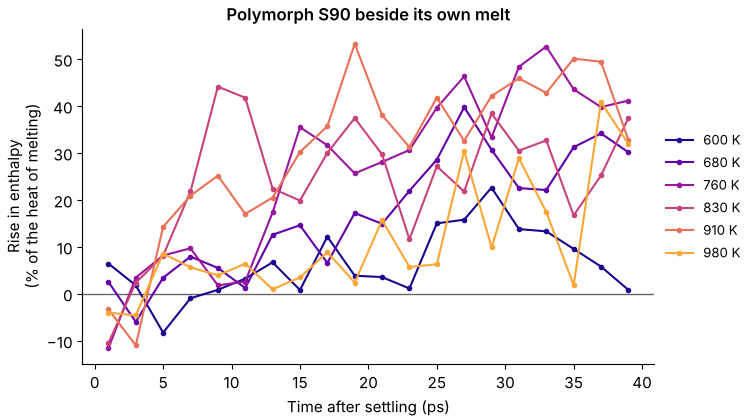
The enthalpy of a box of polymorph S90 and its melt against time, at 6 temperatures, from each run's start and as a share of the heat of melting. A rising line is melting, and a falling one is growth or a relaxing melt. A level line is a slab that neither melts nor grows, or one that has already gone. At 980 K the slab had gone, but any rise from the run's start to its end is too small or too uncertain to show by itself that it melted.

Beside its own melt it melted from 680 K, and at 600 K did not clearly melt in 40 ps. It was never seen to grow, so the melting point may be well below 680 K, and below runs in which the slab stood. A complex crystal grows far more slowly than it melts, and a slab this thin can melt a little below the bulk. This is melting to a liquid of the same composition, and a real sample may first split into other compounds, which takes longer than any of these runs.

### Runs at fixed temperatures

Independent runs began from the crystal at rest. Each settled for 10 ps and was measured for 20 ps at zero pressure, and then ran for 20 ps in its mean cell with a weak thermostat, so that the vibrations are undisturbed. The temperatures were chosen from the runs above. The enthalpy is measured from the crystal at rest, and errors are from five blocks.

| T set (K) | T found (K) | Enthalpy (meV/atom) | V (Å³/atom) | a (Å) | b (Å) | c (Å) | α (°) | β (°) | γ (°) |
| --- | --- | --- | --- | --- | --- | --- | --- | --- | --- |
| 300 | 306 | 81.5 ± 1.5 | 27.748 ± 0.047 | 6.727 ± 0.014 | 6.767 ± 0.009 | 13.407 ± 0.030 | 99.32 ± 0.16 | 99.40 ± 0.13 | 99.42 ± 0.08 |
| 375 | 372 | 100.6 ± 1.9 | 28.146 ± 0.082 | 6.766 ± 0.012 | 6.817 ± 0.010 | 13.444 ± 0.030 | 99.69 ± 0.20 | 99.54 ± 0.17 | 99.32 ± 0.32 |
| 450 | 442 | 122.5 ± 1.2 | 28.610 ± 0.091 | 6.758 ± 0.006 | 6.855 ± 0.020 | 13.624 ± 0.020 | 99.64 ± 0.24 | 100.20 ± 0.32 | 99.03 ± 0.40 |
| 550 | 543 | 153.3 ± 0.9 | 29.164 ± 0.044 | 6.817 ± 0.017 | 6.890 ± 0.010 | 13.715 ± 0.019 | 99.96 ± 0.14 | 99.91 ± 0.10 | 99.40 ± 0.21 |
| 625 | 622 | 189.0 ± 1.6 | 30.287 ± 0.154 | 6.901 ± 0.016 | 6.968 ± 0.017 | 13.908 ± 0.049 | 100.16 ± 0.19 | 100.56 ± 0.18 | 98.40 ± 0.20 |

A run that is still changing shows a drift. These are successive tenths of each measured stretch, as the enthalpy in meV per atom and V in Å³ per atom.

| Tenth | 300 K | 375 K | 450 K | 550 K | 625 K |
| --- | --- | --- | --- | --- | --- |
| 1 | 85.5, 27.811 | 109.7, 28.323 | 121.6, 28.579 | 154.4, 29.176 | 188.2, 29.564 |
| 2 | 86.5, 27.684 | 105.5, 28.381 | 120.6, 28.423 | 154.3, 29.020 | 185.8, 30.113 |
| 3 | 83.8, 27.705 | 102.5, 28.112 | 119.8, 28.190 | 156.9, 29.169 | 182.0, 30.218 |
| 4 | 83.5, 27.649 | 97.6, 27.870 | 124.3, 28.530 | 152.2, 29.109 | 193.8, 30.768 |
| 5 | 80.1, 27.877 | 101.3, 28.008 | 122.3, 28.871 | 145.8, 28.963 | 189.7, 30.180 |
| 6 | 80.6, 27.921 | 98.7, 27.937 | 125.2, 28.766 | 153.5, 29.239 | 185.1, 30.318 |
| 7 | 79.3, 27.786 | 96.5, 27.989 | 128.3, 28.851 | 156.2, 29.165 | 186.2, 30.213 |
| 8 | 80.4, 27.797 | 95.7, 28.181 | 124.3, 28.790 | 152.6, 29.126 | 188.5, 30.022 |
| 9 | 77.9, 27.603 | 100.3, 28.419 | 118.6, 28.655 | 155.9, 29.438 | 196.8, 30.833 |
| 10 | 77.4, 27.645 | 98.2, 28.241 | 119.7, 28.442 | 151.3, 29.233 | 193.5, 30.640 |

Straight lines were put through the runs at 300, 375, 450 and 550 K. They take the two coldest runs, and further ones for as long as the framework stands, no element diffuses and the relaxed frame stays within 3 meV per atom of the coldest's (below). A line's slope is Σ (T − T̄) y / Σ (T − T̄)², where T is the temperature found and Σ (T − T̄)² = 30841 K². With y = ln V, the volume's expansion is 6.514/30841 = 211 ± 10 × 10⁻⁶/K. The same for a, b and c gives 50 ± 14, 75 ± 10 and 103 ± 18 × 10⁻⁶/K. With y the enthalpy in meV, the heat capacity is 9380/30841 = 0.3041 meV/K per atom, or 3.53 ± 0.08 k. The errors are from the blocks' errors, or from the points' scatter about the line where that is larger. These are means over that range with classical nuclei, and a classical harmonic crystal has exactly 3 k.

### Whether it survives

The last frame of each run was relaxed at 0 K, cell and all. A crystal that only vibrated returns to its starting energy, one that gathered defects ends above it, and an end below it is a lower structure or distortion that this box can hold. The framework counts as standing if the order's mean over the atoms is over 0.2 and some element's is over 0.3.

| T (K) | Li order | Fe order | Br order | Sn order | Mean order | Relaxed energy (meV/atom) | Relaxed V (Å³/atom) | Atoms off their sites |
| --- | --- | --- | --- | --- | --- | --- | --- | --- |
| 300 | 0.88 | 0.97 | 0.88 | 0.99 | 0.89 | 0.0 | 26.606 | 0 |
| 375 | 0.84 | 0.96 | 0.85 | 0.99 | 0.86 | 0.0 | 26.605 | 0 |
| 450 | 0.78 | 0.95 | 0.81 | 0.98 | 0.82 | 0.0 | 26.599 | 0 |
| 550 | 0.66 | 0.93 | 0.74 | 0.98 | 0.75 | 2.0 | 26.725 | 2 Li |
| 625 | 0.35 | 0.89 | 0.63 | 0.96 | 0.61 | 19.9 | 27.500 | 22 Li |

The framework stood for 50 ps at 300, 375, 450, 550 and 625 K. Relaxed at 0 K, the last frame from 300, 375 and 450 K returned to the starting structure. That from 625 K ended 19.9 meV per atom above the starting structure, with 22 atoms more than 0.7 Å from any starting site of their element, and 550 K gave a higher state too. Li diffused through the standing framework at 625 K, with D = 2.4 × 10⁻⁵ cm²/s at 625 K. Most Li atoms were at some time over 1 Å from their first site at 550 K, though no D was resolved. Wide swings, groups that turn or tilt, and a few hops can each do that.

### Thermal motion

The atoms' paths were followed over the last 40 ps of each run.

The mean squared displacement of Li, in Å²:

| Time (ps) | 300 K | 375 K | 450 K | 550 K | 625 K |
| --- | --- | --- | --- | --- | --- |
| 0.05 | 0.188 | 0.233 | 0.272 | 0.336 | 0.387 |
| 0.10 | 0.287 | 0.372 | 0.455 | 0.594 | 0.734 |
| 0.15 | 0.254 | 0.352 | 0.467 | 0.672 | 0.954 |
| 0.25 | 0.312 | 0.419 | 0.558 | 0.859 | 1.375 |
| 0.45 | 0.311 | 0.445 | 0.626 | 1.078 | 2.018 |
| 0.75 | 0.283 | 0.442 | 0.649 | 1.239 | 2.726 |
| 1.35 | 0.278 | 0.442 | 0.665 | 1.463 | 3.816 |
| 2.30 | 0.287 | 0.452 | 0.735 | 1.710 | 5.229 |
| 4.00 | 0.287 | 0.476 | 0.806 | 2.013 | 7.532 |
| 6.00 | 0.274 | 0.458 | 0.802 | 2.256 | 10.219 |
| 8.00 | 0.275 | 0.452 | 0.845 | 2.411 | 13.165 |
| 10.00 | 0.278 | 0.433 | 0.807 | 2.469 | 16.074 |
| 12.00 | 0.274 | 0.425 | 0.765 | 2.509 | 19.003 |
| 14.00 | 0.294 | 0.470 | 0.788 | 2.363 | 21.742 |
| 16.00 | 0.294 | 0.458 | 0.743 | 2.397 | 25.039 |

The mean squared displacement of Fe, in Å²:

| Time (ps) | 300 K | 375 K | 450 K | 550 K | 625 K |
| --- | --- | --- | --- | --- | --- |
| 0.05 | 0.023 | 0.028 | 0.033 | 0.041 | 0.048 |
| 0.10 | 0.043 | 0.051 | 0.062 | 0.078 | 0.089 |
| 0.15 | 0.081 | 0.096 | 0.115 | 0.146 | 0.165 |
| 0.25 | 0.127 | 0.154 | 0.184 | 0.240 | 0.277 |
| 0.45 | 0.149 | 0.196 | 0.236 | 0.330 | 0.429 |
| 0.75 | 0.100 | 0.157 | 0.180 | 0.272 | 0.441 |
| 1.35 | 0.122 | 0.168 | 0.189 | 0.255 | 0.396 |
| 2.30 | 0.115 | 0.144 | 0.185 | 0.248 | 0.382 |
| 4.00 | 0.105 | 0.142 | 0.194 | 0.263 | 0.402 |
| 6.00 | 0.102 | 0.143 | 0.184 | 0.264 | 0.407 |
| 8.00 | 0.106 | 0.125 | 0.181 | 0.260 | 0.380 |
| 10.00 | 0.102 | 0.129 | 0.194 | 0.248 | 0.378 |
| 12.00 | 0.105 | 0.138 | 0.181 | 0.269 | 0.418 |
| 14.00 | 0.102 | 0.145 | 0.187 | 0.269 | 0.376 |
| 16.00 | 0.119 | 0.146 | 0.165 | 0.280 | 0.387 |

The mean squared displacement of Br, in Å²:

| Time (ps) | 300 K | 375 K | 450 K | 550 K | 625 K |
| --- | --- | --- | --- | --- | --- |
| 0.05 | 0.022 | 0.026 | 0.031 | 0.039 | 0.045 |
| 0.10 | 0.069 | 0.083 | 0.099 | 0.125 | 0.143 |
| 0.15 | 0.119 | 0.145 | 0.173 | 0.220 | 0.255 |
| 0.25 | 0.189 | 0.235 | 0.283 | 0.369 | 0.449 |
| 0.45 | 0.200 | 0.269 | 0.335 | 0.469 | 0.664 |
| 0.75 | 0.143 | 0.211 | 0.252 | 0.373 | 0.647 |
| 1.35 | 0.150 | 0.211 | 0.249 | 0.353 | 0.586 |
| 2.30 | 0.158 | 0.204 | 0.267 | 0.351 | 0.557 |
| 4.00 | 0.151 | 0.203 | 0.269 | 0.365 | 0.587 |
| 6.00 | 0.148 | 0.201 | 0.257 | 0.361 | 0.566 |
| 8.00 | 0.141 | 0.189 | 0.260 | 0.364 | 0.567 |
| 10.00 | 0.143 | 0.198 | 0.263 | 0.351 | 0.576 |
| 12.00 | 0.144 | 0.197 | 0.252 | 0.357 | 0.581 |
| 14.00 | 0.150 | 0.210 | 0.251 | 0.375 | 0.562 |
| 16.00 | 0.152 | 0.200 | 0.250 | 0.364 | 0.595 |

The mean squared displacement of Sn, in Å²:

| Time (ps) | 300 K | 375 K | 450 K | 550 K | 625 K |
| --- | --- | --- | --- | --- | --- |
| 0.05 | 0.013 | 0.016 | 0.020 | 0.024 | 0.029 |
| 0.10 | 0.034 | 0.041 | 0.049 | 0.060 | 0.073 |
| 0.15 | 0.052 | 0.064 | 0.074 | 0.091 | 0.115 |
| 0.25 | 0.088 | 0.110 | 0.126 | 0.154 | 0.203 |
| 0.45 | 0.137 | 0.178 | 0.204 | 0.252 | 0.357 |
| 0.75 | 0.109 | 0.165 | 0.191 | 0.249 | 0.407 |
| 1.35 | 0.092 | 0.126 | 0.138 | 0.182 | 0.355 |
| 2.30 | 0.104 | 0.133 | 0.164 | 0.184 | 0.313 |
| 4.00 | 0.094 | 0.134 | 0.154 | 0.199 | 0.363 |
| 6.00 | 0.099 | 0.131 | 0.152 | 0.202 | 0.310 |
| 8.00 | 0.082 | 0.119 | 0.152 | 0.190 | 0.322 |
| 10.00 | 0.084 | 0.132 | 0.162 | 0.173 | 0.337 |
| 12.00 | 0.091 | 0.137 | 0.154 | 0.187 | 0.327 |
| 14.00 | 0.096 | 0.129 | 0.140 | 0.197 | 0.316 |
| 16.00 | 0.090 | 0.127 | 0.140 | 0.190 | 0.338 |

U is the variance of an atom's position along one direction, for the atoms that kept to one site, with their mean position over each picosecond within 1 Å of it, and B = 8π²U is the thermal factor that diffraction would measure. Their errors are from the scatter among copies of one site, and from how far the run was off its temperature, and are doubled, since the copies don't move independently. The counts and the furthest move compare an atom's mean position in the last picosecond with that in the first, so they leave out vibration and fast turning. D is a sixth of the slope of the mean squared displacement, between a tenth and four tenths of the run. It is resolved if it's over three times its error, from resampling the atoms, and ten atoms went beyond 2 Å, or if it's over twice its error and five went beyond 6 Å. The element then diffuses if two went beyond 6 Å, and otherwise D is an upper limit. Short of that, it changes place if any atom went beyond 2 Å, and strays if over a quarter of its atoms didn't keep to one site. Otherwise it vibrates, off its site if half its atoms ended over 0.5 Å from any.

| T (K) | Element | Atoms | Kept one site | Median from a site (Å) | U (Å²) | B (Å²) | Over 2 Å | Over 6 Å | Furthest (Å) | D (cm²/s) | Verdict |
| --- | --- | --- | --- | --- | --- | --- | --- | --- | --- | --- | --- |
| 300 | Li | 48 | 48 | 0.07 | 0.0472 ± 0.0021 | 3.72 ± 0.17 | 0 | 0 | 0.3 | not resolved | vibrates |
| 300 | Fe | 24 | 24 | 0.07 | 0.0184 ± 0.0009 | 1.45 ± 0.07 | 0 | 0 | 0.1 | not resolved | vibrates |
| 300 | Br | 168 | 168 | 0.07 | 0.0253 ± 0.0011 | 2.00 ± 0.09 | 0 | 0 | 0.2 | not resolved | vibrates |
| 300 | Sn | 12 | 12 | 0.04 | 0.0153 ± 0.0008 | 1.21 ± 0.06 | 0 | 0 | 0.1 | not resolved | vibrates |
| 375 | Li | 48 | 43 | 0.10 | 0.0666 ± 0.0018 | 5.25 ± 0.14 | 0 | 0 | 0.4 | not resolved | vibrates |
| 375 | Fe | 24 | 24 | 0.07 | 0.0255 ± 0.0008 | 2.01 ± 0.07 | 0 | 0 | 0.2 | not resolved | vibrates |
| 375 | Br | 168 | 168 | 0.10 | 0.0350 ± 0.0007 | 2.77 ± 0.05 | 0 | 0 | 0.3 | not resolved | vibrates |
| 375 | Sn | 12 | 12 | 0.06 | 0.0216 ± 0.0008 | 1.70 ± 0.06 | 0 | 0 | 0.2 | not resolved | vibrates |
| 450 | Li | 48 | 28 | 0.13 | 0.0811 ± 0.0036 | 6.40 ± 0.28 | 1 | 0 | 3.6 | not resolved | changes place |
| 450 | Fe | 24 | 24 | 0.08 | 0.0300 ± 0.0012 | 2.37 ± 0.10 | 0 | 0 | 0.3 | not resolved | vibrates |
| 450 | Br | 168 | 168 | 0.11 | 0.0423 ± 0.0016 | 3.34 ± 0.12 | 0 | 0 | 0.3 | not resolved | vibrates |
| 450 | Sn | 12 | 12 | 0.09 | 0.0246 ± 0.0021 | 1.95 ± 0.17 | 0 | 0 | 0.3 | not resolved | vibrates |
| 550 | Li | 48 | 13 | 0.16 | 0.1202 ± 0.0087 | 9.49 ± 0.69 | 4 | 0 | 4.1 | not resolved | changes place |
| 550 | Fe | 24 | 24 | 0.09 | 0.0432 ± 0.0017 | 3.41 ± 0.14 | 0 | 0 | 0.3 | not resolved | vibrates |
| 550 | Br | 168 | 168 | 0.14 | 0.0601 ± 0.0017 | 4.75 ± 0.13 | 0 | 0 | 0.4 | not resolved | vibrates |
| 550 | Sn | 12 | 12 | 0.10 | 0.0324 ± 0.0019 | 2.56 ± 0.15 | 0 | 0 | 0.3 | not resolved | vibrates |
| 625 | Li | 48 | 0 | 0.96 | none | none | 40 | 29 | 17.7 | 2.42e-5 ± 3.80e-6 | diffuses |
| 625 | Fe | 24 | 24 | 0.24 | 0.0652 ± 0.0024 | 5.15 ± 0.19 | 0 | 0 | 0.6 | not resolved | vibrates |
| 625 | Br | 168 | 168 | 0.28 | 0.0951 ± 0.0018 | 7.51 ± 0.15 | 0 | 0 | 0.7 | not resolved | vibrates |
| 625 | Sn | 12 | 12 | 0.24 | 0.0555 ± 0.0025 | 4.38 ± 0.20 | 0 | 0 | 0.4 | not resolved | vibrates |

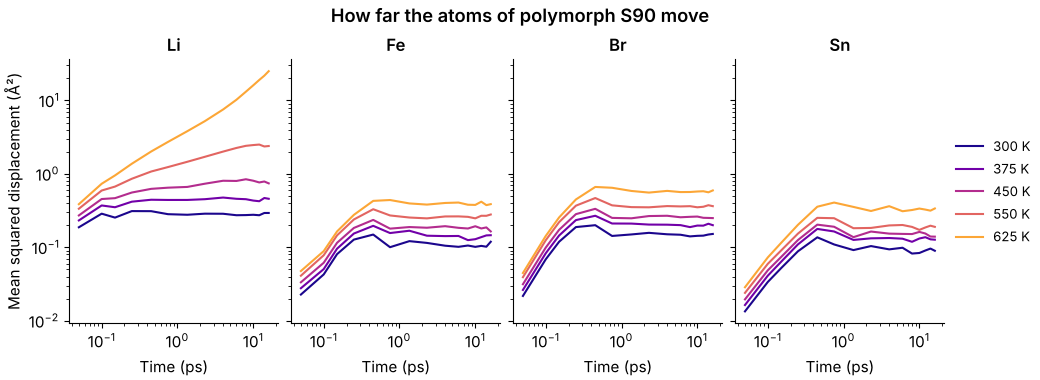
Each element's mean squared displacement against time in polymorph S90, with no defects put in. A level line is bounded motion, such as vibration or a group's turning, and one that keeps rising is hopping, diffusion or the sliding of layers or chains.

### Radial distributions

g(r) is the density of one element's atoms at a distance r from another's, over their mean density. It was gathered in the mean cell in steps of 0.05 Å, and is printed in steps of 0.1 Å from the first that isn't empty.

At 300 K:

| r (Å) | Li–Li | Li–Fe | Li–Br | Li–Sn | Fe–Fe | Fe–Br | Fe–Sn | Br–Br | Br–Sn | Sn–Sn |
| --- | --- | --- | --- | --- | --- | --- | --- | --- | --- | --- |
| 2.15 | 0 | 0 | 0 | 0 | 0 | 0.04 | 0 | 0 | 0 | 0 |
| 2.25 | 0 | 0 | 0.02 | 0 | 0 | 4.77 | 0 | 0 | 0 | 0 |
| 2.35 | 0 | 0 | 0.43 | 0 | 0 | 14.12 | 0 | 0 | 0 | 0 |
| 2.45 | 0 | 0 | 1.78 | 0 | 0 | 4.67 | 0 | 0 | 1.49 | 0 |
| 2.55 | 0 | 0 | 4.19 | 0 | 0 | 0.34 | 0 | 0 | 12.47 | 0 |
| 2.65 | 0 | 0 | 5.50 | 0 | 0 | 0 | 0 | 0 | 12.63 | 0 |
| 2.75 | 0 | 0 | 5.02 | 0 | 0 | 0 | 0 | 0 | 2.49 | 0 |
| 2.85 | 0 | 0 | 3.58 | 0 | 0 | 0 | 0 | 0 | 0.14 | 0 |
| 2.95 | 0 | 0 | 2.38 | 0 | 0 | 0 | 0 | 0 | 0.01 | 0 |
| 3.05 | 0 | 0 | 1.49 | 0 | 0 | 0 | 0 | 0 | 0 | 0 |
| 3.15 | 0.03 | 0 | 0.79 | 0 | 0 | 0 | 0 | 0 | 0 | 0 |
| 3.25 | 0.13 | 0 | 0.42 | 0 | 0 | 0 | 0 | 0.01 | 0 | 0 |
| 3.35 | 0.28 | 0 | 0.27 | 0.05 | 0 | 0 | 0 | 0.07 | 0 | 0 |
| 3.45 | 0.55 | 0 | 0.11 | 0.29 | 0 | 0 | 0 | 0.49 | 0 | 0 |
| 3.55 | 1.06 | 0.01 | 0.06 | 1.01 | 0 | 0 | 0 | 1.66 | 0 | 0 |
| 3.65 | 1.64 | 0 | 0.03 | 3.59 | 0 | 0 | 0 | 3.26 | 0 | 0 |
| 3.75 | 2.21 | 0.04 | 0.02 | 7.82 | 0 | 0 | 0 | 4.48 | 0 | 0 |
| 3.85 | 2.73 | 0.18 | 0.02 | 10.10 | 0 | 0.01 | 0 | 4.82 | 0 | 0 |
| 3.95 | 2.78 | 0.41 | 0.05 | 9.35 | 0 | 0.02 | 0 | 4.22 | 0 | 0 |
| 4.05 | 2.48 | 0.98 | 0.09 | 6.46 | 0 | 0.08 | 0 | 3.14 | 0 | 0 |
| 4.15 | 1.86 | 2.21 | 0.22 | 3.71 | 0 | 0.28 | 0 | 2.07 | 0 | 0 |
| 4.25 | 1.30 | 3.55 | 0.38 | 1.77 | 0 | 0.83 | 0 | 1.15 | 0 | 0 |
| 4.35 | 0.84 | 5.15 | 0.63 | 0.69 | 0 | 1.62 | 0 | 0.58 | 0.05 | 0 |
| 4.45 | 0.39 | 5.68 | 1.04 | 0.33 | 0.02 | 2.72 | 0 | 0.24 | 0.15 | 0 |
| 4.55 | 0.26 | 5.06 | 1.48 | 0.09 | 0.26 | 3.47 | 0 | 0.09 | 0.69 | 0 |
| 4.65 | 0.06 | 4.07 | 1.69 | 0.06 | 0.73 | 3.58 | 0 | 0.03 | 1.39 | 0 |
| 4.75 | 0.06 | 2.93 | 1.77 | 0.02 | 1.40 | 2.84 | 0 | 0.01 | 2.14 | 0 |
| 4.85 | 0.02 | 2.10 | 1.53 | 0.01 | 2.45 | 1.84 | 0 | 0.03 | 2.39 | 0 |
| 4.95 | 0.02 | 0.95 | 1.18 | 0 | 2.16 | 0.87 | 0 | 0.08 | 2.17 | 0 |
| 5.05 | 0 | 0.56 | 0.80 | 0 | 1.37 | 0.36 | 0 | 0.22 | 1.37 | 0 |
| 5.15 | 0 | 0.26 | 0.48 | 0 | 0.90 | 0.12 | 0 | 0.51 | 0.62 | 0 |
| 5.25 | 0 | 0.13 | 0.28 | 0 | 0.23 | 0.04 | 0 | 0.75 | 0.19 | 0 |
| 5.35 | 0 | 0.05 | 0.18 | 0 | 0.09 | 0.02 | 0 | 0.87 | 0.06 | 0 |
| 5.45 | 0 | 0.04 | 0.19 | 0 | 0.04 | 0.07 | 0 | 0.96 | 0.04 | 0 |
| 5.55 | 0.02 | 0.10 | 0.32 | 0 | 0.07 | 0.25 | 0.11 | 0.97 | 0.08 | 0 |
| 5.65 | 0.01 | 0.20 | 0.61 | 0 | 0.23 | 0.59 | 0.47 | 0.84 | 0.27 | 0 |
| 5.75 | 0.03 | 0.25 | 1.14 | 0 | 0.73 | 1.17 | 1.03 | 0.61 | 0.73 | 0 |
| 5.85 | 0.11 | 0.36 | 1.85 | 0 | 1.36 | 1.77 | 2.58 | 0.39 | 1.62 | 0 |
| 5.95 | 0.13 | 0.46 | 2.46 | 0.01 | 2.81 | 2.07 | 2.92 | 0.21 | 2.92 | 0 |

At 375 K:

| r (Å) | Li–Li | Li–Fe | Li–Br | Li–Sn | Fe–Fe | Fe–Br | Fe–Sn | Br–Br | Br–Sn | Sn–Sn |
| --- | --- | --- | --- | --- | --- | --- | --- | --- | --- | --- |
| 2.15 | 0 | 0 | 0 | 0 | 0 | 0.16 | 0 | 0 | 0 | 0 |
| 2.25 | 0 | 0 | 0.08 | 0 | 0 | 5.13 | 0 | 0 | 0 | 0 |
| 2.35 | 0 | 0 | 0.63 | 0 | 0 | 12.98 | 0 | 0 | 0.01 | 0 |
| 2.45 | 0 | 0 | 2.35 | 0 | 0 | 5.35 | 0 | 0 | 2.06 | 0 |
| 2.55 | 0 | 0 | 4.08 | 0 | 0 | 0.55 | 0 | 0 | 11.97 | 0 |
| 2.65 | 0 | 0 | 4.79 | 0 | 0 | 0.03 | 0 | 0 | 12.14 | 0 |
| 2.75 | 0 | 0 | 4.31 | 0 | 0 | 0 | 0 | 0 | 3.06 | 0 |
| 2.85 | 0 | 0 | 3.61 | 0 | 0 | 0 | 0 | 0 | 0.34 | 0 |
| 2.95 | 0 | 0 | 2.38 | 0 | 0 | 0 | 0 | 0 | 0.02 | 0 |
| 3.05 | 0.02 | 0 | 1.56 | 0 | 0 | 0 | 0 | 0 | 0 | 0 |
| 3.15 | 0.07 | 0.03 | 0.99 | 0 | 0 | 0 | 0 | 0 | 0 | 0 |
| 3.25 | 0.09 | 0.04 | 0.64 | 0 | 0 | 0 | 0 | 0.02 | 0 | 0 |
| 3.35 | 0.37 | 0.04 | 0.37 | 0.14 | 0 | 0 | 0 | 0.13 | 0 | 0 |
| 3.45 | 0.71 | 0 | 0.20 | 0.39 | 0 | 0 | 0 | 0.58 | 0 | 0 |
| 3.55 | 1.12 | 0.02 | 0.12 | 1.70 | 0 | 0 | 0 | 1.70 | 0 | 0 |
| 3.65 | 1.55 | 0.04 | 0.07 | 3.29 | 0 | 0 | 0 | 3.19 | 0 | 0 |
| 3.75 | 2.01 | 0.08 | 0.05 | 6.91 | 0 | 0 | 0 | 4.12 | 0 | 0 |
| 3.85 | 2.45 | 0.18 | 0.05 | 8.82 | 0 | 0 | 0 | 4.48 | 0 | 0 |
| 3.95 | 2.28 | 0.58 | 0.07 | 8.39 | 0 | 0.02 | 0 | 3.96 | 0 | 0 |
| 4.05 | 2.26 | 1.23 | 0.13 | 6.79 | 0 | 0.12 | 0 | 3.11 | 0 | 0 |
| 4.15 | 2.03 | 2.26 | 0.25 | 4.67 | 0 | 0.31 | 0 | 2.20 | 0 | 0 |
| 4.25 | 1.46 | 3.52 | 0.41 | 2.66 | 0 | 0.78 | 0 | 1.44 | 0.02 | 0 |
| 4.35 | 1.03 | 4.62 | 0.70 | 1.10 | 0 | 1.44 | 0 | 0.82 | 0.05 | 0 |
| 4.45 | 0.54 | 5.14 | 1.02 | 0.36 | 0.12 | 2.38 | 0 | 0.42 | 0.26 | 0 |
| 4.55 | 0.36 | 4.72 | 1.30 | 0.18 | 0.30 | 3.20 | 0 | 0.17 | 0.58 | 0 |
| 4.65 | 0.15 | 3.86 | 1.53 | 0.08 | 0.81 | 3.37 | 0 | 0.08 | 1.15 | 0 |
| 4.75 | 0.12 | 2.91 | 1.60 | 0.03 | 1.26 | 2.85 | 0 | 0.04 | 1.97 | 0 |
| 4.85 | 0.06 | 2.11 | 1.42 | 0.01 | 1.98 | 2.05 | 0 | 0.05 | 2.11 | 0 |
| 4.95 | 0.02 | 1.35 | 1.17 | 0.01 | 2.10 | 1.21 | 0 | 0.09 | 1.99 | 0 |
| 5.05 | 0.02 | 0.81 | 0.90 | 0 | 1.44 | 0.62 | 0 | 0.25 | 1.58 | 0 |
| 5.15 | 0.03 | 0.48 | 0.62 | 0 | 1.19 | 0.24 | 0 | 0.49 | 0.90 | 0 |
| 5.25 | 0.01 | 0.27 | 0.39 | 0 | 0.38 | 0.09 | 0 | 0.70 | 0.43 | 0 |
| 5.35 | 0.01 | 0.19 | 0.30 | 0 | 0.11 | 0.04 | 0.01 | 0.80 | 0.19 | 0 |
| 5.45 | 0.01 | 0.14 | 0.30 | 0 | 0.05 | 0.08 | 0.03 | 0.87 | 0.08 | 0 |
| 5.55 | 0.02 | 0.06 | 0.43 | 0.01 | 0.08 | 0.24 | 0.15 | 0.90 | 0.11 | 0 |
| 5.65 | 0.03 | 0.21 | 0.67 | 0 | 0.18 | 0.57 | 0.42 | 0.80 | 0.36 | 0 |
| 5.75 | 0.07 | 0.24 | 1.19 | 0.01 | 0.64 | 1.10 | 0.88 | 0.64 | 0.77 | 0 |
| 5.85 | 0.11 | 0.32 | 1.73 | 0 | 1.19 | 1.54 | 1.95 | 0.46 | 1.58 | 0 |
| 5.95 | 0.21 | 0.42 | 2.23 | 0.03 | 2.38 | 1.87 | 2.81 | 0.29 | 2.48 | 0 |

At 450 K:

| r (Å) | Li–Li | Li–Fe | Li–Br | Li–Sn | Fe–Fe | Fe–Br | Fe–Sn | Br–Br | Br–Sn | Sn–Sn |
| --- | --- | --- | --- | --- | --- | --- | --- | --- | --- | --- |
| 2.15 | 0 | 0 | 0 | 0 | 0 | 0.23 | 0 | 0 | 0 | 0 |
| 2.25 | 0 | 0 | 0.12 | 0 | 0 | 5.32 | 0 | 0 | 0 | 0 |
| 2.35 | 0 | 0 | 1.01 | 0 | 0 | 12.57 | 0 | 0 | 0.07 | 0 |
| 2.45 | 0 | 0 | 2.38 | 0 | 0 | 5.56 | 0 | 0 | 2.42 | 0 |
| 2.55 | 0 | 0 | 3.85 | 0 | 0 | 0.81 | 0 | 0 | 11.85 | 0 |
| 2.65 | 0 | 0 | 4.48 | 0 | 0 | 0.08 | 0 | 0 | 11.08 | 0 |
| 2.75 | 0 | 0 | 3.94 | 0 | 0 | 0 | 0 | 0 | 3.78 | 0 |
| 2.85 | 0.01 | 0 | 3.32 | 0 | 0 | 0 | 0 | 0 | 0.68 | 0 |
| 2.95 | 0.01 | 0.02 | 2.36 | 0 | 0 | 0 | 0 | 0 | 0.10 | 0 |
| 3.05 | 0.02 | 0 | 1.72 | 0 | 0 | 0 | 0 | 0 | 0.01 | 0 |
| 3.15 | 0.06 | 0.05 | 1.12 | 0 | 0 | 0 | 0 | 0 | 0.01 | 0 |
| 3.25 | 0.18 | 0.07 | 0.72 | 0 | 0 | 0 | 0 | 0.04 | 0 | 0 |
| 3.35 | 0.40 | 0.08 | 0.54 | 0.16 | 0 | 0 | 0 | 0.20 | 0 | 0 |
| 3.45 | 0.64 | 0 | 0.31 | 0.42 | 0 | 0 | 0 | 0.72 | 0 | 0 |
| 3.55 | 1.04 | 0.08 | 0.19 | 1.48 | 0 | 0 | 0 | 1.73 | 0 | 0 |
| 3.65 | 1.58 | 0.08 | 0.14 | 3.55 | 0 | 0 | 0 | 3.07 | 0 | 0 |
| 3.75 | 1.83 | 0.23 | 0.12 | 6.20 | 0 | 0 | 0 | 3.81 | 0 | 0 |
| 3.85 | 1.98 | 0.40 | 0.10 | 7.59 | 0 | 0.01 | 0 | 4.07 | 0 | 0 |
| 3.95 | 2.32 | 0.82 | 0.13 | 7.97 | 0 | 0.03 | 0 | 3.67 | 0 | 0 |
| 4.05 | 2.08 | 1.31 | 0.20 | 6.70 | 0 | 0.13 | 0 | 3.05 | 0 | 0 |
| 4.15 | 1.77 | 2.38 | 0.31 | 5.22 | 0 | 0.38 | 0 | 2.34 | 0 | 0 |
| 4.25 | 1.53 | 3.35 | 0.45 | 3.08 | 0 | 0.78 | 0 | 1.58 | 0.01 | 0 |
| 4.35 | 1.21 | 3.92 | 0.68 | 1.73 | 0.04 | 1.34 | 0 | 1.04 | 0.08 | 0 |
| 4.45 | 0.85 | 4.24 | 0.89 | 0.66 | 0.14 | 2.11 | 0 | 0.62 | 0.20 | 0 |
| 4.55 | 0.49 | 4.35 | 1.17 | 0.35 | 0.36 | 2.78 | 0 | 0.34 | 0.56 | 0 |
| 4.65 | 0.30 | 3.89 | 1.35 | 0.18 | 0.77 | 2.93 | 0 | 0.19 | 0.94 | 0 |
| 4.75 | 0.21 | 2.99 | 1.43 | 0.09 | 1.22 | 2.76 | 0 | 0.10 | 1.65 | 0 |
| 4.85 | 0.11 | 2.35 | 1.32 | 0.06 | 1.72 | 2.22 | 0 | 0.08 | 2.00 | 0 |
| 4.95 | 0.05 | 1.58 | 1.22 | 0.02 | 1.82 | 1.54 | 0 | 0.11 | 1.92 | 0 |
| 5.05 | 0.04 | 1.02 | 0.95 | 0.05 | 1.78 | 0.95 | 0 | 0.26 | 1.62 | 0 |
| 5.15 | 0.01 | 0.72 | 0.73 | 0.02 | 1.11 | 0.48 | 0 | 0.47 | 1.09 | 0 |
| 5.25 | 0.02 | 0.51 | 0.53 | 0 | 0.49 | 0.22 | 0 | 0.65 | 0.63 | 0 |
| 5.35 | 0.03 | 0.25 | 0.44 | 0.01 | 0.18 | 0.12 | 0 | 0.74 | 0.35 | 0 |
| 5.45 | 0.05 | 0.23 | 0.43 | 0.01 | 0.11 | 0.13 | 0 | 0.76 | 0.20 | 0 |
| 5.55 | 0.05 | 0.23 | 0.53 | 0 | 0.13 | 0.30 | 0.09 | 0.80 | 0.18 | 0 |
| 5.65 | 0.06 | 0.21 | 0.76 | 0.01 | 0.35 | 0.58 | 0.17 | 0.77 | 0.35 | 0 |
| 5.75 | 0.08 | 0.28 | 1.13 | 0.01 | 0.59 | 0.99 | 0.54 | 0.66 | 0.77 | 0 |
| 5.85 | 0.18 | 0.33 | 1.60 | 0.03 | 1.30 | 1.37 | 1.07 | 0.53 | 1.44 | 0 |
| 5.95 | 0.30 | 0.41 | 2.01 | 0.03 | 2.20 | 1.57 | 2.10 | 0.39 | 2.21 | 0 |

At 550 K:

| r (Å) | Li–Li | Li–Fe | Li–Br | Li–Sn | Fe–Fe | Fe–Br | Fe–Sn | Br–Br | Br–Sn | Sn–Sn |
| --- | --- | --- | --- | --- | --- | --- | --- | --- | --- | --- |
| 2.15 | 0 | 0 | 0.01 | 0 | 0 | 0.44 | 0 | 0 | 0 | 0 |
| 2.25 | 0 | 0 | 0.31 | 0 | 0 | 5.95 | 0 | 0 | 0 | 0 |
| 2.35 | 0 | 0 | 1.32 | 0 | 0 | 11.42 | 0 | 0 | 0.17 | 0 |
| 2.45 | 0 | 0 | 2.97 | 0 | 0 | 5.82 | 0 | 0 | 3.22 | 0 |
| 2.55 | 0 | 0 | 4.01 | 0 | 0 | 1.25 | 0 | 0 | 10.93 | 0 |
| 2.65 | 0 | 0 | 3.80 | 0 | 0 | 0.13 | 0 | 0 | 10.42 | 0 |
| 2.75 | 0 | 0.01 | 3.42 | 0 | 0 | 0.01 | 0 | 0 | 4.40 | 0 |
| 2.85 | 0.01 | 0.01 | 2.80 | 0 | 0 | 0 | 0 | 0 | 1.09 | 0 |
| 2.95 | 0.01 | 0.13 | 2.07 | 0 | 0 | 0 | 0 | 0 | 0.17 | 0 |
| 3.05 | 0.07 | 0.26 | 1.48 | 0 | 0 | 0 | 0 | 0 | 0.08 | 0 |
| 3.15 | 0.11 | 0.33 | 1.14 | 0 | 0 | 0 | 0 | 0.02 | 0.02 | 0 |
| 3.25 | 0.25 | 0.29 | 0.79 | 0.10 | 0 | 0 | 0 | 0.09 | 0 | 0 |
| 3.35 | 0.37 | 0.32 | 0.61 | 0.31 | 0 | 0 | 0 | 0.36 | 0 | 0 |
| 3.45 | 0.59 | 0.29 | 0.43 | 0.90 | 0 | 0 | 0 | 0.96 | 0 | 0 |
| 3.55 | 0.97 | 0.35 | 0.36 | 2.04 | 0 | 0 | 0 | 1.95 | 0 | 0 |
| 3.65 | 1.32 | 0.38 | 0.24 | 3.50 | 0 | 0.01 | 0 | 2.94 | 0 | 0 |
| 3.75 | 1.40 | 0.74 | 0.26 | 4.86 | 0 | 0.01 | 0 | 3.49 | 0 | 0 |
| 3.85 | 1.54 | 0.66 | 0.23 | 6.12 | 0 | 0.06 | 0 | 3.52 | 0 | 0 |
| 3.95 | 1.65 | 1.15 | 0.28 | 7.02 | 0 | 0.09 | 0 | 3.23 | 0 | 0 |
| 4.05 | 1.89 | 1.71 | 0.33 | 5.40 | 0.02 | 0.23 | 0 | 2.78 | 0.01 | 0 |
| 4.15 | 1.53 | 2.32 | 0.43 | 4.83 | 0 | 0.47 | 0 | 2.19 | 0.01 | 0 |
| 4.25 | 1.40 | 2.99 | 0.58 | 3.49 | 0 | 0.77 | 0 | 1.69 | 0.04 | 0 |
| 4.35 | 1.26 | 3.27 | 0.76 | 2.04 | 0.15 | 1.26 | 0 | 1.24 | 0.14 | 0 |
| 4.45 | 1.22 | 3.53 | 0.90 | 1.59 | 0.10 | 1.73 | 0 | 0.87 | 0.30 | 0 |
| 4.55 | 0.89 | 3.26 | 1.07 | 0.97 | 0.61 | 2.17 | 0 | 0.60 | 0.51 | 0 |
| 4.65 | 0.67 | 3.03 | 1.20 | 0.77 | 0.84 | 2.49 | 0 | 0.40 | 0.94 | 0 |
| 4.75 | 0.56 | 2.67 | 1.22 | 0.37 | 0.90 | 2.41 | 0 | 0.28 | 1.36 | 0 |
| 4.85 | 0.43 | 2.05 | 1.19 | 0.26 | 1.37 | 2.13 | 0 | 0.21 | 1.55 | 0 |
| 4.95 | 0.36 | 1.48 | 1.13 | 0.12 | 1.63 | 1.81 | 0 | 0.24 | 1.67 | 0 |
| 5.05 | 0.26 | 1.20 | 0.97 | 0.14 | 1.48 | 1.27 | 0 | 0.34 | 1.50 | 0 |
| 5.15 | 0.25 | 0.89 | 0.79 | 0.09 | 1.10 | 0.83 | 0.02 | 0.48 | 1.28 | 0 |
| 5.25 | 0.21 | 0.72 | 0.72 | 0.11 | 0.83 | 0.54 | 0 | 0.58 | 0.90 | 0 |
| 5.35 | 0.17 | 0.48 | 0.63 | 0.09 | 0.51 | 0.33 | 0.01 | 0.63 | 0.58 | 0 |
| 5.45 | 0.23 | 0.40 | 0.60 | 0.05 | 0.26 | 0.33 | 0.08 | 0.65 | 0.43 | 0 |
| 5.55 | 0.23 | 0.33 | 0.73 | 0.09 | 0.24 | 0.40 | 0.16 | 0.67 | 0.42 | 0 |
| 5.65 | 0.22 | 0.27 | 0.94 | 0.06 | 0.34 | 0.62 | 0.51 | 0.64 | 0.59 | 0 |
| 5.75 | 0.30 | 0.33 | 1.19 | 0.06 | 0.53 | 0.89 | 0.67 | 0.62 | 1.02 | 0 |
| 5.85 | 0.34 | 0.36 | 1.46 | 0.12 | 0.99 | 1.20 | 1.13 | 0.55 | 1.43 | 0 |
| 5.95 | 0.44 | 0.38 | 1.75 | 0.11 | 1.43 | 1.42 | 1.79 | 0.51 | 1.90 | 0.09 |

At 625 K:

| r (Å) | Li–Li | Li–Fe | Li–Br | Li–Sn | Fe–Fe | Fe–Br | Fe–Sn | Br–Br | Br–Sn | Sn–Sn |
| --- | --- | --- | --- | --- | --- | --- | --- | --- | --- | --- |
| 2.05 | 0 | 0 | 0 | 0 | 0 | 0.01 | 0 | 0 | 0 | 0 |
| 2.15 | 0 | 0 | 0.09 | 0 | 0 | 0.57 | 0 | 0 | 0 | 0 |
| 2.25 | 0 | 0 | 0.60 | 0 | 0 | 6.42 | 0 | 0 | 0 | 0 |
| 2.35 | 0 | 0 | 1.96 | 0 | 0 | 11.13 | 0 | 0 | 0.46 | 0 |
| 2.45 | 0 | 0 | 3.15 | 0 | 0 | 6.01 | 0 | 0 | 4.40 | 0 |
| 2.55 | 0 | 0 | 3.65 | 0 | 0 | 1.45 | 0 | 0 | 10.82 | 0 |
| 2.65 | 0 | 0.04 | 3.46 | 0 | 0 | 0.30 | 0 | 0 | 9.07 | 0 |
| 2.75 | 0 | 0 | 2.96 | 0 | 0 | 0.04 | 0 | 0 | 4.06 | 0 |
| 2.85 | 0.03 | 0.18 | 2.27 | 0 | 0 | 0.01 | 0 | 0 | 1.60 | 0 |
| 2.95 | 0.02 | 0.32 | 1.69 | 0 | 0 | 0 | 0 | 0 | 0.60 | 0 |
| 3.05 | 0.04 | 0.45 | 1.35 | 0.05 | 0 | 0 | 0 | 0.01 | 0.26 | 0 |
| 3.15 | 0.20 | 0.75 | 1.02 | 0.10 | 0 | 0 | 0 | 0.04 | 0.10 | 0 |
| 3.25 | 0.17 | 0.86 | 0.84 | 0.26 | 0 | 0 | 0 | 0.14 | 0.04 | 0 |
| 3.35 | 0.31 | 0.95 | 0.69 | 0.65 | 0 | 0 | 0 | 0.51 | 0.04 | 0 |
| 3.45 | 0.34 | 0.86 | 0.54 | 1.22 | 0 | 0 | 0 | 1.16 | 0.02 | 0 |
| 3.55 | 0.54 | 0.91 | 0.54 | 2.30 | 0 | 0.01 | 0 | 1.96 | 0 | 0 |
| 3.65 | 0.66 | 0.92 | 0.47 | 3.24 | 0 | 0.02 | 0 | 2.77 | 0.01 | 0 |
| 3.75 | 0.80 | 1.16 | 0.45 | 4.22 | 0 | 0.03 | 0 | 3.08 | 0 | 0 |
| 3.85 | 1.01 | 1.31 | 0.46 | 5.50 | 0 | 0.07 | 0 | 3.14 | 0 | 0 |
| 3.95 | 1.10 | 1.51 | 0.48 | 4.95 | 0 | 0.10 | 0 | 2.82 | 0.02 | 0 |
| 4.05 | 1.31 | 1.82 | 0.51 | 4.18 | 0 | 0.24 | 0 | 2.49 | 0.01 | 0 |
| 4.15 | 1.21 | 1.99 | 0.58 | 3.38 | 0 | 0.43 | 0 | 2.01 | 0.01 | 0 |
| 4.25 | 1.34 | 2.30 | 0.71 | 3.46 | 0.07 | 0.70 | 0 | 1.70 | 0.03 | 0 |
| 4.35 | 1.28 | 2.51 | 0.79 | 2.76 | 0.09 | 1.03 | 0 | 1.40 | 0.13 | 0 |
| 4.45 | 1.33 | 2.44 | 0.89 | 1.93 | 0.15 | 1.41 | 0 | 1.11 | 0.24 | 0 |
| 4.55 | 1.29 | 2.38 | 0.91 | 1.57 | 0.28 | 1.79 | 0 | 0.85 | 0.40 | 0 |
| 4.65 | 1.01 | 1.99 | 0.97 | 1.06 | 0.64 | 2.00 | 0 | 0.69 | 0.73 | 0 |
| 4.75 | 1.06 | 1.86 | 1.03 | 0.86 | 0.78 | 2.05 | 0 | 0.55 | 0.94 | 0 |
| 4.85 | 0.85 | 1.49 | 1.00 | 0.48 | 1.09 | 1.92 | 0 | 0.45 | 1.17 | 0 |
| 4.95 | 0.81 | 1.31 | 1.06 | 0.35 | 1.27 | 1.79 | 0 | 0.41 | 1.29 | 0 |
| 5.05 | 0.90 | 1.09 | 1.00 | 0.41 | 1.26 | 1.48 | 0 | 0.46 | 1.35 | 0 |
| 5.15 | 0.81 | 0.90 | 0.95 | 0.37 | 1.07 | 1.19 | 0 | 0.52 | 1.27 | 0 |
| 5.25 | 0.78 | 0.78 | 0.92 | 0.35 | 1.15 | 0.97 | 0.02 | 0.55 | 1.17 | 0 |
| 5.35 | 0.67 | 0.68 | 0.85 | 0.27 | 0.90 | 0.72 | 0 | 0.56 | 0.97 | 0 |
| 5.45 | 0.65 | 0.64 | 0.91 | 0.18 | 0.48 | 0.61 | 0.11 | 0.57 | 0.85 | 0 |
| 5.55 | 0.73 | 0.62 | 0.99 | 0.22 | 0.51 | 0.66 | 0.18 | 0.56 | 0.79 | 0 |
| 5.65 | 0.71 | 0.55 | 1.06 | 0.21 | 0.46 | 0.74 | 0.38 | 0.56 | 0.95 | 0 |
| 5.75 | 0.70 | 0.50 | 1.20 | 0.27 | 0.71 | 0.90 | 0.60 | 0.57 | 1.22 | 0.05 |
| 5.85 | 0.67 | 0.63 | 1.34 | 0.22 | 1.05 | 0.99 | 0.90 | 0.58 | 1.42 | 0 |
| 5.95 | 0.77 | 0.54 | 1.45 | 0.29 | 1.30 | 1.15 | 1.27 | 0.58 | 1.83 | 0.05 |

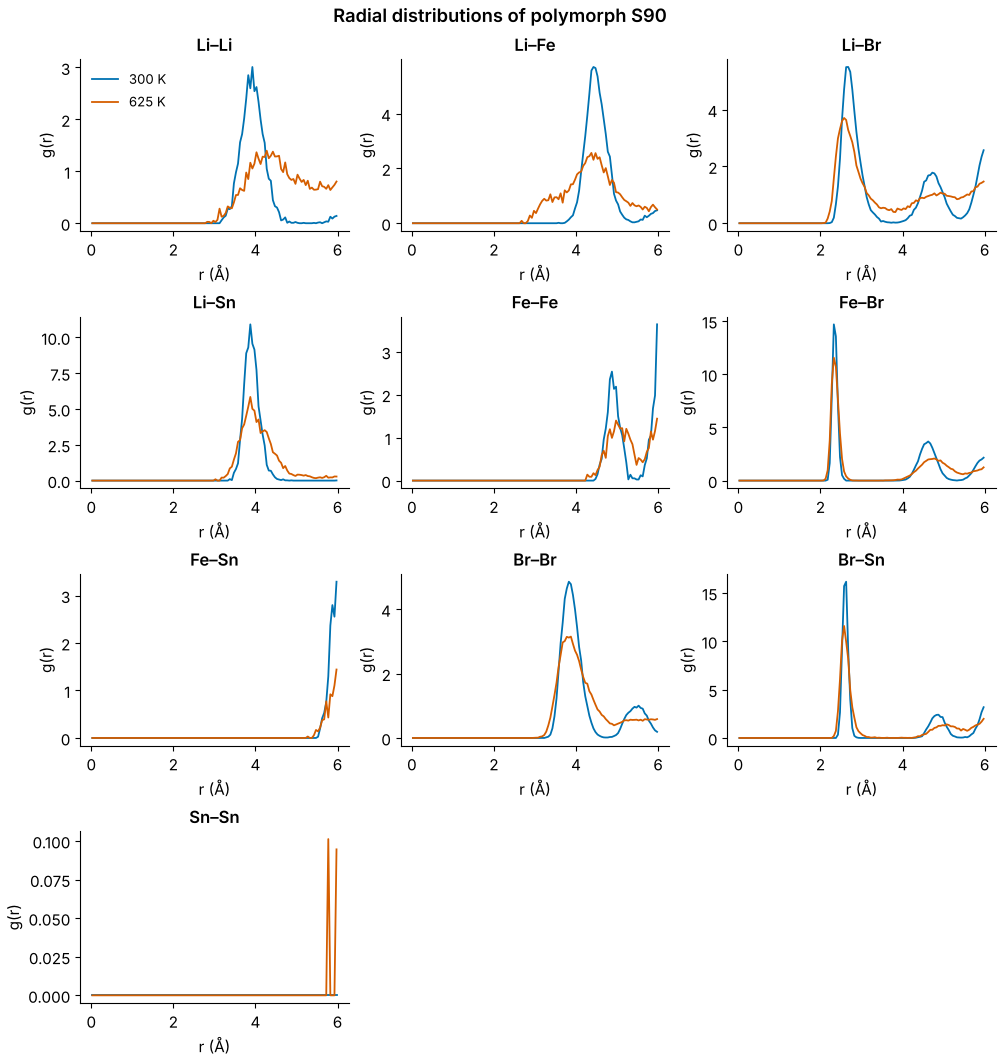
The radial distribution of each pair of elements in polymorph S90, at 300 and 625 K.

The number of neighbours is the integral of 4πr²ρ g(r) out to the minimum after the first peak, on the finer steps. A peak under 0.8 doesn't count, and a pair is left out unless g(r), smoothed, then falls to under 1 and under 0.6 of the peak within the range gathered.

| T (K) | Pair | Peak (Å) | Height | Minimum (Å) | Of the second round the first | Of the first round the second |
| --- | --- | --- | --- | --- | --- | --- |
| 300 | Li–Li | 3.93 | 3.0 | 5.35 | 2.50 | 2.50 |
| 375 | Li–Li | 3.83 | 2.5 | 5.45 | 2.51 | 2.51 |
| 450 | Li–Li | 3.98 | 2.4 | 5.20 | 2.50 | 2.50 |
| 550 | Li–Li | 4.03 | 2.0 | 5.40 | 2.73 | 2.73 |
| 625 | Li–Li | 4.42 | 1.4 | 5.45 | 3.12 | 3.12 |
| 300 | Li–Fe | 4.42 | 5.7 | 5.45 | 3.00 | 6.00 |
| 375 | Li–Fe | 4.42 | 5.2 | 5.55 | 3.01 | 6.02 |
| 450 | Li–Fe | 4.58 | 4.6 | 5.60 | 3.03 | 6.05 |
| 550 | Li–Fe | 4.48 | 3.6 | 5.65 | 2.91 | 5.82 |
| 625 | Li–Fe | 4.38 | 2.6 | 5.75 | 2.72 | 5.45 |
| 300 | Li–Br | 2.68 | 5.5 | 3.80 | 6.01 | 1.72 |
| 375 | Li–Br | 2.62 | 4.8 | 3.85 | 6.01 | 1.72 |
| 450 | Li–Br | 2.62 | 4.5 | 3.85 | 6.01 | 1.72 |
| 550 | Li–Br | 2.58 | 4.2 | 3.85 | 5.88 | 1.68 |
| 625 | Li–Br | 2.58 | 3.7 | 3.80 | 5.59 | 1.60 |
| 300 | Li–Sn | 3.88 | 10.9 | 5.05 | 1.50 | 6.00 |
| 375 | Li–Sn | 3.88 | 9.5 | 5.10 | 1.50 | 6.00 |
| 450 | Li–Sn | 3.98 | 8.5 | 5.30 | 1.50 | 5.98 |
| 550 | Li–Sn | 3.93 | 7.2 | 5.70 | 1.50 | 6.02 |
| 625 | Li–Sn | 3.88 | 5.8 | 5.50 | 1.45 | 5.80 |
| 300 | Fe–Fe | 4.88 | 2.5 | 5.50 | 1.00 | 1.00 |
| 375 | Fe–Fe | 4.93 | 2.2 | 5.50 | 1.01 | 1.01 |
| 450 | Fe–Fe | 4.88 | 2.0 | 5.50 | 0.99 | 0.99 |
| 550 | Fe–Fe | 4.93 | 1.8 | 5.55 | 0.99 | 0.99 |
| 625 | Fe–Fe | 4.98 | 1.4 | 5.60 | 0.98 | 0.98 |
| 300 | Fe–Br | 2.33 | 14.7 | 2.75 | 4.00 | 0.57 |
| 375 | Fe–Br | 2.38 | 13.0 | 2.80 | 4.00 | 0.57 |
| 450 | Fe–Br | 2.33 | 13.0 | 2.90 | 4.00 | 0.57 |
| 550 | Fe–Br | 2.33 | 11.5 | 2.90 | 4.00 | 0.57 |
| 625 | Fe–Br | 2.33 | 11.5 | 3.05 | 4.00 | 0.57 |
| 300 | Br–Br | 3.83 | 4.9 | 4.75 | 12.00 | 12.00 |
| 375 | Br–Br | 3.83 | 4.6 | 4.80 | 12.01 | 12.01 |
| 450 | Br–Br | 3.83 | 4.1 | 4.85 | 12.03 | 12.03 |
| 550 | Br–Br | 3.83 | 3.6 | 4.90 | 12.04 | 12.04 |
| 625 | Br–Br | 3.88 | 3.2 | 4.95 | 11.95 | 11.95 |
| 300 | Br–Sn | 2.62 | 16.2 | 3.10 | 0.43 | 6.00 |
| 375 | Br–Sn | 2.58 | 15.2 | 3.10 | 0.43 | 6.00 |
| 450 | Br–Sn | 2.58 | 14.3 | 3.35 | 0.43 | 6.00 |
| 550 | Br–Sn | 2.62 | 12.1 | 3.35 | 0.43 | 6.00 |
| 625 | Br–Sn | 2.58 | 11.6 | 3.80 | 0.43 | 6.00 |

### Vibrational spectra

Each element's spectrum is the power of the Fourier transform of its velocities, in overlapping windows of 4 ps, with the frequencies corrected for the time step. For comparison the 756 harmonic modes of the same box were found at 0 K by finite displacements, up to 9.8 THz, and none is imaginary beyond 0.3i THz. The difference between the two is from expansion and anharmonic motion.

The spectrum of Li in 1/THz, smoothed by a Gaussian of σ = 0.15 THz, up to 11.1 THz and without the empty rows:

| THz | Harmonic | 300 K | 375 K | 450 K | 550 K | 625 K |
| --- | --- | --- | --- | --- | --- | --- |
| 0.12 | 0.001 | 0.000 | 0.001 | 0.001 | 0.008 | 0.021 |
| 0.38 | 0.001 | 0.002 | 0.004 | 0.005 | 0.014 | 0.030 |
| 0.62 | 0.003 | 0.006 | 0.007 | 0.010 | 0.022 | 0.040 |
| 0.88 | 0.005 | 0.011 | 0.011 | 0.016 | 0.030 | 0.049 |
| 1.12 | 0.010 | 0.018 | 0.017 | 0.024 | 0.035 | 0.054 |
| 1.38 | 0.017 | 0.024 | 0.023 | 0.030 | 0.038 | 0.055 |
| 1.62 | 0.021 | 0.026 | 0.025 | 0.032 | 0.041 | 0.057 |
| 1.88 | 0.022 | 0.027 | 0.030 | 0.037 | 0.047 | 0.064 |
| 2.12 | 0.019 | 0.034 | 0.039 | 0.045 | 0.054 | 0.068 |
| 2.38 | 0.028 | 0.041 | 0.044 | 0.051 | 0.057 | 0.068 |
| 2.62 | 0.027 | 0.043 | 0.046 | 0.056 | 0.061 | 0.071 |
| 2.88 | 0.022 | 0.041 | 0.048 | 0.057 | 0.066 | 0.074 |
| 3.12 | 0.014 | 0.041 | 0.051 | 0.060 | 0.070 | 0.075 |
| 3.38 | 0.014 | 0.046 | 0.055 | 0.067 | 0.073 | 0.079 |
| 3.62 | 0.008 | 0.052 | 0.063 | 0.077 | 0.078 | 0.083 |
| 3.88 | 0.001 | 0.070 | 0.081 | 0.090 | 0.090 | 0.085 |
| 4.12 | 0.009 | 0.092 | 0.102 | 0.104 | 0.101 | 0.090 |
| 4.38 | 0.032 | 0.108 | 0.118 | 0.121 | 0.111 | 0.097 |
| 4.62 | 0.013 | 0.132 | 0.136 | 0.141 | 0.124 | 0.104 |
| 4.88 | 0.003 | 0.165 | 0.155 | 0.158 | 0.139 | 0.111 |
| 5.12 | 0.107 | 0.192 | 0.177 | 0.171 | 0.149 | 0.117 |
| 5.38 | 0.356 | 0.213 | 0.200 | 0.178 | 0.154 | 0.120 |
| 5.62 | 0.267 | 0.220 | 0.207 | 0.176 | 0.150 | 0.118 |
| 5.88 | 0.344 | 0.205 | 0.188 | 0.159 | 0.139 | 0.113 |
| 6.12 | 0.376 | 0.182 | 0.166 | 0.143 | 0.132 | 0.107 |
| 6.38 | 0.348 | 0.163 | 0.153 | 0.137 | 0.130 | 0.107 |
| 6.62 | 0.306 | 0.149 | 0.141 | 0.133 | 0.126 | 0.111 |
| 6.88 | 0.189 | 0.141 | 0.135 | 0.131 | 0.122 | 0.110 |
| 7.12 | 0.142 | 0.134 | 0.134 | 0.134 | 0.119 | 0.106 |
| 7.38 | 0.155 | 0.127 | 0.131 | 0.132 | 0.117 | 0.107 |
| 7.62 | 0.166 | 0.126 | 0.126 | 0.124 | 0.117 | 0.108 |
| 7.88 | 0.197 | 0.126 | 0.125 | 0.123 | 0.116 | 0.105 |
| 8.12 | 0.115 | 0.132 | 0.127 | 0.127 | 0.113 | 0.102 |
| 8.38 | 0.155 | 0.139 | 0.128 | 0.123 | 0.112 | 0.103 |
| 8.62 | 0.158 | 0.129 | 0.123 | 0.119 | 0.111 | 0.100 |
| 8.88 | 0.135 | 0.114 | 0.116 | 0.115 | 0.105 | 0.093 |
| 9.12 | 0.119 | 0.103 | 0.104 | 0.101 | 0.097 | 0.089 |
| 9.38 | 0.060 | 0.086 | 0.087 | 0.082 | 0.085 | 0.083 |
| 9.62 | 0.027 | 0.066 | 0.069 | 0.066 | 0.072 | 0.074 |
| 9.88 | 0.006 | 0.051 | 0.052 | 0.052 | 0.060 | 0.067 |
| 10.12 | 0.000 | 0.040 | 0.040 | 0.043 | 0.051 | 0.059 |
| 10.38 | 0.000 | 0.030 | 0.031 | 0.035 | 0.043 | 0.053 |
| 10.62 | 0.000 | 0.023 | 0.025 | 0.028 | 0.038 | 0.047 |
| 10.88 | 0.000 | 0.018 | 0.021 | 0.024 | 0.032 | 0.041 |
| 11.12 | 0.000 | 0.015 | 0.018 | 0.020 | 0.028 | 0.037 |

The spectrum of Fe in 1/THz, smoothed by a Gaussian of σ = 0.15 THz, up to 11.1 THz and without the empty rows:

| THz | Harmonic | 300 K | 375 K | 450 K | 550 K | 625 K |
| --- | --- | --- | --- | --- | --- | --- |
| 0.12 | 0.007 | 0.002 | 0.004 | 0.002 | 0.005 | 0.011 |
| 0.38 | 0.004 | 0.013 | 0.020 | 0.015 | 0.024 | 0.042 |
| 0.62 | 0.022 | 0.040 | 0.044 | 0.045 | 0.070 | 0.089 |
| 0.88 | 0.043 | 0.094 | 0.079 | 0.095 | 0.121 | 0.124 |
| 1.12 | 0.124 | 0.153 | 0.125 | 0.136 | 0.148 | 0.137 |
| 1.38 | 0.169 | 0.166 | 0.143 | 0.143 | 0.149 | 0.120 |
| 1.62 | 0.158 | 0.149 | 0.124 | 0.123 | 0.114 | 0.081 |
| 1.88 | 0.151 | 0.103 | 0.082 | 0.078 | 0.068 | 0.060 |
| 2.12 | 0.069 | 0.071 | 0.067 | 0.064 | 0.073 | 0.080 |
| 2.38 | 0.094 | 0.135 | 0.131 | 0.137 | 0.138 | 0.132 |
| 2.62 | 0.217 | 0.205 | 0.183 | 0.193 | 0.175 | 0.153 |
| 2.88 | 0.171 | 0.151 | 0.128 | 0.134 | 0.124 | 0.114 |
| 3.12 | 0.048 | 0.062 | 0.055 | 0.059 | 0.060 | 0.064 |
| 3.38 | 0.026 | 0.030 | 0.027 | 0.028 | 0.032 | 0.036 |
| 3.62 | 0.011 | 0.017 | 0.015 | 0.015 | 0.020 | 0.023 |
| 3.88 | 0.001 | 0.009 | 0.009 | 0.010 | 0.014 | 0.014 |
| 4.12 | 0.000 | 0.007 | 0.007 | 0.008 | 0.011 | 0.010 |
| 4.38 | 0.000 | 0.006 | 0.006 | 0.007 | 0.009 | 0.009 |
| 4.62 | 0.000 | 0.006 | 0.006 | 0.007 | 0.008 | 0.009 |
| 4.88 | 0.000 | 0.007 | 0.007 | 0.007 | 0.008 | 0.009 |
| 5.12 | 0.003 | 0.009 | 0.008 | 0.008 | 0.009 | 0.011 |
| 5.38 | 0.012 | 0.011 | 0.010 | 0.010 | 0.012 | 0.013 |
| 5.62 | 0.015 | 0.014 | 0.013 | 0.013 | 0.015 | 0.017 |
| 5.88 | 0.031 | 0.017 | 0.016 | 0.016 | 0.017 | 0.020 |
| 6.12 | 0.029 | 0.016 | 0.016 | 0.016 | 0.018 | 0.024 |
| 6.38 | 0.020 | 0.016 | 0.017 | 0.018 | 0.021 | 0.028 |
| 6.62 | 0.023 | 0.020 | 0.020 | 0.023 | 0.027 | 0.034 |
| 6.88 | 0.017 | 0.025 | 0.027 | 0.033 | 0.037 | 0.044 |
| 7.12 | 0.023 | 0.034 | 0.040 | 0.048 | 0.053 | 0.063 |
| 7.38 | 0.034 | 0.051 | 0.064 | 0.072 | 0.086 | 0.100 |
| 7.62 | 0.038 | 0.093 | 0.112 | 0.119 | 0.138 | 0.150 |
| 7.88 | 0.087 | 0.168 | 0.172 | 0.190 | 0.201 | 0.200 |
| 8.12 | 0.117 | 0.239 | 0.226 | 0.251 | 0.255 | 0.243 |
| 8.38 | 0.292 | 0.271 | 0.280 | 0.296 | 0.298 | 0.273 |
| 8.62 | 0.267 | 0.310 | 0.360 | 0.364 | 0.336 | 0.296 |
| 8.88 | 0.277 | 0.374 | 0.446 | 0.412 | 0.330 | 0.291 |
| 9.12 | 0.545 | 0.372 | 0.401 | 0.346 | 0.264 | 0.246 |
| 9.38 | 0.478 | 0.268 | 0.245 | 0.202 | 0.182 | 0.188 |
| 9.62 | 0.279 | 0.130 | 0.115 | 0.089 | 0.112 | 0.131 |
| 9.88 | 0.089 | 0.043 | 0.042 | 0.040 | 0.061 | 0.086 |
| 10.12 | 0.004 | 0.017 | 0.019 | 0.023 | 0.033 | 0.055 |
| 10.38 | 0.000 | 0.011 | 0.012 | 0.016 | 0.021 | 0.034 |
| 10.62 | 0.000 | 0.008 | 0.010 | 0.011 | 0.015 | 0.021 |
| 10.88 | 0.000 | 0.006 | 0.008 | 0.009 | 0.011 | 0.016 |
| 11.12 | 0.000 | 0.005 | 0.006 | 0.007 | 0.008 | 0.012 |

The spectrum of Br in 1/THz, smoothed by a Gaussian of σ = 0.15 THz, up to 11.1 THz and without the empty rows:

| THz | Harmonic | 300 K | 375 K | 450 K | 550 K | 625 K |
| --- | --- | --- | --- | --- | --- | --- |
| 0.12 | 0.010 | 0.003 | 0.005 | 0.005 | 0.009 | 0.023 |
| 0.38 | 0.007 | 0.021 | 0.032 | 0.029 | 0.041 | 0.085 |
| 0.62 | 0.038 | 0.064 | 0.077 | 0.081 | 0.122 | 0.190 |
| 0.88 | 0.071 | 0.152 | 0.146 | 0.177 | 0.234 | 0.298 |
| 1.12 | 0.184 | 0.272 | 0.263 | 0.297 | 0.333 | 0.343 |
| 1.38 | 0.308 | 0.360 | 0.356 | 0.366 | 0.358 | 0.291 |
| 1.62 | 0.388 | 0.359 | 0.332 | 0.320 | 0.282 | 0.218 |
| 1.88 | 0.364 | 0.276 | 0.262 | 0.244 | 0.227 | 0.216 |
| 2.12 | 0.256 | 0.251 | 0.266 | 0.247 | 0.260 | 0.249 |
| 2.38 | 0.326 | 0.305 | 0.307 | 0.292 | 0.290 | 0.264 |
| 2.62 | 0.363 | 0.309 | 0.291 | 0.297 | 0.270 | 0.255 |
| 2.88 | 0.265 | 0.240 | 0.228 | 0.245 | 0.225 | 0.223 |
| 3.12 | 0.168 | 0.191 | 0.195 | 0.200 | 0.190 | 0.180 |
| 3.38 | 0.215 | 0.174 | 0.171 | 0.153 | 0.150 | 0.140 |
| 3.62 | 0.139 | 0.112 | 0.107 | 0.092 | 0.098 | 0.098 |
| 3.88 | 0.016 | 0.059 | 0.066 | 0.063 | 0.069 | 0.069 |
| 4.12 | 0.023 | 0.058 | 0.069 | 0.059 | 0.060 | 0.056 |
| 4.38 | 0.099 | 0.055 | 0.062 | 0.051 | 0.050 | 0.045 |
| 4.62 | 0.050 | 0.038 | 0.041 | 0.037 | 0.039 | 0.038 |
| 4.88 | 0.003 | 0.027 | 0.030 | 0.031 | 0.035 | 0.038 |
| 5.12 | 0.006 | 0.031 | 0.035 | 0.042 | 0.045 | 0.048 |
| 5.38 | 0.031 | 0.062 | 0.063 | 0.077 | 0.068 | 0.064 |
| 5.62 | 0.103 | 0.102 | 0.097 | 0.109 | 0.090 | 0.079 |
| 5.88 | 0.164 | 0.109 | 0.103 | 0.104 | 0.086 | 0.078 |
| 6.12 | 0.107 | 0.074 | 0.070 | 0.066 | 0.057 | 0.057 |
| 6.38 | 0.035 | 0.036 | 0.035 | 0.034 | 0.033 | 0.038 |
| 6.62 | 0.021 | 0.022 | 0.022 | 0.023 | 0.025 | 0.030 |
| 6.88 | 0.012 | 0.017 | 0.017 | 0.019 | 0.020 | 0.025 |
| 7.12 | 0.011 | 0.014 | 0.015 | 0.015 | 0.017 | 0.021 |
| 7.38 | 0.015 | 0.012 | 0.015 | 0.014 | 0.016 | 0.020 |
| 7.62 | 0.010 | 0.013 | 0.016 | 0.015 | 0.017 | 0.021 |
| 7.88 | 0.015 | 0.017 | 0.019 | 0.019 | 0.020 | 0.022 |
| 8.12 | 0.012 | 0.021 | 0.021 | 0.022 | 0.022 | 0.022 |
| 8.38 | 0.023 | 0.022 | 0.023 | 0.024 | 0.023 | 0.023 |
| 8.62 | 0.022 | 0.023 | 0.028 | 0.027 | 0.024 | 0.023 |
| 8.88 | 0.021 | 0.026 | 0.032 | 0.029 | 0.023 | 0.022 |
| 9.12 | 0.037 | 0.025 | 0.028 | 0.024 | 0.019 | 0.018 |
| 9.38 | 0.032 | 0.018 | 0.018 | 0.015 | 0.013 | 0.014 |
| 9.62 | 0.018 | 0.009 | 0.009 | 0.007 | 0.009 | 0.011 |
| 9.88 | 0.006 | 0.004 | 0.004 | 0.004 | 0.005 | 0.007 |
| 10.12 | 0.000 | 0.002 | 0.002 | 0.003 | 0.003 | 0.005 |
| 10.38 | 0.000 | 0.001 | 0.002 | 0.002 | 0.002 | 0.003 |
| 10.62 | 0.000 | 0.001 | 0.001 | 0.001 | 0.002 | 0.003 |
| 10.88 | 0.000 | 0.001 | 0.001 | 0.001 | 0.002 | 0.002 |
| 11.12 | 0.000 | 0.001 | 0.001 | 0.001 | 0.001 | 0.002 |

The spectrum of Sn in 1/THz, smoothed by a Gaussian of σ = 0.15 THz, up to 11.1 THz and without the empty rows:

| THz | Harmonic | 300 K | 375 K | 450 K | 550 K | 625 K |
| --- | --- | --- | --- | --- | --- | --- |
| 0.12 | 0.014 | 0.003 | 0.006 | 0.007 | 0.011 | 0.030 |
| 0.38 | 0.011 | 0.029 | 0.045 | 0.046 | 0.053 | 0.099 |
| 0.62 | 0.066 | 0.096 | 0.111 | 0.114 | 0.134 | 0.171 |
| 0.88 | 0.118 | 0.190 | 0.169 | 0.175 | 0.196 | 0.206 |
| 1.12 | 0.218 | 0.233 | 0.205 | 0.187 | 0.196 | 0.205 |
| 1.38 | 0.217 | 0.202 | 0.197 | 0.168 | 0.172 | 0.154 |
| 1.62 | 0.197 | 0.156 | 0.152 | 0.135 | 0.133 | 0.096 |
| 1.88 | 0.160 | 0.102 | 0.096 | 0.087 | 0.087 | 0.073 |
| 2.12 | 0.063 | 0.061 | 0.065 | 0.065 | 0.068 | 0.073 |
| 2.38 | 0.056 | 0.059 | 0.067 | 0.075 | 0.076 | 0.092 |
| 2.62 | 0.057 | 0.085 | 0.092 | 0.106 | 0.104 | 0.131 |
| 2.88 | 0.088 | 0.120 | 0.142 | 0.157 | 0.159 | 0.174 |
| 3.12 | 0.119 | 0.201 | 0.230 | 0.233 | 0.227 | 0.206 |
| 3.38 | 0.346 | 0.281 | 0.280 | 0.245 | 0.228 | 0.193 |
| 3.62 | 0.283 | 0.201 | 0.185 | 0.146 | 0.140 | 0.119 |
| 3.88 | 0.034 | 0.065 | 0.061 | 0.051 | 0.058 | 0.052 |
| 4.12 | 0.000 | 0.016 | 0.018 | 0.019 | 0.026 | 0.028 |
| 4.38 | 0.000 | 0.009 | 0.011 | 0.014 | 0.020 | 0.025 |
| 4.62 | 0.000 | 0.011 | 0.013 | 0.018 | 0.025 | 0.028 |
| 4.88 | 0.000 | 0.019 | 0.023 | 0.031 | 0.038 | 0.036 |
| 5.12 | 0.005 | 0.038 | 0.043 | 0.055 | 0.061 | 0.050 |
| 5.38 | 0.040 | 0.076 | 0.079 | 0.101 | 0.090 | 0.067 |
| 5.62 | 0.145 | 0.131 | 0.130 | 0.163 | 0.120 | 0.091 |
| 5.88 | 0.295 | 0.178 | 0.168 | 0.190 | 0.151 | 0.122 |
| 6.12 | 0.282 | 0.204 | 0.187 | 0.193 | 0.183 | 0.157 |
| 6.38 | 0.179 | 0.205 | 0.197 | 0.207 | 0.207 | 0.198 |
| 6.62 | 0.087 | 0.191 | 0.180 | 0.208 | 0.207 | 0.219 |
| 6.88 | 0.050 | 0.168 | 0.154 | 0.176 | 0.179 | 0.200 |
| 7.12 | 0.111 | 0.135 | 0.132 | 0.130 | 0.140 | 0.163 |
| 7.38 | 0.182 | 0.104 | 0.107 | 0.093 | 0.104 | 0.126 |
| 7.62 | 0.100 | 0.082 | 0.086 | 0.070 | 0.077 | 0.093 |
| 7.88 | 0.123 | 0.064 | 0.071 | 0.057 | 0.058 | 0.067 |
| 8.12 | 0.060 | 0.052 | 0.058 | 0.051 | 0.047 | 0.048 |
| 8.38 | 0.083 | 0.048 | 0.048 | 0.043 | 0.039 | 0.034 |
| 8.62 | 0.097 | 0.042 | 0.038 | 0.035 | 0.032 | 0.027 |
| 8.88 | 0.057 | 0.032 | 0.030 | 0.029 | 0.025 | 0.021 |
| 9.12 | 0.027 | 0.024 | 0.025 | 0.024 | 0.021 | 0.018 |
| 9.38 | 0.012 | 0.018 | 0.021 | 0.018 | 0.018 | 0.015 |
| 9.62 | 0.006 | 0.014 | 0.017 | 0.014 | 0.015 | 0.013 |
| 9.88 | 0.001 | 0.010 | 0.012 | 0.011 | 0.011 | 0.011 |
| 10.12 | 0.000 | 0.008 | 0.010 | 0.009 | 0.009 | 0.009 |
| 10.38 | 0.000 | 0.007 | 0.008 | 0.007 | 0.008 | 0.008 |
| 10.62 | 0.000 | 0.005 | 0.006 | 0.005 | 0.007 | 0.007 |
| 10.88 | 0.000 | 0.004 | 0.004 | 0.005 | 0.005 | 0.005 |
| 11.12 | 0.000 | 0.003 | 0.003 | 0.004 | 0.005 | 0.005 |

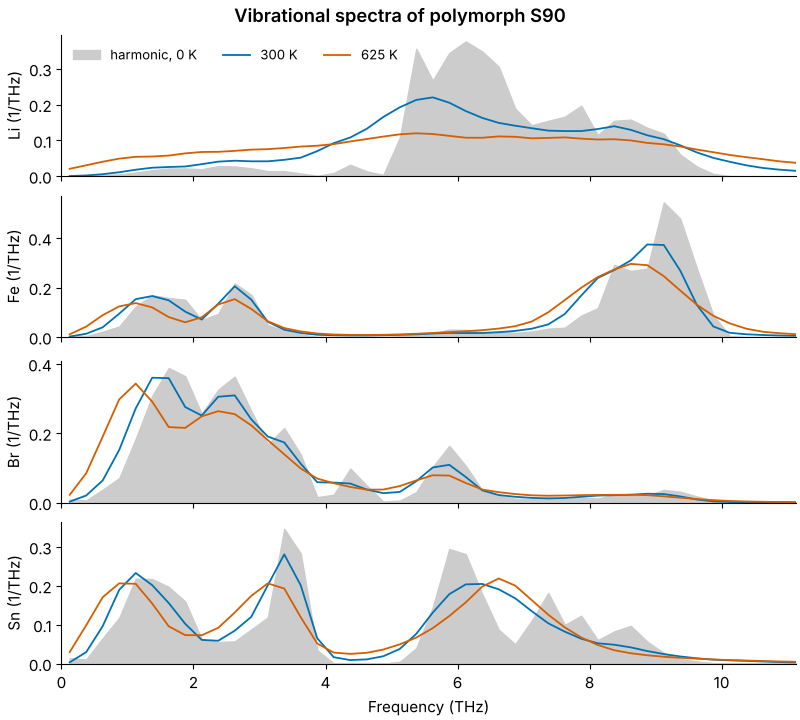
Each element's vibrational spectrum in polymorph S90, from its velocities at 300 and 625 K, over the harmonic spectrum of the same box at 0 K (grey). Each curve has an area of 1.

Each element's mean frequency is the first moment of its spectrum before smoothing, from 0.2 THz to a quarter above the highest harmonic mode. Broad tails count in it, so it can rise while the peaks fall. The table has it in THz, with the error from the scatter between parts of the run, and its change from the harmonic one.

| Element | Harmonic | 300 K | 375 K | 450 K | 550 K | 625 K |
| --- | --- | --- | --- | --- | --- | --- |
| Li | 6.58 | 6.37 ± 0.02 (−3.1%) | 6.33 ± 0.02 (−3.7%) | 6.24 ± 0.04 (−5.1%) | 6.18 ± 0.03 (−6.0%) | 6.06 ± 0.03 (−7.8%) |
| Fe | 6.55 | 6.24 ± 0.03 (−4.7%) | 6.51 ± 0.08 (−0.7%) | 6.39 ± 0.04 (−2.4%) | 6.24 ± 0.07 (−4.6%) | 6.32 ± 0.04 (−3.4%) |
| Br | 3.10 | 2.98 ± 0.03 (−3.7%) | 3.03 ± 0.02 (−2.4%) | 2.99 ± 0.01 (−3.4%) | 2.89 ± 0.01 (−6.7%) | 2.86 ± 0.02 (−7.6%) |
| Sn | 4.51 | 4.40 ± 0.05 (−2.6%) | 4.39 ± 0.08 (−2.8%) | 4.44 ± 0.02 (−1.6%) | 4.37 ± 0.02 (−3.2%) | 4.30 ± 0.05 (−4.8%) |

## The melt of Li4Fe2SnBr14

Classical molecular dynamics of the melt in a learned interatomic potential, with diffusion from mean squared displacements and viscosity from the Green–Kubo relation. A melt has no memory of a polymorph, so this holds for the composition. The box holds 252 atoms for 82 ps, so the melt cannot part into two liquids or lose a gas as a real one might, and diffusion in so small a box is somewhat too slow. The nuclei are classical, and the potential has no explicit electrons.

A box of 252 atoms was melted at 1200 K and drawn out into a cube. Copies were run at 1.05, 1.2 and 1.35 times 680 K, from which a slab of polymorph S90 showed signs of melting beside its melt in the runs on the crystal. The melting point may lie well below that. Each settled for 12 ps and was measured for 20 ps at zero pressure, and then ran for 50 ps at its mean volume with a weak thermostat. The time step was 2 fs.

A run is left out if it swelled to over 2.5 times the volume of the crystal at rest, as when something boils off, or if its volume drifted steadily by over 6% from the first three tenths of the measured stretch to the last three. So is any run hotter than one that swelled.

| T (K) | Volume over the crystal's | Drift (%) | Kept |
| --- | --- | --- | --- |
| 710 | 1.49 ± 0.04 | 5.7 | yes |
| 820 | 1.60 ± 0.04 | -5.0 | yes |
| 920 | 1.71 ± 0.02 | -2.5 | yes |

At 710 and 820 K the volume still changed by over 3%, so the values there are rough.

### Density and heat capacity

The enthalpy is measured from the crystal at rest, whose volume is 26.61 Å³ per atom. Errors are from five blocks, and are doubled, since a melt's blocks are correlated. The density is 1.66054 × 65.563/V, where 65.563 is the mean atomic mass.

| T set (K) | T found (K) | Enthalpy (meV/atom) | V (Å³/atom) | Density (g/cm³) |
| --- | --- | --- | --- | --- |
| 710 | 712 | 267.4 ± 4.3 | 39.59 ± 1.01 | 2.750 ± 0.070 |
| 820 | 814 | 299.9 ± 5.0 | 42.58 ± 0.96 | 2.557 ± 0.058 |
| 920 | 937 | 340.4 ± 4.4 | 45.62 ± 0.51 | 2.386 ± 0.027 |

A melt that is still settling, or boiling, shows a drift. These are successive tenths of each measured stretch, as the enthalpy and V.

| Tenth | 710 K | 820 K | 920 K |
| --- | --- | --- | --- |
| 1 | 269.9, 38.00 | 293.9, 43.56 | 344.2, 45.51 |
| 2 | 270.0, 38.98 | 294.0, 44.47 | 350.5, 46.36 |
| 3 | 269.3, 38.73 | 304.5, 43.05 | 352.9, 46.21 |
| 4 | 260.4, 38.23 | 307.1, 42.36 | 329.4, 45.84 |
| 5 | 261.5, 39.03 | 309.5, 42.92 | 326.8, 46.46 |
| 6 | 263.3, 40.53 | 298.6, 42.81 | 341.0, 45.80 |
| 7 | 268.0, 40.06 | 298.2, 42.13 | 345.8, 45.44 |
| 8 | 262.9, 40.08 | 304.6, 42.48 | 336.9, 44.80 |
| 9 | 273.1, 41.12 | 294.8, 40.99 | 337.3, 45.02 |
| 10 | 276.2, 41.16 | 293.4, 41.06 | 339.3, 44.76 |

A straight line's slope is Σ (T − T̄) y / Σ (T − T̄)², with the temperatures found, and its error is from the points' errors or their scatter, whichever is larger. With y = ln V the expansion is 15.93/25386 = 627 ± 121 × 10⁻⁶/K, and with y the enthalpy the heat capacity is 8238/25386 = 0.3245 meV/K per atom, or 3.77 ± 0.32 k.

### Structure

g(r) is the density of one element's atoms at a distance r from another's, over their mean density. It was gathered in steps of 0.05 Å, and is printed in steps of 0.1 Å from the first that isn't empty.

At 710 K:

| r (Å) | Li–Li | Li–Fe | Li–Br | Li–Sn | Fe–Fe | Fe–Br | Fe–Sn | Br–Br | Br–Sn | Sn–Sn |
| --- | --- | --- | --- | --- | --- | --- | --- | --- | --- | --- |
| 2.05 | 0 | 0 | 0.02 | 0 | 0 | 0.03 | 0 | 0 | 0 | 0 |
| 2.15 | 0 | 0 | 0.38 | 0 | 0 | 0.95 | 0 | 0 | 0 | 0 |
| 2.25 | 0 | 0 | 1.51 | 0 | 0 | 7.80 | 0 | 0.06 | 0.68 | 0 |
| 2.35 | 0.02 | 0 | 3.51 | 0 | 0 | 12.91 | 0 | 0.05 | 8.18 | 0 |
| 2.45 | 0.03 | 0 | 4.32 | 0 | 0 | 7.99 | 0 | 0.01 | 15.32 | 0 |
| 2.55 | 0.07 | 0.01 | 4.30 | 0 | 0 | 2.87 | 0 | 0 | 6.35 | 0 |
| 2.65 | 0.11 | 0.05 | 3.51 | 0 | 0 | 0.79 | 0 | 0 | 0.97 | 0 |
| 2.75 | 0.29 | 0.09 | 2.52 | 0 | 0 | 0.17 | 0 | 0 | 0.11 | 0 |
| 2.85 | 0.46 | 0.28 | 1.88 | 0 | 0 | 0.05 | 0 | 0 | 0.03 | 0 |
| 2.95 | 0.76 | 0.61 | 1.40 | 0 | 0 | 0.04 | 0 | 0.01 | 0.01 | 0 |
| 3.05 | 1.06 | 0.96 | 1.03 | 0 | 0.02 | 0.01 | 0 | 0.04 | 0 | 0 |
| 3.15 | 1.36 | 1.40 | 0.83 | 0.02 | 0.09 | 0.01 | 0 | 0.12 | 0.01 | 0 |
| 3.25 | 1.50 | 1.80 | 0.72 | 0.02 | 0.04 | 0.03 | 0 | 0.27 | 0.01 | 0 |
| 3.35 | 1.82 | 2.15 | 0.62 | 0.11 | 0.06 | 0.03 | 0 | 0.54 | 0.03 | 0 |
| 3.45 | 1.95 | 2.13 | 0.62 | 0.11 | 0.02 | 0.06 | 0 | 0.95 | 0.03 | 0 |
| 3.55 | 2.22 | 2.33 | 0.54 | 0.12 | 0.09 | 0.07 | 0 | 1.49 | 0.05 | 0 |
| 3.65 | 2.29 | 2.12 | 0.56 | 0.15 | 0.13 | 0.12 | 0 | 2.03 | 0.09 | 0 |
| 3.75 | 2.33 | 2.42 | 0.56 | 0.30 | 0.20 | 0.19 | 0 | 2.47 | 0.12 | 0 |
| 3.85 | 2.21 | 2.08 | 0.57 | 0.30 | 0.19 | 0.22 | 0 | 2.73 | 0.24 | 0 |
| 3.95 | 2.42 | 2.15 | 0.60 | 0.36 | 0.31 | 0.35 | 0 | 2.62 | 0.26 | 0 |
| 4.05 | 2.39 | 2.10 | 0.60 | 0.27 | 0.31 | 0.39 | 0 | 2.32 | 0.25 | 0 |
| 4.15 | 2.40 | 1.93 | 0.66 | 0.42 | 0.27 | 0.52 | 0.03 | 1.95 | 0.42 | 0 |
| 4.25 | 2.46 | 1.94 | 0.69 | 0.37 | 0.24 | 0.61 | 0 | 1.66 | 0.46 | 0 |
| 4.35 | 2.26 | 1.65 | 0.74 | 0.32 | 0.14 | 0.71 | 0.01 | 1.33 | 0.52 | 0 |
| 4.45 | 2.23 | 1.73 | 0.78 | 0.32 | 0.10 | 0.73 | 0.01 | 1.16 | 0.58 | 0 |
| 4.55 | 2.00 | 1.59 | 0.84 | 0.30 | 0.15 | 0.86 | 0.06 | 1.05 | 0.63 | 0.13 |
| 4.65 | 1.78 | 1.21 | 0.88 | 0.37 | 0.16 | 0.95 | 0.06 | 0.96 | 0.73 | 0.08 |
| 4.75 | 1.83 | 1.16 | 0.93 | 0.38 | 0.14 | 1.01 | 0.07 | 0.87 | 0.80 | 0.12 |
| 4.85 | 1.68 | 1.05 | 0.98 | 0.37 | 0.17 | 1.01 | 0.19 | 0.82 | 0.82 | 0.11 |
| 4.95 | 1.44 | 1.01 | 1.05 | 0.41 | 0.31 | 1.09 | 0.09 | 0.76 | 0.86 | 0.22 |
| 5.05 | 1.27 | 0.89 | 1.06 | 0.35 | 0.41 | 1.14 | 0.31 | 0.72 | 0.89 | 0.48 |
| 5.15 | 1.21 | 0.91 | 1.12 | 0.35 | 0.48 | 1.23 | 0.34 | 0.71 | 0.97 | 0.57 |
| 5.25 | 1.12 | 0.70 | 1.13 | 0.39 | 0.60 | 1.20 | 0.58 | 0.67 | 1.05 | 0.86 |
| 5.35 | 1.06 | 0.79 | 1.14 | 0.42 | 0.85 | 1.26 | 0.59 | 0.64 | 1.06 | 1.17 |
| 5.45 | 0.99 | 0.76 | 1.21 | 0.47 | 0.72 | 1.29 | 0.79 | 0.65 | 1.17 | 1.45 |
| 5.55 | 1.00 | 0.81 | 1.19 | 0.47 | 0.98 | 1.34 | 0.74 | 0.65 | 1.24 | 1.63 |
| 5.65 | 0.97 | 0.86 | 1.23 | 0.50 | 1.08 | 1.35 | 0.97 | 0.66 | 1.22 | 1.47 |
| 5.75 | 1.05 | 0.84 | 1.29 | 0.52 | 1.37 | 1.38 | 0.95 | 0.69 | 1.27 | 1.92 |
| 5.85 | 0.92 | 0.80 | 1.27 | 0.47 | 1.37 | 1.33 | 1.09 | 0.71 | 1.30 | 1.63 |
| 5.95 | 1.00 | 0.90 | 1.30 | 0.57 | 1.49 | 1.35 | 1.25 | 0.72 | 1.26 | 1.64 |

At 820 K:

| r (Å) | Li–Li | Li–Fe | Li–Br | Li–Sn | Fe–Fe | Fe–Br | Fe–Sn | Br–Br | Br–Sn | Sn–Sn |
| --- | --- | --- | --- | --- | --- | --- | --- | --- | --- | --- |
| 2.05 | 0 | 0 | 0.04 | 0 | 0 | 0.03 | 0 | 0 | 0 | 0 |
| 2.15 | 0 | 0 | 0.50 | 0 | 0 | 1.22 | 0 | 0.01 | 0 | 0 |
| 2.25 | 0 | 0 | 1.76 | 0 | 0 | 7.65 | 0 | 0.11 | 0.68 | 0 |
| 2.35 | 0.01 | 0 | 3.63 | 0 | 0 | 12.60 | 0 | 0.09 | 8.95 | 0 |
| 2.45 | 0.06 | 0.01 | 4.38 | 0 | 0 | 8.80 | 0 | 0.02 | 16.25 | 0 |
| 2.55 | 0.11 | 0.02 | 4.35 | 0 | 0 | 3.62 | 0 | 0 | 6.84 | 0 |
| 2.65 | 0.22 | 0.07 | 3.41 | 0 | 0 | 1.13 | 0 | 0 | 1.09 | 0 |
| 2.75 | 0.37 | 0.18 | 2.60 | 0 | 0.03 | 0.36 | 0 | 0 | 0.10 | 0 |
| 2.85 | 0.73 | 0.54 | 1.88 | 0 | 0.03 | 0.19 | 0 | 0 | 0 | 0 |
| 2.95 | 0.92 | 0.73 | 1.41 | 0 | 0.08 | 0.08 | 0 | 0.02 | 0 | 0 |
| 3.05 | 1.04 | 1.24 | 1.10 | 0 | 0 | 0.04 | 0 | 0.06 | 0.01 | 0 |
| 3.15 | 1.33 | 1.58 | 0.88 | 0 | 0.05 | 0.05 | 0 | 0.11 | 0 | 0 |
| 3.25 | 1.44 | 2.06 | 0.76 | 0.02 | 0.02 | 0.03 | 0 | 0.28 | 0.02 | 0 |
| 3.35 | 1.86 | 2.23 | 0.67 | 0.02 | 0.02 | 0.06 | 0 | 0.55 | 0.01 | 0 |
| 3.45 | 1.93 | 2.31 | 0.61 | 0.04 | 0.16 | 0.08 | 0 | 0.99 | 0.03 | 0 |
| 3.55 | 2.09 | 2.33 | 0.59 | 0.10 | 0 | 0.10 | 0 | 1.48 | 0.07 | 0 |
| 3.65 | 2.29 | 2.43 | 0.59 | 0.15 | 0.14 | 0.13 | 0 | 2.01 | 0.07 | 0 |
| 3.75 | 2.09 | 2.42 | 0.57 | 0.16 | 0.24 | 0.18 | 0 | 2.36 | 0.10 | 0 |
| 3.85 | 2.25 | 2.31 | 0.58 | 0.27 | 0.25 | 0.22 | 0 | 2.55 | 0.16 | 0 |
| 3.95 | 2.23 | 2.17 | 0.56 | 0.27 | 0.29 | 0.27 | 0.02 | 2.49 | 0.16 | 0 |
| 4.05 | 2.19 | 2.10 | 0.65 | 0.26 | 0.22 | 0.36 | 0 | 2.27 | 0.23 | 0 |
| 4.15 | 2.02 | 2.13 | 0.64 | 0.35 | 0.30 | 0.41 | 0.01 | 1.97 | 0.31 | 0 |
| 4.25 | 2.20 | 1.83 | 0.72 | 0.33 | 0.31 | 0.52 | 0 | 1.64 | 0.37 | 0 |
| 4.35 | 2.12 | 1.91 | 0.79 | 0.38 | 0.29 | 0.62 | 0.01 | 1.41 | 0.47 | 0 |
| 4.45 | 1.86 | 1.69 | 0.77 | 0.36 | 0.29 | 0.68 | 0.02 | 1.22 | 0.53 | 0 |
| 4.55 | 1.84 | 1.61 | 0.87 | 0.41 | 0.26 | 0.82 | 0.05 | 1.06 | 0.58 | 0 |
| 4.65 | 1.78 | 1.49 | 0.88 | 0.37 | 0.20 | 0.85 | 0.04 | 0.93 | 0.64 | 0.04 |
| 4.75 | 1.65 | 1.33 | 0.94 | 0.44 | 0.21 | 0.91 | 0.09 | 0.91 | 0.71 | 0.17 |
| 4.85 | 1.60 | 1.09 | 0.94 | 0.39 | 0.31 | 1.03 | 0.07 | 0.86 | 0.80 | 0.16 |
| 4.95 | 1.42 | 1.07 | 0.99 | 0.44 | 0.24 | 1.02 | 0.14 | 0.80 | 0.82 | 0.04 |
| 5.05 | 1.26 | 0.97 | 1.09 | 0.44 | 0.37 | 1.13 | 0.22 | 0.76 | 0.91 | 0.34 |
| 5.15 | 1.23 | 0.93 | 1.10 | 0.45 | 0.47 | 1.17 | 0.33 | 0.73 | 0.86 | 0.18 |
| 5.25 | 1.13 | 0.92 | 1.15 | 0.49 | 0.50 | 1.21 | 0.47 | 0.72 | 0.98 | 0.66 |
| 5.35 | 1.04 | 0.81 | 1.15 | 0.42 | 0.70 | 1.25 | 0.48 | 0.69 | 1.01 | 0.76 |
| 5.45 | 0.98 | 0.78 | 1.22 | 0.50 | 0.75 | 1.34 | 0.61 | 0.68 | 1.11 | 1.12 |
| 5.55 | 0.97 | 0.84 | 1.27 | 0.47 | 0.83 | 1.31 | 0.69 | 0.68 | 1.10 | 1.29 |
| 5.65 | 0.91 | 0.77 | 1.22 | 0.50 | 0.97 | 1.37 | 0.60 | 0.67 | 1.20 | 1.67 |
| 5.75 | 0.94 | 0.94 | 1.26 | 0.65 | 1.01 | 1.35 | 0.77 | 0.70 | 1.28 | 1.66 |
| 5.85 | 0.88 | 0.88 | 1.26 | 0.64 | 1.24 | 1.35 | 0.87 | 0.73 | 1.18 | 1.58 |
| 5.95 | 0.91 | 0.90 | 1.24 | 0.55 | 1.28 | 1.31 | 1.03 | 0.75 | 1.25 | 1.93 |

At 920 K:

| r (Å) | Li–Li | Li–Fe | Li–Br | Li–Sn | Fe–Fe | Fe–Br | Fe–Sn | Br–Br | Br–Sn | Sn–Sn |
| --- | --- | --- | --- | --- | --- | --- | --- | --- | --- | --- |
| 2.05 | 0 | 0 | 0.09 | 0 | 0 | 0.03 | 0 | 0 | 0 | 0 |
| 2.15 | 0 | 0 | 0.68 | 0 | 0 | 1.36 | 0 | 0.02 | 0 | 0 |
| 2.25 | 0 | 0 | 2.08 | 0 | 0 | 8.38 | 0 | 0.11 | 0.92 | 0 |
| 2.35 | 0 | 0.02 | 3.76 | 0 | 0 | 13.07 | 0 | 0.09 | 9.55 | 0 |
| 2.45 | 0.09 | 0.01 | 4.42 | 0 | 0 | 9.12 | 0 | 0.02 | 16.43 | 0 |
| 2.55 | 0.16 | 0.06 | 4.30 | 0 | 0 | 3.93 | 0 | 0 | 7.82 | 0 |
| 2.65 | 0.20 | 0.10 | 3.43 | 0 | 0 | 1.47 | 0 | 0 | 1.36 | 0 |
| 2.75 | 0.38 | 0.28 | 2.63 | 0 | 0 | 0.50 | 0 | 0 | 0.24 | 0 |
| 2.85 | 0.52 | 0.55 | 2.01 | 0 | 0.06 | 0.19 | 0 | 0.01 | 0.01 | 0 |
| 2.95 | 0.79 | 0.94 | 1.45 | 0.01 | 0 | 0.08 | 0 | 0.02 | 0.01 | 0 |
| 3.05 | 1.16 | 1.22 | 1.21 | 0 | 0.05 | 0.06 | 0 | 0.06 | 0.01 | 0 |
| 3.15 | 1.29 | 1.72 | 0.93 | 0.01 | 0.03 | 0.05 | 0 | 0.13 | 0.01 | 0 |
| 3.25 | 1.53 | 2.12 | 0.79 | 0.05 | 0.14 | 0.06 | 0 | 0.32 | 0.01 | 0 |
| 3.35 | 1.68 | 2.16 | 0.74 | 0.08 | 0.05 | 0.05 | 0 | 0.63 | 0.02 | 0 |
| 3.45 | 2.12 | 2.55 | 0.67 | 0.06 | 0.15 | 0.06 | 0 | 1.06 | 0.03 | 0 |
| 3.55 | 2.06 | 2.36 | 0.63 | 0.10 | 0.12 | 0.09 | 0 | 1.51 | 0.05 | 0 |
| 3.65 | 2.12 | 2.49 | 0.63 | 0.15 | 0.21 | 0.15 | 0 | 1.97 | 0.07 | 0 |
| 3.75 | 2.37 | 2.26 | 0.61 | 0.23 | 0.24 | 0.16 | 0 | 2.32 | 0.13 | 0 |
| 3.85 | 2.25 | 2.39 | 0.62 | 0.25 | 0.32 | 0.20 | 0 | 2.51 | 0.15 | 0 |
| 3.95 | 2.21 | 2.32 | 0.60 | 0.30 | 0.34 | 0.26 | 0 | 2.49 | 0.19 | 0 |
| 4.05 | 2.28 | 2.14 | 0.64 | 0.34 | 0.34 | 0.32 | 0 | 2.27 | 0.25 | 0 |
| 4.15 | 2.23 | 2.25 | 0.72 | 0.36 | 0.36 | 0.40 | 0 | 1.96 | 0.28 | 0 |
| 4.25 | 2.14 | 2.00 | 0.70 | 0.37 | 0.20 | 0.51 | 0 | 1.66 | 0.39 | 0 |
| 4.35 | 2.24 | 1.83 | 0.77 | 0.37 | 0.35 | 0.56 | 0.04 | 1.38 | 0.39 | 0 |
| 4.45 | 1.94 | 1.81 | 0.84 | 0.40 | 0.19 | 0.68 | 0.06 | 1.24 | 0.49 | 0 |
| 4.55 | 1.96 | 1.73 | 0.83 | 0.41 | 0.21 | 0.80 | 0.04 | 1.06 | 0.56 | 0 |
| 4.65 | 1.92 | 1.52 | 0.85 | 0.45 | 0.18 | 0.81 | 0.05 | 0.98 | 0.63 | 0 |
| 4.75 | 1.78 | 1.42 | 0.93 | 0.50 | 0.26 | 0.93 | 0.06 | 0.91 | 0.68 | 0 |
| 4.85 | 1.66 | 1.24 | 0.99 | 0.49 | 0.27 | 0.96 | 0.12 | 0.86 | 0.77 | 0.04 |
| 4.95 | 1.55 | 1.19 | 1.03 | 0.33 | 0.32 | 1.03 | 0.25 | 0.82 | 0.78 | 0.17 |
| 5.05 | 1.42 | 0.97 | 1.05 | 0.43 | 0.36 | 1.08 | 0.31 | 0.77 | 0.80 | 0.28 |
| 5.15 | 1.38 | 0.99 | 1.12 | 0.40 | 0.41 | 1.15 | 0.27 | 0.75 | 0.88 | 0.38 |
| 5.25 | 1.15 | 0.89 | 1.13 | 0.48 | 0.48 | 1.18 | 0.40 | 0.71 | 0.96 | 0.51 |
| 5.35 | 1.10 | 0.84 | 1.18 | 0.44 | 0.74 | 1.22 | 0.43 | 0.69 | 0.94 | 0.89 |
| 5.45 | 0.91 | 0.92 | 1.21 | 0.50 | 0.80 | 1.27 | 0.52 | 0.73 | 0.95 | 0.82 |
| 5.55 | 0.99 | 0.79 | 1.25 | 0.54 | 0.78 | 1.34 | 0.57 | 0.71 | 1.17 | 0.86 |
| 5.65 | 1.02 | 0.84 | 1.29 | 0.46 | 1.07 | 1.33 | 0.76 | 0.70 | 1.13 | 0.89 |
| 5.75 | 0.93 | 0.84 | 1.28 | 0.59 | 0.92 | 1.36 | 1.11 | 0.71 | 1.19 | 0.89 |
| 5.85 | 0.94 | 0.93 | 1.28 | 0.61 | 1.13 | 1.26 | 0.96 | 0.72 | 1.15 | 1.15 |
| 5.95 | 1.03 | 0.95 | 1.28 | 0.60 | 1.11 | 1.34 | 0.97 | 0.75 | 1.16 | 1.24 |

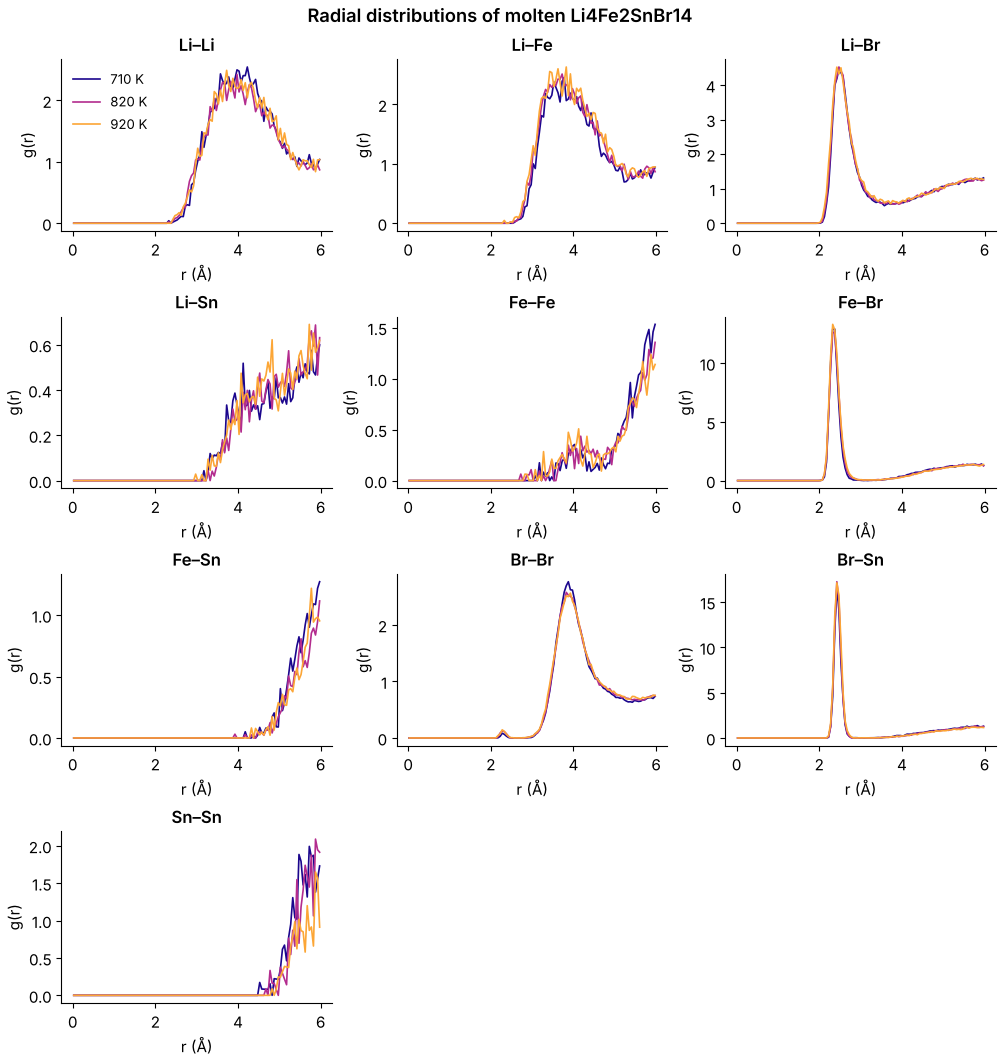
The radial distribution of each pair of elements in molten Li4Fe2SnBr14, at 710, 820 and 920 K.

The number of neighbours is the integral of 4πr²ρ g(r) out to the minimum after the first peak, on the finer steps. A peak under 0.8 doesn't count, and a pair is left out unless g(r), smoothed, then falls to under 1 and under 0.6 of the peak within the range gathered.

| T (K) | Pair | Peak (Å) | Height | Minimum (Å) | Of the second round the first | Of the first round the second |
| --- | --- | --- | --- | --- | --- | --- |
| 920 | Li–Li | 3.73 | 2.5 | 5.50 | 4.27 | 4.27 |
| 710 | Li–Fe | 3.78 | 2.5 | 5.30 | 1.89 | 3.78 |
| 820 | Li–Fe | 3.73 | 2.5 | 5.45 | 1.99 | 3.98 |
| 920 | Li–Fe | 3.62 | 2.6 | 5.60 | 2.04 | 4.08 |
| 710 | Li–Br | 2.48 | 4.4 | 3.65 | 4.31 | 1.23 |
| 820 | Li–Br | 2.48 | 4.5 | 3.85 | 4.45 | 1.27 |
| 920 | Li–Br | 2.43 | 4.5 | 3.95 | 4.52 | 1.29 |
| 710 | Fe–Br | 2.33 | 12.9 | 3.15 | 4.01 | 0.57 |
| 820 | Fe–Br | 2.33 | 12.6 | 3.25 | 4.02 | 0.57 |
| 920 | Fe–Br | 2.33 | 13.3 | 3.20 | 4.02 | 0.57 |
| 710 | Br–Br | 3.88 | 2.8 | 5.40 | 10.75 | 10.75 |
| 820 | Br–Br | 3.83 | 2.6 | 5.65 | 11.08 | 11.08 |
| 920 | Br–Br | 3.93 | 2.6 | 5.35 | 9.28 | 9.28 |
| 710 | Br–Sn | 2.43 | 16.5 | 3.10 | 0.29 | 4.02 |
| 820 | Br–Sn | 2.43 | 17.2 | 2.95 | 0.29 | 4.00 |
| 920 | Br–Sn | 2.43 | 17.1 | 3.25 | 0.29 | 4.02 |

The same integral, out to about a covalent bond's length, shows bonds between elements that were given negative nominal charges, which those charges don't allow for. The crystal's are counted for as many atoms. All runs began from one melt, so any beyond the crystal's may have formed while that was made.

| T (K) | Pair | Within (Å) | Bonds in the box |
| --- | --- | --- | --- |
| crystal at rest | Br–Br | 2.75 | 0.0 |
| 710 | Br–Br | 2.75 | 1.1 |
| 820 | Br–Br | 2.75 | 2.0 |
| 920 | Br–Br | 2.75 | 2.0 |

### Diffusion

The mean squared displacement of Li, in Å²:

| Time (ps) | 710 K | 820 K | 920 K |
| --- | --- | --- | --- |
| 0.1 | 0.85 | 0.99 | 1.16 |
| 0.2 | 1.49 | 1.80 | 2.12 |
| 0.3 | 2.02 | 2.47 | 2.91 |
| 0.4 | 2.49 | 3.10 | 3.65 |
| 0.7 | 3.75 | 4.86 | 5.69 |
| 1.2 | 5.55 | 7.51 | 8.85 |
| 1.9 | 7.82 | 10.85 | 13.10 |
| 3.1 | 11.41 | 16.06 | 19.96 |
| 5.0 | 16.93 | 23.50 | 30.60 |
| 7.5 | 23.91 | 32.25 | 44.07 |
| 10.0 | 30.48 | 41.12 | 57.45 |
| 12.5 | 37.10 | 49.66 | 70.49 |
| 15.0 | 42.68 | 56.47 | 83.34 |
| 17.5 | 50.51 | 62.62 | 96.07 |
| 20.0 | 57.02 | 70.48 | 112.16 |

The mean squared displacement of Fe, in Å²:

| Time (ps) | 710 K | 820 K | 920 K |
| --- | --- | --- | --- |
| 0.1 | 0.11 | 0.13 | 0.15 |
| 0.2 | 0.28 | 0.34 | 0.39 |
| 0.3 | 0.42 | 0.51 | 0.59 |
| 0.4 | 0.56 | 0.70 | 0.83 |
| 0.7 | 1.03 | 1.35 | 1.65 |
| 1.2 | 1.59 | 2.30 | 2.96 |
| 1.9 | 2.28 | 3.47 | 4.69 |
| 3.1 | 3.43 | 5.33 | 7.60 |
| 5.0 | 5.20 | 8.00 | 11.82 |
| 7.5 | 7.66 | 11.82 | 17.13 |
| 10.0 | 10.08 | 15.59 | 22.67 |
| 12.5 | 12.66 | 18.92 | 28.35 |
| 15.0 | 15.72 | 22.66 | 33.39 |
| 17.5 | 18.97 | 26.77 | 39.03 |
| 20.0 | 22.28 | 30.65 | 44.01 |

The mean squared displacement of Br, in Å²:

| Time (ps) | 710 K | 820 K | 920 K |
| --- | --- | --- | --- |
| 0.1 | 0.17 | 0.19 | 0.22 |
| 0.2 | 0.49 | 0.57 | 0.66 |
| 0.3 | 0.80 | 0.95 | 1.12 |
| 0.4 | 1.11 | 1.34 | 1.60 |
| 0.7 | 2.08 | 2.67 | 3.32 |
| 1.2 | 3.43 | 4.71 | 6.13 |
| 1.9 | 5.06 | 7.22 | 9.69 |
| 3.1 | 7.51 | 10.81 | 14.96 |
| 5.0 | 10.87 | 15.41 | 21.77 |
| 7.5 | 15.06 | 21.19 | 29.13 |
| 10.0 | 18.83 | 26.71 | 36.22 |
| 12.5 | 22.46 | 31.46 | 43.39 |
| 15.0 | 26.13 | 36.16 | 49.80 |
| 17.5 | 29.65 | 41.09 | 55.50 |
| 20.0 | 34.03 | 46.93 | 60.70 |

The mean squared displacement of Sn, in Å²:

| Time (ps) | 710 K | 820 K | 920 K |
| --- | --- | --- | --- |
| 0.1 | 0.07 | 0.08 | 0.10 |
| 0.2 | 0.22 | 0.25 | 0.29 |
| 0.3 | 0.36 | 0.41 | 0.48 |
| 0.4 | 0.54 | 0.62 | 0.73 |
| 0.7 | 1.20 | 1.47 | 1.82 |
| 1.2 | 2.24 | 2.93 | 3.90 |
| 1.9 | 3.47 | 4.84 | 6.80 |
| 3.1 | 5.24 | 7.54 | 11.44 |
| 5.0 | 7.69 | 11.06 | 18.04 |
| 7.5 | 10.97 | 16.29 | 25.73 |
| 10.0 | 14.51 | 21.75 | 34.03 |
| 12.5 | 18.25 | 26.97 | 42.19 |
| 15.0 | 21.74 | 32.08 | 49.98 |
| 17.5 | 24.82 | 37.78 | 56.65 |
| 20.0 | 29.92 | 46.48 | 60.43 |

D is a sixth of the slope between a tenth and four tenths of the run, with an error from resampling the atoms. The table has it in 10⁻⁵ cm²/s, which is a tenth of an Å²/ps.

| Element | 710 K | 820 K | 920 K |
| --- | --- | --- | --- |
| Li | 4.42 ± 0.49 | 5.17 ± 0.54 | 8.92 ± 0.87 |
| Fe | 1.89 ± 0.24 | 2.50 ± 0.40 | 3.60 ± 0.38 |
| Br | 2.52 ± 0.11 | 3.42 ± 0.18 | 4.36 ± 0.23 |
| Sn | 2.42 ± 0.37 | 3.80 ± 0.64 | 4.88 ± 1.03 |

### Ionic conductivity

If the ions moved independently with their nominal charges, σ would be Σ N q² D / (V kT), which is 16.02 S/cm when q is in e, D in Å²/ps, V in Å³ and kT in eV. At 710 K that is 16.02 × (48 × 1² × 0.4421 + 24 × 3² × 0.1893 + 168 × 1² × 0.2522 + 12 × 4² × 0.2419)/(9977 × 0.0612) = 3.96 S/cm. Ions that are bound in a complex move together and carry less. So the second value uses the growth of the squared total dipole, Σ q r, between 1 and 3 ps, in the place of 6 t Σ N q² D. Its error is from five blocks.

| T (K) | Independent (S/cm) | Dipole's growth over 6 t V (e²/Å ps) | Together (S/cm) |
| --- | --- | --- | --- |
| 710 | 3.96 ± 0.25 | 3.50e-3 ± 6.32e-4 | 0.92 ± 0.17 |
| 820 | 4.42 ± 0.33 | 2.13e-3 ± 3.86e-4 | 0.48 ± 0.09 |
| 920 | 5.05 ± 0.39 | 3.77e-3 ± 4.32e-4 | 0.76 ± 0.09 |

### Viscosity

The viscosity is V/kT times the integral of a shear stress's correlation with itself. Five independent shear stresses were followed, each in two halves of the run, and the error is the standard error of those ten. The table has the integral in mPa s against its upper limit.

| Limit (ps) | 710 K | 820 K | 920 K |
| --- | --- | --- | --- |
| 0.2 | 0.47 ± 0.03 | 0.42 ± 0.03 | 0.31 ± 0.02 |
| 0.4 | 0.63 ± 0.04 | 0.59 ± 0.04 | 0.40 ± 0.04 |
| 0.6 | 0.67 ± 0.07 | 0.66 ± 0.05 | 0.40 ± 0.04 |
| 0.8 | 0.71 ± 0.08 | 0.70 ± 0.07 | 0.40 ± 0.05 |
| 1.0 | 0.79 ± 0.08 | 0.75 ± 0.07 | 0.39 ± 0.05 |
| 1.2 | 0.82 ± 0.09 | 0.74 ± 0.09 | 0.36 ± 0.05 |
| 1.4 | 0.83 ± 0.08 | 0.73 ± 0.11 | 0.37 ± 0.06 |
| 1.6 | 0.88 ± 0.09 | 0.74 ± 0.12 | 0.36 ± 0.06 |
| 1.8 | 0.89 ± 0.09 | 0.76 ± 0.13 | 0.37 ± 0.07 |
| 2.0 | 0.93 ± 0.12 | 0.77 ± 0.15 | 0.39 ± 0.06 |
| 2.2 | 0.95 ± 0.13 | 0.79 ± 0.16 | 0.40 ± 0.08 |
| 2.4 | 0.99 ± 0.16 | 0.82 ± 0.19 | 0.42 ± 0.09 |
| 2.6 | 0.98 ± 0.18 | 0.87 ± 0.20 | 0.44 ± 0.09 |
| 2.8 | 0.99 ± 0.19 | 0.89 ± 0.23 | 0.44 ± 0.09 |
| 3.0 | 0.99 ± 0.21 | 0.92 ± 0.24 | 0.44 ± 0.10 |
| 3.2 | 0.99 ± 0.22 | 0.92 ± 0.25 | 0.43 ± 0.10 |
| 3.4 | 0.99 ± 0.24 | 0.92 ± 0.26 | 0.40 ± 0.10 |
| 3.6 | 1.02 ± 0.24 | 0.91 ± 0.26 | 0.39 ± 0.10 |
| 3.8 | 1.04 ± 0.23 | 0.91 ± 0.27 | 0.38 ± 0.10 |
| 4.0 | 1.01 ± 0.23 | 0.89 ± 0.29 | 0.40 ± 0.11 |

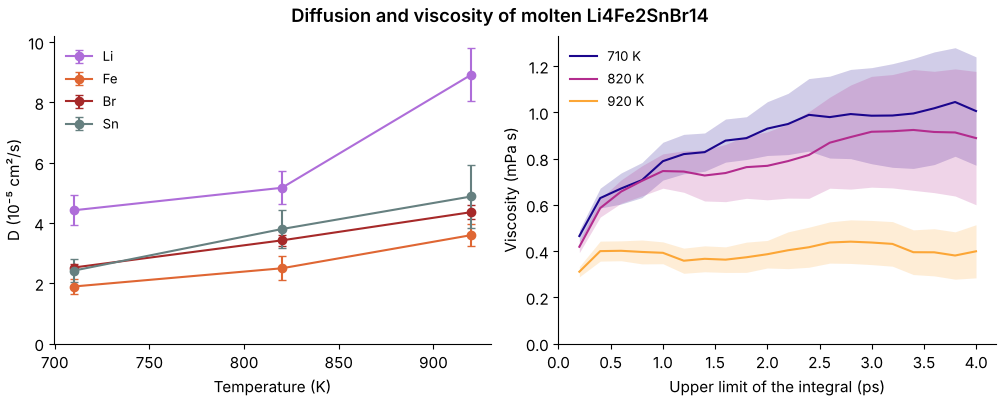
Each element's diffusion coefficient in molten Li4Fe2SnBr14 against temperature (left), and the Green–Kubo integral of its shear stress with its standard error (right). Its noise grows with the limit, so a viscosity is read from the first stretch that rises by under 15%, if there is one, and leaves out any later drift.

Noise grows with the limit, so the value taken is the mean over the first stretch, from 0.6, 1, 1.4 or 2 ps to twice that, in which the integral rises by under 15%. Half that stretch's change is added to its error in quadrature. Failing such a stretch the last is used, and gives only a lower limit if the rise is larger than the error. At 710 K it is 0.99 ± 0.20 mPa s, from 2 to 4 ps. At 820 K it is 0.71 ± 0.08 mPa s, from 0.6 to 1.2 ps. At 920 K it is 0.39 ± 0.05 mPa s, from 0.6 to 1.2 ps.

## Ion migration in Li4Fe2SnBr14, polymorph S90

Barriers to a vacancy's hops by the climbing-image nudged elastic band, and its diffusion by molecular dynamics, in a learned interatomic potential that is given the cell's charge. It asks whether any ion moves easily enough to conduct. Only single vacancies are followed. Interstitials, the cost of making a vacancy, its trapping by dopants, grain boundaries and electronic conduction are left out, and the nuclei are classical. Runs with vacancies were made only for Li, which needn't be the most mobile ion. One hop of Li was checked in DFT.

### The cell

The hops below are between the numbered atoms of the cell as the potential relaxed it.

Relaxed again in the learned potential, the cell has 21 atoms, with a = 6.631, b = 6.680 and c = 13.227 Å, α = 99.4°, β = 99.4° and γ = 99.6°. Its volume is 26.608 Å³ per atom, 1.6% less than in r²SCAN+rVV10. This is the smallest cell with its shortest edges, and all directions below refer to it.

(This table is printed above, under “Molecular dynamics of Li4Fe2SnBr14, polymorph S90”.)

### Hops of an Li vacancy

Taking out one Li ion leaves a cell of charge -1, by the nominal charges, and that was given to the potential. The box was 2×2×2 cells, with 168 sites and a width of 12.8 Å. All energies are differences at one charge. In P-1 the cell's 4 Li sites are of 2 kinds, with 4 distinct hops of up to 6.5 Å. All were calculated. A longer hop, or a way through another element's sites, can be easier, so the barriers below are upper bounds in that respect.

For each hop both ends were relaxed, and a band of seven images between them was relaxed with its highest image climbing to the saddle, until no nudged force was over 0.03 eV/Å. Each band follows, with the moving ion's fractional coordinates. Energies are measured from the lowest point of all the bands, which is the vacancy's lowest form and can lie between two sites. A band can settle on a ridge or fail to converge, so those that failed, and those within 0.25 eV of the highest crossing, were tried twice more from other starts. The lowest is kept.

Hop 1 takes the ion from the site of atom 4 in cell [1 0 0] to that of atom 3. At the highest image its neighbours are Br at 2.37, Br at 2.44, Br at 2.64, Br at 2.78, Sn at 3.11, Br at 3.61 Å. The tries that converged had saddles at 0.401, 0.400 and 0.402 eV.

| Path (Å) | x | y | z | Energy (eV) |
| --- | --- | --- | --- | --- |
| 0.00 | 1.118 | 0.563 | 0.629 | 0.055 |
| 0.49 | 1.102 | 0.552 | 0.602 | 0.088 |
| 0.99 | 1.089 | 0.549 | 0.569 | 0.201 |
| 1.50 | 1.079 | 0.557 | 0.534 | 0.349 |
| 2.01 | 1.070 | 0.567 | 0.497 | 0.400 |
| 2.56 | 1.018 | 0.530 | 0.461 | 0.372 |
| 3.10 | 0.965 | 0.488 | 0.429 | 0.226 |
| 3.63 | 0.920 | 0.457 | 0.398 | 0.095 |
| 4.16 | 0.884 | 0.437 | 0.372 | 0.054 |

Hop 2 takes the ion from the site of atom 3 in cell [0 1 0] to that of atom 1. At the highest image its neighbours are Br at 2.41, Br at 2.44, Br at 2.49, Br at 2.85, Fe at 3.32, Br at 3.75 Å. The tries that converged had saddles at 0.327, 0.326 and 0.328 eV.

| Path (Å) | x | y | z | Energy (eV) |
| --- | --- | --- | --- | --- |
| 0.00 | 0.865 | 1.418 | 0.354 | 0.000 |
| 0.61 | 0.817 | 1.367 | 0.333 | 0.064 |
| 1.21 | 0.757 | 1.306 | 0.306 | 0.236 |
| 1.79 | 0.697 | 1.245 | 0.279 | 0.325 |
| 2.38 | 0.660 | 1.177 | 0.256 | 0.323 |
| 2.96 | 0.662 | 1.107 | 0.241 | 0.326 |
| 3.56 | 0.690 | 1.029 | 0.233 | 0.252 |
| 4.15 | 0.717 | 0.957 | 0.224 | 0.105 |
| 4.75 | 0.730 | 0.894 | 0.214 | 0.055 |

Hop 3 takes the ion from the site of atom 4 in cell [0 0 0] to that of atom 2. At the highest image its neighbours are Br at 2.43, Br at 2.46, Br at 2.50, Br at 2.97, Br at 3.67, Br at 3.89 Å. The tries that converged had saddles at 0.348, 0.348 and 0.347 eV.

| Path (Å) | x | y | z | Energy (eV) |
| --- | --- | --- | --- | --- |
| 0.00 | 0.134 | 0.558 | 0.643 | 0.001 |
| 0.60 | 0.147 | 0.528 | 0.672 | 0.071 |
| 1.21 | 0.158 | 0.496 | 0.710 | 0.244 |
| 1.82 | 0.168 | 0.465 | 0.750 | 0.328 |
| 2.43 | 0.178 | 0.424 | 0.783 | 0.307 |
| 3.06 | 0.203 | 0.350 | 0.786 | 0.347 |
| 3.64 | 0.229 | 0.274 | 0.784 | 0.275 |
| 4.23 | 0.253 | 0.199 | 0.782 | 0.117 |
| 4.82 | 0.271 | 0.134 | 0.785 | 0.056 |

Hop 4 takes the ion from the site of atom 2 in cell [0 1 −1] to that of atom 1. At the highest image its neighbours are Br at 2.39, Br at 2.45, Br at 2.61, Fe at 3.03, Br at 3.22, Br at 3.28 Å. The tries that converged had saddles at 0.295, 0.295 and 0.295 eV.

| Path (Å) | x | y | z | Energy (eV) |
| --- | --- | --- | --- | --- |
| 0.00 | 0.279 | 1.129 | -0.202 | 0.001 |
| 1.07 | 0.299 | 1.086 | -0.137 | 0.155 |
| 2.14 | 0.330 | 1.029 | -0.070 | 0.102 |
| 3.20 | 0.392 | 0.977 | -0.037 | 0.167 |
| 4.25 | 0.511 | 0.933 | 0.004 | 0.295 |
| 5.21 | 0.629 | 0.987 | 0.047 | 0.123 |
| 6.16 | 0.680 | 0.955 | 0.084 | 0.121 |
| 7.11 | 0.704 | 0.908 | 0.146 | 0.134 |
| 8.07 | 0.719 | 0.872 | 0.202 | 0.002 |

A hop's forward barrier is its saddle less its start, and its backward one the saddle less its end. The last column is the furthest that any other atom ends from where it began, which is large when the hop rearranges its surroundings.

| Hop | Length (Å) | Start (eV) | Saddle (eV) | End (eV) | Forward (eV) | Back (eV) | Steps | Others move (Å) |
| --- | --- | --- | --- | --- | --- | --- | --- | --- |
| 1 | 3.75 | 0.055 | 0.400 | 0.054 | 0.345 | 0.346 | 59 | 0.12 |
| 2 | 3.82 | 0.000 | 0.326 | 0.055 | 0.326 | 0.272 | 49 | 0.13 |
| 3 | 3.99 | 0.001 | 0.347 | 0.056 | 0.347 | 0.291 | 46 | 0.15 |
| 4 | 6.40 | 0.001 | 0.295 | 0.002 | 0.293 | 0.293 | 119 | 0.09 |

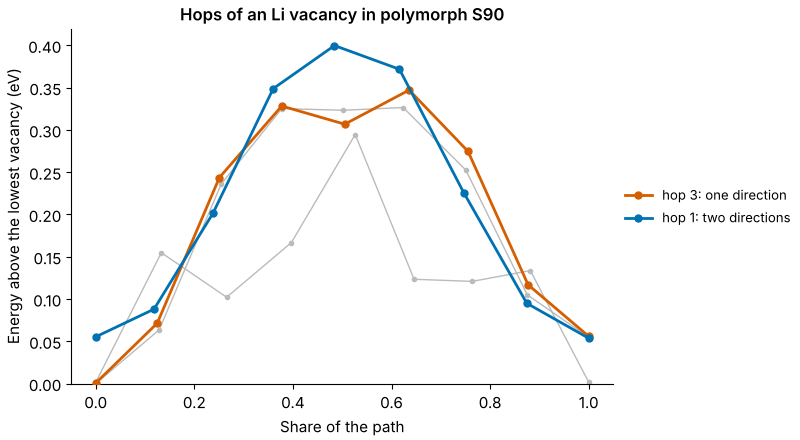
The energy along 4 hops of an Li vacancy in polymorph S90, with a point for each image of the band. The coloured ones are those that first open a way across the crystal.

The ends also give a vacancy's energy on each kind of site. Where the lowest and highest differ, the vacancy can relax in more than one way.

| Atoms | Lowest end (eV) | Highest end (eV) |
| --- | --- | --- |
| 1 and 2 | 0.000 | 0.002 |
| 3 and 4 | 0.054 | 0.056 |

An easy hop may only rattle a vacancy between two sites. So the hops and their copies under the symmetry were added in order of their saddles, until they joined a site to its own image in another cell. That saddle, measured from the lowest vacancy, is the barrier to crossing the crystal.

| Crosses | Barrier (eV) | Set by hop |
| --- | --- | --- |
| along [0 1 0] | 0.347 | 3 |
| within the (1 0 −1) planes | 0.400 | 1 |

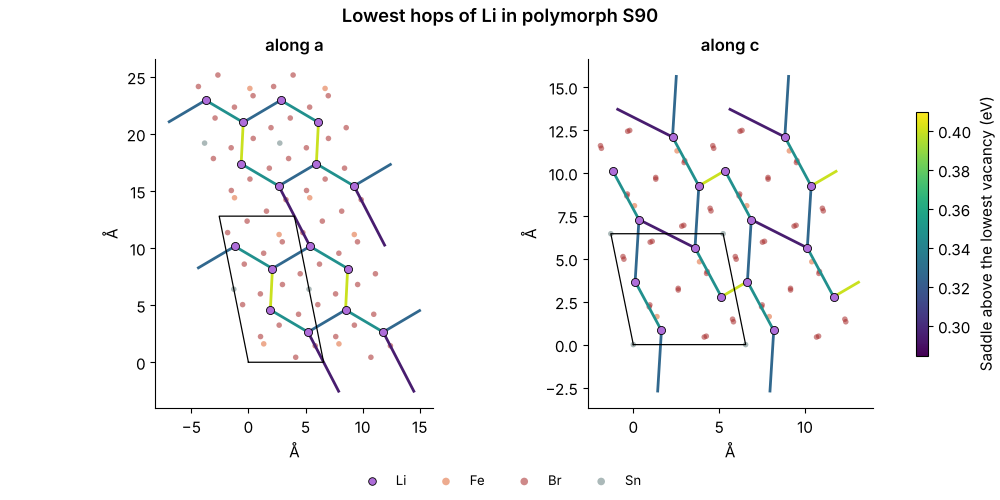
The Li sites of polymorph S90 (outlined) and the hops between them whose saddles lie at most 0.40 eV above the lowest vacancy, drawn as straight lines and coloured by that height. They cross the crystal within the (1 0 −1) planes. The black outline is the smallest cell (a, b, c = 6.63, 6.68, 13.23 Å; α, β, γ = 99°, 99°, 100°), whose axes needn't be the conventional cell's. Hops that overlap in projection may lie at different depths.

A vacancy's strain and charge reach its images, so the limiting hops were found again in 3×3×2 cells (378 sites, 19.2 Å wide). The largest of the changes in a hop's forward barrier, its backward barrier and its saddle's height above the band's lowest point is taken as the error, or 0.01 eV if it's less.

| Hop | The band's energies in the larger box (eV) | Forward and back there (eV) | In the first box (eV) |
| --- | --- | --- | --- |
| 1 | 0.000, 0.040, 0.175, 0.322, 0.348, 0.308, 0.158, 0.035, 0.000 | 0.348, 0.347 | 0.345, 0.346 |
| 3 | 0.000, 0.082, 0.255, 0.307, 0.288, 0.319, 0.224, 0.085, 0.044 | 0.319, 0.275 | 0.347, 0.291 |

An Li vacancy crosses the crystal along [0 1 0] over 0.35 ± 0.03 eV and within the (1 0 −1) planes over 0.40 ± 0.01 eV. The error is the change in the limiting hop's own barrier in a larger box,
  though a way in more directions may need an earlier row's hop too, and share its error. It leaves out any change in that hop's height above the lowest vacancy, and the potential's own error. No chain of the hops tried crosses it in the third direction.

With no vacancies put in, the molecular dynamics of the perfect crystal resolved a D for Li at 625 K. At 625 K it was 2.4 × 10⁻⁵ cm²/s, with 40 of 48 atoms beyond 2 Å and 29 beyond 6 Å. Of the other atoms 0% went beyond 2 Å.

### A check in DFT

Hop 3, which sets a crossing, was found again in 2×2×1 cells (83 atoms, 12.8 Å wide). VASP then gave the energies of its lower end and its saddle in r²SCAN+rVV10+U, at 600 eV on a 2×2×2 mesh, with the same charge and without relaxing again. It had collinear spins with a net moment of 0.0 μB in the small box and U = 2.2 eV on Fe (the U at which r²SCAN+U gives the shell the same moment as HSE06). The forces that DFT finds there show how far the geometries are from its own.

| Point | Energy (eV) | Gap (eV) | Largest force (eV/Å) | Root mean square (eV/Å) | On the ion (eV/Å) |
| --- | --- | --- | --- | --- | --- |
| Lower end | -1092.0081 | 2.00 | 0.289 | 0.166 | 0.016 |
| Saddle | -1091.6701 | 2.07 | 0.297 | 0.166 | 0.033 |

In the potential, that box's band has energies of 0.000, 0.077, 0.250, 0.322, 0.290, 0.331, 0.263, 0.106, 0.041 eV, so its barrier is 0.331 − (0.000) = 0.331 eV. DFT's is -1091.6701 − (-1092.0081) = 0.338 eV.

For one limiting hop in a box of 83 atoms, r²SCAN+rVV10+U gives 0.34 eV at the potential's geometries, where the potential gives 0.33. This is the hop's own barrier, from its lower end, which in the first box was 0.35 eV.

### Hops of a Br vacancy

Taking out one Br ion leaves a cell of charge +1, by the nominal charges, and that was given to the potential. The box was 2×2×2 cells, with 168 sites and a width of 12.8 Å. All energies are differences at one charge. In P-1 the cell's 14 Br sites are of 7 kinds, with 75 distinct hops of up to 6.5 Å. The shortest, and any others needed to join the sites, were calculated, 45 in all. A longer hop, or a way through another element's sites, can be easier, so the barriers below are upper bounds in that respect.

For each hop both ends were relaxed, and a band of seven images between them was relaxed with its highest image climbing to the saddle, until no nudged force was over 0.03 eV/Å. Each band follows, with the moving ion's fractional coordinates. Energies are measured from the lowest point of all the bands, which is the vacancy's lowest form and can lie between two sites. A band can settle on a ridge or fail to converge, so those that failed, and those within 0.25 eV of the highest crossing, were tried twice more from other starts. The lowest is kept.

Hop 1 takes the ion from the site of atom 16 in cell [1 0 0] to that of atom 15. At the highest image its neighbours are Sn at 2.50, Li at 2.64, Li at 3.14, Br at 3.37, Br at 3.37, Br at 3.54 Å. The tries that converged had saddles at 0.695, 0.693 and 0.695 eV.

| Path (Å) | x | y | z | Energy (eV) |
| --- | --- | --- | --- | --- |
| 0.00 | 1.315 | 0.912 | 0.601 | 0.221 |
| 0.59 | 1.277 | 0.883 | 0.596 | 0.282 |
| 1.18 | 1.228 | 0.841 | 0.587 | 0.439 |
| 1.76 | 1.162 | 0.792 | 0.574 | 0.619 |
| 2.33 | 1.086 | 0.746 | 0.561 | 0.693 |
| 2.94 | 0.996 | 0.709 | 0.553 | 0.588 |
| 3.54 | 0.916 | 0.687 | 0.546 | 0.406 |
| 4.13 | 0.857 | 0.677 | 0.540 | 0.275 |
| 4.71 | 0.812 | 0.669 | 0.537 | 0.231 |

Hop 2 takes the ion from the site of atom 19 in cell [−1 1 0] to that of atom 16. At the highest image its neighbours are Sn at 2.46, Br at 3.40, Li at 3.44, Br at 3.49, Br at 3.50, Br at 3.51 Å. The tries that converged had saddles at 0.390, 0.390 and 0.390 eV.

| Path (Å) | x | y | z | Energy (eV) |
| --- | --- | --- | --- | --- |
| 0.00 | -0.047 | 1.192 | 0.670 | 0.231 |
| 0.94 | -0.025 | 1.181 | 0.673 | 0.277 |
| 1.89 | -0.037 | 1.185 | 0.670 | 0.175 |
| 2.84 | 0.062 | 1.143 | 0.673 | 0.265 |
| 3.80 | 0.162 | 1.074 | 0.663 | 0.390 |
| 4.73 | 0.248 | 1.002 | 0.640 | 0.266 |
| 5.67 | 0.312 | 0.945 | 0.611 | 0.166 |
| 6.60 | 0.308 | 0.950 | 0.616 | 0.273 |
| 7.52 | 0.319 | 0.942 | 0.610 | 0.245 |

Hop 3 takes the ion from the site of atom 19 in cell [−1 0 0] to that of atom 14. At the highest image its neighbours are Sn at 2.50, Li at 2.57, Li at 3.13, Br at 3.34, Br at 3.35, Br at 3.52 Å. The tries that converged had saddles at 0.774, 0.761 and 0.774 eV.

| Path (Å) | x | y | z | Energy (eV) |
| --- | --- | --- | --- | --- |
| 0.00 | -0.058 | 0.214 | 0.664 | 0.220 |
| 0.57 | -0.042 | 0.229 | 0.648 | 0.274 |
| 1.13 | -0.022 | 0.253 | 0.625 | 0.449 |
| 1.69 | 0.002 | 0.280 | 0.597 | 0.665 |
| 2.25 | 0.034 | 0.304 | 0.567 | 0.761 |
| 2.85 | 0.084 | 0.321 | 0.536 | 0.650 |
| 3.44 | 0.132 | 0.330 | 0.510 | 0.433 |
| 4.03 | 0.173 | 0.335 | 0.489 | 0.281 |
| 4.61 | 0.200 | 0.339 | 0.477 | 0.242 |

Hop 4 takes the ion from the site of atom 19 in cell [0 0 0] to that of atom 17. At the highest image its neighbours are Sn at 2.46, Br at 3.41, Br at 3.44, Br at 3.49, Li at 3.51, Br at 3.51 Å. The tries that converged had saddles at 0.457, 0.456 and 0.456 eV.

| Path (Å) | x | y | z | Energy (eV) |
| --- | --- | --- | --- | --- |
| 0.00 | 0.920 | 0.199 | 0.661 | 0.234 |
| 0.50 | 0.880 | 0.200 | 0.639 | 0.247 |
| 1.01 | 0.835 | 0.193 | 0.610 | 0.311 |
| 1.53 | 0.791 | 0.179 | 0.577 | 0.404 |
| 2.05 | 0.751 | 0.162 | 0.540 | 0.456 |
| 2.55 | 0.721 | 0.145 | 0.504 | 0.421 |
| 3.05 | 0.698 | 0.127 | 0.468 | 0.335 |
| 3.56 | 0.682 | 0.104 | 0.434 | 0.262 |
| 4.07 | 0.672 | 0.079 | 0.406 | 0.244 |

Hop 5 takes the ion from the site of atom 17 in cell [0 1 0] to that of atom 15. At the highest image its neighbours are Sn at 2.45, Br at 3.39, Br at 3.40, Br at 3.48, Br at 3.49, Li at 3.64 Å. The tries that converged had saddles at 0.537, 0.538 and 0.536 eV.

| Path (Å) | x | y | z | Energy (eV) |
| --- | --- | --- | --- | --- |
| 0.00 | 0.673 | 1.070 | 0.399 | 0.221 |
| 0.53 | 0.667 | 1.025 | 0.410 | 0.262 |
| 1.07 | 0.661 | 0.969 | 0.427 | 0.369 |
| 1.62 | 0.665 | 0.910 | 0.446 | 0.485 |
| 2.17 | 0.679 | 0.851 | 0.466 | 0.536 |
| 2.70 | 0.701 | 0.795 | 0.485 | 0.486 |
| 3.23 | 0.730 | 0.744 | 0.502 | 0.371 |
| 3.76 | 0.763 | 0.701 | 0.518 | 0.269 |
| 4.29 | 0.792 | 0.671 | 0.531 | 0.231 |

Hop 6 takes the ion from the site of atom 14 in cell [0 1 0] to that of atom 13. At the highest image its neighbours are Sn at 2.46, Br at 3.36, Br at 3.47, Br at 3.49, Li at 3.52, Br at 3.56 Å. The tries that converged had saddles at 0.558, 0.558 and 0.557 eV.

| Path (Å) | x | y | z | Energy (eV) |
| --- | --- | --- | --- | --- |
| 0.00 | 0.207 | 1.326 | 0.466 | 0.241 |
| 0.51 | 0.207 | 1.284 | 0.448 | 0.275 |
| 1.02 | 0.201 | 1.225 | 0.427 | 0.371 |
| 1.53 | 0.192 | 1.159 | 0.406 | 0.491 |
| 2.05 | 0.177 | 1.086 | 0.386 | 0.557 |
| 2.60 | 0.155 | 1.009 | 0.367 | 0.505 |
| 3.15 | 0.127 | 0.932 | 0.352 | 0.381 |
| 3.70 | 0.095 | 0.861 | 0.341 | 0.268 |
| 4.23 | 0.068 | 0.804 | 0.335 | 0.220 |

Hop 7 takes the ion from the site of atom 20 in cell [0 0 0] to that of atom 14. At the highest image its neighbours are Li at 2.37, Li at 2.49, Br at 3.44, Br at 3.51, Br at 3.54, Sn at 3.64 Å.

| Path (Å) | x | y | z | Energy (eV) |
| --- | --- | --- | --- | --- |
| 0.00 | 0.492 | 0.493 | 0.741 | 0.221 |
| 0.76 | 0.510 | 0.514 | 0.743 | 0.351 |
| 1.53 | 0.508 | 0.518 | 0.738 | 1.113 |
| 2.29 | 0.479 | 0.487 | 0.718 | 1.346 |
| 3.04 | 0.439 | 0.449 | 0.672 | 1.436 |
| 3.79 | 0.385 | 0.404 | 0.625 | 1.525 |
| 4.72 | 0.313 | 0.354 | 0.571 | 1.137 |
| 5.64 | 0.264 | 0.347 | 0.520 | 0.537 |
| 6.56 | 0.213 | 0.349 | 0.475 | 0.290 |

Hop 8 takes the ion from the site of atom 11 in cell [0 0 0] to that of atom 9. At the highest image its neighbours are Li at 2.81, Br at 2.99, Li at 3.15, Br at 3.48, Fe at 3.49, Br at 3.63 Å.

| Path (Å) | x | y | z | Energy (eV) |
| --- | --- | --- | --- | --- |
| 0.00 | 0.783 | 0.637 | 0.036 | 0.000 |
| 1.18 | 0.795 | 0.614 | 0.034 | 1.316 |
| 2.35 | 0.808 | 0.568 | 0.071 | 1.581 |
| 3.53 | 0.786 | 0.455 | 0.124 | 1.678 |
| 4.63 | 0.834 | 0.343 | 0.153 | 1.586 |
| 5.72 | 0.908 | 0.271 | 0.167 | 1.160 |
| 6.82 | 0.946 | 0.246 | 0.172 | 1.226 |
| 7.93 | 0.981 | 0.251 | 0.167 | 0.497 |
| 9.05 | 0.927 | 0.237 | 0.174 | 0.126 |

Hop 9 takes the ion from the site of atom 12 in cell [1 0 −1] to that of atom 9. At the highest image its neighbours are Fe at 2.25, Br at 3.40, Br at 3.48, Br at 3.72, Br at 3.73, Li at 4.11 Å. The tries that converged had saddles at 0.805, 0.805 and 0.806 eV.

| Path (Å) | x | y | z | Energy (eV) |
| --- | --- | --- | --- | --- |
| 0.00 | 1.224 | 0.347 | -0.035 | 0.001 |
| 0.82 | 1.182 | 0.337 | -0.016 | 0.118 |
| 1.64 | 1.132 | 0.335 | 0.021 | 0.374 |
| 2.46 | 1.080 | 0.316 | 0.061 | 0.656 |
| 3.28 | 1.031 | 0.292 | 0.090 | 0.805 |
| 4.02 | 0.985 | 0.270 | 0.122 | 0.709 |
| 4.77 | 0.949 | 0.249 | 0.149 | 0.507 |
| 5.52 | 0.937 | 0.238 | 0.162 | 0.264 |
| 6.27 | 0.924 | 0.228 | 0.175 | 0.126 |

Hop 10 takes the ion from the site of atom 12 in cell [0 0 −1] to that of atom 11. At the highest image its neighbours are Fe at 2.53, Fe at 2.53, Br at 3.54, Br at 3.54, Li at 3.63, Li at 3.64 Å. The tries that converged had saddles at 0.796 and 0.795 eV.

| Path (Å) | x | y | z | Energy (eV) |
| --- | --- | --- | --- | --- |
| 0.00 | 0.241 | 0.365 | -0.035 | 0.126 |
| 1.32 | 0.276 | 0.385 | -0.033 | 0.470 |
| 2.63 | 0.326 | 0.416 | -0.031 | 0.790 |
| 3.93 | 0.392 | 0.461 | -0.022 | 0.732 |
| 5.23 | 0.503 | 0.501 | 0.000 | 0.795 |
| 6.52 | 0.620 | 0.545 | 0.024 | 0.699 |
| 7.79 | 0.678 | 0.587 | 0.030 | 0.777 |
| 9.06 | 0.723 | 0.614 | 0.032 | 0.449 |
| 10.31 | 0.758 | 0.634 | 0.035 | 0.126 |

Hop 11 takes the ion from the site of atom 18 in cell [−1 0 0] to that of atom 13. At the highest image its neighbours are Li at 2.35, Li at 2.37, Br at 3.54, Br at 3.55, Br at 3.56, Br at 3.69 Å.

| Path (Å) | x | y | z | Energy (eV) |
| --- | --- | --- | --- | --- |
| 0.00 | -0.483 | 0.513 | 0.251 | 0.242 |
| 0.81 | -0.482 | 0.497 | 0.242 | 0.380 |
| 1.62 | -0.448 | 0.517 | 0.246 | 1.306 |
| 2.43 | -0.398 | 0.556 | 0.258 | 1.359 |
| 3.23 | -0.312 | 0.612 | 0.274 | 1.411 |
| 4.05 | -0.210 | 0.681 | 0.299 | 1.211 |
| 4.88 | -0.096 | 0.739 | 0.315 | 0.688 |
| 5.71 | -0.006 | 0.770 | 0.319 | 0.393 |
| 6.54 | 0.058 | 0.790 | 0.324 | 0.292 |

Hop 12 takes the ion from the site of atom 18 in cell [0 0 0] to that of atom 10. At the highest image its neighbours are Li at 2.45, Br at 2.87, Br at 3.54, Br at 3.72, Br at 3.73, Br at 4.19 Å.

| Path (Å) | x | y | z | Energy (eV) |
| --- | --- | --- | --- | --- |
| 0.00 | 0.497 | 0.500 | 0.250 | 0.279 |
| 0.97 | 0.468 | 0.484 | 0.235 | 0.416 |
| 1.94 | 0.446 | 0.516 | 0.213 | 1.584 |
| 2.91 | 0.464 | 0.589 | 0.210 | 1.823 |
| 3.88 | 0.463 | 0.655 | 0.174 | 1.993 |
| 4.83 | 0.462 | 0.660 | 0.171 | 2.134 |
| 5.75 | 0.424 | 0.758 | 0.137 | 2.097 |
| 6.68 | 0.389 | 0.853 | 0.134 | 1.425 |
| 7.62 | 0.357 | 0.930 | 0.115 | 0.290 |

Hop 13 takes the ion from the site of atom 16 in cell [0 0 0] to that of atom 7. At the highest image its neighbours are Li at 2.36, Li at 2.39, Fe at 3.62, Br at 3.75, Br at 3.77, Br at 3.82 Å.

| Path (Å) | x | y | z | Energy (eV) |
| --- | --- | --- | --- | --- |
| 0.00 | 0.337 | 0.924 | 0.611 | 0.000 |
| 0.92 | 0.291 | 0.918 | 0.637 | 0.151 |
| 1.85 | 0.225 | 0.898 | 0.673 | 0.564 |
| 2.79 | 0.176 | 0.862 | 0.725 | 1.078 |
| 3.72 | 0.139 | 0.821 | 0.776 | 1.079 |
| 4.64 | 0.100 | 0.776 | 0.808 | 1.011 |
| 5.55 | 0.066 | 0.763 | 0.816 | 1.138 |
| 6.40 | 0.038 | 0.761 | 0.823 | 0.465 |
| 7.26 | 0.083 | 0.776 | 0.822 | 0.231 |

Hop 14 takes the ion from the site of atom 18 in cell [1 0 0] to that of atom 9. At the highest image its neighbours are Fe at 2.30, Li at 3.17, Li at 3.47, Br at 3.62, Br at 3.77, Br at 3.78 Å. The tries that converged had saddles at 0.796, 0.793 and 0.907 eV.

| Path (Å) | x | y | z | Energy (eV) |
| --- | --- | --- | --- | --- |
| 0.00 | 1.515 | 0.493 | 0.237 | 0.000 |
| 0.65 | 1.494 | 0.483 | 0.241 | 0.075 |
| 1.30 | 1.469 | 0.475 | 0.249 | 0.343 |
| 1.95 | 1.450 | 0.467 | 0.252 | 0.631 |
| 2.61 | 1.424 | 0.445 | 0.247 | 0.793 |
| 3.67 | 1.317 | 0.380 | 0.237 | 0.637 |
| 4.75 | 1.179 | 0.333 | 0.225 | 0.569 |
| 5.83 | 1.040 | 0.281 | 0.207 | 0.407 |
| 6.91 | 0.928 | 0.234 | 0.184 | 0.293 |

Hop 15 takes the ion from the site of atom 20 in cell [0 0 0] to that of atom 7. At the highest image its neighbours are Li at 2.42, Li at 2.46, Br at 3.39, Fe at 3.53, Br at 3.53, Br at 3.65 Å.

| Path (Å) | x | y | z | Energy (eV) |
| --- | --- | --- | --- | --- |
| 0.00 | 0.499 | 0.496 | 0.747 | 0.000 |
| 0.95 | 0.440 | 0.549 | 0.772 | 0.122 |
| 1.89 | 0.381 | 0.624 | 0.800 | 0.444 |
| 2.83 | 0.344 | 0.689 | 0.821 | 0.891 |
| 3.76 | 0.284 | 0.693 | 0.819 | 1.470 |
| 5.00 | 0.154 | 0.721 | 0.821 | 1.307 |
| 6.23 | 0.086 | 0.740 | 0.821 | 1.265 |
| 7.45 | 0.026 | 0.746 | 0.827 | 0.953 |
| 8.66 | 0.071 | 0.770 | 0.821 | 0.293 |

Hop 16 takes the ion from the site of atom 8 in cell [−1 1 0] to that of atom 7. At the highest image its neighbours are Fe at 2.26, Li at 3.26, Br at 3.44, Br at 3.48, Br at 3.72, Br at 3.79 Å. The tries that converged had saddles at 0.911, 0.910 and 0.910 eV.

| Path (Å) | x | y | z | Energy (eV) |
| --- | --- | --- | --- | --- |
| 0.00 | -0.380 | 1.048 | 0.890 | 0.000 |
| 0.77 | -0.338 | 1.013 | 0.881 | 0.128 |
| 1.54 | -0.263 | 0.987 | 0.874 | 0.467 |
| 2.32 | -0.183 | 0.962 | 0.864 | 0.784 |
| 3.11 | -0.103 | 0.923 | 0.853 | 0.910 |
| 3.80 | -0.039 | 0.878 | 0.842 | 0.838 |
| 4.50 | 0.010 | 0.832 | 0.832 | 0.655 |
| 5.22 | 0.033 | 0.799 | 0.828 | 0.407 |
| 5.94 | 0.064 | 0.755 | 0.823 | 0.280 |

Hop 17 takes the ion from the site of atom 13 in cell [0 0 0] to that of atom 10. At the highest image its neighbours are Sn at 2.62, Li at 2.70, Li at 2.72, Br at 3.65, Br at 3.66, Br at 3.69 Å. The tries that converged had saddles at 0.811, 0.811 and 0.811 eV.

| Path (Å) | x | y | z | Energy (eV) |
| --- | --- | --- | --- | --- |
| 0.00 | 0.065 | 0.795 | 0.326 | 0.278 |
| 0.97 | 0.062 | 0.799 | 0.327 | 0.374 |
| 1.93 | 0.061 | 0.801 | 0.326 | 0.682 |
| 2.89 | 0.061 | 0.804 | 0.326 | 0.811 |
| 4.45 | 0.064 | 0.809 | 0.322 | 0.525 |
| 6.01 | 0.127 | 0.890 | 0.288 | 0.544 |
| 7.55 | 0.175 | 0.908 | 0.243 | 0.708 |
| 9.07 | 0.273 | 0.913 | 0.184 | 0.489 |
| 10.59 | 0.352 | 0.929 | 0.115 | 0.244 |

Hop 18 takes the ion from the site of atom 16 in cell [0 −1 0] to that of atom 8. At the highest image its neighbours are Sn at 2.62, Li at 2.69, Li at 2.76, Br at 3.65, Br at 3.66, Br at 3.71 Å. The tries that converged had saddles at 0.811, 0.811 and 0.810 eV.

| Path (Å) | x | y | z | Energy (eV) |
| --- | --- | --- | --- | --- |
| 0.00 | 0.331 | -0.070 | 0.612 | 0.278 |
| 1.50 | 0.337 | -0.080 | 0.611 | 0.501 |
| 2.99 | 0.336 | -0.080 | 0.611 | 0.810 |
| 4.56 | 0.338 | -0.082 | 0.612 | 0.514 |
| 6.12 | 0.403 | -0.097 | 0.631 | 0.250 |
| 7.67 | 0.448 | -0.089 | 0.670 | 0.471 |
| 9.21 | 0.497 | -0.067 | 0.718 | 0.596 |
| 10.74 | 0.584 | 0.012 | 0.799 | 0.433 |
| 12.25 | 0.652 | 0.070 | 0.882 | 0.232 |

Hop 19 takes the ion from the site of atom 18 in cell [0 −1 0] to that of atom 17. At the highest image its neighbours are Li at 2.38, Li at 2.48, Br at 3.46, Br at 3.54, Br at 3.64, Br at 3.65 Å.

| Path (Å) | x | y | z | Energy (eV) |
| --- | --- | --- | --- | --- |
| 0.00 | 0.503 | -0.485 | 0.253 | 0.234 |
| 0.88 | 0.484 | -0.485 | 0.246 | 0.414 |
| 1.76 | 0.501 | -0.450 | 0.256 | 1.403 |
| 2.63 | 0.536 | -0.376 | 0.281 | 1.481 |
| 3.50 | 0.584 | -0.271 | 0.313 | 1.585 |
| 4.30 | 0.633 | -0.179 | 0.344 | 1.316 |
| 5.10 | 0.647 | -0.085 | 0.363 | 0.811 |
| 5.90 | 0.656 | 0.004 | 0.377 | 0.430 |
| 6.70 | 0.664 | 0.072 | 0.390 | 0.290 |

Hop 20 takes the ion from the site of atom 18 in cell [0 0 0] to that of atom 11. At the highest image its neighbours are Li at 2.50, Br at 3.14, Br at 3.42, Br at 3.50, Br at 3.72, Li at 3.76 Å.

| Path (Å) | x | y | z | Energy (eV) |
| --- | --- | --- | --- | --- |
| 0.00 | 0.506 | 0.510 | 0.254 | 0.126 |
| 0.79 | 0.529 | 0.502 | 0.226 | 0.205 |
| 1.58 | 0.546 | 0.486 | 0.188 | 0.545 |
| 2.38 | 0.578 | 0.501 | 0.173 | 1.593 |
| 3.17 | 0.619 | 0.527 | 0.152 | 1.796 |
| 3.96 | 0.648 | 0.543 | 0.108 | 1.852 |
| 4.75 | 0.644 | 0.534 | 0.113 | 2.084 |
| 5.84 | 0.679 | 0.585 | 0.069 | 1.711 |
| 6.92 | 0.762 | 0.637 | 0.037 | 0.291 |

Hop 21 takes the ion from the site of atom 11 in cell [0 −1 1] to that of atom 8. At the highest image its neighbours are Fe at 2.25, Li at 3.38, Br at 3.41, Br at 3.45, Br at 3.80, Br at 3.82 Å. The tries that converged had saddles at 0.813, 0.813 and 0.813 eV.

| Path (Å) | x | y | z | Energy (eV) |
| --- | --- | --- | --- | --- |
| 0.00 | 0.786 | -0.353 | 1.042 | 0.280 |
| 0.72 | 0.767 | -0.302 | 1.028 | 0.333 |
| 1.44 | 0.739 | -0.239 | 1.006 | 0.521 |
| 2.16 | 0.712 | -0.192 | 0.990 | 0.739 |
| 2.88 | 0.685 | -0.132 | 0.970 | 0.813 |
| 3.68 | 0.664 | -0.063 | 0.944 | 0.728 |
| 4.47 | 0.649 | -0.003 | 0.918 | 0.526 |
| 5.25 | 0.648 | 0.016 | 0.891 | 0.271 |
| 6.02 | 0.649 | 0.054 | 0.876 | 0.127 |

Hop 22 takes the ion from the site of atom 20 in cell [0 0 −1] to that of atom 11. At the highest image its neighbours are Fe at 2.25, Br at 3.37, Br at 3.39, Li at 3.65, Br at 3.76, Br at 3.77 Å. The tries that converged had saddles at 0.927, 0.926 and 0.927 eV.

| Path (Å) | x | y | z | Energy (eV) |
| --- | --- | --- | --- | --- |
| 0.00 | 0.512 | 0.511 | -0.259 | 0.126 |
| 0.75 | 0.534 | 0.513 | -0.225 | 0.208 |
| 1.51 | 0.566 | 0.533 | -0.186 | 0.534 |
| 2.28 | 0.591 | 0.546 | -0.144 | 0.814 |
| 3.05 | 0.630 | 0.568 | -0.094 | 0.926 |
| 3.74 | 0.673 | 0.590 | -0.052 | 0.847 |
| 4.42 | 0.715 | 0.620 | -0.019 | 0.649 |
| 5.11 | 0.761 | 0.661 | 0.008 | 0.391 |
| 5.80 | 0.808 | 0.688 | 0.034 | 0.291 |

Hop 23 takes the ion from the site of atom 10 in cell [0 0 1] to that of atom 7. At the highest image its neighbours are Fe at 2.35, Fe at 3.28, Br at 3.51, Br at 3.60, Br at 3.62, Br at 3.78 Å. The tries that converged had saddles at 0.917, 0.914 and 1.700 eV.

| Path (Å) | x | y | z | Energy (eV) |
| --- | --- | --- | --- | --- |
| 0.00 | 0.350 | 0.923 | 1.109 | 0.000 |
| 0.68 | 0.332 | 0.922 | 1.091 | 0.105 |
| 1.36 | 0.306 | 0.917 | 1.072 | 0.431 |
| 2.04 | 0.268 | 0.910 | 1.051 | 0.751 |
| 2.72 | 0.218 | 0.899 | 1.025 | 0.914 |
| 3.96 | 0.145 | 0.882 | 0.957 | 0.682 |
| 5.20 | 0.108 | 0.855 | 0.889 | 0.899 |
| 6.43 | 0.085 | 0.796 | 0.843 | 0.589 |
| 7.66 | 0.078 | 0.775 | 0.827 | 0.278 |

Hop 24 takes the ion from the site of atom 12 in cell [1 0 0] to that of atom 8. At the highest image its neighbours are Fe at 2.35, Fe at 3.35, Br at 3.47, Br at 3.61, Br at 3.61, Br at 3.64 Å. The tries that converged had saddles at 0.856, 2.047 and 0.857 eV.

| Path (Å) | x | y | z | Energy (eV) |
| --- | --- | --- | --- | --- |
| 0.00 | 1.204 | 0.349 | 0.961 | 0.278 |
| 0.99 | 1.172 | 0.320 | 0.958 | 0.504 |
| 1.98 | 1.133 | 0.282 | 0.953 | 0.744 |
| 2.97 | 1.057 | 0.207 | 0.944 | 0.667 |
| 3.96 | 0.955 | 0.175 | 0.943 | 0.604 |
| 4.94 | 0.848 | 0.137 | 0.925 | 0.856 |
| 5.82 | 0.760 | 0.113 | 0.905 | 0.639 |
| 6.69 | 0.702 | 0.096 | 0.894 | 0.304 |
| 7.57 | 0.652 | 0.077 | 0.889 | 0.125 |

Hop 25 takes the ion from the site of atom 13 in cell [1 0 0] to that of atom 9. At the highest image its neighbours are Sn at 2.62, Li at 2.68, Li at 2.74, Br at 3.64, Br at 3.66, Br at 3.70 Å.

| Path (Å) | x | y | z | Energy (eV) |
| --- | --- | --- | --- | --- |
| 0.00 | 1.060 | 0.785 | 0.329 | 0.000 |
| 1.06 | 1.062 | 0.776 | 0.328 | 0.227 |
| 2.12 | 1.062 | 0.775 | 0.328 | 0.702 |
| 3.18 | 1.063 | 0.774 | 0.328 | 0.910 |
| 4.96 | 1.065 | 0.778 | 0.329 | 0.473 |
| 6.74 | 1.067 | 0.699 | 0.275 | 0.551 |
| 8.51 | 1.044 | 0.598 | 0.250 | 0.829 |
| 10.27 | 0.986 | 0.420 | 0.207 | 0.649 |
| 12.03 | 0.928 | 0.230 | 0.175 | 0.243 |

Hop 27 takes the ion from the site of atom 12 in cell [1 0 −1] to that of atom 11. At the highest image its neighbours are Br at 2.95, Li at 3.09, Fe at 3.44, Br at 3.48, Br at 3.64, Br at 3.70 Å.

| Path (Å) | x | y | z | Energy (eV) |
| --- | --- | --- | --- | --- |
| 0.00 | 1.217 | 0.360 | -0.035 | 0.127 |
| 1.18 | 1.146 | 0.416 | -0.009 | 0.373 |
| 2.36 | 1.051 | 0.491 | 0.038 | 0.935 |
| 3.54 | 0.941 | 0.552 | 0.058 | 2.076 |
| 4.36 | 0.874 | 0.581 | 0.055 | 1.956 |
| 5.18 | 0.832 | 0.612 | 0.046 | 1.712 |
| 6.01 | 0.811 | 0.633 | 0.022 | 1.485 |
| 6.84 | 0.793 | 0.639 | 0.018 | 0.241 |
| 7.66 | 0.783 | 0.640 | 0.035 | 0.126 |

Hop 28 takes the ion from the site of atom 20 in cell [0 −1 0] to that of atom 8. At the highest image its neighbours are Fe at 2.28, Li at 3.09, Br at 3.55, Br at 3.61, Li at 3.76, Br at 3.76 Å. The tries that converged had saddles at 0.807, 0.807 and 0.806 eV.

| Path (Å) | x | y | z | Energy (eV) |
| --- | --- | --- | --- | --- |
| 0.00 | 0.528 | -0.523 | 0.761 | 0.280 |
| 0.64 | 0.531 | -0.487 | 0.760 | 0.387 |
| 1.28 | 0.517 | -0.464 | 0.753 | 0.566 |
| 1.93 | 0.525 | -0.426 | 0.756 | 0.708 |
| 2.58 | 0.544 | -0.383 | 0.764 | 0.806 |
| 3.53 | 0.575 | -0.293 | 0.779 | 0.545 |
| 4.48 | 0.590 | -0.169 | 0.805 | 0.450 |
| 5.42 | 0.600 | -0.053 | 0.836 | 0.339 |
| 6.37 | 0.618 | 0.051 | 0.870 | 0.290 |

Hop 29 takes the ion from the site of atom 20 in cell [0 0 0] to that of atom 16. At the highest image its neighbours are Sn at 2.62, Li at 2.71, Li at 2.75, Br at 3.64, Br at 3.67, Br at 3.70 Å. The tries that converged had saddles at 0.926, 0.927 and 0.926 eV.

| Path (Å) | x | y | z | Energy (eV) |
| --- | --- | --- | --- | --- |
| 0.00 | 0.500 | 0.490 | 0.744 | 0.234 |
| 1.63 | 0.487 | 0.641 | 0.708 | 0.536 |
| 3.25 | 0.453 | 0.799 | 0.678 | 0.716 |
| 4.88 | 0.426 | 0.863 | 0.652 | 0.523 |
| 6.50 | 0.396 | 0.910 | 0.630 | 0.246 |
| 8.14 | 0.333 | 0.917 | 0.609 | 0.482 |
| 9.79 | 0.331 | 0.918 | 0.608 | 0.926 |
| 11.11 | 0.329 | 0.919 | 0.606 | 0.636 |
| 12.43 | 0.322 | 0.922 | 0.605 | 0.291 |

Hop 30 takes the ion from the site of atom 8 in cell [0 1 0] to that of atom 7. At the highest image its neighbours are Li at 2.39, Li at 2.43, Br at 3.57, Br at 3.60, Br at 3.64, Br at 3.68 Å.

| Path (Å) | x | y | z | Energy (eV) |
| --- | --- | --- | --- | --- |
| 0.00 | 0.646 | 1.068 | 0.891 | 0.001 |
| 0.99 | 0.546 | 0.987 | 0.888 | 0.160 |
| 1.99 | 0.430 | 0.886 | 0.870 | 0.470 |
| 2.98 | 0.319 | 0.800 | 0.846 | 1.056 |
| 3.98 | 0.218 | 0.790 | 0.836 | 1.590 |
| 5.11 | 0.170 | 0.780 | 0.832 | 1.228 |
| 6.24 | 0.098 | 0.756 | 0.826 | 1.122 |
| 7.36 | 0.039 | 0.760 | 0.831 | 0.775 |
| 8.50 | 0.078 | 0.772 | 0.826 | 0.280 |

Hop 31 takes the ion from the site of atom 18 in cell [0 0 0] to that of atom 13. At the highest image its neighbours are Fe at 2.40, Li at 2.75, Br at 3.54, Br at 3.56, Br at 3.60, Br at 3.82 Å. The tries that converged had saddles at 0.868, 0.868 and 0.868 eV.

| Path (Å) | x | y | z | Energy (eV) |
| --- | --- | --- | --- | --- |
| 0.00 | 0.500 | 0.510 | 0.256 | 0.242 |
| 1.71 | 0.358 | 0.592 | 0.265 | 0.614 |
| 3.41 | 0.189 | 0.648 | 0.273 | 0.868 |
| 5.11 | 0.104 | 0.704 | 0.278 | 0.662 |
| 6.79 | 0.063 | 0.759 | 0.304 | 0.429 |
| 8.46 | 0.058 | 0.786 | 0.329 | 0.619 |
| 10.13 | 0.061 | 0.789 | 0.329 | 0.608 |
| 11.79 | 0.063 | 0.792 | 0.329 | 0.417 |
| 13.44 | 0.065 | 0.791 | 0.330 | 0.292 |

Hop 32 takes the ion from the site of atom 20 in cell [0 0 0] to that of atom 15. At the highest image its neighbours are Sn at 2.62, Li at 2.69, Li at 2.78, Br at 3.65, Br at 3.67, Br at 3.67 Å. The tries that converged had saddles at 0.926, 0.927 and 0.932 eV.

| Path (Å) | x | y | z | Energy (eV) |
| --- | --- | --- | --- | --- |
| 0.00 | 0.499 | 0.492 | 0.744 | 0.221 |
| 1.52 | 0.589 | 0.561 | 0.690 | 0.526 |
| 3.03 | 0.701 | 0.628 | 0.641 | 0.766 |
| 4.55 | 0.748 | 0.666 | 0.600 | 0.573 |
| 6.06 | 0.793 | 0.668 | 0.550 | 0.535 |
| 7.58 | 0.798 | 0.663 | 0.538 | 0.926 |
| 8.49 | 0.798 | 0.662 | 0.536 | 0.792 |
| 9.40 | 0.797 | 0.661 | 0.533 | 0.462 |
| 10.31 | 0.791 | 0.656 | 0.530 | 0.290 |

Hop 33 takes the ion from the site of atom 12 in cell [0 0 −1] to that of atom 10. At the highest image its neighbours are Br at 2.99, Br at 3.35, Br at 3.55, Br at 3.57, Li at 3.81, Fe at 3.88 Å.

| Path (Å) | x | y | z | Energy (eV) |
| --- | --- | --- | --- | --- |
| 0.00 | 0.215 | 0.349 | -0.034 | 0.280 |
| 0.98 | 0.225 | 0.344 | -0.016 | 0.497 |
| 1.97 | 0.240 | 0.348 | -0.006 | 1.648 |
| 2.97 | 0.255 | 0.375 | -0.031 | 2.009 |
| 3.96 | 0.274 | 0.445 | -0.014 | 2.061 |
| 4.94 | 0.288 | 0.574 | 0.023 | 2.194 |
| 5.98 | 0.357 | 0.711 | 0.062 | 2.099 |
| 7.02 | 0.349 | 0.829 | 0.085 | 1.391 |
| 8.06 | 0.356 | 0.930 | 0.116 | 0.126 |

Hop 34 takes the ion from the site of atom 15 in cell [−1 0 0] to that of atom 14. At the highest image its neighbours are Li at 2.36, Li at 2.36, Br at 3.52, Br at 3.53, Br at 3.57, Sn at 3.58 Å.

| Path (Å) | x | y | z | Energy (eV) |
| --- | --- | --- | --- | --- |
| 0.00 | -0.193 | 0.649 | 0.529 | 0.220 |
| 0.64 | -0.155 | 0.632 | 0.522 | 0.281 |
| 1.28 | -0.104 | 0.608 | 0.514 | 0.504 |
| 1.92 | -0.047 | 0.564 | 0.506 | 0.940 |
| 2.56 | -0.006 | 0.499 | 0.500 | 1.235 |
| 3.24 | 0.041 | 0.432 | 0.493 | 0.923 |
| 3.90 | 0.104 | 0.388 | 0.485 | 0.493 |
| 4.56 | 0.155 | 0.367 | 0.478 | 0.280 |
| 5.20 | 0.192 | 0.351 | 0.470 | 0.220 |

Hop 35 takes the ion from the site of atom 14 in cell [1 0 0] to that of atom 9. At the highest image its neighbours are Fe at 2.42, Li at 2.49, Br at 3.47, Br at 3.53, Sn at 3.56, Br at 3.58 Å. The tries that converged had saddles at 0.865, 1.191 and 0.865 eV.

| Path (Å) | x | y | z | Energy (eV) |
| --- | --- | --- | --- | --- |
| 0.00 | 1.201 | 0.342 | 0.461 | 0.000 |
| 1.49 | 1.205 | 0.342 | 0.459 | 0.357 |
| 2.98 | 1.206 | 0.342 | 0.459 | 0.801 |
| 4.47 | 1.210 | 0.341 | 0.457 | 0.545 |
| 5.95 | 1.225 | 0.301 | 0.432 | 0.179 |
| 7.45 | 1.196 | 0.296 | 0.397 | 0.614 |
| 8.96 | 1.153 | 0.284 | 0.343 | 0.865 |
| 10.52 | 1.039 | 0.234 | 0.261 | 0.564 |
| 12.08 | 0.934 | 0.230 | 0.182 | 0.222 |

Hop 36 takes the ion from the site of atom 16 in cell [0 0 0] to that of atom 14. At the highest image its neighbours are Li at 2.36, Li at 2.46, Br at 3.46, Br at 3.51, Sn at 3.55, Br at 3.56 Å.

| Path (Å) | x | y | z | Energy (eV) |
| --- | --- | --- | --- | --- |
| 0.00 | 0.341 | 0.929 | 0.604 | 0.221 |
| 0.62 | 0.328 | 0.882 | 0.587 | 0.280 |
| 1.23 | 0.305 | 0.828 | 0.565 | 0.503 |
| 1.83 | 0.278 | 0.772 | 0.546 | 0.814 |
| 2.43 | 0.258 | 0.700 | 0.527 | 1.142 |
| 3.03 | 0.260 | 0.624 | 0.516 | 1.335 |
| 3.87 | 0.248 | 0.508 | 0.501 | 1.126 |
| 4.72 | 0.221 | 0.399 | 0.490 | 0.478 |
| 5.58 | 0.209 | 0.343 | 0.473 | 0.230 |

Hop 37 takes the ion from the site of atom 17 in cell [0 0 0] to that of atom 14. At the highest image its neighbours are Li at 2.42, Sn at 3.41, Br at 3.43, Br at 3.49, Br at 3.62, Br at 3.77 Å.

| Path (Å) | x | y | z | Energy (eV) |
| --- | --- | --- | --- | --- |
| 0.00 | 0.666 | 0.078 | 0.395 | 0.221 |
| 0.71 | 0.643 | 0.088 | 0.405 | 0.296 |
| 1.40 | 0.612 | 0.109 | 0.423 | 0.603 |
| 2.08 | 0.548 | 0.144 | 0.430 | 1.380 |
| 2.76 | 0.475 | 0.177 | 0.435 | 1.693 |
| 3.59 | 0.382 | 0.210 | 0.447 | 1.215 |
| 4.42 | 0.312 | 0.264 | 0.454 | 0.686 |
| 5.23 | 0.252 | 0.311 | 0.461 | 0.346 |
| 6.02 | 0.211 | 0.339 | 0.467 | 0.231 |

Hop 38 takes the ion from the site of atom 13 in cell [1 0 0] to that of atom 11. At the highest image its neighbours are Li at 2.46, Br at 2.91, Br at 3.46, Br at 3.59, Br at 3.76, Br at 3.76 Å.

| Path (Å) | x | y | z | Energy (eV) |
| --- | --- | --- | --- | --- |
| 0.00 | 1.061 | 0.798 | 0.329 | 0.126 |
| 0.75 | 1.040 | 0.788 | 0.311 | 0.278 |
| 1.50 | 1.010 | 0.755 | 0.274 | 0.980 |
| 2.26 | 0.983 | 0.717 | 0.224 | 1.635 |
| 3.02 | 0.974 | 0.708 | 0.180 | 1.924 |
| 3.79 | 0.931 | 0.689 | 0.123 | 1.967 |
| 4.46 | 0.884 | 0.682 | 0.090 | 1.657 |
| 5.13 | 0.840 | 0.676 | 0.053 | 0.407 |
| 5.81 | 0.786 | 0.636 | 0.031 | 0.243 |

Hop 39 takes the ion from the site of atom 13 in cell [1 −1 0] to that of atom 9. At the highest image its neighbours are Fe at 2.44, Li at 2.53, Sn at 3.50, Br at 3.52, Br at 3.59, Br at 3.60 Å. The tries that converged had saddles at 0.882, 1.252 and 1.252 eV.

| Path (Å) | x | y | z | Energy (eV) |
| --- | --- | --- | --- | --- |
| 0.00 | 1.060 | -0.204 | 0.323 | 0.000 |
| 1.49 | 1.064 | -0.201 | 0.322 | 0.362 |
| 2.99 | 1.065 | -0.201 | 0.321 | 0.803 |
| 4.49 | 1.069 | -0.198 | 0.320 | 0.534 |
| 5.98 | 1.109 | -0.143 | 0.319 | 0.180 |
| 7.49 | 1.091 | -0.098 | 0.297 | 0.621 |
| 9.01 | 1.066 | -0.033 | 0.265 | 0.882 |
| 10.72 | 0.993 | 0.106 | 0.225 | 0.551 |
| 12.44 | 0.928 | 0.222 | 0.176 | 0.244 |

Hop 40 takes the ion from the site of atom 11 in cell [0 −1 0] to that of atom 9. At the highest image its neighbours are Li at 2.50, Br at 3.02, Br at 3.52, Br at 3.68, Br at 3.68, Br at 3.77 Å.

| Path (Å) | x | y | z | Energy (eV) |
| --- | --- | --- | --- | --- |
| 0.00 | 0.793 | -0.342 | 0.041 | 0.000 |
| 0.83 | 0.832 | -0.245 | 0.053 | 0.102 |
| 1.66 | 0.857 | -0.124 | 0.063 | 0.381 |
| 2.49 | 0.875 | -0.019 | 0.083 | 1.381 |
| 3.33 | 0.888 | 0.051 | 0.110 | 1.699 |
| 4.64 | 0.898 | 0.153 | 0.156 | 1.279 |
| 5.93 | 0.940 | 0.263 | 0.180 | 1.201 |
| 7.21 | 0.983 | 0.250 | 0.172 | 0.713 |
| 8.50 | 0.920 | 0.216 | 0.173 | 0.126 |

Hop 41 takes the ion from the site of atom 10 in cell [0 −1 1] to that of atom 8. At the highest image its neighbours are Fe at 2.52, Fe at 2.52, Br at 3.54, Br at 3.54, Li at 3.55, Li at 3.57 Å. The tries that converged had saddles at 0.996, 0.996 and 0.996 eV.

| Path (Å) | x | y | z | Energy (eV) |
| --- | --- | --- | --- | --- |
| 0.00 | 0.356 | -0.069 | 1.112 | 0.278 |
| 1.37 | 0.380 | -0.069 | 1.099 | 0.565 |
| 2.73 | 0.406 | -0.066 | 1.081 | 0.912 |
| 4.10 | 0.449 | -0.057 | 1.043 | 0.862 |
| 5.47 | 0.503 | 0.002 | 0.999 | 0.996 |
| 6.87 | 0.554 | 0.056 | 0.956 | 0.842 |
| 8.26 | 0.589 | 0.065 | 0.923 | 0.923 |
| 9.65 | 0.617 | 0.069 | 0.904 | 0.577 |
| 11.02 | 0.643 | 0.069 | 0.888 | 0.279 |

Hop 42 takes the ion from the site of atom 15 in cell [0 0 0] to that of atom 14. At the highest image its neighbours are Li at 2.43, Li at 2.43, Br at 3.55, Br at 3.55, Br at 3.64, Br at 3.64 Å.

| Path (Å) | x | y | z | Energy (eV) |
| --- | --- | --- | --- | --- |
| 0.00 | 0.791 | 0.658 | 0.532 | 0.223 |
| 0.91 | 0.763 | 0.656 | 0.533 | 0.384 |
| 1.82 | 0.717 | 0.642 | 0.529 | 0.883 |
| 2.73 | 0.614 | 0.571 | 0.519 | 1.479 |
| 3.65 | 0.500 | 0.500 | 0.500 | 1.684 |
| 4.58 | 0.386 | 0.429 | 0.481 | 1.478 |
| 5.50 | 0.282 | 0.358 | 0.471 | 0.878 |
| 6.41 | 0.236 | 0.344 | 0.467 | 0.380 |
| 7.32 | 0.208 | 0.342 | 0.468 | 0.221 |

Hop 43 takes the ion from the site of atom 19 in cell [0 0 0] to that of atom 15. At the highest image its neighbours are Li at 2.35, Li at 2.50, Br at 3.43, Br at 3.51, Sn at 3.51, Br at 3.58 Å.

| Path (Å) | x | y | z | Energy (eV) |
| --- | --- | --- | --- | --- |
| 0.00 | 0.928 | 0.202 | 0.673 | 0.221 |
| 0.76 | 0.904 | 0.235 | 0.652 | 0.320 |
| 1.53 | 0.879 | 0.280 | 0.623 | 0.641 |
| 2.30 | 0.861 | 0.337 | 0.593 | 1.094 |
| 3.09 | 0.836 | 0.423 | 0.579 | 1.402 |
| 3.75 | 0.821 | 0.502 | 0.567 | 1.250 |
| 4.43 | 0.821 | 0.583 | 0.555 | 0.819 |
| 5.12 | 0.811 | 0.646 | 0.544 | 0.305 |
| 5.82 | 0.797 | 0.663 | 0.535 | 0.243 |

Hop 44 takes the ion from the site of atom 17 in cell [0 1 0] to that of atom 16. At the highest image its neighbours are Sn at 3.05, Sn at 3.07, Br at 3.48, Br at 3.49, Br at 3.51, Br at 3.52 Å.

| Path (Å) | x | y | z | Energy (eV) |
| --- | --- | --- | --- | --- |
| 0.00 | 0.664 | 1.076 | 0.395 | 0.234 |
| 0.73 | 0.641 | 1.069 | 0.412 | 0.305 |
| 1.47 | 0.608 | 1.051 | 0.441 | 0.585 |
| 2.23 | 0.568 | 1.024 | 0.473 | 1.030 |
| 2.99 | 0.502 | 1.002 | 0.498 | 1.666 |
| 3.76 | 0.436 | 0.981 | 0.523 | 1.041 |
| 4.52 | 0.397 | 0.953 | 0.555 | 0.607 |
| 5.29 | 0.361 | 0.931 | 0.586 | 0.314 |
| 6.06 | 0.336 | 0.924 | 0.605 | 0.231 |

Hop 45 takes the ion from the site of atom 17 in cell [0 1 0] to that of atom 13. At the highest image its neighbours are Li at 2.45, Sn at 3.32, Br at 3.45, Br at 3.45, Br at 3.64, Br at 3.79 Å.

| Path (Å) | x | y | z | Energy (eV) |
| --- | --- | --- | --- | --- |
| 0.00 | 0.668 | 1.076 | 0.393 | 0.245 |
| 0.70 | 0.646 | 1.065 | 0.396 | 0.315 |
| 1.41 | 0.606 | 1.036 | 0.398 | 0.638 |
| 2.13 | 0.523 | 1.002 | 0.388 | 1.459 |
| 2.84 | 0.430 | 0.972 | 0.378 | 1.833 |
| 3.71 | 0.317 | 0.926 | 0.371 | 1.314 |
| 4.59 | 0.220 | 0.868 | 0.353 | 0.752 |
| 5.47 | 0.131 | 0.819 | 0.338 | 0.371 |
| 6.36 | 0.065 | 0.794 | 0.328 | 0.232 |

A hop's forward barrier is its saddle less its start, and its backward one the saddle less its end. The last column is the furthest that any other atom ends from where it began, which is large when the hop rearranges its surroundings.

| Hop | Length (Å) | Start (eV) | Saddle (eV) | End (eV) | Forward (eV) | Back (eV) | Steps | Others move (Å) |
| --- | --- | --- | --- | --- | --- | --- | --- | --- |
| 1 | 3.65 | 0.221 | 0.693 | 0.231 | 0.472 | 0.461 | 83 | 0.57 |
| 2 | 3.65 | 0.231 | 0.390 | 0.245 | 0.159 | 0.145 | 95 | 0.54 |
| 3 | 3.65 | 0.220 | 0.761 | 0.242 | 0.541 | 0.519 | 83 | 0.58 |
| 4 | 3.70 | 0.234 | 0.456 | 0.244 | 0.221 | 0.212 | 47 | 0.55 |
| 5 | 3.70 | 0.221 | 0.536 | 0.231 | 0.315 | 0.305 | 53 | 0.57 |
| 6 | 3.70 | 0.241 | 0.557 | 0.220 | 0.315 | 0.336 | 45 | 0.56 |
| 7 | 3.75 | 0.221 | 1.525 | 0.290 | 1.305 | 1.235 | 92 | 1.57 |
| 8 | 3.75 | 0.000 | 1.678 | 0.126 | 1.678 | 1.552 | 123 | 1.92 |
| 9 | 3.75 | 0.001 | 0.805 | 0.126 | 0.804 | 0.679 | 67 | 3.26 |
| 10 | 3.78 | 0.126 | 0.795 | 0.126 | 0.669 | 0.669 | 158 | 1.86 |
| 11 | 3.81 | 0.242 | 1.411 | 0.292 | 1.169 | 1.120 | 68 | 1.58 |
| 12 | 3.81 | 0.279 | 2.134 | 0.290 | 1.855 | 1.844 | 117 | 1.92 |
| 13 | 3.81 | 0.000 | 1.138 | 0.231 | 1.138 | 0.907 | 98 | 1.97 |
| 14 | 3.82 | 0.000 | 0.793 | 0.293 | 0.793 | 0.501 | 124 | 2.89 |
| 15 | 3.83 | 0.000 | 1.470 | 0.293 | 1.470 | 1.177 | 92 | 1.93 |
| 16 | 3.83 | 0.000 | 0.910 | 0.280 | 0.910 | 0.630 | 55 | 3.08 |
| 17 | 3.83 | 0.278 | 0.811 | 0.244 | 0.532 | 0.566 | 221 | 1.92 |
| 18 | 3.83 | 0.278 | 0.810 | 0.232 | 0.532 | 0.578 | 196 | 1.89 |
| 19 | 3.84 | 0.234 | 1.585 | 0.290 | 1.351 | 1.295 | 81 | 1.56 |
| 20 | 3.84 | 0.126 | 2.084 | 0.291 | 1.957 | 1.793 | 102 | 1.88 |
| 21 | 3.84 | 0.280 | 0.813 | 0.127 | 0.533 | 0.686 | 57 | 3.09 |
| 22 | 3.85 | 0.126 | 0.926 | 0.291 | 0.800 | 0.635 | 62 | 2.51 |
| 23 | 3.86 | 0.000 | 0.914 | 0.278 | 0.914 | 0.636 | 126 | 1.96 |
| 24 | 3.86 | 0.278 | 0.856 | 0.125 | 0.578 | 0.731 | 118 | 1.94 |
| 25 | 3.86 | 0.000 | 0.910 | 0.243 | 0.910 | 0.667 | 238 | 1.91 |
| 26 | 3.87 | did not converge |  |  |  |  |  |  |
| 27 | 3.87 | 0.127 | 2.076 | 0.126 | 1.950 | 1.950 | 137 | 1.85 |
| 28 | 3.88 | 0.280 | 0.806 | 0.290 | 0.526 | 0.516 | 100 | 2.82 |
| 29 | 3.88 | 0.234 | 0.926 | 0.291 | 0.693 | 0.635 | 188 | 1.57 |
| 30 | 3.88 | 0.001 | 1.590 | 0.280 | 1.590 | 1.311 | 83 | 1.94 |
| 31 | 3.88 | 0.242 | 0.868 | 0.292 | 0.626 | 0.576 | 243 | 1.58 |
| 32 | 3.88 | 0.221 | 0.926 | 0.290 | 0.705 | 0.636 | 194 | 1.56 |
| 33 | 3.89 | 0.280 | 2.194 | 0.126 | 1.914 | 2.069 | 135 | 1.91 |
| 34 | 3.90 | 0.220 | 1.235 | 0.220 | 1.015 | 1.015 | 56 | 0.45 |
| 35 | 3.90 | 0.000 | 0.865 | 0.222 | 0.865 | 0.643 | 206 | 1.92 |
| 36 | 3.91 | 0.221 | 1.335 | 0.230 | 1.114 | 1.104 | 74 | 0.49 |
| 37 | 3.92 | 0.221 | 1.693 | 0.231 | 1.472 | 1.462 | 87 | 0.42 |
| 38 | 3.93 | 0.126 | 1.967 | 0.243 | 1.842 | 1.724 | 62 | 1.81 |
| 39 | 3.95 | 0.000 | 0.882 | 0.244 | 0.881 | 0.638 | 218 | 1.92 |
| 40 | 3.95 | 0.000 | 1.699 | 0.126 | 1.699 | 1.573 | 122 | 1.97 |
| 41 | 3.95 | 0.278 | 0.996 | 0.279 | 0.718 | 0.718 | 186 | 1.92 |
| 42 | 3.95 | 0.223 | 1.684 | 0.221 | 1.462 | 1.464 | 116 | 0.42 |
| 43 | 3.96 | 0.221 | 1.402 | 0.243 | 1.181 | 1.160 | 64 | 0.51 |
| 44 | 3.98 | 0.234 | 1.666 | 0.231 | 1.431 | 1.435 | 64 | 0.40 |
| 45 | 3.99 | 0.245 | 1.833 | 0.232 | 1.588 | 1.601 | 85 | 0.40 |

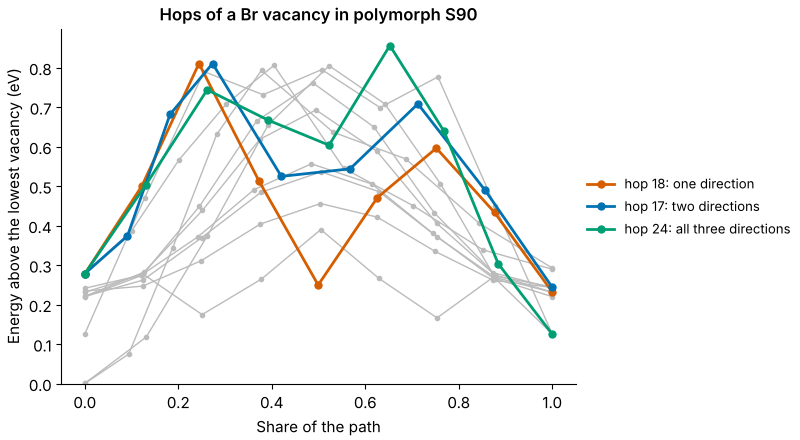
The energy along the ten lowest hops of a Br vacancy in polymorph S90, and 3 more that open a way across, with a point for each image of the band. The coloured ones are those that first open a way across the crystal.

The ends also give a vacancy's energy on each kind of site. Where the lowest and highest differ, the vacancy can relax in more than one way.

| Atoms | Lowest end (eV) | Highest end (eV) |
| --- | --- | --- |
| 7 and 9 | 0.000 | 0.001 |
| 11 and 12 | 0.125 | 0.127 |
| 14 and 15 | 0.220 | 0.223 |
| 16 and 17 | 0.230 | 0.234 |
| 13 and 19 | 0.241 | 0.245 |
| 8 and 10 | 0.278 | 0.280 |
| 18 and 20 | 0.290 | 0.293 |

An easy hop may only rattle a vacancy between two sites. So the hops and their copies under the symmetry were added in order of their saddles, until they joined a site to its own image in another cell. That saddle, measured from the lowest vacancy, is the barrier to crossing the crystal.

| Crosses | Barrier (eV) | Set by hop |
| --- | --- | --- |
| along [1 −1 1] | 0.810 | 18 |
| within the (0 1 1) planes | 0.811 | 17 |
| in all three directions | 0.856 | 24 |

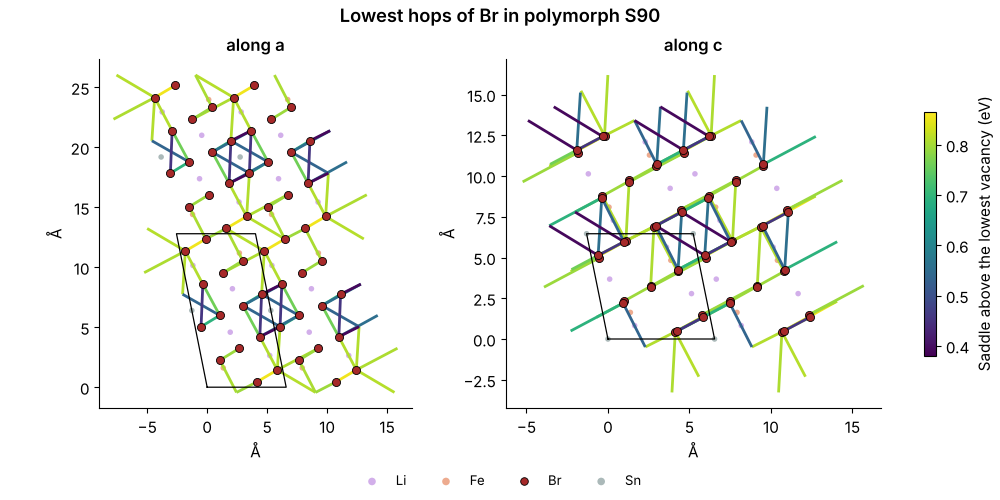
The Br sites of polymorph S90 (outlined) and the hops between them whose saddles lie at most 0.86 eV above the lowest vacancy, drawn as straight lines and coloured by that height. They cross the crystal in all three directions. The black outline is the smallest cell (a, b, c = 6.63, 6.68, 13.23 Å; α, β, γ = 99°, 99°, 100°), whose axes needn't be the conventional cell's. Hops that overlap in projection may lie at different depths.

A vacancy's strain and charge reach its images, so the limiting hops were found again in 3×3×2 cells (378 sites, 19.2 Å wide). The largest of the changes in a hop's forward barrier, its backward barrier and its saddle's height above the band's lowest point is taken as the error, or 0.01 eV if it's less.

| Hop | The band's energies in the larger box (eV) | Forward and back there (eV) | In the first box (eV) |
| --- | --- | --- | --- |
| 17 | 0.000, 0.108, 0.167, 0.283, -0.010, -0.023, 0.160, -0.044, -0.304 | 0.283, 0.587 | 0.532, 0.566 |
| 18 | 0.000, 0.162, 0.301, -0.009, -0.299, -0.074, 0.054, -0.112, -0.315 | 0.301, 0.617 | 0.532, 0.578 |
| 24 | 0.000, 0.241, -0.030, -0.143, -0.007, 0.333, 0.171, -0.055, -0.114 | 0.333, 0.447 | 0.578, 0.731 |

In hops 18 and 17 the difference between the ends, or the band's dip below its start, changes by over 0.1 eV, so the vacancy relaxed differently in the larger box.

A Br vacancy crosses the crystal along [1 −1 1] over 0.81 ± 0.23 eV, within the (0 1 1) planes over 0.81 ± 0.25 eV and in all three directions over 0.86 ± 0.28 eV. The error is the change in the limiting hop's own barrier in a larger box,
  though a way in more directions may need an earlier row's hop too, and share its error. It leaves out any change in that hop's height above the lowest vacancy, and the potential's own error. Of the 45 bands, 1 did not converge and is left out, so an easier way may exist.

With no vacancies put in, no diffusion of Br through the framework was resolved in 40 ps at up to 625 K.

### Diffusion of Li with vacancies

A perfect crystal this small has no vacancies, so 1 of its 48 Li ions was taken out, at random, and the cell was given a charge of -1. That stands for a doped sample whose dopants don't trap the vacancies. Each run had the lattice of the perfect crystal at its temperature, settled for 10 ps and was followed for 120 ps. D is a sixth of the slope of the mean squared displacement, between a tenth and four tenths of the run, with an error from resampling the ions. A hop is a move of over 1.8 Å in 2 ps. A run counts if under a tenth of the other atoms ended over 2 Å from where they began, and either D is over three times its error with ten ions beyond 2 Å, or over twice its error with five beyond 6 Å.

| Time (ps) | 450 K (Å²) | 490 K (Å²) | 540 K (Å²) | 580 K (Å²) | 620 K (Å²) |
| --- | --- | --- | --- | --- | --- |
| 0.1 | 0.454 | 0.502 | 0.585 | 0.648 | 0.703 |
| 0.2 | 0.503 | 0.613 | 0.787 | 0.953 | 1.082 |
| 0.3 | 0.609 | 0.749 | 0.998 | 1.237 | 1.433 |
| 0.6 | 0.666 | 0.908 | 1.317 | 1.789 | 2.185 |
| 1.1 | 0.709 | 1.041 | 1.600 | 2.364 | 2.993 |
| 2.0 | 0.761 | 1.231 | 2.058 | 3.280 | 4.283 |
| 3.6 | 0.871 | 1.530 | 2.836 | 4.827 | 6.342 |
| 6.6 | 0.995 | 1.932 | 4.042 | 7.460 | 10.077 |
| 12.0 | 1.109 | 2.775 | 6.072 | 11.759 | 16.588 |
| 18.0 | 1.218 | 3.711 | 8.196 | 16.159 | 24.336 |
| 24.0 | 1.369 | 4.790 | 10.024 | 20.465 | 31.830 |
| 30.0 | 1.450 | 5.432 | 11.594 | 25.038 | 40.108 |
| 36.0 | 1.600 | 6.296 | 13.152 | 28.144 | 47.995 |
| 42.0 | 1.697 | 7.002 | 14.331 | 31.634 | 55.974 |
| 48.0 | 1.763 | 7.881 | 15.175 | 34.889 | 66.151 |

The Nernst–Einstein conductivity is σ = n q² D / kT, which takes the ions to move independently. The second conductivity uses the displacement of all the ions together over 5 ps, which includes their correlations but is noisier, and counts hops that are later undone. Where under two ions went beyond 6 Å, the motion may be only local, and both are upper limits.

| T (K) | Hops | Ions beyond 2 Å | Beyond 6 Å | Other atoms moved (%) | D (cm²/s) | Principal values of D (cm²/s) | σ, independent (S/cm) | σ, together (S/cm) |
| --- | --- | --- | --- | --- | --- | --- | --- | --- |
| 450 | 55 | 7 | 2 | 0 | not resolved |  |  |  |
| 490 | 146 | 22 | 10 | 0 | 2.32e-6 ± 8.10e-7 | 4.00e-6, 2.07e-6, 9.04e-7 | 5.70e-2 | 1.14e-1 ± 1.94e-2 |
| 540 | 288 | 34 | 21 | 0 | 4.24e-6 ± 6.63e-7 | 5.06e-6, 4.58e-6, 3.08e-6 | 9.30e-2 | 1.93e-1 ± 3.73e-2 |
| 580 | 509 | 44 | 28 | 0 | 1.07e-5 ± 1.94e-6 | 1.44e-5, 1.23e-5, 5.45e-6 | 2.16e-1 | 4.25e-1 ± 6.82e-2 |
| 620 | 665 | 44 | 35 | 0 | 2.26e-5 ± 3.00e-6 | 3.32e-5, 2.17e-5, 1.30e-5 | 4.20e-1 | 3.95e-1 ± 6.04e-2 |

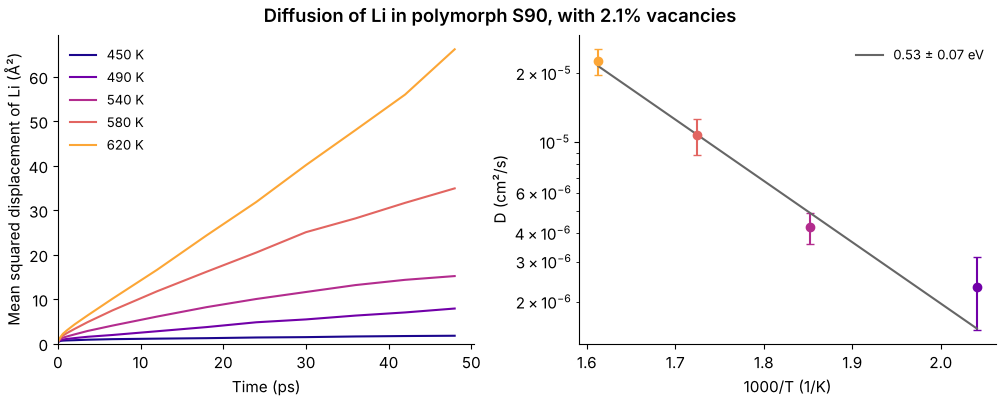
The mean squared displacement of Li in polymorph S90 with 2.1% of its sites empty, and its diffusion coefficient against inverse temperature in the runs with a resolved D and an intact framework, with the fitted line.

At 620 K the slope is 1.358 Å²/ps, so D = 1.358/6 Å²/ps = 2.26 × 10⁻⁵ cm²/s. There n = 47/7594 Å³ = 6.19 × 10²¹ cm⁻³, q = e and kT = 0.0534 eV. So σ = 6.19 × 10²¹ × 1.602 × 10⁻¹⁹ × 2.26 × 10⁻⁵ / 0.0534 = 4.20 × 10⁻¹ S/cm.

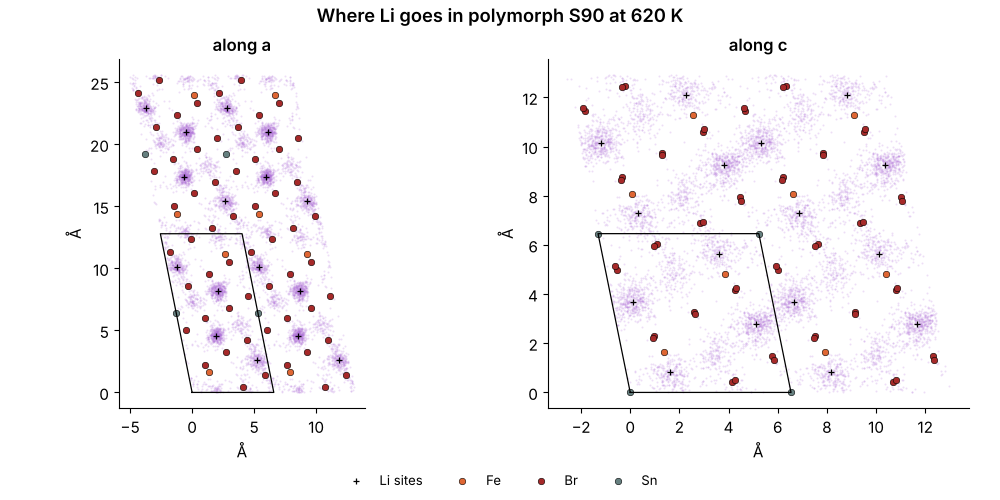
The positions that Li took in polymorph S90 at 620 K (small dots), from 40 frames folded into one cell and repeated. Crosses are its sites at rest, and circles the other atoms.

A line through ln D against 1/kT, for the 4 runs that count and have two ions beyond 6 Å, gives D = 4.6 × 10⁻¹ cm²/s × exp(−0.533 eV / kT), with χ² = 1.2 for each degree of freedom. The line's errors come from those of its points, enlarged if they scatter by more.

With 1 vacancy on 48 Li sites (2.1%), Li has a D of 2.3 × 10⁻⁵ cm²/s at 620 K, which by Nernst and Einstein is a conductivity of 4.2 × 10⁻¹ S/cm. From the runs at 490, 540, 580 and 620 K the activation energy is 0.53 ± 0.07 eV. That error takes the ions as independent, and so is too small where few vacancies make all the hops. The runs span too little to carry that line further. The number of vacancies was chosen and not calculated. The perfect crystal's D at 625 K is 2.42 × 10⁻⁵/2.26 × 10⁻⁵ = 107% of that with vacancies at 620 K. So there much of the motion needs no vacancy put in, and a colder crystal need not follow the same trend.

At 620 K the least principal value of D is 39% of the greatest, so the ions cross the crystal in all three directions, by ways for which there is no converged band.

## Field gradients and hyperfine fields at the nuclei of Li4Fe2SnBr14, polymorph S90

A nucleus with a spin above 1/2 isn't spherical, so its energy depends on its direction in the gradient of the electric field at its site. That gradient is a traceless tensor, zero at a cubic site, and comes mostly from the atom's own p and d electrons close to the nucleus. It is therefore a sensitive mark of how a site is bonded. Its principal values are ordered so that |Vxx| ≤ |Vyy| ≤ |Vzz|, and it is described by Vzz and the asymmetry η = |Vxx − Vyy|/|Vzz|. The sign of Vzz means little where η is near 1.

VASP finds the tensor from the all-electron density that the PAW method rebuilds inside each atom. The structures are held as they were relaxed in r²SCAN+rVV10, and the dispersion term, which hardly touches the density, is left out here. Each run is made in r²SCAN+U and again in LAK, a meta-GGA of another design, and the difference is the error bar. Each functional has its own zero of total energy, so the two energies can't be compared. The bar shows how far a value hangs on the functional, and leaves out the error of the structure, vibrations and spin–orbit coupling. Like atoms' values are averaged. A gradient under 0.005×10²¹ V/m² is within the numerical noise, and gets no η or coupling.

The coupling C_Q = eQVzz/h sets the levels of H = h C_Q [3Iz² − I(I + 1) + η(Ix² − Iy²)]/(4I(2I − 1)), whose transitions in no magnetic field are the lines of quadrupole resonance. Nuclear constants, which are inputs: ⁷Li, spin 3/2, Q = -40 mb; ⁷⁹Br, spin 3/2, Q = 308.7 mb; ⁵⁷Fe's excited level, Q = 160 mb, Eγ = 14.41 keV; ¹¹⁹Sn's excited level, Q = -132 mb, Eγ = 23.87 keV.

In a magnet, the spin density at and around a nucleus gives it a field. The contact part has a share from the valence electrons and one from the core, which their exchange polarises. VASP estimates the core's share afterwards, and in PBE whatever the valence's functional. The field at an ion with a large moment also hangs strongly on how exchange is treated, so it is far less sure than the change between two meta-GGAs says. The core here is only what the PAW file freezes, so a semicore s shell that the file treats as valence counts in the valence share. The two shares have opposite signs at an ion with a large moment. The dipolar part, from the spin density round the nucleus, is a traceless tensor, of which the principal value of largest size is given. The orbital part is left out.

Polymorph S90 has the space group P-1 and 21 atoms in its cell.

Spins in S90 are collinear and opposed, the lowest order found in this cell; in FeBr3 are parallel (ferromagnetic), as relaxed, which need not be the lowest order. The atoms of S90 stay where they were relaxed with parallel spins, and ± leaves out relaxing them again. U − J is 2.2 eV on Fe (set by HSE06's moment), in r²SCAN and LAK alike. The orbitals' filling isn't controlled, so a shell that can be filled in several ways need not be in the lowest, or in the same one in every run.

For reference, Li2SnBr6, FeBr3 and LiBr are relaxed in the same way and put through the same calculation. They made up the lowest mixture of competing phases at 0 K in the learned potential of the structure search. DFT may favour another mixture, so a sample that split could hold other phases, with other spectra.

### Li4Fe2SnBr14, polymorph S90

Within 0.02 Å its space group is P-1, and its cell of 21 atoms has these vectors in Å, which fix x, y and z: a₁ = (6.6653, -0.0017, -0.0052); a₂ = (-1.1194, 6.6253, -0.0019); a₃ = (-2.1873, -2.5768, 12.8629). Each atom's number in VASP's tables for this cell (a supercell has its own), its site and its fractional coordinates are:

```
  1 Li1   0.72284 0.86932 0.20653
  2 Li1   0.27716 0.13068 0.79347
  3 Li2   0.86991 0.43231 0.35853
  4 Li2   0.13009 0.56769 0.64147
  5 Fe1   0.73959 0.74739 0.87455
  6 Fe1   0.26041 0.25261 0.12545
  7 Br1   0.06777 0.77180 0.82432
  8 Br2   0.64476 0.06598 0.88813
  9 Br1   0.93223 0.22820 0.17568
 10 Br2   0.35524 0.93402 0.11187
 11 Br3   0.78181 0.64234 0.03375
 12 Br3   0.21819 0.35766 0.96625
 13 Br4   0.06779 0.79258 0.32756
 14 Br5   0.21183 0.34257 0.46812
 15 Br5   0.78817 0.65743 0.53188
 16 Br6   0.33652 0.92432 0.60711
 17 Br6   0.66348 0.07568 0.39289
 18 Br7   0.50106 0.50624 0.25232
 19 Br4   0.93221 0.20742 0.67244
 20 Br7   0.49894 0.49376 0.74768
 21 Sn1   0.00000 0.00000 0.50000
```

| Site | Atoms in the cell | Neighbours (within 1.2 times either atom's nearest, as they are or scaled by covalent radii, with no atom but hydrogen between; a cation among anions lists only those) |
| --- | --- | --- |
| Li1 | 2 | 6 Br at 2.67–2.84 Å |
| Li2 | 2 | 6 Br at 2.69–2.79 Å |
| Fe1 | 2 | 4 Br at 2.32–2.38 Å |
| Br1 | 2 | 1 Fe at 2.38 Å; 2 Li at 2.71–2.72 Å |
| Br2 | 2 | 1 Fe at 2.32 Å; 1 Li at 2.70 Å |
| Br3 | 2 | 1 Fe at 2.33 Å; 1 Li at 2.67 Å |
| Br4 | 2 | 1 Sn at 2.63 Å; 2 Li at 2.69–2.75 Å |
| Br5 | 2 | 1 Sn at 2.63 Å; 2 Li at 2.71–2.73 Å |
| Br6 | 2 | 1 Sn at 2.62 Å; 2 Li at 2.70–2.76 Å |
| Br7 | 2 | 1 Fe at 2.36 Å; 2 Li at 2.79–2.84 Å |
| Sn1 | 1 | 6 Br at 2.62–2.63 Å |

The main run is in r²SCAN+U, on a 4×4×2 mesh of k-points. Its settings, its last cycles and its gradients are:

```
ENCUT = 600
LASPH = True
EDIFF = 4.2e-06
ISMEAR = 0
SIGMA = 0.03
ISPIN = 2
LDAU = True
LDAUL = -1 2 -1 -1
LDAUU = 0.0 2.2 0.0 0.0
METAGGA = R2SCAN
LEFG = True

       N       E                     dE             d eps       ncg     rms          rms(c)
DAV:  17    -0.279740862624E+03   -0.23416E-04   -0.22851E-04 14550   0.263E-01    0.236E-02
DAV:  18    -0.279740875732E+03   -0.13108E-04   -0.46962E-05 13395   0.448E-02    0.123E-02
DAV:  19    -0.279740875702E+03    0.29873E-07   -0.22001E-06  6900   0.216E-02
   1 F= -.27974088E+03 E0= -.27974088E+03  d E =-.302965E-78  mag=    -0.0000

Electric field gradients (V/A^2)
---------------------------------------------------------------------
 ion       V_xx      V_yy      V_zz      V_xy      V_xz      V_yz
---------------------------------------------------------------------
   1      -0.034     0.243    -0.209     0.093     0.022    -0.068
   2      -0.034     0.243    -0.209     0.093     0.022    -0.068
   3       0.047    -0.163     0.116    -0.093     0.097     0.051
   4       0.047    -0.163     0.116    -0.093     0.097     0.051
   5      12.616    -7.060    -5.555     9.810    -1.627     8.435
   6      12.616    -7.060    -5.555     9.810    -1.627     8.435
   7     166.406   -79.156   -87.250    50.248  -106.030     7.213
   8     -21.025   132.378  -111.353  -127.635    16.740    19.189
   9     166.406   -79.156   -87.250    50.248  -106.030     7.213
  10     -21.025   132.378  -111.353  -127.635    16.740    19.189
  11    -121.071   -38.468   159.539   -15.095    -7.867  -111.674
  12    -121.071   -38.468   159.539   -15.095    -7.867  -111.674
  13    -113.433   -92.471   205.904   -72.972  -154.634   161.872
  14     -99.642   264.738  -165.096   174.779   -29.468   -67.995
  15     -99.642   264.738  -165.096   174.779   -29.468   -67.995
  16     126.833  -117.858    -8.975  -126.246   225.863   -91.601
  17     126.833  -117.858    -8.975  -126.246   225.863   -91.601
  18     -35.605    11.717    23.889    81.352   112.274   107.176
  19    -113.433   -92.471   205.904   -72.972  -154.634   161.872
  20     -35.605    11.717    23.889    81.352   112.274   107.176
  21       3.598    -2.385    -1.213     1.806    -5.149     0.832
```

For an error bar it is repeated in LAK+U, on a 4×4×2 mesh of k-points. Its settings, its last cycles and its gradients are:

```
ENCUT = 600
LASPH = True
EDIFF = 4.2e-06
ISMEAR = 0
SIGMA = 0.03
ISPIN = 2
LDAU = True
LDAUL = -1 2 -1 -1
LDAUU = 0.0 2.2 0.0 0.0
METAGGA = LAK
LEFG = True

       N       E                     dE             d eps       ncg     rms          rms(c)
DAV:  19     0.237748969189E+03    0.28489E-04   -0.86867E-06  8205   0.357E-02    0.129E-02
DAV:  20     0.237748993359E+03    0.24170E-04   -0.48547E-06  7500   0.540E-02    0.539E-03
DAV:  21     0.237748995009E+03    0.16501E-05   -0.91585E-06  7335   0.348E-02
   1 F= 0.23774900E+03 E0= 0.23774900E+03  d E =-.108116E-79  mag=    -0.0000

Electric field gradients (V/A^2)
---------------------------------------------------------------------
 ion       V_xx      V_yy      V_zz      V_xy      V_xz      V_yz
---------------------------------------------------------------------
   1      -0.055     0.248    -0.193     0.095     0.040    -0.070
   2      -0.055     0.248    -0.193     0.095     0.040    -0.070
   3       0.022    -0.157     0.135    -0.128     0.106     0.062
   4       0.022    -0.157     0.135    -0.128     0.106     0.062
   5      10.118    -5.666    -4.451     7.541    -1.340     6.825
   6      10.118    -5.666    -4.451     7.541    -1.340     6.825
   7     160.806   -76.316   -84.490    47.771  -101.041     6.921
   8     -21.076   127.707  -106.631  -122.249    14.894    18.143
   9     160.806   -76.316   -84.490    47.771  -101.041     6.921
  10     -21.076   127.707  -106.631  -122.249    14.894    18.143
  11    -117.060   -36.870   153.931   -14.688    -6.627  -107.285
  12    -117.060   -36.870   153.931   -14.688    -6.627  -107.285
  13    -111.096   -90.260   201.356   -71.652  -150.888   157.981
  14     -97.170   258.912  -161.742   170.846   -28.755   -66.661
  15     -97.170   258.912  -161.742   170.846   -28.755   -66.661
  16     124.396  -114.871    -9.525  -123.611   220.732   -89.314
  17     124.396  -114.871    -9.525  -123.611   220.732   -89.314
  18     -34.445    10.942    23.503    77.548   106.857   103.678
  19    -111.096   -90.260   201.356   -71.652  -150.888   157.981
  20     -34.445    10.942    23.503    77.548   106.857   103.678
  21       3.849    -2.508    -1.341     1.975    -5.423     0.866
```

VASP's hyperfine couplings need a net moment, so for those the cell is run in r²SCAN with its spins parallel, as a strong field would leave them.

```
       N       E                     dE             d eps       ncg     rms          rms(c)
DAV:  17    -0.279732573584E+03   -0.32236E-04   -0.20644E-04 15225   0.230E-01    0.289E-02
DAV:  18    -0.279732581086E+03   -0.75015E-05   -0.48566E-05 13770   0.476E-02    0.125E-02
DAV:  19    -0.279732582095E+03   -0.10092E-05   -0.27025E-06  6555   0.217E-02
   1 F= -.27973258E+03 E0= -.27973258E+03  d E =-.965408E-81  mag=     9.9997
```

In r²SCAN, every nucleus was given a gyromagnetic ratio of 1 MHz/T, so a coupling in MHz, times half of the cell's moment of 10.000 μB, is a field in tesla.

```
Fermi contact (isotropic) hyperfine coupling parameter (MHz)
 -------------------------------------------------------------
  ion      A_pw      A_1PS     A_1AE     A_1c      A_tot
 -------------------------------------------------------------
   1       0.004     0.003     0.040     0.000     0.040
   2       0.004     0.003     0.040     0.000     0.040
   3       0.001     0.001     0.015     0.000     0.015
   4       0.001     0.001     0.015     0.000     0.015
   5      12.062    12.055    16.351   -20.373    16.358
   6      12.062    12.055    16.351   -20.373    16.358
   7      -0.057    -0.061     1.813    -0.043     1.816
   8      -0.079    -0.083     1.567    -0.062     1.571
   9      -0.057    -0.061     1.813    -0.043     1.816
  10      -0.079    -0.083     1.567    -0.062     1.571
  11      -0.079    -0.082     1.655    -0.061     1.659
  12      -0.079    -0.082     1.655    -0.061     1.659
  13      -0.002    -0.002     0.202    -0.001     0.202
  14      -0.002    -0.002     0.101    -0.001     0.101
  15      -0.002    -0.002     0.101    -0.001     0.101
  16      -0.003    -0.003     0.161    -0.002     0.161
  17      -0.003    -0.003     0.161    -0.002     0.161
  18      -0.062    -0.066     1.695    -0.048     1.698
  19      -0.002    -0.002     0.202    -0.001     0.202
  20      -0.062    -0.066     1.695    -0.048     1.698
  21      -0.000    -0.000     0.192     0.001     0.192

Dipolar hyperfine coupling parameters (MHz)
 ---------------------------------------------------------------------
  ion      A_xx      A_yy      A_zz      A_xy      A_xz      A_yz
 ---------------------------------------------------------------------
   1       0.004     0.007    -0.011     0.006    -0.003    -0.002
   2       0.004     0.007    -0.011     0.006    -0.003    -0.002
   3       0.002    -0.021     0.018    -0.002    -0.000     0.004
   4       0.002    -0.021     0.018    -0.002    -0.000     0.004
   5       0.006     0.037    -0.043    -0.002     0.016     0.040
   6       0.006     0.037    -0.043    -0.002     0.016     0.040
   7       0.692    -0.408    -0.283     0.002    -0.119    -0.088
   8      -0.233     0.358    -0.126    -0.004    -0.201     0.031
   9       0.692    -0.408    -0.283     0.002    -0.119    -0.088
  10      -0.233     0.358    -0.126    -0.004    -0.201     0.031
  11       0.011     0.099    -0.110     0.100     0.208    -0.407
  12       0.011     0.099    -0.110     0.100     0.208    -0.407
  13       0.010    -0.014     0.003     0.027     0.043    -0.004
  14      -0.042    -0.036     0.079     0.008     0.025     0.007
  15      -0.042    -0.036     0.079     0.008     0.025     0.007
  16      -0.031    -0.015     0.046     0.028    -0.033     0.002
  17      -0.031    -0.015     0.046     0.028    -0.033     0.002
  18      -0.194    -0.088     0.282     0.108     0.055     0.441
  19       0.010    -0.014     0.003     0.027     0.043    -0.004
  20      -0.194    -0.088     0.282     0.108     0.055     0.441
  21      -0.012    -0.013     0.025    -0.001    -0.005     0.003
```

VASP's hyperfine couplings need a net moment, so for those the cell is run in LAK with its spins parallel, as a strong field would leave them.

```
       N       E                     dE             d eps       ncg     rms          rms(c)
DAV:  23     0.237755214738E+03   -0.89908E-05   -0.27141E-06  5460   0.336E-02    0.289E-03
DAV:  24     0.237755208786E+03   -0.59519E-05   -0.22983E-06  6135   0.368E-02    0.303E-03
DAV:  25     0.237755206168E+03   -0.26176E-05   -0.28146E-06  6000   0.267E-02
   1 F= 0.23775521E+03 E0= 0.23775521E+03  d E =-.720693E-73  mag=    10.0000
```

In LAK, every nucleus was given a gyromagnetic ratio of 1 MHz/T, so a coupling in MHz, times half of the cell's moment of 10.000 μB, is a field in tesla.

```
Fermi contact (isotropic) hyperfine coupling parameter (MHz)
 -------------------------------------------------------------
  ion      A_pw      A_1PS     A_1AE     A_1c      A_tot
 -------------------------------------------------------------
   1       0.003     0.002     0.060     0.000     0.061
   2       0.003     0.002     0.060     0.000     0.061
   3       0.001     0.001     0.022     0.000     0.023
   4       0.001     0.001     0.022     0.000     0.023
   5      12.467    12.443    18.565   -20.917    18.589
   6      12.467    12.443    18.565   -20.917    18.589
   7      -0.068    -0.062     2.467    -0.038     2.461
   8      -0.091    -0.083     2.369    -0.056     2.361
   9      -0.068    -0.062     2.467    -0.038     2.461
  10      -0.091    -0.083     2.369    -0.056     2.361
  11      -0.091    -0.083     2.477    -0.055     2.469
  12      -0.091    -0.083     2.477    -0.055     2.469
  13      -0.002    -0.002     0.245    -0.001     0.245
  14      -0.002    -0.002     0.131    -0.001     0.130
  15      -0.002    -0.002     0.131    -0.001     0.130
  16      -0.003    -0.003     0.207    -0.001     0.206
  17      -0.003    -0.003     0.207    -0.001     0.206
  18      -0.074    -0.067     2.410    -0.043     2.404
  19      -0.002    -0.002     0.245    -0.001     0.245
  20      -0.074    -0.067     2.410    -0.043     2.404
  21       0.000    -0.000     0.132     0.001     0.132

Dipolar hyperfine coupling parameters (MHz)
 ---------------------------------------------------------------------
  ion      A_xx      A_yy      A_zz      A_xy      A_xz      A_yz
 ---------------------------------------------------------------------
   1       0.004     0.007    -0.011     0.006    -0.003    -0.002
   2       0.004     0.007    -0.011     0.006    -0.003    -0.002
   3       0.002    -0.020     0.018    -0.002    -0.000     0.004
   4       0.002    -0.020     0.018    -0.002    -0.000     0.004
   5      -0.002     0.037    -0.035    -0.008     0.014     0.029
   6      -0.002     0.037    -0.035    -0.008     0.014     0.029
   7       0.777    -0.448    -0.330     0.026    -0.168    -0.092
   8      -0.246     0.443    -0.196    -0.091    -0.191     0.047
   9       0.777    -0.448    -0.330     0.026    -0.168    -0.092
  10      -0.246     0.443    -0.196    -0.091    -0.191     0.047
  11      -0.072     0.071     0.001     0.077     0.197    -0.476
  12      -0.072     0.071     0.001     0.077     0.197    -0.476
  13       0.013    -0.016     0.004     0.025     0.044    -0.003
  14      -0.039    -0.037     0.076     0.007     0.026     0.008
  15      -0.039    -0.037     0.076     0.007     0.026     0.008
  16      -0.034    -0.012     0.046     0.027    -0.029     0.002
  17      -0.034    -0.012     0.046     0.027    -0.029     0.002
  18      -0.210    -0.084     0.294     0.151     0.114     0.492
  19       0.013    -0.016     0.004     0.025     0.044    -0.003
  20      -0.210    -0.084     0.294     0.151     0.114     0.492
  21      -0.013    -0.013     0.025    -0.000    -0.007     0.004
```

At Br6, atom 16 of the table, the tensor's principal values are -169.76, -177.34 and 347.10 V/Å². As 1 V/Å² is 10²⁰ V/m², Vzz = 34.710×10²¹ V/m², and η = |-16.976 − (-17.734)|/34.710 = 0.02. Its coupling is C_Q = eQVzz/h = 0.02418 × (308.7) × (34.710) = 259.085 MHz. At Fe1 the Mössbauer line splits by (e|QVzz|/2)√(1 + η²/3) c/Eγ = (160×10⁻³¹ × 1.723×10²¹/2) × 1.141 × c/(14.41×10³) = 0.33 mm/s.

| Site | Atoms | Vzz (10²¹ V/m²) | η |
| --- | --- | --- | --- |
| Li1 | 2 | +0.028 ± <0.001 | 0.62 ± 0.04 |
| Li2 | 2 | -0.022 ± 0.003 | 0.69 ± 0.11 |
| Fe1 | 2 | -1.723 ± 0.348 | 0.95 ± 0.02 |
| Br1 | 2 | +21.182 ± 0.822 | 0.29 ± <0.01 |
| Br2 | 2 | +20.481 ± 0.815 | 0.25 ± 0.01 |
| Br3 | 2 | +20.978 ± 0.768 | 0.22 ± <0.01 |
| Br4 | 2 | +34.113 ± 0.786 | 0.05 ± <0.01 |
| Br5 | 2 | +34.576 ± 0.760 | 0.02 ± <0.01 |
| Br6 | 2 | +34.710 ± 0.780 | 0.02 ± <0.01 |
| Br7 | 2 | +20.430 ± 0.842 | 0.19 ± 0.01 |
| Sn1 | 1 | +0.700 ± 0.041 | 0.55 ± <0.01 |

| Site | Nucleus | C_Q (MHz) | Lines with no applied or hyperfine field (MHz) |
| --- | --- | --- | --- |
| Li1 | ⁷Li | -0.027 ± <0.001 | 0.014 |
| Li2 | ⁷Li | +0.021 ± 0.003 | 0.011 |
| Br1 | ⁷⁹Br | +158.1 ± 6.1 | 80.2 |
| Br2 | ⁷⁹Br | +152.9 ± 6.1 | 77.2 |
| Br3 | ⁷⁹Br | +156.6 ± 5.7 | 78.9 |
| Br4 | ⁷⁹Br | +254.6 ± 5.9 | 127.4 |
| Br5 | ⁷⁹Br | +258.1 ± 5.7 | 129.1 |
| Br6 | ⁷⁹Br | +259.1 ± 5.8 | 129.6 |
| Br7 | ⁷⁹Br | +152.5 ± 6.3 | 76.7 |

| Site | Nucleus | Quadrupole splitting (mm/s) |
| --- | --- | --- |
| Fe1 | ⁵⁷Fe | 0.33 ± 0.07 |
| Sn1 | ¹¹⁹Sn | 0.06 ± <0.01 |

A contact field is the valence coupling A_tot and the core's A_1c together. The table's values are r²SCAN's, but for its last column. At Fe1 the field is (16.358 + (-20.373)) × 5.000 = -20.07 T. A negative field opposes the cell's net magnetic moment. Moments are those inside a sphere round each atom.

| Site | Moment (μB) | Valence part (T) | Core part (T) | Contact field (T) | Largest dipolar part (T) | Contact field in LAK (T) |
| --- | --- | --- | --- | --- | --- | --- |
| Li1 | +0.010 | +0.20 | +0.00 | +0.20 ± 0.11 | +0.06 | +0.30 |
| Li2 | +0.004 | +0.07 | +0.00 | +0.07 ± 0.04 | -0.11 | +0.11 |
| Fe1 | +3.915 | +81.79 | -101.86 | -20.07 ± 8.43 | -0.32 | -11.64 |
| Br1 | +0.112 | +9.08 | -0.21 | +8.86 ± 3.25 | +3.53 | +12.11 |
| Br2 | +0.148 | +7.85 | -0.31 | +7.54 ± 3.98 | -1.94 | +11.52 |
| Br3 | +0.148 | +8.29 | -0.30 | +7.99 ± 4.08 | -2.61 | +12.07 |
| Br4 | +0.005 | +1.01 | +0.00 | +1.00 ± 0.22 | +0.27 | +1.22 |
| Br5 | +0.003 | +0.50 | +0.00 | +0.50 ± 0.15 | +0.42 | +0.64 |
| Br6 | +0.005 | +0.80 | -0.01 | +0.79 ± 0.23 | -0.30 | +1.02 |
| Br7 | +0.120 | +8.49 | -0.24 | +8.25 ± 3.56 | +2.95 | +11.80 |
| Sn1 | +0.001 | +0.96 | +0.00 | +0.96 ± 0.30 | +0.13 | +0.66 |

### Li2SnBr6, a competing phase

Within 0.02 Å its space group is P-31m, and its cell of 9 atoms has these vectors in Å, which fix x, y and z: a₁ = (0.0000, 0.0000, 6.3344); a₂ = (6.6529, 0.0000, 0.0000); a₃ = (-3.3265, 5.7616, 0.0000). Each atom's number in VASP's tables for this cell (a supercell has its own), its site and its fractional coordinates are:

```
  1 Li1   0.00000 0.66667 0.33333
  2 Li1   0.00000 0.33333 0.66667
  3 Br1   0.76140 0.67704 0.67704
  4 Br1   0.76140 0.32296 0.00000
  5 Br1   0.76140 0.00000 0.32296
  6 Br1   0.23860 0.32296 0.32296
  7 Br1   0.23860 0.67704 0.00000
  8 Br1   0.23860 0.00000 0.67704
  9 Sn1   0.00000 0.00000 0.00000
```

| Site | Atoms in the cell | Neighbours (within 1.2 times either atom's nearest, as they are or scaled by covalent radii, with no atom but hydrogen between; a cation among anions lists only those) |
| --- | --- | --- |
| Li1 | 2 | 6 Br at 2.71 Å |
| Br1 | 6 | 1 Sn at 2.63 Å; 2 Li at 2.71 Å |
| Sn1 | 1 | 6 Br at 2.63 Å |

The main run is in r²SCAN, on a 4×4×4 mesh of k-points. Its settings, its last cycles and its gradients are:

```
ENCUT = 600
LASPH = True
EDIFF = 1.8e-06
ISMEAR = 0
SIGMA = 0.03
METAGGA = R2SCAN
LEFG = True

       N       E                     dE             d eps       ncg     rms          rms(c)
DAV:   6    -0.123553196309E+03    0.66131E-05   -0.40042E-05  1680   0.108E-01    0.172E-02
DAV:   7    -0.123553171903E+03    0.24407E-04   -0.37798E-06   928   0.248E-02    0.223E-03
DAV:   8    -0.123553170576E+03    0.13264E-05   -0.71725E-07   808   0.239E-02
   1 F= -.12355317E+03 E0= -.12355317E+03  d E =-.125612E-10

Electric field gradients (V/A^2)
---------------------------------------------------------------------
 ion       V_xx      V_yy      V_zz      V_xy      V_xz      V_yz
---------------------------------------------------------------------
   1      -0.023    -0.008     0.031     0.000    -0.000    -0.000
   2      -0.023    -0.008     0.031     0.000    -0.000    -0.000
   3     -75.708   101.572   -25.864   153.529   122.596   212.342
   4     190.212  -164.349   -25.864    -0.000  -245.191     0.000
   5     -75.708   101.572   -25.864  -153.529   122.596  -212.342
   6     -75.708   101.572   -25.864   153.529   122.596   212.342
   7     190.212  -164.349   -25.864    -0.000  -245.191     0.000
   8     -75.708   101.572   -25.864  -153.529   122.596  -212.342
   9      -1.233    -1.232     2.465     0.000     0.000     0.000
```

For an error bar it is repeated in LAK, on a 4×4×4 mesh of k-points. Its settings, its last cycles and its gradients are:

```
ENCUT = 600
LASPH = True
EDIFF = 1.8e-06
ISMEAR = 0
SIGMA = 0.03
METAGGA = LAK
LEFG = True

       N       E                     dE             d eps       ncg     rms          rms(c)
DAV:   8     0.114004634177E+03    0.19839E-04   -0.31632E-06  1016   0.408E-02    0.232E-03
DAV:   9     0.114004613966E+03   -0.20211E-04   -0.93753E-07   880   0.212E-02    0.132E-03
DAV:  10     0.114004612319E+03   -0.16467E-05   -0.34776E-07   808   0.155E-02
   1 F= 0.11400461E+03 E0= 0.11400461E+03  d E =-.591969E-40

Electric field gradients (V/A^2)
---------------------------------------------------------------------
 ion       V_xx      V_yy      V_zz      V_xy      V_xz      V_yz
---------------------------------------------------------------------
   1       0.012     0.027    -0.039     0.000     0.000    -0.000
   2       0.012     0.027    -0.039     0.000     0.000    -0.000
   3     -74.057    99.018   -24.961   149.888   120.074   207.974
   4     185.555  -160.594   -24.961     0.001  -240.148    -0.000
   5     -74.058    99.018   -24.961  -149.887   120.074  -207.974
   6     -74.057    99.018   -24.961   149.888   120.074   207.974
   7     185.555  -160.594   -24.961     0.001  -240.148    -0.000
   8     -74.058    99.018   -24.961  -149.887   120.074  -207.974
   9      -1.547    -1.546     3.093     0.001    -0.000    -0.000
```

At Br1, atom 3 of the table, the tensor's principal values are -164.35, -185.76 and 350.11 V/Å². As 1 V/Å² is 10²⁰ V/m², Vzz = 35.011×10²¹ V/m², and η = |-16.435 − (-18.576)|/35.011 = 0.06. Its coupling is C_Q = eQVzz/h = 0.02418 × (308.7) × (35.011) = 261.336 MHz. At Sn1 the Mössbauer line splits by (e|QVzz|/2)√(1 + η²/3) c/Eγ = (132×10⁻³¹ × 0.246×10²¹/2) × 1.000 × c/(23.87×10³) = 0.02 mm/s.

| Site | Atoms | Vzz (10²¹ V/m²) | η |
| --- | --- | --- | --- |
| Li1 | 2 | +0.003 ± 0.007 | none |
| Br1 | 6 | +35.011 ± 0.761 | 0.06 ± <0.01 |
| Sn1 | 1 | +0.246 ± 0.063 | 0.00 ± <0.01 |

| Site | Nucleus | C_Q (MHz) | Lines with no applied or hyperfine field (MHz) |
| --- | --- | --- | --- |
| Br1 | ⁷⁹Br | +261.3 ± 5.7 | 130.7 |

| Site | Nucleus | Quadrupole splitting (mm/s) |
| --- | --- | --- |
| Sn1 | ¹¹⁹Sn | 0.02 ± 0.01 |

### FeBr3, a competing phase

Within 0.02 Å its space group is R-3, and its cell of 8 atoms has these vectors in Å, which fix x, y and z: a₁ = (-6.4105, 0.0000, 0.0000); a₂ = (3.2053, -5.5517, 0.0000); a₃ = (3.2053, 1.8506, 6.1429). Each atom's number in VASP's tables for this cell (a supercell has its own), its site and its fractional coordinates are:

```
  1 Fe1   0.66670 0.33335 0.00005
  2 Fe1   0.33330 0.66665 0.99995
  3 Br1   0.51155 0.07892 0.23835
  4 Br1   0.15942 0.43263 0.23835
  5 Br1   0.80572 0.72680 0.23835
  6 Br1   0.48845 0.92108 0.76165
  7 Br1   0.84057 0.56737 0.76165
  8 Br1   0.19428 0.27320 0.76165
```

| Site | Atoms in the cell | Neighbours (within 1.2 times either atom's nearest, as they are or scaled by covalent radii, with no atom but hydrogen between; a cation among anions lists only those) |
| --- | --- | --- |
| Fe1 | 2 | 6 Br at 2.54 Å |
| Br1 | 6 | 2 Fe at 2.54 Å |

The main run is in r²SCAN+U, on a 5×5×4 mesh of k-points. Its settings, its last cycles and its gradients are:

```
ENCUT = 600
LASPH = True
EDIFF = 1.6e-06
ISMEAR = 0
SIGMA = 0.03
ISPIN = 2
LDAU = True
LDAUL = 2 -1
LDAUU = 2.2 0.0
METAGGA = R2SCAN
LEFG = True
LHYPERFINE = True
NGYROMAG = 1 1

       N       E                     dE             d eps       ncg     rms          rms(c)
DAV:  21    -0.114521171649E+03    0.93332E-05   -0.13148E-06  6704   0.340E-02    0.353E-03
DAV:  22    -0.114521166008E+03    0.56406E-05   -0.25058E-06  7048   0.215E-02    0.102E-03
DAV:  23    -0.114521166877E+03   -0.86858E-06   -0.80462E-07  6550   0.317E-02
   1 F= -.11452117E+03 E0= -.11452117E+03  d E =-.242479E-11  mag=    10.0000

Electric field gradients (V/A^2)
---------------------------------------------------------------------
 ion       V_xx      V_yy      V_zz      V_xy      V_xz      V_yz
---------------------------------------------------------------------
   1       1.242     1.245    -2.487     0.001     0.000     0.001
   2       1.242     1.245    -2.487     0.001     0.000     0.001
   3    -127.773   140.035   -12.262     0.233   135.774    -0.773
   4      73.284   -61.023   -12.262   115.848   -67.217   117.971
   5      72.881   -60.620   -12.262  -116.081   -68.557  -117.198
   6    -127.773   140.035   -12.262     0.233   135.774    -0.773
   7      73.284   -61.023   -12.262   115.848   -67.218   117.971
   8      72.881   -60.620   -12.262  -116.081   -68.557  -117.198
```

For an error bar it is repeated in LAK+U, on a 5×5×4 mesh of k-points. Its settings, its last cycles and its gradients are:

```
ENCUT = 600
LASPH = True
EDIFF = 1.6e-06
ISMEAR = 0
SIGMA = 0.03
ISPIN = 2
LDAU = True
LDAUL = 2 -1
LDAUU = 2.2 0.0
METAGGA = LAK
LEFG = True
LHYPERFINE = True
NGYROMAG = 1 1

       N       E                     dE             d eps       ncg     rms          rms(c)
DAV:  23     0.104079661560E+03    0.97889E-05   -0.75209E-07  6888   0.211E-02    0.140E-03
DAV:  24     0.104079656638E+03   -0.49219E-05   -0.48613E-07  6240   0.227E-02    0.101E-03
DAV:  25     0.104079657705E+03    0.10672E-05   -0.32818E-07  6176   0.236E-02
   1 F= 0.10407966E+03 E0= 0.10407966E+03  d E =-.303249-106  mag=    10.0000

Electric field gradients (V/A^2)
---------------------------------------------------------------------
 ion       V_xx      V_yy      V_zz      V_xy      V_xz      V_yz
---------------------------------------------------------------------
   1       1.028     1.031    -2.060     0.001     0.000     0.001
   2       1.028     1.031    -2.060     0.001     0.000     0.001
   3    -124.824   137.102   -12.278     0.335   130.326    -0.447
   4      71.910   -59.632   -12.278   113.250   -64.776   113.089
   5      71.330   -59.052   -12.278  -113.584   -65.550  -112.643
   6    -124.824   137.102   -12.278     0.335   130.326    -0.447
   7      71.910   -59.632   -12.278   113.250   -64.776   113.090
   8      71.331   -59.053   -12.278  -113.584   -65.551  -112.643
```

In r²SCAN, every nucleus was given a gyromagnetic ratio of 1 MHz/T, so a coupling in MHz, times half of the cell's moment of 10.000 μB, is a field in tesla.

```
Fermi contact (isotropic) hyperfine coupling parameter (MHz)
 -------------------------------------------------------------
  ion      A_pw      A_1PS     A_1AE     A_1c      A_tot
 -------------------------------------------------------------
   1      12.265    12.260    15.391   -20.742    15.396
   2      12.265    12.260    15.391   -20.742    15.396
   3      -0.100    -0.105     2.834    -0.075     2.838
   4      -0.100    -0.105     2.834    -0.075     2.838
   5      -0.100    -0.105     2.834    -0.075     2.838
   6      -0.100    -0.105     2.834    -0.075     2.838
   7      -0.100    -0.105     2.834    -0.075     2.838
   8      -0.100    -0.105     2.834    -0.075     2.838

Dipolar hyperfine coupling parameters (MHz)
 ---------------------------------------------------------------------
  ion      A_xx      A_yy      A_zz      A_xy      A_xz      A_yz
 ---------------------------------------------------------------------
   1       0.039     0.039    -0.077     0.000     0.000     0.000
   2       0.039     0.039    -0.077     0.000     0.000     0.000
   3      -0.461     0.519    -0.058    -0.009     0.699    -0.024
   4       0.266    -0.208    -0.058     0.429    -0.329     0.617
   5       0.282    -0.224    -0.058    -0.420    -0.370    -0.593
   6      -0.461     0.519    -0.058    -0.009     0.699    -0.024
   7       0.266    -0.208    -0.058     0.429    -0.329     0.617
   8       0.282    -0.224    -0.058    -0.420    -0.370    -0.593
```

In LAK, every nucleus was given a gyromagnetic ratio of 1 MHz/T, so a coupling in MHz, times half of the cell's moment of 10.000 μB, is a field in tesla.

```
Fermi contact (isotropic) hyperfine coupling parameter (MHz)
 -------------------------------------------------------------
  ion      A_pw      A_1PS     A_1AE     A_1c      A_tot
 -------------------------------------------------------------
   1      12.637    12.618    16.964   -21.258    16.984
   2      12.637    12.618    16.964   -21.258    16.984
   3      -0.116    -0.107     3.901    -0.068     3.892
   4      -0.116    -0.107     3.901    -0.068     3.892
   5      -0.116    -0.107     3.901    -0.068     3.892
   6      -0.116    -0.107     3.901    -0.068     3.892
   7      -0.116    -0.107     3.901    -0.068     3.892
   8      -0.116    -0.107     3.901    -0.068     3.892

Dipolar hyperfine coupling parameters (MHz)
 ---------------------------------------------------------------------
  ion      A_xx      A_yy      A_zz      A_xy      A_xz      A_yz
 ---------------------------------------------------------------------
   1       0.034     0.034    -0.068     0.000     0.000     0.000
   2       0.034     0.034    -0.068     0.000     0.000     0.000
   3      -0.539     0.626    -0.087    -0.008     0.727    -0.023
   4       0.328    -0.241    -0.087     0.509    -0.344     0.641
   5       0.342    -0.255    -0.087    -0.501    -0.383    -0.618
   6      -0.539     0.626    -0.087    -0.008     0.727    -0.023
   7       0.328    -0.241    -0.087     0.509    -0.344     0.641
   8       0.342    -0.255    -0.087    -0.501    -0.383    -0.618
```

At Br1, atom 3 of the table, the tensor's principal values are 77.53, 140.04 and -217.57 V/Å². As 1 V/Å² is 10²⁰ V/m², Vzz = -21.757×10²¹ V/m², and η = |7.753 − (14.004)|/21.757 = 0.29. Its coupling is C_Q = eQVzz/h = 0.02418 × (308.7) × (-21.757) = -162.399 MHz. At Fe1 the Mössbauer line splits by (e|QVzz|/2)√(1 + η²/3) c/Eγ = (160×10⁻³¹ × 0.249×10²¹/2) × 1.000 × c/(14.41×10³) = 0.04 mm/s.

| Site | Atoms | Vzz (10²¹ V/m²) | η |
| --- | --- | --- | --- |
| Fe1 | 2 | -0.249 ± 0.043 | 0.00 ± <0.01 |
| Br1 | 6 | -21.757 ± 0.706 | 0.29 ± 0.02 |

| Site | Nucleus | C_Q (MHz) | Lines with no applied or hyperfine field (MHz) |
| --- | --- | --- | --- |
| Br1 | ⁷⁹Br | -162.4 ± 5.3 | 82.3 |

| Site | Nucleus | Quadrupole splitting (mm/s) |
| --- | --- | --- |
| Fe1 | ⁵⁷Fe | 0.04 ± 0.01 |

A contact field is the valence coupling A_tot and the core's A_1c together. The table's values are r²SCAN's, but for its last column. At Fe1 the field is (15.396 + (-20.742)) × 5.000 = -26.73 T. A negative field opposes the cell's net magnetic moment. Moments are those inside a sphere round each atom.

| Site | Moment (μB) | Valence part (T) | Core part (T) | Contact field (T) | Largest dipolar part (T) | Contact field in LAK (T) |
| --- | --- | --- | --- | --- | --- | --- |
| Fe1 | +4.049 | +76.98 | -103.71 | -26.73 ± 5.36 | -0.39 | -21.37 |
| Br1 | +0.215 | +14.19 | -0.38 | +13.82 ± 5.31 | -4.93 | +19.12 |

### LiBr, a competing phase

Within 0.02 Å its space group is Fm-3m, and its cell of 2 atoms has these vectors in Å, which fix x, y and z: a₁ = (0.0000, 2.7228, 2.7228); a₂ = (2.7228, 0.0000, 2.7228); a₃ = (2.7228, 2.7228, 0.0000). Each atom's number in VASP's tables for this cell (a supercell has its own), its site and its fractional coordinates are:

```
  1 Li1   0.00000 0.00000 0.00000
  2 Br1   0.50000 0.50000 0.50000
```

| Site | Atoms in the cell | Neighbours (within 1.2 times either atom's nearest, as they are or scaled by covalent radii, with no atom but hydrogen between; a cation among anions lists only those) |
| --- | --- | --- |
| Li1 | 1 | 6 Br at 2.72 Å |
| Br1 | 1 | 6 Li at 2.72 Å |

The main run is in r²SCAN, on a 7×7×7 mesh of k-points. Its settings, its last cycles and its gradients are:

```
ENCUT = 600
LASPH = True
EDIFF = 4e-07
ISMEAR = 0
SIGMA = 0.03
METAGGA = R2SCAN
LEFG = True

       N       E                     dE             d eps       ncg     rms          rms(c)
DAV:   6    -0.208933343648E+02    0.10259E-05   -0.43451E-07  1024   0.419E-03    0.374E-04
DAV:   7    -0.208933338689E+02    0.49591E-06   -0.14739E-08   416   0.943E-04    0.268E-04
DAV:   8    -0.208933342242E+02   -0.35531E-06   -0.44104E-09   464   0.760E-04
   1 F= -.20893334E+02 E0= -.20893334E+02  d E =-.676983E-16

Electric field gradients (V/A^2)
---------------------------------------------------------------------
 ion       V_xx      V_yy      V_zz      V_xy      V_xz      V_yz
---------------------------------------------------------------------
   1       0.000     0.000    -0.000    -0.003    -0.003    -0.003
   2       0.000     0.000    -0.000    -0.000    -0.000    -0.000
```

For an error bar it is repeated in LAK, on a 7×7×7 mesh of k-points. Its settings, its last cycles and its gradients are:

```
ENCUT = 600
LASPH = True
EDIFF = 4e-07
ISMEAR = 0
SIGMA = 0.03
METAGGA = LAK
LEFG = True

       N       E                     dE             d eps       ncg     rms          rms(c)
DAV:   8     0.992235356560E+01   -0.45518E-05   -0.33184E-08   496   0.184E-03    0.338E-04
DAV:   9     0.992235150501E+01   -0.20606E-05   -0.80627E-09   368   0.108E-03    0.858E-05
DAV:  10     0.992235135283E+01   -0.15219E-06   -0.13520E-09   416   0.260E-04
   1 F= 0.99223514E+01 E0= 0.99223514E+01  d E =-.200461E-28

Electric field gradients (V/A^2)
---------------------------------------------------------------------
 ion       V_xx      V_yy      V_zz      V_xy      V_xz      V_yz
---------------------------------------------------------------------
   1       0.000     0.000    -0.000    -0.003    -0.003    -0.003
   2       0.000     0.000    -0.000    -0.000    -0.000    -0.000
```

Every gradient is under 0.005×10²¹ V/m², which is the numerical noise.

| Site | Atoms | Vzz (10²¹ V/m²) | η |
| --- | --- | --- | --- |
| Li1 | 1 | -0.001 ± <0.001 | none |
| Br1 | 1 | +0.000 ± <0.001 | none |

### Mössbauer parameters from our DFT code

A Mössbauer spectrum senses three things at a nucleus. The electrons' density there moves the centre of the lines, which is the isomer shift. An electric field gradient splits them through the nucleus's quadrupole moment, and a magnetic field splits them through its magnetic moment.

The VASP runs don't give the electrons' total density at a nucleus, so a second plane-wave program, our DFT code, was given the same cell and atomic positions for S90, Li2SnBr6 and FeBr3. It was set to use r²SCAN and HSE06, a cutoff of 500 eV, Gaussian smearing and no spin–orbit coupling, with the atoms held still. Its PAW datasets are its own defaults, not VASP's. It was given no Hubbard U, since a value found for VASP doesn't carry over to it, so for S90 and FeBr3 the two programs also differ in that. Spins in S90 and FeBr3 were collinear and started from the same moments as in VASP's runs for the field gradients.

Our DFT code returns values at every nucleus. Those at Fe and Sn, which this study treats as Mössbauer elements, are listed below, rounded and with the atoms numbered as in VASP's tables. The column 'density' is the electrons' density at the nucleus in e/Å³. The column 'spin' is the density of spin-up minus spin-down electrons there, inner shells included, in the same unit, and 'moment' is the atom's spin moment in μB. The last six columns are the Cartesian components of the electric field gradient in 10²¹ V/m².

```
S90, r²SCAN, 3×3×2 k-points, smearing of 0.03 eV
warnings on these values: gradients_without_spin_orbit, stability_check_not_made
atom site       density      spin  moment       xx       yy       zz       xy       xz       yz
   5 Fe1     100470.791   -2.0391   3.757    1.244   -0.692   -0.552    0.949   -0.150    0.878
   6 Fe1     100470.791    2.0391  -3.757    1.244   -0.692   -0.552    0.949   -0.150    0.878
  21 Sn1    1235511.416    0.0000   0.000    0.380   -0.248   -0.132    0.176   -0.533    0.085

S90, HSE06, 3×3×2 k-points, smearing of 0.03 eV
warnings on these values: gradients_without_spin_orbit, stability_check_not_made
atom site       density      spin  moment       xx       yy       zz       xy       xz       yz
   5 Fe1     100465.926   -4.5285   3.909    1.358   -0.770   -0.588    1.074   -0.194    0.881
   6 Fe1     100465.926    4.5283  -3.909    1.358   -0.770   -0.588    1.074   -0.194    0.881
  21 Sn1    1234396.517    0.0000   0.000    0.364   -0.247   -0.117    0.181   -0.561    0.098
```

```
Li2SnBr6, r²SCAN, 3×3×3 k-points, smearing of 0.03 eV
warnings on these values: gradients_without_spin_orbit
atom site       density       xx       yy       zz       xy       xz       yz
   9 Sn1    1235510.466   -0.099   -0.099    0.198    0.000    0.000    0.000

Li2SnBr6, HSE06, 3×3×3 k-points, smearing of 0.03 eV
warnings on these values: gradients_without_spin_orbit
atom site       density       xx       yy       zz       xy       xz       yz
   9 Sn1    1234395.817   -0.080   -0.080    0.159    0.000    0.000    0.000
```

```
FeBr3, r²SCAN, 4×4×3 k-points, smearing of 0.03 eV
warnings on these values: symmetry_narrowed_by_mesh, stability_check_not_made
atom site       density      spin  moment       xx       yy       zz       xy       xz       yz
   1 Fe1     100465.928   -2.5816   3.926    0.130    0.136   -0.266    0.001    0.000    0.000
   2 Fe1     100465.928   -2.5816   3.926    0.130    0.136   -0.266    0.001    0.000    0.000

FeBr3, HSE06, 4×4×3 k-points, smearing of 0.03 eV
warnings on these values: symmetry_narrowed_by_mesh, stability_check_not_made
atom site       density      spin  moment       xx       yy       zz       xy       xz       yz
   1 Fe1     100460.513   -5.0385   4.054    0.139    0.141   -0.280    0.001   -0.001    0.000
   2 Fe1     100460.513   -5.0385   4.054    0.139    0.141   -0.280    0.001   -0.001    0.000
```

The warning gradients_without_spin_orbit means that spin–orbit coupling, which was left out, can change the field gradients at and near heavy atoms. The warning stability_check_not_made means that the run didn't test whether a lower electronic state lies close to the one that it found. The warning symmetry_narrowed_by_mesh means that the k-mesh has less symmetry than the crystal and the electrons take the mesh's, so like atoms can differ and a gradient can gain parts that the crystal's symmetry forbids.

Where a site has several atoms, its value is their mean. Where r²SCAN gives a and HSE06 gives b, the result is (a + b)/2 ± |a − b|/2. That ± shows how much the choice of functional matters. It leaves out any error that both runs share, such as from the structure or from the atoms' vibrations.

The isomer shift between two sites of one isotope is δ = α Δρ, where Δρ is the difference between the electrons' densities at their nuclei. The factor α depends on how the nucleus's size changes when it is excited, and can have either sign. These runs don't give α, so no shift is stated in mm/s, and whether a spectrometer would resolve two sites is left open. The ratios between one element's differences in density are still those between its differences in isomer shift. A measured line also moves with the atoms' vibrations (the second-order Doppler shift), which isn't included.

Nearly all of the density at a nucleus comes from the innermost shells, which bonding hardly changes, and its total depends on the functional. So a difference is only taken within one functional, from a calculated site that serves as the element's zero. The zero for Fe is Fe1 of FeBr3. There r²SCAN's total minus HSE06's is 100465.928 − 100460.513 = +5.415 e/Å³. The zero for Sn is Sn1 of Li2SnBr6. There r²SCAN's total minus HSE06's is 1235510.466 − 1234395.817 = +1114.649 e/Å³.

| Phase | Site | Atoms | r²SCAN | HSE06 | Density difference Δρ (e/Å³) |
| --- | --- | --- | --- | --- | --- |
| S90 | Fe1 | 2 | 100470.791 − 100465.928 = +4.863 | 100465.926 − 100460.513 = +5.413 | +5.14 ± 0.27 |
| FeBr3 | Fe1 | 2 | 100465.928 − 100465.928 = +0.000 | 100460.513 − 100460.513 = +0.000 | 0 (by definition) |
| S90 | Sn1 | 1 | 1235511.416 − 1235510.466 = +0.950 | 1234396.517 − 1234395.817 = +0.700 | +0.82 ± 0.12 |
| Li2SnBr6 | Sn1 | 1 | 1235510.466 − 1235510.466 = +0.000 | 1234395.817 − 1234395.817 = +0.000 | 0 (by definition) |

The field gradient sets the quadrupole splitting, and our DFT code's is a second program's value to set beside VASP's. Each atom's tensor above is diagonalised by itself, and the site's eigenvalues are named so that |Vzz| ≥ |Vyy| ≥ |Vxx|. The asymmetry is η = (Vxx − Vyy)/Vzz. The eigenvalues are in 10²¹ V/m².

| Phase | Site | Functional | Vxx | Vyy | Vzz | η |
| --- | --- | --- | --- | --- | --- | --- |
| S90 | Fe1 | r²SCAN | +0.077 | +1.651 | -1.728 | (0.077 − 1.651)/(-1.728) = 0.911 |
| S90 | Fe1 | HSE06 | +0.030 | +1.818 | -1.847 | (0.030 − 1.818)/(-1.847) = 0.968 |
| FeBr3 | Fe1 | r²SCAN | +0.130 | +0.136 | -0.266 | (0.130 − 0.136)/(-0.266) = 0.023 |
| FeBr3 | Fe1 | HSE06 | +0.139 | +0.141 | -0.280 | (0.139 − 0.141)/(-0.280) = 0.007 |
| S90 | Sn1 | r²SCAN | -0.168 | -0.558 | +0.727 | (-0.168 − (-0.558))/0.727 = 0.536 |
| S90 | Sn1 | HSE06 | -0.158 | -0.586 | +0.744 | (-0.158 − (-0.586))/0.744 = 0.575 |
| Li2SnBr6 | Sn1 | r²SCAN | -0.099 | -0.099 | +0.198 | (-0.099 − (-0.099))/0.198 = 0.000 |
| Li2SnBr6 | Sn1 | HSE06 | -0.080 | -0.080 | +0.159 | (-0.080 − (-0.080))/0.159 = 0.000 |

Fe1 of FeBr3 lies on an axis of threefold or higher symmetry, so its η is 0. A run can give another value only because its k-mesh lacks that axis.

Taken together, the runs give these gradients.

| Phase | Site | Atoms | Vzz (10²¹ V/m²) | η |
| --- | --- | --- | --- | --- |
| S90 | Fe1 | 2 | -1.79 ± 0.06 | 0.94 ± 0.03 |
| FeBr3 | Fe1 | 2 | -0.27 ± 0.01 | 0 (by symmetry) |
| S90 | Sn1 | 1 | +0.74 ± 0.01 | 0.56 ± 0.02 |
| Li2SnBr6 | Sn1 | 1 | +0.18 ± 0.02 | 0.00 ± <0.01 |

A spin density s at the nucleus makes the Fermi contact field B = (2/3) μ₀ μB s, which splits the lines magnetically while the spins are ordered. With SciPy's physical constants, 1 e/Å³ gives (2/3) × 1.25664×10⁻⁶ T m/A × 9.27401×10⁻²⁴ A m² × 10³⁰ m⁻³ = 7.769 T. Where a site's atoms have moments of at least 0.5 μB in every run, s is multiplied by the sign of the atom's moment, so that a negative field opposes that moment. At other sites only the size of s is used, and the field is written with no sign.

| Phase | Site | Atoms | Cell's starting spins | r²SCAN | HSE06 | Contact field (T) |
| --- | --- | --- | --- | --- | --- | --- |
| S90 | Fe1 | 2 | opposed | 7.769 × (-2.0391) = -15.84 | 7.769 × (-4.5284) = -35.18 | -25.5 ± 9.7 |
| FeBr3 | Fe1 | 2 | parallel | 7.769 × (-2.5816) = -20.06 | 7.769 × (-5.0385) = -39.14 | -29.6 ± 9.5 |
| S90 | Sn1 | 1 | opposed | 7.769 × 0.0000 = 0.00 | 7.769 × 0.0000 = 0.00 | 0.0 ± <0.1 |

This is only the contact part of the hyperfine field. A measured splitting also holds the orbital and dipolar parts, which aren't included here. For S90 our DFT code started from opposed spins, whereas VASP's hyperfine runs started from parallel ones, so the two programs' fields can differ in what an atom's neighbours add. There is no row for Li2SnBr6, which ran without spin.

### Pictures

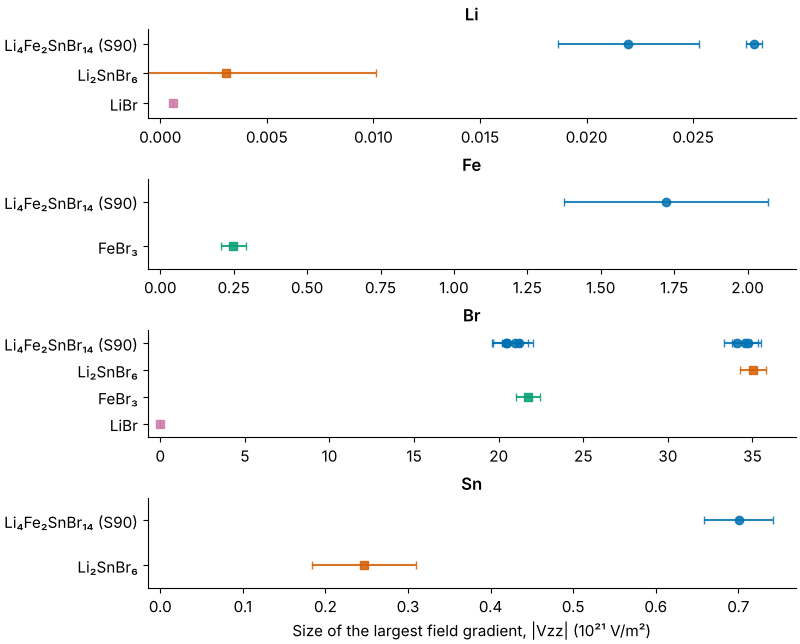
The size of the largest principal field gradient, |Vzz|, at each site of Li4Fe2SnBr14 (S90), as circles, and of its competing phases, as squares, in VASP's r²SCAN+U. A bar is the change to LAK. Each element has its own scale.

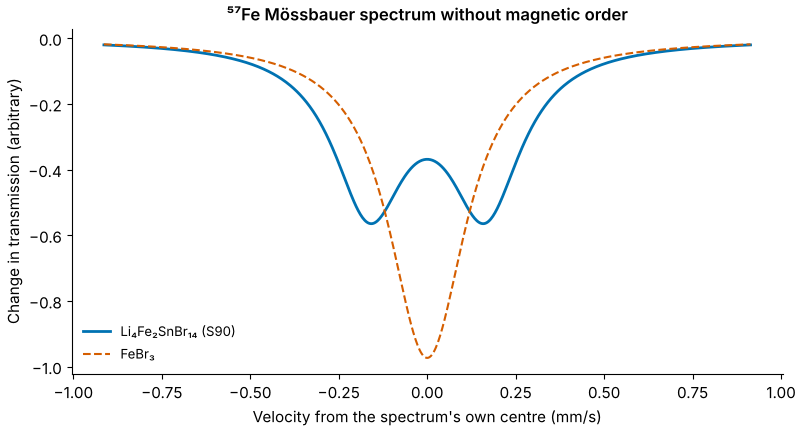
The ⁵⁷Fe Mössbauer spectrum of a powder with no static magnetic field, from VASP's gradients in r²SCAN+U. Lines are drawn 0.25 mm/s wide. Isomer shifts aren't drawn, so every site is centred on zero.

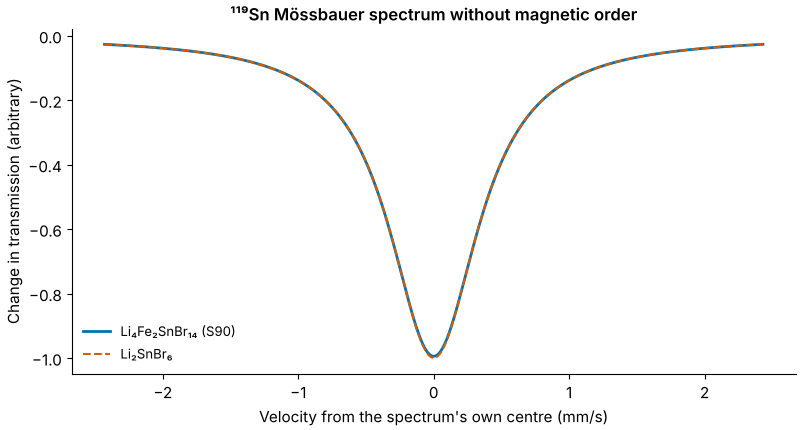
The ¹¹⁹Sn Mössbauer spectrum of a powder with no static magnetic field, from VASP's gradients in r²SCAN+U. Lines are drawn 0.8 mm/s wide. Isomer shifts aren't drawn, so every site is centred on zero.


Each is the whole time from the start to the converged result. Like runs can differ several times over from one machine to another.

```
Our DFT code, r²SCAN, densities at the nuclei, Li4Fe2SnBr14 (S90), 21 atoms, 500 eV, 3×3×2 k-points: 0.52 min on 16 virtual CPU cores (Intel(R) Xeon(R) Processor @ 2.30GHz)
Our DFT code, HSE06, densities at the nuclei, Li4Fe2SnBr14 (S90), 21 atoms, 500 eV, 3×3×2 k-points: 9.0 min on 16 virtual CPU cores (Intel(R) Xeon(R) Processor @ 2.30GHz)
Our DFT code, r²SCAN, densities at the nuclei, Li2SnBr6, 9 atoms, 500 eV, 3×3×3 k-points: 0.03 min on 16 virtual CPU cores (Intel(R) Xeon(R) Processor @ 2.30GHz)
Our DFT code, HSE06, densities at the nuclei, Li2SnBr6, 9 atoms, 500 eV, 3×3×3 k-points: 0.32 min on 16 virtual CPU cores (Intel(R) Xeon(R) Processor)
Our DFT code, r²SCAN, densities at the nuclei, FeBr3, 8 atoms, 500 eV, 4×4×3 k-points: 0.15 min on 16 virtual CPU cores (Intel(R) Xeon(R) Processor @ 2.30GHz)
Our DFT code, HSE06, densities at the nuclei, FeBr3, 8 atoms, 500 eV, 4×4×3 k-points: 1.3 min on 16 virtual CPU cores (Intel(R) Xeon(R) Processor)
```

Further known sources of error: the PAW files or their frozen cores.

## Valence photoemission of Li4Fe2SnBr14, polymorph S90

An X-ray ejects a valence electron from close to a nucleus, where its orbital is much as in the free atom. So the spectrum is the density of filled states, with each element's s, p, d and f parts weighted by that atomic shell's cross-section: I(E) = Σ (σ/s) × D(E), with s the share that is explained below. The weights fall at different rates as the photons harden, so two photon energies tell the orbitals apart.

The states are from r²SCAN+U, at a cutoff of 500 eV, on the structure that r²SCAN+rVV10 relaxed, and are repeated in LAK, a meta-GGA of another design, for an error bar. Their energies are Kohn–Sham levels, which put localised bands at too small a binding energy. Spin–orbit splitting, satellites, lifetimes and the angle of emission are left out. Spectra are broadened to 0.6 eV at half height.

A cross-section is for a whole electron, while D(E) counts only the part of each state that lies inside the atoms' spheres. So each cross-section is divided by the share of the free atom's orbital that lies inside the same sphere. That is rough where the share is small, as for a cation's empty outer shells.

Nothing bound by more than 34 eV is shown.

Polymorph S90 has the space group P-1 and 21 atoms in its cell.

Spins in S90 are collinear and opposed, the lowest order found in this cell; in FeBr3 are parallel (ferromagnetic), as relaxed, which need not be the lowest order. The atoms of S90 stay where they were relaxed with parallel spins, and ± leaves out relaxing them again. U − J is 2.2 eV on Fe (set by HSE06's moment), in r²SCAN and LAK alike. The orbitals' filling isn't controlled, so a shell that can be filled in several ways need not be in the lowest, or in the same one in every run.

For reference, Li2SnBr6, FeBr3 and LiBr are relaxed in the same way and put through the same calculation. They made up the lowest mixture of competing phases at 0 K in the learned potential of the structure search. DFT may favour another mixture, so a sample that split could hold other phases, with other spectra.

The cross-sections are calculated for free atoms in their ground configurations, in the Hartree–Fock–Slater model, without relativity. For each electron of a shell l they are σ = (4π²αω/3)[l R(l − 1)² + (l + 1) R(l + 1)²]/(2l + 1), with R the radial dipole integral to the continuum. Each orbital is given the cross-section of the element's outermost shell of that kind. Where the filled s or p shell beneath is in the valence too, states within 6 eV of that deep band's peak are given the deep shell's cross-section instead. A d or f part with no such shell in the valence is mostly the neighbours' tails, and gets no weight.

| Shell | Level in the free atom (eV) | Barns per electron at 1.5 keV | Barns per electron at 6 keV | Radius set for the sphere (Å) | Share inside it |
| --- | --- | --- | --- | --- | --- |
| Li 2s | -5.5 | 10.7 | 0.123 | 1.28 | 0.203 |
| Li 2p | -3.5 | 0.0302 | 0.0000921 | 1.28 | 0.132 |
| Fe 4s | -7.4 | 330 | 16.4 | 1.32 | 0.387 |
| Fe 4p | -3.6 | 87.4 | 1.55 | 1.32 | 0.124 |
| Fe 3d | -13.1 | 379 | 1.48 | 1.32 | 0.974 |
| Br 4s | -23.4 | 1240 | 75.1 | 1.2 | 0.854 |
| Br 4p | -11.2 | 868 | 23.5 | 1.2 | 0.684 |
| Sn 5s | -12.5 | 621 | 42.6 | 1.39 | 0.665 |
| Sn 5p | -6.0 | 393 | 17.3 | 1.39 | 0.398 |
| Sn 4d | -34.4 | 3640 | 48 | 1.39 | 0.995 |

### Li4Fe2SnBr14, polymorph S90

In r²SCAN+U, on a 4×4×2 mesh, the highest filled level is at -0.2663 eV. The settings and the last cycles are below, and then, as a sample of VASP's projections, those of the highest filled band of spin up at the first k-point. The atoms are 4 Li, 2 Fe, 14 Br, 1 Sn, in that order.

```
ENCUT = 500
ISMEAR = 0
SIGMA = 0.03
ISPIN = 2
LDAU = True
LDAUL = -1 2 -1 -1
LDAUU = 0.0 2.2 0.0 0.0
METAGGA = R2SCAN
LORBIT = 1
RWIGS = 1.28 1.32 1.2 1.39

       N       E                     dE             d eps       ncg     rms          rms(c)
DAV:  17    -0.279587630528E+03   -0.34111E-04   -0.21670E-04 12795   0.144E-01    0.383E-02
DAV:  18    -0.279587648897E+03   -0.18369E-04   -0.16069E-05  7005   0.656E-02
   1 F= -.27958765E+03 E0= -.27958765E+03  d E =-.195029E-11  mag=     0.0000

band    78 # energy   -0.26631754 # occ.  1.00000000
ion      s     py     pz     px    dxy    dyz    dz2    dxz  x2-y2  fy3x2   fxyz   fyz2    fz3   fxz2   fzx2    fx3    tot
    1  0.000  0.000  0.000  0.000  0.000  0.000  0.000  0.000  0.000  0.000  0.000  0.000  0.000  0.000  0.000  0.000  0.001
    2  0.000  0.000  0.000  0.001  0.000  0.000  0.000  0.000  0.000  0.000  0.000  0.000  0.000  0.000  0.000  0.000  0.002
    3  0.000  0.000  0.000  0.000  0.000  0.000  0.000  0.000  0.000  0.000  0.000  0.000  0.000  0.000  0.000  0.000  0.000
    4  0.000  0.000  0.000  0.001  0.000  0.000  0.000  0.000  0.000  0.000  0.000  0.000  0.000  0.000  0.000  0.000  0.001
    5  0.000  0.000  0.001  0.001  0.000  0.000  0.008  0.012  0.016  0.000  0.000  0.000  0.000  0.000  0.000  0.000  0.039
    6  0.000  0.000  0.000  0.001  0.000  0.000  0.002  0.013  0.002  0.000  0.000  0.000  0.000  0.000  0.000  0.000  0.020
    7  0.000  0.000  0.000  0.076  0.000  0.000  0.000  0.000  0.000  0.000  0.000  0.000  0.000  0.000  0.000  0.000  0.077
    8  0.000  0.015  0.028  0.090  0.000  0.000  0.000  0.000  0.000  0.000  0.000  0.000  0.000  0.000  0.000  0.000  0.133
    9  0.000  0.008  0.019  0.005  0.000  0.000  0.000  0.000  0.000  0.000  0.000  0.000  0.000  0.000  0.000  0.000  0.033
   10  0.000  0.001  0.001  0.007  0.000  0.000  0.000  0.000  0.000  0.000  0.000  0.000  0.000  0.000  0.000  0.000  0.010
   11  0.000  0.027  0.004  0.068  0.000  0.000  0.000  0.000  0.000  0.000  0.000  0.000  0.000  0.000  0.000  0.000  0.099
   12  0.000  0.001  0.001  0.128  0.000  0.000  0.000  0.000  0.000  0.000  0.000  0.000  0.000  0.000  0.000  0.000  0.130
   13  0.000  0.002  0.003  0.002  0.000  0.000  0.000  0.000  0.000  0.000  0.000  0.000  0.000  0.000  0.000  0.000  0.007
   14  0.000  0.001  0.008  0.000  0.000  0.000  0.000  0.000  0.000  0.000  0.000  0.000  0.000  0.000  0.000  0.000  0.010
   15  0.000  0.000  0.000  0.003  0.000  0.000  0.000  0.000  0.000  0.000  0.000  0.000  0.000  0.000  0.000  0.000  0.004
   16  0.000  0.001  0.006  0.011  0.000  0.000  0.000  0.000  0.000  0.000  0.000  0.000  0.000  0.000  0.000  0.000  0.018
   17  0.000  0.001  0.000  0.000  0.000  0.000  0.000  0.000  0.000  0.000  0.000  0.000  0.000  0.000  0.000  0.000  0.001
   18  0.000  0.000  0.000  0.001  0.000  0.000  0.000  0.000  0.000  0.000  0.000  0.000  0.000  0.000  0.000  0.000  0.001
   19  0.000  0.002  0.000  0.034  0.000  0.000  0.000  0.000  0.000  0.000  0.000  0.000  0.000  0.000  0.000  0.000  0.037
   20  0.000  0.005  0.006  0.044  0.000  0.000  0.000  0.000  0.000  0.000  0.000  0.000  0.000  0.000  0.000  0.000  0.055
   21  0.000  0.000  0.000  0.000  0.000  0.000  0.000  0.000  0.000  0.000  0.000  0.000  0.000  0.000  0.000  0.000  0.001
tot    0.001  0.068  0.078  0.473  0.001  0.000  0.010  0.026  0.019  0.001  0.000  0.001  0.000  0.000  0.000  0.000  0.678
```

In LAK+U, on a 4×4×2 mesh, the highest filled level is at -0.2196 eV. The settings and the last cycles are below, and then, as a sample of VASP's projections, those of the highest filled band of spin up at the first k-point. The atoms are 4 Li, 2 Fe, 14 Br, 1 Sn, in that order.

```
ENCUT = 500
ISMEAR = 0
SIGMA = 0.03
ISPIN = 2
LDAU = True
LDAUL = -1 2 -1 -1
LDAUU = 0.0 2.2 0.0 0.0
METAGGA = LAK
LORBIT = 1
RWIGS = 1.28 1.32 1.2 1.39

       N       E                     dE             d eps       ncg     rms          rms(c)
DAV:  16     0.237989914537E+03   -0.73552E-04   -0.37512E-04 14730   0.174E-01    0.592E-02
DAV:  17     0.237989908681E+03   -0.58557E-05   -0.49276E-05  9375   0.126E-01
   1 F= 0.23798991E+03 E0= 0.23798991E+03  d E =-.188614E-83  mag=    -0.0000

band    78 # energy   -0.21959422 # occ.  1.00000000
ion      s     py     pz     px    dxy    dyz    dz2    dxz  x2-y2  fy3x2   fxyz   fyz2    fz3   fxz2   fzx2    fx3    tot
    1  0.000  0.000  0.000  0.000  0.000  0.000  0.000  0.000  0.000  0.000  0.000  0.000  0.000  0.000  0.000  0.000  0.001
    2  0.000  0.000  0.000  0.001  0.000  0.000  0.000  0.000  0.000  0.000  0.000  0.000  0.000  0.000  0.000  0.000  0.002
    3  0.000  0.000  0.000  0.000  0.000  0.000  0.000  0.000  0.000  0.000  0.000  0.000  0.000  0.000  0.000  0.000  0.000
    4  0.000  0.000  0.000  0.000  0.000  0.000  0.000  0.000  0.000  0.000  0.000  0.000  0.000  0.000  0.000  0.000  0.001
    5  0.000  0.000  0.001  0.001  0.000  0.000  0.007  0.010  0.013  0.000  0.000  0.000  0.000  0.000  0.000  0.000  0.033
    6  0.000  0.000  0.000  0.002  0.000  0.000  0.002  0.013  0.002  0.000  0.000  0.000  0.000  0.000  0.000  0.000  0.020
    7  0.000  0.000  0.000  0.069  0.000  0.000  0.000  0.000  0.000  0.000  0.000  0.000  0.000  0.000  0.000  0.000  0.069
    8  0.000  0.015  0.026  0.089  0.000  0.000  0.000  0.000  0.000  0.000  0.000  0.000  0.000  0.000  0.000  0.000  0.131
    9  0.000  0.009  0.020  0.004  0.000  0.000  0.000  0.000  0.000  0.000  0.000  0.000  0.000  0.000  0.000  0.000  0.034
   10  0.000  0.002  0.001  0.008  0.000  0.000  0.000  0.000  0.000  0.000  0.000  0.000  0.000  0.000  0.000  0.000  0.011
   11  0.000  0.027  0.003  0.072  0.000  0.000  0.000  0.000  0.000  0.000  0.000  0.000  0.000  0.000  0.000  0.000  0.102
   12  0.000  0.002  0.001  0.143  0.000  0.000  0.000  0.000  0.000  0.000  0.000  0.000  0.000  0.000  0.000  0.000  0.146
   13  0.000  0.002  0.003  0.001  0.000  0.000  0.000  0.000  0.000  0.000  0.000  0.000  0.000  0.000  0.000  0.000  0.007
   14  0.000  0.001  0.007  0.000  0.000  0.000  0.000  0.000  0.000  0.000  0.000  0.000  0.000  0.000  0.000  0.000  0.009
   15  0.000  0.000  0.000  0.003  0.000  0.000  0.000  0.000  0.000  0.000  0.000  0.000  0.000  0.000  0.000  0.000  0.003
   16  0.000  0.001  0.005  0.010  0.000  0.000  0.000  0.000  0.000  0.000  0.000  0.000  0.000  0.000  0.000  0.000  0.015
   17  0.000  0.001  0.000  0.000  0.000  0.000  0.000  0.000  0.000  0.000  0.000  0.000  0.000  0.000  0.000  0.000  0.001
   18  0.000  0.000  0.000  0.001  0.000  0.000  0.000  0.000  0.000  0.000  0.000  0.000  0.000  0.000  0.000  0.000  0.002
   19  0.000  0.002  0.000  0.031  0.000  0.000  0.000  0.000  0.000  0.000  0.000  0.000  0.000  0.000  0.000  0.000  0.034
   20  0.000  0.005  0.006  0.039  0.000  0.000  0.000  0.000  0.000  0.000  0.000  0.000  0.000  0.000  0.000  0.000  0.049
   21  0.000  0.000  0.000  0.000  0.000  0.000  0.000  0.000  0.000  0.000  0.000  0.000  0.000  0.000  0.000  0.000  0.001
tot    0.001  0.070  0.073  0.475  0.001  0.001  0.008  0.024  0.015  0.001  0.000  0.001  0.000  0.000  0.000  0.000  0.671
```

The filled states of r²SCAN+U, per eV and atom, summed from VASP's projections with a Gaussian of standard deviation 0.15 eV, and the two spectra in barns per eV and atom, are below. Rows with next to no filled states are left out.

| Binding energy (eV) | Li s | Li p | Li d | Fe s | Fe p | Fe d | Br s | Br p | Sn s | Sn p | Sn d | At 1.5 keV | At 6 keV |
| --- | --- | --- | --- | --- | --- | --- | --- | --- | --- | --- | --- | --- | --- |
| -0.4 | 0.000 | 0.000 | 0.000 | 0.000 | 0.000 | 0.000 | 0.000 | 0.001 | 0.000 | 0.000 | 0.000 | 31.7 | 0.841 |
| -0.2 | 0.000 | 0.000 | 0.000 | 0.000 | 0.000 | 0.002 | 0.000 | 0.029 | 0.000 | 0.000 | 0.000 | 140 | 3.72 |
| 0.0 | 0.000 | 0.001 | 0.001 | 0.000 | 0.001 | 0.018 | 0.000 | 0.226 | 0.000 | 0.000 | 0.000 | 392 | 10.4 |
| 0.2 | 0.000 | 0.003 | 0.003 | 0.000 | 0.004 | 0.040 | 0.001 | 0.612 | 0.000 | 0.000 | 0.001 | 745 | 19.9 |
| 0.4 | 0.001 | 0.005 | 0.005 | 0.000 | 0.005 | 0.045 | 0.001 | 0.893 | 0.000 | 0.001 | 0.001 | 1050 | 27.9 |
| 0.6 | 0.001 | 0.008 | 0.005 | 0.001 | 0.005 | 0.042 | 0.002 | 0.970 | 0.000 | 0.001 | 0.002 | 1190 | 31.8 |
| 0.8 | 0.001 | 0.011 | 0.004 | 0.001 | 0.006 | 0.041 | 0.002 | 0.940 | 0.000 | 0.002 | 0.004 | 1200 | 32.1 |
| 1.0 | 0.002 | 0.013 | 0.003 | 0.001 | 0.007 | 0.041 | 0.003 | 0.878 | 0.000 | 0.002 | 0.006 | 1130 | 30.2 |
| 1.2 | 0.003 | 0.013 | 0.002 | 0.001 | 0.009 | 0.041 | 0.003 | 0.764 | 0.000 | 0.002 | 0.006 | 1020 | 27.1 |
| 1.4 | 0.003 | 0.012 | 0.002 | 0.001 | 0.010 | 0.046 | 0.004 | 0.648 | 0.000 | 0.003 | 0.005 | 894 | 23.8 |
| 1.6 | 0.004 | 0.011 | 0.001 | 0.002 | 0.010 | 0.049 | 0.004 | 0.568 | 0.000 | 0.003 | 0.003 | 795 | 21.1 |
| 1.8 | 0.005 | 0.010 | 0.001 | 0.002 | 0.011 | 0.050 | 0.005 | 0.532 | 0.000 | 0.003 | 0.002 | 725 | 19.3 |
| 2.0 | 0.006 | 0.009 | 0.001 | 0.002 | 0.013 | 0.049 | 0.005 | 0.497 | 0.000 | 0.003 | 0.002 | 664 | 17.6 |
| 2.2 | 0.006 | 0.007 | 0.001 | 0.001 | 0.014 | 0.043 | 0.004 | 0.423 | 0.000 | 0.003 | 0.002 | 604 | 16 |
| 2.4 | 0.007 | 0.006 | 0.001 | 0.001 | 0.018 | 0.040 | 0.003 | 0.392 | 0.000 | 0.002 | 0.002 | 563 | 14.9 |
| 2.6 | 0.011 | 0.006 | 0.001 | 0.002 | 0.023 | 0.046 | 0.004 | 0.419 | 0.000 | 0.002 | 0.001 | 519 | 13.7 |
| 2.8 | 0.011 | 0.004 | 0.000 | 0.001 | 0.019 | 0.035 | 0.003 | 0.336 | 0.000 | 0.002 | 0.001 | 421 | 11.2 |
| 3.0 | 0.004 | 0.001 | 0.000 | 0.001 | 0.006 | 0.011 | 0.002 | 0.137 | 0.000 | 0.006 | 0.000 | 321 | 8.92 |
| 3.2 | 0.001 | 0.002 | 0.000 | 0.006 | 0.001 | 0.002 | 0.005 | 0.172 | 0.000 | 0.032 | 0.000 | 328 | 9.75 |
| 3.4 | 0.001 | 0.004 | 0.001 | 0.020 | 0.001 | 0.003 | 0.011 | 0.329 | 0.000 | 0.057 | 0.000 | 387 | 11.9 |
| 3.6 | 0.002 | 0.004 | 0.000 | 0.034 | 0.001 | 0.002 | 0.009 | 0.258 | 0.000 | 0.031 | 0.000 | 361 | 11.2 |
| 3.8 | 0.001 | 0.002 | 0.000 | 0.041 | 0.000 | 0.001 | 0.006 | 0.148 | 0.000 | 0.006 | 0.000 | 254 | 7.99 |
| 4.0 | 0.001 | 0.001 | 0.000 | 0.027 | 0.000 | 0.000 | 0.003 | 0.079 | 0.000 | 0.001 | 0.000 | 139 | 4.44 |
| 4.2 | 0.000 | 0.000 | 0.000 | 0.004 | 0.000 | 0.000 | 0.000 | 0.011 | 0.000 | 0.000 | 0.000 | 54.7 | 1.76 |
| 5.2 | 0.000 | 0.000 | 0.000 | 0.000 | 0.000 | 0.021 | 0.000 | 0.001 | 0.000 | 0.000 | 0.000 | 67.6 | 0.547 |
| 5.4 | 0.000 | 0.000 | 0.000 | 0.000 | 0.000 | 0.318 | 0.001 | 0.015 | 0.000 | 0.000 | 0.000 | 189 | 1.59 |
| 5.6 | 0.000 | 0.000 | 0.000 | 0.000 | 0.001 | 0.976 | 0.006 | 0.057 | 0.000 | 0.000 | 0.000 | 293 | 2.56 |
| 5.8 | 0.000 | 0.000 | 0.000 | 0.000 | 0.001 | 0.640 | 0.005 | 0.045 | 0.000 | 0.000 | 0.000 | 253 | 2.32 |
| 6.0 | 0.000 | 0.000 | 0.000 | 0.000 | 0.000 | 0.089 | 0.001 | 0.007 | 0.000 | 0.000 | 0.000 | 127 | 1.46 |
| 6.2 | 0.000 | 0.000 | 0.000 | 0.000 | 0.000 | 0.003 | 0.001 | 0.001 | 0.002 | 0.000 | 0.000 | 61.7 | 1.86 |
| 6.4 | 0.000 | 0.000 | 0.000 | 0.000 | 0.000 | 0.000 | 0.008 | 0.019 | 0.036 | 0.000 | 0.000 | 80.3 | 4.04 |
| 6.6 | 0.000 | 0.000 | 0.000 | 0.000 | 0.000 | 0.000 | 0.021 | 0.048 | 0.092 | 0.000 | 0.000 | 106 | 5.57 |
| 6.8 | 0.000 | 0.000 | 0.000 | 0.000 | 0.000 | 0.000 | 0.009 | 0.022 | 0.042 | 0.000 | 0.000 | 79.7 | 4.21 |
| 7.0 | 0.000 | 0.000 | 0.000 | 0.000 | 0.000 | 0.000 | 0.001 | 0.002 | 0.003 | 0.000 | 0.000 | 32.7 | 1.73 |
| 13.0 | 0.000 | 0.000 | 0.000 | 0.000 | 0.000 | 0.000 | 0.001 | 0.000 | 0.000 | 0.000 | 0.000 | 49.7 | 2.96 |
| 13.2 | 0.000 | 0.000 | 0.000 | 0.000 | 0.000 | 0.000 | 0.032 | 0.000 | 0.000 | 0.000 | 0.000 | 237 | 14.1 |
| 13.4 | 0.000 | 0.000 | 0.000 | 0.001 | 0.003 | 0.003 | 0.334 | 0.001 | 0.000 | 0.000 | 0.001 | 685 | 40.7 |
| 13.6 | 0.000 | 0.001 | 0.001 | 0.002 | 0.007 | 0.008 | 0.984 | 0.001 | 0.000 | 0.001 | 0.006 | 1280 | 76 |
| 13.8 | 0.001 | 0.002 | 0.001 | 0.004 | 0.008 | 0.011 | 1.329 | 0.002 | 0.000 | 0.004 | 0.004 | 1630 | 97.1 |
| 14.0 | 0.001 | 0.002 | 0.000 | 0.007 | 0.005 | 0.008 | 1.192 | 0.003 | 0.000 | 0.007 | 0.001 | 1480 | 88.3 |
| 14.2 | 0.001 | 0.001 | 0.000 | 0.007 | 0.002 | 0.002 | 0.579 | 0.002 | 0.001 | 0.003 | 0.000 | 975 | 58.5 |
| 14.4 | 0.001 | 0.000 | 0.000 | 0.003 | 0.000 | 0.000 | 0.210 | 0.001 | 0.005 | 0.000 | 0.000 | 514 | 30.9 |
| 14.6 | 0.001 | 0.000 | 0.000 | 0.000 | 0.000 | 0.000 | 0.171 | 0.001 | 0.011 | 0.000 | 0.000 | 264 | 15.9 |
| 14.8 | 0.000 | 0.000 | 0.000 | 0.000 | 0.000 | 0.000 | 0.070 | 0.001 | 0.005 | 0.000 | 0.000 | 131 | 7.89 |
| 15.0 | 0.000 | 0.000 | 0.000 | 0.000 | 0.000 | 0.000 | 0.006 | 0.000 | 0.000 | 0.000 | 0.000 | 46.8 | 2.83 |
| 21.2 | 0.000 | 0.000 | 0.000 | 0.000 | 0.000 | 0.000 | 0.000 | 0.000 | 0.000 | 0.000 | 0.004 | 318 | 4.19 |
| 21.4 | 0.000 | 0.000 | 0.000 | 0.000 | 0.000 | 0.000 | 0.000 | 0.000 | 0.000 | 0.000 | 0.128 | 1150 | 15.1 |
| 21.6 | 0.000 | 0.000 | 0.000 | 0.000 | 0.000 | 0.000 | 0.001 | 0.000 | 0.000 | 0.000 | 0.820 | 2280 | 30.2 |
| 21.8 | 0.000 | 0.000 | 0.000 | 0.000 | 0.000 | 0.000 | 0.002 | 0.001 | 0.000 | 0.000 | 1.063 | 2530 | 33.4 |
| 22.0 | 0.000 | 0.000 | 0.000 | 0.000 | 0.000 | 0.000 | 0.001 | 0.000 | 0.000 | 0.000 | 0.296 | 1560 | 20.6 |
| 22.2 | 0.000 | 0.000 | 0.000 | 0.000 | 0.000 | 0.000 | 0.000 | 0.000 | 0.000 | 0.000 | 0.017 | 533 | 7.05 |

The peaks at 1.5 keV are below. A peak's place in LAK is the energy that has the same share of the electrons above it.

| Phase | Binding energy (eV) | In LAK (eV) | Height (b/eV per atom) | Made of |
| --- | --- | --- | --- | --- |
| S90 | 0.7 ± <0.1 | 0.7 | 1210 | Br p 97% |
| S90 | 3.5 ± <0.1 | 3.5 | 388 | Br p 82% |
| S90 | 5.7 ± 0.3 | 6.0 | 293 | Fe d 81%, Br p 16% |
| S90 | 13.8 ± <0.1 | 13.8 | 1630 | Br s 98% |
| S90 | 21.7 ± 0.1 | 21.8 | 2590 | Sn d 100% |

### Li2SnBr6, a competing phase

In r²SCAN, on a 5×5×5 mesh, the highest filled level is at -0.3914 eV. The settings and the last cycles are below, and then, as a sample of VASP's projections, those of the highest filled band at the first k-point. The atoms are 2 Li, 6 Br, 1 Sn, in that order.

```
ENCUT = 500
ISMEAR = 0
SIGMA = 0.03
METAGGA = R2SCAN
LORBIT = 1
RWIGS = 1.28 1.2 1.39

       N       E                     dE             d eps       ncg     rms          rms(c)
DAV:   5    -0.123541070227E+03    0.86139E-04   -0.45206E-04  2224   0.277E-01    0.277E-02
DAV:   6    -0.123541072366E+03   -0.21386E-05   -0.33835E-05  1832   0.107E-01
   1 F= -.12354107E+03 E0= -.12354107E+03  d E =-.113260E-10

band    31 # energy   -0.39135633 # occ.  1.99999999
ion      s     py     pz     px    dxy    dyz    dz2    dxz  x2-y2  fy3x2   fxyz   fyz2    fz3   fxz2   fzx2    fx3    tot
    1  0.000  0.000  0.004  0.000  0.000  0.000  0.000  0.000  0.000  0.000  0.000  0.000  0.000  0.000  0.000  0.001  0.005
    2  0.000  0.000  0.004  0.000  0.000  0.000  0.000  0.000  0.000  0.000  0.000  0.000  0.000  0.000  0.000  0.001  0.005
    3  0.000  0.002  0.105  0.001  0.000  0.000  0.000  0.000  0.000  0.000  0.000  0.000  0.000  0.000  0.000  0.000  0.108
    4  0.000  0.000  0.105  0.003  0.000  0.000  0.000  0.000  0.000  0.000  0.000  0.000  0.000  0.000  0.000  0.000  0.108
    5  0.000  0.002  0.105  0.001  0.000  0.000  0.000  0.000  0.000  0.000  0.000  0.000  0.000  0.000  0.000  0.000  0.108
    6  0.000  0.002  0.105  0.001  0.000  0.000  0.000  0.000  0.000  0.000  0.000  0.000  0.000  0.000  0.000  0.000  0.108
    7  0.000  0.000  0.105  0.003  0.000  0.000  0.000  0.000  0.000  0.000  0.000  0.000  0.000  0.000  0.000  0.000  0.108
    8  0.000  0.002  0.105  0.001  0.000  0.000  0.000  0.000  0.000  0.000  0.000  0.000  0.000  0.000  0.000  0.000  0.108
    9  0.000  0.000  0.003  0.000  0.000  0.000  0.000  0.000  0.000  0.000  0.000  0.000  0.002  0.000  0.000  0.003  0.008
tot    0.001  0.009  0.641  0.009  0.000  0.000  0.000  0.000  0.000  0.000  0.000  0.000  0.003  0.000  0.000  0.004  0.668
```

In LAK, on a 5×5×5 mesh, the highest filled level is at -0.3484 eV. The settings and the last cycles are below, and then, as a sample of VASP's projections, those of the highest filled band at the first k-point. The atoms are 2 Li, 6 Br, 1 Sn, in that order.

```
ENCUT = 500
ISMEAR = 0
SIGMA = 0.03
METAGGA = LAK
LORBIT = 1
RWIGS = 1.28 1.2 1.39

       N       E                     dE             d eps       ncg     rms          rms(c)
DAV:   9     0.114037707910E+03   -0.11672E-04   -0.28230E-06  1208   0.267E-02    0.744E-04
DAV:  10     0.114037703712E+03   -0.41980E-05   -0.16399E-06  1192   0.418E-02
   1 F= 0.11403770E+03 E0= 0.11403770E+03  d E =-.708837E-40

band    31 # energy   -0.34842464 # occ.  2.00000000
ion      s     py     pz     px    dxy    dyz    dz2    dxz  x2-y2  fy3x2   fxyz   fyz2    fz3   fxz2   fzx2    fx3    tot
    1  0.000  0.000  0.004  0.000  0.000  0.000  0.000  0.000  0.000  0.000  0.000  0.000  0.000  0.000  0.000  0.001  0.005
    2  0.000  0.000  0.004  0.000  0.000  0.000  0.000  0.000  0.000  0.000  0.000  0.000  0.000  0.000  0.000  0.001  0.005
    3  0.000  0.002  0.104  0.001  0.000  0.000  0.000  0.000  0.000  0.000  0.000  0.000  0.000  0.000  0.000  0.000  0.108
    4  0.000  0.000  0.104  0.003  0.000  0.000  0.000  0.000  0.000  0.000  0.000  0.000  0.000  0.000  0.000  0.000  0.108
    5  0.000  0.002  0.104  0.001  0.000  0.000  0.000  0.000  0.000  0.000  0.000  0.000  0.000  0.000  0.000  0.000  0.108
    6  0.000  0.002  0.104  0.001  0.000  0.000  0.000  0.000  0.000  0.000  0.000  0.000  0.000  0.000  0.000  0.000  0.108
    7  0.000  0.000  0.104  0.003  0.000  0.000  0.000  0.000  0.000  0.000  0.000  0.000  0.000  0.000  0.000  0.000  0.108
    8  0.000  0.002  0.104  0.001  0.000  0.000  0.000  0.000  0.000  0.000  0.000  0.000  0.000  0.000  0.000  0.000  0.108
    9  0.000  0.000  0.003  0.000  0.000  0.000  0.000  0.000  0.000  0.000  0.000  0.000  0.002  0.000  0.000  0.003  0.008
tot    0.001  0.010  0.638  0.010  0.000  0.000  0.000  0.000  0.000  0.000  0.000  0.000  0.003  0.000  0.000  0.004  0.666
```

The filled states of r²SCAN, per eV and atom, summed from VASP's projections with a Gaussian of standard deviation 0.15 eV, and the two spectra in barns per eV and atom, are below. Rows with next to no filled states are left out.

| Binding energy (eV) | Li s | Li p | Li d | Br s | Br p | Br d | Sn s | Sn p | Sn d | At 1.5 keV | At 6 keV |
| --- | --- | --- | --- | --- | --- | --- | --- | --- | --- | --- | --- |
| -0.4 | 0.000 | 0.000 | 0.000 | 0.000 | 0.002 | 0.000 | 0.000 | 0.000 | 0.000 | 72.2 | 1.95 |
| -0.2 | 0.000 | 0.001 | 0.001 | 0.000 | 0.075 | 0.000 | 0.000 | 0.000 | 0.000 | 291 | 7.86 |
| 0.0 | 0.000 | 0.004 | 0.005 | 0.000 | 0.532 | 0.000 | 0.000 | 0.001 | 0.001 | 707 | 19.1 |
| 0.2 | 0.000 | 0.009 | 0.010 | 0.001 | 1.079 | 0.001 | 0.000 | 0.002 | 0.002 | 1110 | 30.1 |
| 0.4 | 0.001 | 0.011 | 0.008 | 0.001 | 1.028 | 0.001 | 0.000 | 0.002 | 0.005 | 1310 | 35.2 |
| 0.6 | 0.001 | 0.014 | 0.006 | 0.002 | 1.042 | 0.002 | 0.001 | 0.004 | 0.014 | 1340 | 35.7 |
| 0.8 | 0.002 | 0.018 | 0.004 | 0.002 | 0.995 | 0.002 | 0.001 | 0.004 | 0.018 | 1270 | 33.8 |
| 1.0 | 0.002 | 0.021 | 0.002 | 0.002 | 0.837 | 0.002 | 0.001 | 0.006 | 0.013 | 1120 | 30 |
| 1.2 | 0.003 | 0.021 | 0.001 | 0.003 | 0.720 | 0.002 | 0.001 | 0.007 | 0.008 | 950 | 25.5 |
| 1.4 | 0.005 | 0.016 | 0.001 | 0.003 | 0.564 | 0.001 | 0.001 | 0.007 | 0.006 | 785 | 21.2 |
| 1.6 | 0.006 | 0.014 | 0.001 | 0.003 | 0.481 | 0.001 | 0.000 | 0.007 | 0.006 | 651 | 17.6 |
| 1.8 | 0.009 | 0.010 | 0.001 | 0.004 | 0.397 | 0.001 | 0.000 | 0.006 | 0.005 | 545 | 14.7 |
| 2.0 | 0.013 | 0.006 | 0.001 | 0.003 | 0.323 | 0.001 | 0.000 | 0.005 | 0.004 | 465 | 12.6 |
| 2.2 | 0.017 | 0.004 | 0.001 | 0.003 | 0.308 | 0.001 | 0.000 | 0.003 | 0.004 | 413 | 11.2 |
| 2.4 | 0.019 | 0.004 | 0.000 | 0.003 | 0.307 | 0.001 | 0.000 | 0.002 | 0.004 | 356 | 9.74 |
| 2.6 | 0.007 | 0.001 | 0.000 | 0.002 | 0.136 | 0.001 | 0.000 | 0.007 | 0.001 | 320 | 9.16 |
| 2.8 | 0.001 | 0.001 | 0.001 | 0.008 | 0.201 | 0.002 | 0.000 | 0.045 | 0.000 | 407 | 12.3 |
| 3.0 | 0.001 | 0.005 | 0.001 | 0.016 | 0.457 | 0.004 | 0.000 | 0.106 | 0.000 | 553 | 16.9 |
| 3.2 | 0.001 | 0.007 | 0.001 | 0.014 | 0.451 | 0.004 | 0.000 | 0.101 | 0.000 | 551 | 16.8 |
| 3.4 | 0.000 | 0.005 | 0.000 | 0.007 | 0.234 | 0.002 | 0.000 | 0.051 | 0.000 | 371 | 11.3 |
| 3.6 | 0.000 | 0.001 | 0.000 | 0.002 | 0.056 | 0.000 | 0.000 | 0.012 | 0.000 | 166 | 5.05 |
| 3.8 | 0.000 | 0.000 | 0.000 | 0.000 | 0.004 | 0.000 | 0.000 | 0.001 | 0.000 | 48.3 | 1.47 |
| 5.8 | 0.000 | 0.000 | 0.000 | 0.000 | 0.000 | 0.000 | 0.000 | 0.000 | 0.000 | 25.2 | 1.33 |
| 6.0 | 0.000 | 0.000 | 0.000 | 0.004 | 0.009 | 0.000 | 0.016 | 0.000 | 0.000 | 97.6 | 5.17 |
| 6.2 | 0.000 | 0.000 | 0.000 | 0.030 | 0.069 | 0.003 | 0.133 | 0.000 | 0.000 | 207 | 10.9 |
| 6.4 | 0.000 | 0.000 | 0.000 | 0.045 | 0.104 | 0.004 | 0.200 | 0.000 | 0.000 | 240 | 12.7 |
| 6.6 | 0.000 | 0.000 | 0.000 | 0.013 | 0.030 | 0.001 | 0.058 | 0.000 | 0.000 | 152 | 8.06 |
| 6.8 | 0.000 | 0.000 | 0.000 | 0.001 | 0.002 | 0.000 | 0.003 | 0.000 | 0.000 | 53.2 | 2.81 |
| 13.0 | 0.000 | 0.000 | 0.000 | 0.030 | 0.000 | 0.000 | 0.000 | 0.000 | 0.000 | 268 | 15.7 |
| 13.2 | 0.000 | 0.001 | 0.001 | 0.393 | 0.000 | 0.000 | 0.000 | 0.000 | 0.006 | 754 | 44.4 |
| 13.4 | 0.001 | 0.002 | 0.001 | 1.068 | 0.001 | 0.000 | 0.000 | 0.003 | 0.014 | 1330 | 78.5 |
| 13.6 | 0.001 | 0.003 | 0.001 | 1.283 | 0.003 | 0.000 | 0.001 | 0.013 | 0.006 | 1580 | 93.9 |
| 13.8 | 0.002 | 0.003 | 0.001 | 1.060 | 0.003 | 0.000 | 0.001 | 0.014 | 0.001 | 1320 | 79 |
| 14.0 | 0.001 | 0.001 | 0.000 | 0.343 | 0.001 | 0.000 | 0.004 | 0.004 | 0.000 | 836 | 50.2 |
| 14.2 | 0.001 | 0.001 | 0.000 | 0.298 | 0.003 | 0.000 | 0.019 | 0.000 | 0.000 | 525 | 31.6 |
| 14.4 | 0.001 | 0.001 | 0.000 | 0.307 | 0.003 | 0.000 | 0.021 | 0.000 | 0.000 | 364 | 22 |
| 14.6 | 0.000 | 0.000 | 0.000 | 0.086 | 0.001 | 0.000 | 0.006 | 0.000 | 0.000 | 197 | 11.9 |
| 14.8 | 0.000 | 0.000 | 0.000 | 0.006 | 0.000 | 0.000 | 0.000 | 0.000 | 0.000 | 65.8 | 3.98 |
| 21.0 | 0.000 | 0.000 | 0.000 | 0.000 | 0.000 | 0.000 | 0.000 | 0.000 | 0.021 | 1020 | 13.5 |
| 21.2 | 0.000 | 0.000 | 0.000 | 0.000 | 0.000 | 0.000 | 0.000 | 0.000 | 0.510 | 3250 | 42.9 |
| 21.4 | 0.000 | 0.000 | 0.000 | 0.003 | 0.001 | 0.000 | 0.000 | 0.000 | 2.304 | 5720 | 75.6 |
| 21.6 | 0.000 | 0.000 | 0.000 | 0.005 | 0.002 | 0.000 | 0.000 | 0.000 | 2.149 | 5590 | 73.8 |
| 21.8 | 0.000 | 0.000 | 0.000 | 0.002 | 0.001 | 0.000 | 0.000 | 0.000 | 0.431 | 3040 | 40.2 |
| 22.0 | 0.000 | 0.000 | 0.000 | 0.000 | 0.000 | 0.000 | 0.000 | 0.000 | 0.018 | 918 | 12.2 |

The peaks at 1.5 keV are below. A peak's place in LAK is the energy that has the same share of the electrons above it.

| Phase | Binding energy (eV) | In LAK (eV) | Height (b/eV per atom) | Made of |
| --- | --- | --- | --- | --- |
| Li2SnBr6 | 0.5 ± <0.1 | 0.5 | 1340 | Br p 97% |
| Li2SnBr6 | 3.1 ± 0.1 | 3.0 | 579 | Br p 82%, Sn p 14% |
| Li2SnBr6 | 6.3 ± 0.1 | 6.2 | 240 | Sn s 49%, Br p 34%, Br s 17% |
| Li2SnBr6 | 13.6 ± <0.1 | 13.6 | 1580 | Br s 98% |
| Li2SnBr6 | 21.5 ± 0.1 | 21.6 | 6090 | Sn d 100% |

### FeBr3, a competing phase

In r²SCAN+U, on a 6×5×5 mesh, the highest filled level is at 0.4937 eV. The settings and the last cycles are below, and then, as a sample of VASP's projections, those of the highest filled band of spin up at the first k-point. The atoms are 2 Fe, 6 Br, in that order.

```
ENCUT = 500
ISMEAR = 0
SIGMA = 0.03
ISPIN = 2
LDAU = True
LDAUL = 2 -1
LDAUU = 2.2 0.0
METAGGA = R2SCAN
LORBIT = 1
RWIGS = 1.32 1.2

       N       E                     dE             d eps       ncg     rms          rms(c)
DAV:  19    -0.114399731381E+03   -0.16321E-04   -0.53262E-06 11704   0.580E-02    0.400E-03
DAV:  20    -0.114399730786E+03    0.59565E-06   -0.28451E-06 11352   0.505E-02
   1 F= -.11439973E+03 E0= -.11439973E+03  d E =-.248831E-39  mag=    10.0000

band    42 # energy    0.39783690 # occ.  1.00000000
ion      s     py     pz     px    dxy    dyz    dz2    dxz  x2-y2  fy3x2   fxyz   fyz2    fz3   fxz2   fzx2    fx3    tot
    1  0.000  0.000  0.000  0.000  0.021  0.015  0.000  0.006  0.009  0.000  0.000  0.000  0.000  0.000  0.000  0.000  0.050
    2  0.000  0.000  0.000  0.000  0.021  0.015  0.000  0.006  0.009  0.000  0.000  0.000  0.000  0.000  0.000  0.000  0.050
    3  0.000  0.090  0.000  0.025  0.000  0.000  0.000  0.000  0.000  0.000  0.000  0.000  0.000  0.000  0.000  0.000  0.115
    4  0.000  0.054  0.001  0.023  0.000  0.000  0.000  0.000  0.000  0.000  0.000  0.000  0.000  0.000  0.000  0.000  0.079
    5  0.000  0.068  0.000  0.045  0.000  0.000  0.000  0.000  0.000  0.000  0.000  0.000  0.000  0.000  0.000  0.000  0.114
    6  0.000  0.089  0.000  0.025  0.000  0.000  0.000  0.000  0.000  0.000  0.000  0.000  0.000  0.000  0.000  0.000  0.115
    7  0.000  0.054  0.001  0.023  0.000  0.000  0.000  0.000  0.000  0.000  0.000  0.000  0.000  0.000  0.000  0.000  0.078
    8  0.000  0.068  0.000  0.045  0.000  0.000  0.000  0.000  0.000  0.000  0.000  0.000  0.000  0.000  0.000  0.000  0.114
tot    0.000  0.424  0.003  0.188  0.042  0.029  0.000  0.012  0.018  0.000  0.000  0.000  0.000  0.000  0.000  0.000  0.715
```

In LAK+U, on a 6×5×5 mesh, the highest filled level is at 0.5703 eV. The settings and the last cycles are below, and then, as a sample of VASP's projections, those of the highest filled band of spin up at the first k-point. The atoms are 2 Fe, 6 Br, in that order.

```
ENCUT = 500
ISMEAR = 0
SIGMA = 0.03
ISPIN = 2
LDAU = True
LDAUL = 2 -1
LDAUU = 2.2 0.0
METAGGA = LAK
LORBIT = 1
RWIGS = 1.32 1.2

       N       E                     dE             d eps       ncg     rms          rms(c)
DAV:  22     0.104241214097E+03    0.14522E-04   -0.53283E-06 10920   0.357E-02    0.215E-03
DAV:  23     0.104241216518E+03    0.24204E-05   -0.20950E-06 11080   0.505E-02
   1 F= 0.10424122E+03 E0= 0.10424122E+03  d E =-.676299E-44  mag=    10.0000

band    42 # energy    0.40672261 # occ.  1.00000000
ion      s     py     pz     px    dxy    dyz    dz2    dxz  x2-y2  fy3x2   fxyz   fyz2    fz3   fxz2   fzx2    fx3    tot
    1  0.000  0.000  0.000  0.000  0.026  0.017  0.000  0.000  0.000  0.000  0.000  0.000  0.000  0.000  0.000  0.000  0.044
    2  0.000  0.000  0.000  0.000  0.026  0.017  0.000  0.000  0.000  0.000  0.000  0.000  0.000  0.000  0.000  0.000  0.044
    3  0.000  0.122  0.000  0.000  0.000  0.000  0.000  0.000  0.000  0.000  0.000  0.000  0.000  0.000  0.000  0.000  0.122
    4  0.000  0.097  0.000  0.001  0.000  0.000  0.000  0.000  0.000  0.000  0.000  0.000  0.000  0.000  0.000  0.000  0.098
    5  0.000  0.090  0.000  0.000  0.000  0.000  0.000  0.000  0.000  0.000  0.000  0.000  0.000  0.000  0.000  0.000  0.091
    6  0.000  0.122  0.000  0.000  0.000  0.000  0.000  0.000  0.000  0.000  0.000  0.000  0.000  0.000  0.000  0.000  0.122
    7  0.000  0.096  0.000  0.001  0.000  0.000  0.000  0.000  0.000  0.000  0.000  0.000  0.000  0.000  0.000  0.000  0.097
    8  0.000  0.090  0.000  0.000  0.000  0.000  0.000  0.000  0.000  0.000  0.000  0.000  0.000  0.000  0.000  0.000  0.090
tot    0.000  0.616  0.001  0.003  0.053  0.035  0.000  0.000  0.000  0.000  0.000  0.000  0.000  0.000  0.000  0.000  0.708
```

The filled states of r²SCAN+U, per eV and atom, summed from VASP's projections with a Gaussian of standard deviation 0.15 eV, and the two spectra in barns per eV and atom, are below. Rows with next to no filled states are left out.

| Binding energy (eV) | Fe s | Fe p | Fe d | Fe f | Br s | Br p | Br d | At 1.5 keV | At 6 keV |
| --- | --- | --- | --- | --- | --- | --- | --- | --- | --- |
| -0.4 | 0.000 | 0.000 | 0.000 | 0.000 | 0.000 | 0.001 | 0.000 | 43.4 | 1.14 |
| -0.2 | 0.000 | 0.000 | 0.004 | 0.000 | 0.000 | 0.039 | 0.000 | 192 | 5.05 |
| 0.0 | 0.000 | 0.002 | 0.034 | 0.001 | 0.000 | 0.306 | 0.000 | 530 | 14 |
| 0.2 | 0.000 | 0.005 | 0.091 | 0.003 | 0.001 | 0.849 | 0.001 | 957 | 25.3 |
| 0.4 | 0.001 | 0.007 | 0.109 | 0.004 | 0.002 | 1.089 | 0.002 | 1200 | 31.9 |
| 0.6 | 0.002 | 0.010 | 0.076 | 0.004 | 0.003 | 0.922 | 0.002 | 1180 | 31.2 |
| 0.8 | 0.002 | 0.011 | 0.053 | 0.003 | 0.003 | 0.744 | 0.002 | 1030 | 27.4 |
| 1.0 | 0.002 | 0.013 | 0.054 | 0.003 | 0.004 | 0.667 | 0.002 | 900 | 24 |
| 1.2 | 0.002 | 0.015 | 0.061 | 0.003 | 0.005 | 0.599 | 0.002 | 815 | 21.7 |
| 1.4 | 0.002 | 0.018 | 0.062 | 0.003 | 0.006 | 0.541 | 0.002 | 768 | 20.4 |
| 1.6 | 0.002 | 0.022 | 0.074 | 0.003 | 0.006 | 0.557 | 0.002 | 749 | 19.7 |
| 1.8 | 0.002 | 0.022 | 0.098 | 0.003 | 0.006 | 0.545 | 0.002 | 723 | 18.9 |
| 2.0 | 0.002 | 0.020 | 0.106 | 0.002 | 0.005 | 0.460 | 0.002 | 683 | 17.6 |
| 2.2 | 0.002 | 0.020 | 0.146 | 0.001 | 0.005 | 0.448 | 0.003 | 661 | 16.8 |
| 2.4 | 0.002 | 0.023 | 0.164 | 0.001 | 0.005 | 0.468 | 0.004 | 654 | 16.6 |
| 2.6 | 0.002 | 0.029 | 0.110 | 0.001 | 0.006 | 0.436 | 0.003 | 637 | 16.3 |
| 2.8 | 0.002 | 0.032 | 0.077 | 0.001 | 0.006 | 0.424 | 0.003 | 628 | 16.3 |
| 3.0 | 0.001 | 0.040 | 0.068 | 0.001 | 0.007 | 0.473 | 0.003 | 626 | 16.4 |
| 3.2 | 0.001 | 0.043 | 0.048 | 0.000 | 0.006 | 0.449 | 0.002 | 580 | 15.5 |
| 3.4 | 0.006 | 0.033 | 0.025 | 0.000 | 0.007 | 0.335 | 0.002 | 484 | 13.3 |
| 3.6 | 0.026 | 0.015 | 0.014 | 0.000 | 0.012 | 0.229 | 0.001 | 396 | 11.5 |
| 3.8 | 0.052 | 0.004 | 0.018 | 0.000 | 0.018 | 0.211 | 0.001 | 356 | 11 |
| 4.0 | 0.061 | 0.001 | 0.021 | 0.000 | 0.017 | 0.204 | 0.002 | 347 | 11.1 |
| 4.2 | 0.071 | 0.000 | 0.024 | 0.000 | 0.013 | 0.218 | 0.002 | 328 | 10.5 |
| 4.4 | 0.066 | 0.000 | 0.027 | 0.000 | 0.008 | 0.183 | 0.002 | 256 | 8.13 |
| 4.6 | 0.023 | 0.000 | 0.012 | 0.000 | 0.002 | 0.059 | 0.001 | 141 | 4.45 |
| 4.8 | 0.002 | 0.000 | 0.001 | 0.000 | 0.000 | 0.006 | 0.000 | 49.1 | 1.54 |
| 5.4 | 0.000 | 0.000 | 0.006 | 0.000 | 0.000 | 0.000 | 0.000 | 49.6 | 0.419 |
| 5.6 | 0.000 | 0.000 | 0.162 | 0.000 | 0.002 | 0.006 | 0.000 | 189 | 1.54 |
| 5.8 | 0.001 | 0.001 | 0.955 | 0.000 | 0.009 | 0.035 | 0.002 | 445 | 3.52 |
| 6.0 | 0.003 | 0.001 | 1.932 | 0.000 | 0.010 | 0.078 | 0.004 | 660 | 5.16 |
| 6.2 | 0.003 | 0.001 | 1.783 | 0.000 | 0.006 | 0.090 | 0.005 | 620 | 4.86 |
| 6.4 | 0.001 | 0.000 | 0.566 | 0.000 | 0.002 | 0.033 | 0.002 | 360 | 2.86 |
| 6.6 | 0.000 | 0.000 | 0.043 | 0.000 | 0.000 | 0.003 | 0.000 | 125 | 1.01 |
| 6.8 | 0.000 | 0.000 | 0.001 | 0.000 | 0.000 | 0.000 | 0.000 | 25.4 | 0.207 |
| 13.2 | 0.000 | 0.000 | 0.000 | 0.000 | 0.001 | 0.000 | 0.000 | 56.2 | 3.37 |
| 13.4 | 0.000 | 0.000 | 0.001 | 0.000 | 0.041 | 0.000 | 0.000 | 250 | 15 |
| 13.6 | 0.000 | 0.002 | 0.006 | 0.000 | 0.383 | 0.001 | 0.000 | 678 | 40.6 |
| 13.8 | 0.001 | 0.008 | 0.011 | 0.001 | 0.930 | 0.002 | 0.000 | 1210 | 72.6 |
| 14.0 | 0.002 | 0.011 | 0.015 | 0.001 | 1.192 | 0.003 | 0.000 | 1580 | 94.5 |
| 14.2 | 0.004 | 0.012 | 0.016 | 0.002 | 1.280 | 0.004 | 0.000 | 1570 | 94.2 |
| 14.4 | 0.008 | 0.008 | 0.006 | 0.001 | 0.817 | 0.003 | 0.000 | 1220 | 72.8 |
| 14.6 | 0.010 | 0.003 | 0.001 | 0.000 | 0.430 | 0.002 | 0.000 | 772 | 46.2 |
| 14.8 | 0.009 | 0.001 | 0.000 | 0.000 | 0.269 | 0.002 | 0.000 | 446 | 26.7 |
| 15.0 | 0.005 | 0.000 | 0.000 | 0.000 | 0.139 | 0.001 | 0.000 | 236 | 14.1 |
| 15.2 | 0.001 | 0.000 | 0.000 | 0.000 | 0.036 | 0.000 | 0.000 | 99.8 | 5.98 |
| 15.4 | 0.000 | 0.000 | 0.000 | 0.000 | 0.003 | 0.000 | 0.000 | 29.4 | 1.76 |

The peaks at 1.5 keV are below. A peak's place in LAK is the energy that has the same share of the electrons above it.

| Phase | Binding energy (eV) | In LAK (eV) | Height (b/eV per atom) | Made of |
| --- | --- | --- | --- | --- |
| FeBr3 | 0.5 ± <0.1 | 0.5 | 1220 | Br p 96% |
| FeBr3 | 6.1 ± 0.3 | 6.4 | 678 | Fe d 85%, Br p 13% |
| FeBr3 | 14.1 ± <0.1 | 14.1 | 1630 | Br s 99% |

### LiBr, a competing phase

In r²SCAN, on a 9×9×9 mesh, the highest filled level is at -0.0656 eV. The settings and the last cycles are below, and then, as a sample of VASP's projections, those of the highest filled band at the first k-point. The atoms are 1 Li, 1 Br, in that order.

```
ENCUT = 500
ISMEAR = 0
SIGMA = 0.03
METAGGA = R2SCAN
LORBIT = 1
RWIGS = 1.28 1.2

       N       E                     dE             d eps       ncg     rms          rms(c)
DAV:   5    -0.208882400334E+02    0.12559E-04   -0.91506E-06  1312   0.183E-02    0.375E-03
DAV:   6    -0.208882380379E+02    0.19955E-05   -0.44392E-07  1216   0.384E-03
   1 F= -.20888238E+02 E0= -.20888238E+02  d E =-.166322E-21

band     5 # energy   -0.06558329 # occ.  2.00000000
ion      s     py     pz     px    dxy    dyz    dz2    dxz  x2-y2    tot
    1  0.000  0.012  0.000  0.012  0.000  0.000  0.000  0.000  0.000  0.023
    2  0.000  0.322  0.000  0.322  0.000  0.000  0.000  0.000  0.000  0.644
tot    0.000  0.334  0.000  0.334  0.000  0.000  0.000  0.000  0.000  0.667
```

In LAK, on a 9×9×9 mesh, the highest filled level is at -0.0171 eV. The settings and the last cycles are below, and then, as a sample of VASP's projections, those of the highest filled band at the first k-point. The atoms are 1 Li, 1 Br, in that order.

```
ENCUT = 500
ISMEAR = 0
SIGMA = 0.03
METAGGA = LAK
LORBIT = 1
RWIGS = 1.28 1.2

       N       E                     dE             d eps       ncg     rms          rms(c)
DAV:   7     0.993083961111E+01   -0.22322E-05   -0.25520E-07   704   0.369E-03    0.306E-04
DAV:   8     0.993083893299E+01   -0.67812E-06   -0.30225E-08   608   0.111E-03
   1 F= 0.99308389E+01 E0= 0.99308389E+01  d E =-.548539E-42

band     5 # energy   -0.01710145 # occ.  2.00000000
ion      s     py     pz     px    dxy    dyz    dz2    dxz  x2-y2    tot
    1  0.000  0.011  0.000  0.011  0.000  0.000  0.000  0.000  0.000  0.023
    2  0.000  0.320  0.000  0.320  0.000  0.000  0.000  0.000  0.000  0.641
tot    0.000  0.332  0.000  0.332  0.000  0.000  0.000  0.000  0.000  0.663
```

The filled states of r²SCAN, per eV and atom, summed from VASP's projections with a Gaussian of standard deviation 0.15 eV, and the two spectra in barns per eV and atom, are below. Rows with next to no filled states are left out.

| Binding energy (eV) | Li s | Li p | Li d | Br s | Br p | At 1.5 keV | At 6 keV |
| --- | --- | --- | --- | --- | --- | --- | --- |
| -0.4 | 0.000 | 0.000 | 0.000 | 0.000 | 0.002 | 36.2 | 0.98 |
| -0.2 | 0.000 | 0.001 | 0.000 | 0.000 | 0.042 | 146 | 3.94 |
| 0.0 | 0.000 | 0.004 | 0.003 | 0.000 | 0.243 | 381 | 10.3 |
| 0.2 | 0.000 | 0.011 | 0.010 | 0.000 | 0.589 | 691 | 18.7 |
| 0.4 | 0.002 | 0.018 | 0.015 | 0.001 | 0.829 | 932 | 25.3 |
| 0.6 | 0.003 | 0.026 | 0.015 | 0.001 | 0.847 | 1020 | 27.6 |
| 0.8 | 0.005 | 0.032 | 0.011 | 0.001 | 0.792 | 989 | 26.8 |
| 1.0 | 0.009 | 0.035 | 0.008 | 0.002 | 0.715 | 904 | 24.6 |
| 1.2 | 0.009 | 0.037 | 0.006 | 0.003 | 0.665 | 767 | 20.9 |
| 1.4 | 0.006 | 0.025 | 0.004 | 0.003 | 0.404 | 599 | 16.3 |
| 1.6 | 0.007 | 0.023 | 0.003 | 0.003 | 0.340 | 484 | 13.2 |
| 1.8 | 0.012 | 0.022 | 0.003 | 0.004 | 0.353 | 439 | 12 |
| 2.0 | 0.013 | 0.018 | 0.003 | 0.004 | 0.309 | 426 | 11.7 |
| 2.2 | 0.019 | 0.014 | 0.003 | 0.005 | 0.300 | 466 | 12.8 |
| 2.4 | 0.030 | 0.024 | 0.004 | 0.005 | 0.464 | 555 | 15.2 |
| 2.6 | 0.035 | 0.034 | 0.004 | 0.004 | 0.558 | 581 | 15.9 |
| 2.8 | 0.026 | 0.025 | 0.003 | 0.002 | 0.398 | 456 | 12.4 |
| 3.0 | 0.011 | 0.009 | 0.001 | 0.000 | 0.150 | 250 | 6.8 |
| 3.2 | 0.002 | 0.001 | 0.000 | 0.000 | 0.024 | 92.4 | 2.51 |
| 3.4 | 0.000 | 0.000 | 0.000 | 0.000 | 0.001 | 22.1 | 0.599 |
| 12.8 | 0.000 | 0.000 | 0.000 | 0.003 | 0.000 | 109 | 6.57 |
| 13.0 | 0.000 | 0.000 | 0.000 | 0.095 | 0.000 | 439 | 26.5 |
| 13.2 | 0.001 | 0.004 | 0.003 | 0.730 | 0.000 | 1020 | 61.7 |
| 13.4 | 0.003 | 0.010 | 0.004 | 1.394 | 0.000 | 1420 | 85.9 |
| 13.6 | 0.005 | 0.007 | 0.002 | 0.951 | 0.000 | 1250 | 75.1 |
| 13.8 | 0.004 | 0.003 | 0.000 | 0.402 | 0.000 | 734 | 44.3 |
| 14.0 | 0.002 | 0.000 | 0.000 | 0.124 | 0.000 | 311 | 18.8 |
| 14.2 | 0.000 | 0.000 | 0.000 | 0.016 | 0.000 | 95.9 | 5.78 |
| 14.4 | 0.000 | 0.000 | 0.000 | 0.001 | 0.000 | 20.3 | 1.22 |

The peaks at 1.5 keV are below. A peak's place in LAK is the energy that has the same share of the electrons above it.

| Phase | Binding energy (eV) | In LAK (eV) | Height (b/eV per atom) | Made of |
| --- | --- | --- | --- | --- |
| LiBr | 0.6 ± <0.1 | 0.6 | 1020 | Br p 100% |
| LiBr | 2.5 ± 0.1 | 2.4 | 585 | Br p 99% |
| LiBr | 13.4 ± <0.1 | 13.4 | 1420 | Br s 100% |

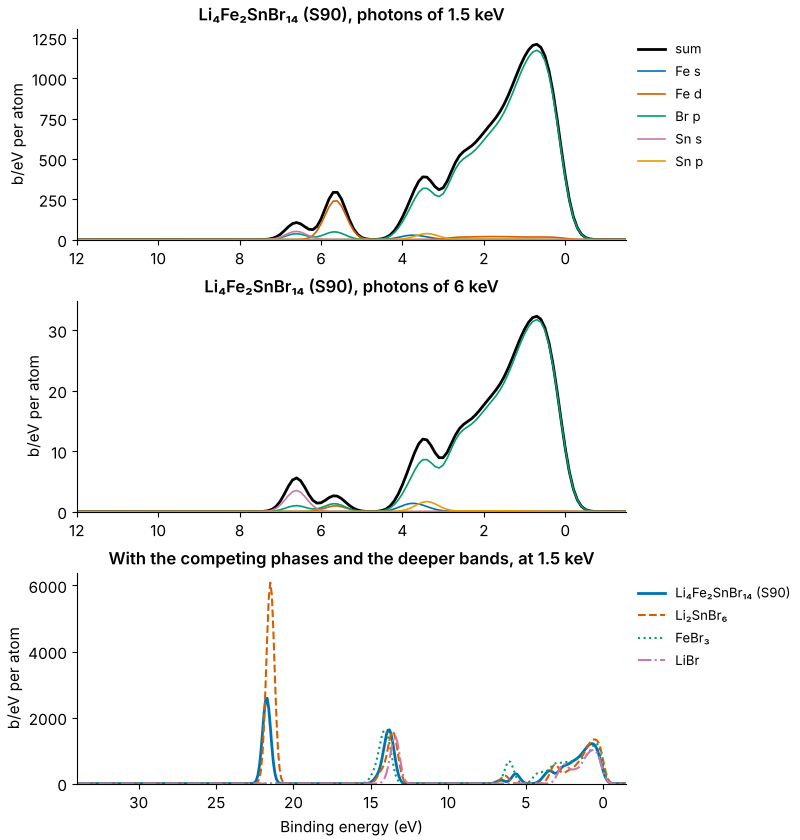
The valence photoemission of Li4Fe2SnBr14 (S90) in r²SCAN+U without spin–orbit coupling, by orbital at two photon energies, and beside its competing phases. Each crystal's energies are counted from its own valence top, or Fermi level if it has no gap, and lines are drawn 0.6 eV wide. The first two panels are scaled to the upper band, so a deeper peak may run off them.


Each is the whole time from the start to the converged result. Like runs can differ several times over from one machine to another.

```
```

